# Simulated properties of VCo5F20, polymorph S1 (part 1 of 3)

The nominal charges in VCo5F20 are V +5, Co +3 and F -1. A structure search gave the polymorphs and their orderings their names. “The learned potential” is the interatomic potential of that search. PET-MAD and PET-OMat are open learned potentials, and are named wherever they're used. Our DFT code, like VASP, is a plane-wave DFT code. r²SCAN+EpsX is a hybrid whose share of exact exchange is set by the crystal's calculated ε∞. These logs supplement a report on the compound, whose other calculations supply the inputs that aren't derived here.

S1, an ordered state, as relaxed in r²SCAN+rVV10 with no U, in fractional coordinates:
P1; a 5.303, b 9.557, c 13.583, α 79.9, β 84.5, γ 90.0
V 0.484 0.117 0.848
V 0.972 0.620 0.850
Co 0.974 0.366 0.363
Co 0.632 0.684 0.089
Co 0.717 0.565 0.554
Co 0.478 0.614 0.350
Co 0.133 0.936 0.086
Co 0.977 0.875 0.349
Co 0.623 0.182 0.095
Co 0.219 0.822 0.551
Co 0.475 0.117 0.362
Co 0.123 0.434 0.096
F 0.281 0.773 0.403
F 0.675 0.462 0.314
F 0.902 0.423 0.487
F 0.326 0.788 0.052
F 0.430 0.523 0.131
F 0.210 0.046 0.955
F 0.361 0.281 0.861
F 0.854 0.448 0.863
F 0.060 0.824 0.225
F 0.033 0.644 0.577
F 0.782 0.690 0.403
F 0.638 0.454 0.666
F 0.171 0.542 0.319
F 0.929 0.581 0.134
F 0.826 0.849 0.052
F 0.673 0.140 0.961
F 0.583 0.942 0.873
F 0.169 0.541 0.961
F 0.559 0.728 0.226
F 0.534 0.732 0.577
F 0.273 0.268 0.402
F 0.670 0.963 0.318
F 0.931 0.905 0.481
F 0.319 0.289 0.060
F 0.430 0.016 0.133
F 0.076 0.781 0.875
F 0.227 0.597 0.768
F 0.290 0.089 0.760
F 0.054 0.328 0.232
F 0.405 0.998 0.486
F 0.773 0.195 0.402
F 0.431 0.518 0.483
F 0.175 0.045 0.313
F 0.931 0.076 0.129
F 0.819 0.345 0.061
F 0.769 0.691 0.765
F 0.704 0.636 0.958
F 0.744 0.178 0.769
F 0.553 0.221 0.231
F 0.136 0.880 0.662
V has 6 F at 1.70–1.99 Å; Co has 5 or 6 F at 1.72–2.03 Å.
By those neighbours, no two V share an anion; the Co polyhedra share corners with one another and form sheets. All the bonds between cations and anions together form sheets.

A calculation below may use another cell or other axes, or relax the structure again.

## Magnetism of VCo5F20, polymorph S1

These runs look for the magnetic ground state. They fix a Hubbard U, try several fillings of the open shells, and go on to compare spin orders where there are any to compare.

Starting structure, polymorph S1, as r²SCAN+rVV10 relaxed it
atoms  volume (Å³ an atom)
52     12.972

Our DFT code, linear response in r²SCAN+U, polymorph S1, in a first state, with U in = Co 4.0 eV, cell repeated 1×1×1
Crystal: 52 atoms, lattice volume = 674.566 Å³
Co (atom 42 and its equivalents): n₀ = 6.6176, χ₀ = -0.1652 eV⁻¹, χ = -0.0937 eV⁻¹, U = 4.617 eV
Co (atom 43 and its equivalents): n₀ = 6.6167, χ₀ = -0.1644 eV⁻¹, χ = -0.0931 eV⁻¹, U = 4.664 eV
Co (atom 44 and its equivalents): n₀ = 6.6945, χ₀ = -0.1866 eV⁻¹, χ = -0.0943 eV⁻¹, U = 5.242 eV
Co (atom 45 and its equivalents): n₀ = 6.6411, χ₀ = -0.1666 eV⁻¹, χ = -0.0937 eV⁻¹, U = 4.664 eV
Co (atom 46 and its equivalents): n₀ = 6.6169, χ₀ = -0.1653 eV⁻¹, χ = -0.0933 eV⁻¹, U = 4.669 eV
Co (atom 47 and its equivalents): n₀ = 6.6422, χ₀ = -0.1665 eV⁻¹, χ = -0.0937 eV⁻¹, U = 4.669 eV
Co (atom 48 and its equivalents): n₀ = 6.6140, χ₀ = -0.1612 eV⁻¹, χ = -0.0923 eV⁻¹, U = 4.636 eV
Co (atom 49 and its equivalents): n₀ = 6.6932, χ₀ = -0.1853 eV⁻¹, χ = -0.0940 eV⁻¹, U = 5.241 eV
(the other sites' lines are left out, though they count in each element's mean)

Our DFT code, linear response in r²SCAN+U, polymorph S1, in the lowest state of the search below, with U in = Co 4.76 eV, cell repeated 1×1×1
Crystal: 52 atoms, lattice volume = 674.566 Å³
Co (atom 42 and its equivalents): n₀ = 6.5946, χ₀ = -0.1558 eV⁻¹, χ = -0.0911 eV⁻¹, U = 4.552 eV
Co (atom 43 and its equivalents): n₀ = 6.5945, χ₀ = -0.1552 eV⁻¹, χ = -0.0905 eV⁻¹, U = 4.605 eV
Co (atom 44 and its equivalents): n₀ = 6.6728, χ₀ = -0.1782 eV⁻¹, χ = -0.0923 eV⁻¹, U = 5.223 eV
Co (atom 45 and its equivalents): n₀ = 6.6195, χ₀ = -0.1576 eV⁻¹, χ = -0.0913 eV⁻¹, U = 4.610 eV
Co (atom 46 and its equivalents): n₀ = 6.5947, χ₀ = -0.1560 eV⁻¹, χ = -0.0907 eV⁻¹, U = 4.611 eV
Co (atom 47 and its equivalents): n₀ = 6.6207, χ₀ = -0.1576 eV⁻¹, χ = -0.0912 eV⁻¹, U = 4.616 eV
Co (atom 48 and its equivalents): n₀ = 6.5922, χ₀ = -0.1524 eV⁻¹, χ = -0.0897 eV⁻¹, U = 4.578 eV
Co (atom 49 and its equivalents): n₀ = 6.6716, χ₀ = -0.1769 eV⁻¹, χ = -0.0920 eV⁻¹, U = 5.220 eV
(the other sites' lines are left out, though they count in each element's mean)

U by element, polymorph S1. The U used comes from the state before the last search, as the mean over that element's sites, and the last column is how far it moves when recalculated in that search's lowest state
element  U used (eV)  from             change (eV)
Co       4.76         linear response  -0.05

Occupation-matrix control in r²SCAN+U, polymorph S1, Co with 6 electrons: 9 of 9 starts converged (the shell has 5 high-spin fillings), and the lowest 9 are listed
start                         above lowest (eV an ion)  gap (eV)  moments (μB)
↑ z2 xz yz x2-y2 xy, ↓ yz     0.0000                    1.87      F |m| 0.00 to 0.31 Co |m| 3.02 to 3.21
↑ z2 xz yz x2-y2 xy, ↓ xz     0.0000                    1.87      F |m| 0.00 to 0.31 Co |m| 3.02 to 3.21
↑ z2 xz yz x2-y2 xy, ↓ x2-y2  0.0000                    1.87      F |m| 0.00 to 0.31 Co |m| 3.02 to 3.21
↑ z2 xz yz x2-y2 xy, ↓ z2     0.0000                    1.87      F |m| 0.00 to 0.31 Co |m| 3.02 to 3.21
↑ z2 xz yz x2-y2 xy, ↓ xy     0.0449                    1.15      F |m| 0.00 to 0.31 Co |m| 3.02 to 3.21
↑ yz x2-y2 xy, ↓ yz x2-y2 xy  0.6645                    0.74      F |m| 0.00 to 0.15 Co |m| 0.00 to 1.90
↑ xz yz x2-y2 xy, ↓ xz yz     0.6852                    0.24      F |m| 0.00 to 0.17 Co |m| 1.86 to 1.97
↑ xz yz x2-y2 xy, ↓ yz xy     0.6855                    0.24      F |m| 0.00 to 0.17 Co |m| 1.86 to 1.97
↑ xz yz xy, ↓ xz yz xy        1.0534                    1.61      Co |m| 0.00 to 0.00

Our DFT code, U-ramping in r²SCAN+U, polymorph S1 (some columns)
ramp step   1: up U = 0.0000 eV  F+E_penalty+E_count = -89541.82244665 eV  (n_scf = 77, accepted)
ramp step   2: up U = 0.2500 eV  F+E_penalty+E_count = -89540.94385101 eV  (n_scf = 41, accepted)
ramp step   3: up U = 0.5000 eV  F+E_penalty+E_count = -89540.08495308 eV  (n_scf = 57, accepted)
ramp step   4: up U = 1.0000 eV  F+E_penalty+E_count = -89538.41773000 eV  (n_scf = 51, accepted)
ramp step   5: up U = 1.5000 eV  F+E_penalty+E_count = -89536.79711230 eV  (n_scf = 48, accepted)
ramp step   6: up U = 2.2500 eV  F+E_penalty+E_count = -89534.43286230 eV  (n_scf = 53, accepted)
ramp step   7: up U = 3.0000 eV  F+E_penalty+E_count = -89532.14176675 eV  (n_scf = 56, accepted)
ramp step   8: up U = 3.7500 eV  F+E_penalty+E_count = -89529.91998745 eV  (n_scf = 56, accepted)
ramp step   9: up U = 4.5000 eV  F+E_penalty+E_count = -89527.76560872 eV  (n_scf = 58, accepted)
ramp step  10: up U = 4.7600 eV  F+E_penalty+E_count = -89527.03429097 eV  (n_scf = 47, accepted)

The routes to the ground state at that U, polymorph S1. Each is named for its start, which the run is free to leave. The fillings tried have the nominal charge's count of electrons, or one within an electron of it. Where none of them beat the state that the search began with, an element's lowest filling is that state's
route                          E (eV)        gap (eV)  moments (μB)
lowest of all                  -89528.95748  2.703     F |m| 0.00 to 0.30 Co |m| 3.00 to 3.18
each element's lowest filling  -89528.22964  1.873     F |m| 0.00 to 0.31 Co |m| 3.02 to 3.21
Our code's search              -89528.95748  2.703     F |m| 0.00 to 0.30 Co |m| 3.00 to 3.18
U-ramping                      -89527.03429  1.173     F |m| 0.00 to 0.30 Co |m| 1.92 to 3.21

Unlike fillings after relaxation of the cell and atoms in r²SCAN+U+D4, polymorph S1. The spin orders are calculated on filling 1
state      atoms  volume (Å³ an atom)  space group  E (eV)        gap (eV)  moments (μB)
filling 1  52     13.273               P1           -89530.60407  2.056     F |m| 0.00 to 0.31 Co |m| 3.03 to 3.21
filling 2  52     13.272               P1           -89530.60406  2.054     F |m| 0.00 to 0.31 Co |m| 3.03 to 3.21
filling 3  52     12.444               P1           -89524.97264  0.589     F |m| 0.00 to 0.19 Co |m| 0.01 to 1.91

The same in HSE06+D4, polymorph S1
state      E (eV)        gap (eV)  moments (μB)
filling 1  -89397.34817  2.497     F |m| 0.00 to 0.33 Co |m| 0.01 to 3.21
filling 3  -89393.33232  2.16      F |m| 0.00 to 0.12 Co |m| 0.00 to 1.77

The primitive cell to which the supercells and wavevectors below refer, and its spins, polymorph S1
a =   5.3367  -0.0005   0.0168  (Å; length 5.337)
b =   0.0014   9.6059   0.0059  (Å; length 9.606)
c =   1.3279   2.3977  13.4689  (Å; length 13.745)
element  fractional position   moment (μB)
Co       0.9775 0.3670 0.3614  +3.21
Co       0.6307 0.6843 0.0891  +3.21
Co       0.7216 0.5654 0.5522  +3.03
Co       0.4797 0.6141 0.3504  +3.18
Co       0.1314 0.9360 0.0876  +3.21
Co       0.9789 0.8750 0.3494  +3.18
Co       0.6221 0.1820 0.0956  +3.20
Co       0.2235 0.8226 0.5500  +3.03
Co       0.4775 0.1169 0.3608  +3.21
Co       0.1219 0.4343 0.0959  +3.21

Collinear spin orders in r²SCAN+U, polymorph S1: the lowest 14 of 32, each against parallel spins in its own supercell (rows of the matrix on the primitive cell)
supercell    spins                 above parallel (meV a primitive cell)  gap (eV)
100/010/001  uuddduuudd            -733.801                               2.92
100/010/001  uuudduuddd            -676.286                               2.90
100/010/001  uddduududu            -609.324                               2.90
100/010/001  udduuddudu            -588.285                               2.89
100/010/001  uuuddduddd            -573.137                               2.86
100/010/001  ududuudddu            -550.134                               2.87
100/010/001  uddduuuudd            -547.531                               2.71
100/010/001  udduuduudd            -528.335                               2.69
100/010/001  uduuuddddu            -492.434                               2.88
101/010/002  uudduuuududdudddddud  -491.318                               2.67
100/010/001  uddduddddu            -456.347                               2.77
100/010/001  uuddudddud            -443.294                               2.57
100/010/001  uduuududdd            -433.628                               2.69
101/010/002  uuduududduddudddduud  -423.915                               2.63

The order that is called the lowest from here on, polymorph S1
uuddduuudd in 100/010/001

Heisenberg fit, E = −Σ J s·s′ over pairs of unit spins within 8.25 Å, polymorph S1: 32 orders, rms energy 431.835 meV, rms miss of an order that is left out 21.352 meV
pair   distance (Å)  pairs a cell  J (meV)         error (meV)
Co–Co  3.13–3.14     2             -9.353          1.648
Co–Co  3.55–3.66     24            -14.603         0.263
Co–Co  3.82–3.85     2             -3.222          1.622
Co–Co  4.63–4.82     11            -0.215          0.572
Co–Co  4.85–4.92     7             0.255           0.744
Co–Co  5.16–5.34     16            0.046           0.348
Co–Co  5.37–5.49     4             -1.305          0.823
Co–Co  5.60–5.70     6             -0.765          0.577
Co–Co  5.87–6.07     10            -0.447          0.378
Co–Co  6.09–6.09     2             not determined
Co–Co  6.33–6.33     2             not determined
Co–Co  6.59–6.78     10            not determined
Co–Co  6.84–6.89     2             not determined
Co–Co  7.14–7.33     18            not determined
Co–Co  7.40–7.59     9             not determined
Co–Co  7.61–7.78     37            not determined
Co–Co  7.82–7.90     6             not determined
Co–Co  8.21–8.22     2             not determined

Our DFT code, HSE06, polymorph S1, the lowest order, run in supercell 100/010/001
Crystal: 52 atoms, lattice volume = 690.177 Å³
Magnetization: 0.0000 μB (238.0000 up, 238.0000 down)
Absolute magnetization: 37.6759 μB (∫|ρ↑−ρ↓|, with the PAW one-centre terms)
E sigma→0 (E₀):  -89395.907815 eV

Our DFT code, HSE06, polymorph S1, a rival (uuudduuddd in 100/010/001), run in supercell 100/010/001
Crystal: 52 atoms, lattice volume = 690.177 Å³
Magnetization: 0.0000 μB (238.0000 up, 238.0000 down)
Absolute magnetization: 37.6844 μB (∫|ρ↑−ρ↓|, with the PAW one-centre terms)
E sigma→0 (E₀):  -89395.849588 eV

That rival above the lowest order, polymorph S1. It is the closest among the orders that fit one supercell with the lowest, kept their moments before the hybrid and differ from it in the fitted pairs' alignments. The hybrid's difference is rounded to a hundredth of a meV
functional  meV a primitive cell
r²SCAN+U    57.516
HSE06       58.230

Classical Monte Carlo on the fitted couplings, without anisotropy, polymorph S1. Those that aren't determined keep the damped fit's own values. The order parameter m is the root of the spins' share in their strongest wavevector, and the other columns are the largest cell's. χ is from the net moment's mean square with nothing subtracted, so in a cell with a net moment it grows with the cell
T (K)  m, 480 spins  m, 1280 spins  m, 2880 spins  C (k_B a spin)  χ (μB/T a spin)  net moment / saturation  wavevector
7.33   0.850         0.737          0.865          0.94            0.00282          0.002                    0 0 0.5
9.73   0.767         0.673          0.789          1.14            0.00267          0.002                    0 0 0.5
12     0.784         0.690          0.698          0.73            0.00285          0.002                    0 0 0.5
16     0.926         0.840          0.659          1.10            0.00293          0.002                    0 0 0
20     0.900         0.614          0.739          0.90            0.00285          0.003                    0 0 0.25
26.2   0.762         0.655          0.784          1.18            0.00295          0.003                    0 0 0.25
34.8   0.791         0.688          0.648          1.09            0.0031           0.004                    0 0 0
46.1   0.791         0.701          0.727          0.97            0.00312          0.004                    0 0 0.25
57     0.755         0.647          0.557          1.05            0.00293          0.005                    0 0 0.5
75.7   0.723         0.628          0.628          1.17            0.00325          0.006                    0 0 0.5
93.6   0.696         0.602          0.535          1.20            0.00308          0.006                    0 0 0.5
124    0.582         0.509          0.459          1.14            0.00343          0.008                    0 0 0.25
154    0.503         0.417          0.384          1.33            0.00349          0.008                    0 0 0
204    0.300         0.233          0.158          0.93            0.00387          0.010                    0 0 0.25
270    0.255         0.167          0.116          0.52            0.00339          0.011                    0 0 0.25
334    0.244         0.158          0.110          0.27            0.00322          0.012                    0 0.167 0.25

Peaks in that Monte Carlo, polymorph S1
spins  peak of m's variance (K)  maximum of smoothed C (K)  its height (k_B a spin)
480    44.31                     165                        1.66
1280   40.14                     177                        1.51
2880   24.29                     165                        1.38
peak of m's variance for 8 sets of couplings drawn from the fit's errors, each cooled through half as many temperatures, 480 spins (K): 36.75, 11.81, 70.83, 57.35, 22.61, 9.97, 54.6, 66.31
their standard deviation (K): 24.36
m at the lowest temperature (2 K), from the smallest cell to the largest: 0.805, 0.725, 0.954
the largest cell's strongest wavevector at the 21 temperatures below the peak: 0 0 0.5 at 13; 0 0 0.25 at 6; 0 0 0 at 2
its highest m there: 0.954
m stays large well above the peak of its variance, so that peak may lie below the temperature at which the order is lost
changes of that wavevector where m > 0.7: 11.21–17.13 K, [0.0, 0.0, 0.5] to [0.0, 0.0, 0.0]; 17.13–18.39 K, [0.0, 0.0, 0.0] to [0.0, 0.0, 0.5]; 18.39–20.0 K, [0.0, 0.0, 0.5] to [0.0, 0.0, 0.25]

The lowest order after its own relaxation in r²SCAN+U+D4, polymorph S1
state         atoms  volume (Å³ an atom)  space group  E (eV)        gap (eV)  moments (μB)
lowest order  52     13.324               P1           -89531.36847  2.986     F |m| 0.00 to 0.30 Co |m| 3.00 to 3.18



Our DFT code, the lowest of the runs with spin–orbit coupling, polymorph S1. Fully relativistic potentials give this energy a zero of its own.
r²SCAN+U gives a shell that isn't half full too little orbital moment, in an f shell by several times, so its orbital and total moments here are unreliable
Magnetization: |M| = 0.0027 μB,  M = (-0.0000, -0.0027, +0.0001) μB
E sigma→0 (E₀):  -89511.766626 eV
--- Hubbard shell moments (per corrected site; Tr N in electrons; μ in μ_B) ---
  shell 0 (Co): Tr N=6.6059  μ_S=(-1.8160, +0.1218, +2.7860)  μ_L=(-0.0456, +0.0091, +0.0549)  μ=(-1.8616, +0.1310, +2.8408)
  shell 1 (Co): Tr N=6.6063  μ_S=(-1.8147, +0.1214, +2.7837)  μ_L=(-0.0422, -0.0014, +0.0544)  μ=(-1.8568, +0.1199, +2.8380)
  shell 2 (Co): Tr N=6.6791  μ_S=(+1.7796, -0.1191, -2.7306)  μ_L=(+0.0351, +0.0043, -0.0576)  μ=(+1.8148, -0.1148, -2.7881)
  shell 3 (Co): Tr N=6.6244  μ_S=(+1.8100, -0.1215, -2.7773)  μ_L=(+0.0397, -0.0029, -0.0622)  μ=(+1.8497, -0.1244, -2.8395)
  shell 4 (Co): Tr N=6.6065  μ_S=(+1.8146, -0.1220, -2.7836)  μ_L=(+0.0428, -0.0066, -0.0549)  μ=(+1.8575, -0.1287, -2.8385)
  (the other shells' lines are left out)

Our DFT code, high-frequency dielectric tensor by linear response in HSE06, polymorph S1, and the hybrid's share of exact exchange
  2.572    0.005   -0.046
  0.005    2.590   -0.002
 -0.046   -0.002    2.518
3 / trace = 3 / 7.680 = 0.391

On the structure relaxed in r2SCAN+EpsX+D4, polymorph S1 (52 atoms, P1, 13.07 Å³ an atom). The gaps are between the points of a coarse k-mesh, and so are upper limits
method and order                E (eV)        gap (eV)  net moment (μB)  moments (μB)
r2SCAN+EpsX+D4, lowest order    -89491.54058  7.506     0.0              F |m| 0.00 to 0.28 Co |m| 3.13 to 3.32
r2SCAN+EpsX+D4, parallel spins  -89490.96931  6.668     40.0             F |m| 0.00 to 0.28 Co |m| 3.14 to 3.34
HSE06+D4, lowest order          -89400.40042  3.503     0.0              F |m| 0.00 to 0.32 Co |m| 2.98 to 3.17

The lowest order's own cell after that relaxation, and its moments over 0.3 μB, polymorph S1
a =   5.2830  -0.0003   0.0287  (Å; length 5.283)
b =   0.0018   9.5944   0.0055  (Å; length 9.594)
c =   1.3446   2.3945  13.4177  (Å; length 13.696)
element  fractional position   moment (μB)
Co       0.9788 0.3679 0.3610  +3.32
Co       0.6279 0.6852 0.0889  +3.31
Co       0.7257 0.5632 0.5522  -3.13
Co       0.4844 0.6164 0.3496  -3.31
Co       0.1287 0.9359 0.0877  -3.31
Co       0.9837 0.8734 0.3489  +3.31
Co       0.6188 0.1824 0.0960  +3.31
Co       0.2274 0.8242 0.5502  +3.13
Co       0.4788 0.1162 0.3608  -3.32
Co       0.1186 0.4343 0.0958  -3.31

### Limits

An order is the lowest only among the collinear ones that were tried, and on the one state of the open shells that they started from. Any temperature is for classical spins with fitted couplings. For an open f shell that isn't half filled, those leave out the shell's large anisotropy, and the temperature is no prediction.

## The Hubbard U of VCo5F20, polymorph S1

Semilocal functionals spread the electrons of a partly filled d or f shell too far, because each electron partly repels itself. DFT+U adds a penalty on fractional occupations of that shell, and its strength U has to come from somewhere. Here it is calculated in two ways, in VASP 6.6.1 with r²SCAN.

The structure is polymorph S1. These are its lattice vectors in Å, and its atoms with their fractional coordinates:

```
   5.3034   -0.0001    0.0069
   0.0020    9.5566   -0.0017
   1.2952    2.3750   13.3110
1 F 0.2815 0.7729 0.4030
2 F 0.6748 0.4620 0.3137
3 F 0.9024 0.4229 0.4868
4 F 0.3260 0.7880 0.0519
5 F 0.4295 0.5226 0.1312
6 F 0.2101 0.0460 0.9552
7 F 0.3605 0.2807 0.8609
8 F 0.8537 0.4481 0.8635
9 F 0.0600 0.8239 0.2252
10 F 0.0332 0.6441 0.5769
11 F 0.7815 0.6898 0.4029
12 F 0.6375 0.4542 0.6660
13 F 0.1708 0.5420 0.3195
14 F 0.9295 0.5808 0.1340
15 F 0.8257 0.8485 0.0518
16 F 0.6728 0.1397 0.9611
17 F 0.5828 0.9421 0.8731
18 F 0.1687 0.5415 0.9613
19 F 0.5595 0.7277 0.2263
20 F 0.5339 0.7321 0.5765
21 F 0.2734 0.2677 0.4024
22 F 0.6703 0.9628 0.3176
23 F 0.9306 0.9052 0.4809
24 F 0.3194 0.2891 0.0597
25 F 0.4296 0.0164 0.1327
26 F 0.0756 0.7810 0.8748
27 F 0.2268 0.5970 0.7682
28 F 0.2903 0.0892 0.7601
29 F 0.0537 0.3278 0.2316
30 F 0.4051 0.9981 0.4855
31 F 0.7734 0.1950 0.4021
32 F 0.4310 0.5183 0.4826
33 F 0.1747 0.0452 0.3129
34 F 0.9311 0.0760 0.1293
35 F 0.8190 0.3449 0.0608
36 F 0.7694 0.6907 0.7655
37 F 0.7040 0.6357 0.9581
38 F 0.7443 0.1784 0.7690
39 F 0.5532 0.2210 0.2309
40 F 0.1363 0.8803 0.6621
41 V 0.4845 0.1168 0.8475
42 V 0.9725 0.6198 0.8499
43 Co 0.9743 0.3660 0.3631
44 Co 0.6319 0.6839 0.0886
45 Co 0.7166 0.5655 0.5536
46 Co 0.4777 0.6143 0.3504
47 Co 0.1329 0.9360 0.0863
48 Co 0.9767 0.8746 0.3492
49 Co 0.6233 0.1818 0.0953
50 Co 0.2188 0.8222 0.5509
51 Co 0.4745 0.1168 0.3620
52 Co 0.1232 0.4340 0.0961
```

### The U that matches a hybrid functional

A hybrid functional removes part of the same self-interaction error as a U does, with no parameter for each element. So one way to fix U is to ask at which value r²SCAN+U leaves the same moment on the open shell as HSE06 does. That moment measures how far the shell's electrons are shared with its neighbours. All these runs have the cell of 52 atoms, a 3×2×1 k-mesh and a cutoff of 500 eV, so that they can be compared directly. The U has Dudarev's form, in which it stands for U − J. Every run starts from the orbitals at U = 4 eV, directly or through its neighbours in U, and is restarted if it doesn't settle, sometimes from free atoms. The inputs shown are excerpts, and the cycles shown are the last start's last. HSE06 has PRECFOCK = Fast. In the tables of moments, ion 43 is Co, ion 44 is Co, ion 45 is Co, ion 46 is Co, ion 47 is Co, ion 48 is Co, ion 49 is Co, ion 50 is Co, ion 51 is Co, ion 52 is Co.

#### r²SCAN+U at U = 0 eV

```
DAV:  13    -0.419119452997E+03   -0.20698E-03   -0.91078E-04  6336   0.304E-01    0.591E-02
DAV:  14    -0.419119442618E+03    0.10379E-04   -0.10271E-04  3968   0.210E-01
   1 F= -.41911944E+03 E0= -.41910842E+03  d E =-.220484E-01  mag=    40.0000

 magnetization (x)
# of ion       s       p       d       f       tot
   43        0.009   0.009   3.264  -0.000   3.281
   44        0.010   0.008   3.245  -0.000   3.263
   45        0.008   0.020   3.204   0.000   3.233
   46        0.008   0.009   3.233  -0.000   3.249
   47        0.010   0.009   3.245  -0.000   3.263
   48        0.008   0.009   3.232  -0.000   3.249
   49        0.010   0.008   3.251  -0.000   3.269
   50        0.008   0.019   3.207   0.000   3.234
   51        0.009   0.009   3.264  -0.000   3.281
   52        0.010   0.008   3.252  -0.000   3.270
```

| Spin | Highest filled level (eV) | Lowest empty level (eV) |
| --- | --- | --- |
| 1 | -0.8447 | 1.1011 |
| 2 | -0.5927 | -0.4321 |

The number of filled bands differs between k-points. A band crosses the Fermi level on this mesh, so there is no gap.

#### r²SCAN+U at U = 2 eV

```
DAV:   7    -0.411600481535E+03   -0.29245E-03   -0.13004E-03  7864   0.386E-01    0.774E-02
DAV:   8    -0.411600496546E+03   -0.15011E-04   -0.12595E-04  3984   0.383E-01
   1 F= -.41160050E+03 E0= -.41160050E+03  d E =-.212462E-09  mag=    40.0000

 magnetization (x)
# of ion       s       p       d       f       tot
   43        0.009   0.010   3.335  -0.000   3.354
   44        0.010   0.009   3.334  -0.000   3.353
   45        0.009   0.022   3.252   0.000   3.283
   46        0.009   0.010   3.311  -0.000   3.329
   47        0.010   0.010   3.333  -0.000   3.353
   48        0.009   0.010   3.309  -0.000   3.328
   49        0.010   0.009   3.337  -0.000   3.356
   50        0.009   0.020   3.255   0.000   3.285
   51        0.009   0.010   3.335  -0.000   3.354
   52        0.010   0.009   3.337  -0.000   3.357
```

| Spin | Highest filled level (eV) | Lowest empty level (eV) |
| --- | --- | --- |
| 1 | -1.2390 | 1.1443 |
| 2 | -1.1431 | -0.2869 |

The gap is -0.2869 − (-1.1431) = 0.8562 eV.

#### r²SCAN+U at U = 4 eV

```
ENCUT = 500
LASPH = True
LMAXMIX = 6
EDIFF = 5.2e-05
ISMEAR = 0
SIGMA = 0.1
ISPIN = 2
LDAU = True
LDAUTYPE = 2
LDAUL = -1 -1 2
LDAUU = 0 0 4
LDAUJ = 0 0 0
METAGGA = R2SCAN
ISTART = 0
ICHARG = 2
```

```
DAV:  44    -0.404860304449E+03   -0.16747E-03   -0.16151E-04  4456   0.351E-01    0.298E-02
DAV:  45    -0.404860339633E+03   -0.35185E-04   -0.22841E-04  4240   0.356E-01
   1 F= -.40486034E+03 E0= -.40486034E+03  d E =-.103442E-27  mag=    40.0000

 magnetization (x)
# of ion       s       p       d       f       tot
   43        0.010   0.011   3.404  -0.000   3.425
   44        0.011   0.010   3.402  -0.000   3.423
   45        0.010   0.023   3.319   0.000   3.352
   46        0.010   0.011   3.379  -0.000   3.399
   47        0.011   0.011   3.401  -0.000   3.423
   48        0.010   0.011   3.378  -0.000   3.398
   49        0.011   0.010   3.404  -0.000   3.425
   50        0.010   0.021   3.321   0.000   3.353
   51        0.010   0.011   3.404  -0.000   3.425
   52        0.011   0.010   3.405  -0.000   3.426
```

| Spin | Highest filled level (eV) | Lowest empty level (eV) |
| --- | --- | --- |
| 1 | -1.6448 | 1.2139 |
| 2 | -1.7236 | 0.2702 |

The gap is 0.2702 − (-1.6448) = 1.9150 eV.

#### r²SCAN+U at U = 6 eV

```
DAV:   7    -0.398739660587E+03    0.20594E-03   -0.86614E-04  8056   0.287E-01    0.509E-02
DAV:   8    -0.398739676583E+03   -0.15996E-04   -0.57430E-05  3648   0.290E-01
   1 F= -.39873968E+03 E0= -.39873968E+03  d E =-.247188E-16  mag=    40.0000

 magnetization (x)
# of ion       s       p       d       f       tot
   43        0.011   0.012   3.469  -0.000   3.492
   44        0.012   0.012   3.466  -0.000   3.489
   45        0.011   0.023   3.384   0.000   3.419
   46        0.011   0.012   3.443  -0.000   3.465
   47        0.012   0.012   3.465  -0.000   3.489
   48        0.011   0.012   3.441  -0.000   3.464
   49        0.012   0.012   3.467  -0.000   3.491
   50        0.011   0.022   3.386   0.000   3.420
   51        0.011   0.012   3.469   0.000   3.492
   52        0.012   0.012   3.468  -0.000   3.491
```

| Spin | Highest filled level (eV) | Lowest empty level (eV) |
| --- | --- | --- |
| 1 | -1.9441 | 1.2765 |
| 2 | -1.9257 | 0.8056 |

The gap is 0.8056 − (-1.9257) = 2.7313 eV.

#### r²SCAN+U at U = 8 eV

```
DAV:   7    -0.393184925717E+03   -0.62296E-04   -0.23215E-04  5152   0.305E-01    0.425E-02
DAV:   8    -0.393184933589E+03   -0.78724E-05   -0.29262E-04  5208   0.166E-01
   1 F= -.39318493E+03 E0= -.39318493E+03  d E =-.105455E-30  mag=    40.0000

 magnetization (x)
# of ion       s       p       d       f       tot
   43        0.012   0.013   3.529   0.000   3.554
   44        0.012   0.013   3.525  -0.000   3.550
   45        0.012   0.024   3.445   0.000   3.482
   46        0.012   0.013   3.503  -0.000   3.527
   47        0.013   0.013   3.525   0.000   3.550
   48        0.012   0.013   3.501  -0.000   3.526
   49        0.013   0.013   3.526  -0.000   3.551
   50        0.012   0.023   3.447   0.000   3.482
   51        0.012   0.013   3.528   0.000   3.553
   52        0.013   0.013   3.527  -0.000   3.552
```

| Spin | Highest filled level (eV) | Lowest empty level (eV) |
| --- | --- | --- |
| 1 | -2.0164 | 1.3592 |
| 2 | -1.8561 | 1.2824 |

The gap is 1.2824 − (-1.8561) = 3.1385 eV.

#### r²SCAN+U at U = 10 eV

```
DAV:   6    -0.388155495220E+03   -0.38506E-04   -0.22872E-03  9104   0.490E-01    0.628E-02
DAV:   7    -0.388155500765E+03   -0.55454E-05   -0.28617E-04  5312   0.254E-01
   1 F= -.38815550E+03 E0= -.38815550E+03  d E =-.611249E-22  mag=    40.0000

 magnetization (x)
# of ion       s       p       d       f       tot
   43        0.013   0.014   3.584   0.000   3.611
   44        0.013   0.014   3.580   0.000   3.607
   45        0.013   0.025   3.504   0.000   3.543
   46        0.013   0.014   3.559  -0.000   3.586
   47        0.013   0.014   3.580   0.000   3.607
   48        0.013   0.014   3.557  -0.000   3.584
   49        0.013   0.014   3.581   0.000   3.608
   50        0.013   0.024   3.505   0.000   3.543
   51        0.013   0.014   3.583   0.000   3.611
   52        0.013   0.014   3.581   0.000   3.608
```

| Spin | Highest filled level (eV) | Lowest empty level (eV) |
| --- | --- | --- |
| 1 | -1.8733 | 1.4298 |
| 2 | -1.7397 | 1.4245 |

The gap is 1.4245 − (-1.7397) = 3.1642 eV.

#### HSE06

```
ENCUT = 500
LASPH = True
LMAXMIX = 6
EDIFF = 0.000208
ISMEAR = 0
SIGMA = 0.1
ISPIN = 2
GGA = PE
LHFCALC = True
HFSCREEN = 0.20787
PRECFOCK = Fast
ISTART = 1
ICHARG = 0
```

```
DAV:   6    -0.367717430813E+03   -0.74535E-04   -0.42233E-03  9456   0.653E-01    0.519E-01
DAV:   7    -0.367717274841E+03    0.15597E-03   -0.42172E-04  5104   0.442E-01
   1 F= -.36771727E+03 E0= -.36771727E+03  d E =-.984110E-29  mag=    40.0000

 magnetization (x)
# of ion       s       p       d       f       tot
   43        0.007   0.008   3.381   0.000   3.396
   44        0.008   0.008   3.380   0.000   3.396
   45        0.006   0.019   3.287   0.001   3.313
   46        0.006   0.008   3.356   0.000   3.370
   47        0.008   0.008   3.380   0.000   3.395
   48        0.007   0.008   3.354   0.000   3.369
   49        0.008   0.007   3.382   0.000   3.398
   50        0.007   0.018   3.290   0.000   3.315
   51        0.007   0.008   3.381   0.000   3.396
   52        0.008   0.007   3.383   0.000   3.398
```

| Spin | Highest filled level (eV) | Lowest empty level (eV) |
| --- | --- | --- |
| 1 | -2.3076 | 1.6363 |
| 2 | -2.3326 | 0.1747 |

The gap is 0.1747 − (-2.3076) = 2.4823 eV.

#### Matching

The gap matches HSE06's at U = 4 + 2 × (2.4823 − 1.9150) / (2.7313 − 1.9150) = 5.39 eV. Between those runs, 0.1 eV of gap is worth 0.25 eV of U.

The gap reaches half of HSE06's at U = 2 + 2 × (1.2411 − 0.8562) / (1.9150 − 0.8562) = 2.73 eV.

Co's mean moment is 3.3574 μB in HSE06, and 3.3138 and 3.3817 at U = 2 and 4 eV. So U = 2 + 2 × (3.3574 − 3.3138) / (3.3817 − 3.3138) = 3.28 eV. Atom by atom the same working gives 3.33, 3.35, 3.04, 3.32, 3.38, 3.30, 3.34, 3.06, 3.33, 3.35, and those that match have a standard deviation of 0.12 eV. The moment changes by 0.0340 μB per eV there, so its last printed digit is worth 0.03 eV. In quadrature these give ± 0.12 eV (3.7%), which is numerical only.

### Linear response

The exact energy is straight between whole numbers of electrons, and a semilocal functional's is curved. DFT+U assumes that the same should hold for one shell. Linear response measures that curvature. The levels of one atom's shell are lowered by a small amount α, and the shell's electrons N are counted. With the density held the answer is χ₀ = dN/dα, which comes from the orbitals mixing anew, and in a metal also from their refilling. Once the density is self-consistent it is χ, which the electrons' repulsion has made smaller. Then U = 1/χ − 1/χ₀. In VASP the shift is LDAUTYPE = 3, whose LDAUU and LDAUJ lower the two spins' levels. It can't be joined with a U, so the state that answers is plain r²SCAN's. A meta-GGA's potential depends on the kinetic-energy density too, so that is held along with the density. The occupation matrices are held with them, which is why the bare count is read from the table of charges. Only the shifted atom's own answer is inverted, and not the matrix over all sites.

#### Co (atom 43), in a cell of 52 atoms

The cell is the primitive one, which puts the shifted atom's nearest image 5.3 Å away, and the k-mesh is 5×3×2. The shifted atom is made a species of its own, so these outputs number the ions anew, with it as ion 1. Of the other Co, ion 44 lies 4.88 Å from it, ion 45 lies 3.64 Å from it, ion 46 lies 3.54 Å from it, ion 47 lies 6.04 Å from it, ion 48 lies 4.73 Å from it, ion 49 lies 4.83 Å from it, ion 50 lies 5.59 Å from it, ion 51 lies 3.57 Å from it, ion 52 lies 3.58 Å from it.

The main lines of the ground state's input and its cycles, both from its last start if it needed several, the shell's occupation matrix for each spin, and the charges and moments:

```
ENCUT = 500
LASPH = True
LMAXMIX = 6
EDIFF = 1.04e-06
ISMEAR = 0
SIGMA = 0.1
ISPIN = 2
METAGGA = R2SCAN
LDAU = True
LDAUTYPE = 3
LDAUL = 2 -1 -1 2
LDAUU = 0 0 0 0
LDAUJ = 0 0 0 0
ISTART = 0
ICHARG = 2
```

```
       N       E                     dE             d eps       ncg     rms          rms(c)
DAV:   1     0.154140409815E+05    0.15414E+05   -0.18242E+05 28600   0.293E+03
DAV:   2     0.444389718216E+04   -0.10970E+05   -0.98802E+04 25976   0.123E+03
DAV:   3     0.653630903468E+03   -0.37903E+04   -0.34977E+04 34934   0.824E+02
DAV:   4    -0.330904363620E+03   -0.98454E+03   -0.84341E+03 38630   0.558E+02
DAV:   5    -0.621757299471E+03   -0.29085E+03   -0.26512E+03 38980   0.400E+02
DAV:   6    -0.698804091872E+03   -0.77047E+02   -0.73524E+02 39168   0.217E+02    0.774E+01
DAV:   7    -0.448810768675E+03    0.24999E+03   -0.51535E+02 37104   0.256E+02    0.485E+01
DAV:   8    -0.437334218749E+03    0.11477E+02   -0.12622E+02 38868   0.173E+02    0.691E+01
DAV:   9    -0.421553005957E+03    0.15781E+02   -0.50296E+01 37128   0.116E+02    0.387E+01
DAV:  10    -0.421115750963E+03    0.43725E+00   -0.29859E+01 35286   0.109E+02    0.409E+01
DAV:  11    -0.416872617091E+03    0.42431E+01   -0.14275E+01 36408   0.763E+01    0.291E+01
DAV:  12    -0.417383857004E+03   -0.51124E+00   -0.43394E+00 37198   0.300E+01    0.243E+01
DAV:  13    -0.417610055926E+03   -0.22620E+00   -0.12498E+00 35472   0.181E+01    0.229E+01
DAV:  14    -0.418008588679E+03   -0.39853E+00   -0.16639E+00 32328   0.251E+01    0.200E+01
DAV:  15    -0.418462592367E+03   -0.45400E+00   -0.34709E+00 35712   0.307E+01    0.127E+01
DAV:  16    -0.418960269945E+03   -0.49768E+00   -0.24221E+00 34724   0.325E+01    0.884E+00
DAV:  17    -0.419097887310E+03   -0.13762E+00   -0.11490E+00 37592   0.185E+01    0.568E+00
DAV:  18    -0.419166917325E+03   -0.69030E-01   -0.63742E-01 34946   0.183E+01    0.432E+00
DAV:  19    -0.419130802260E+03    0.36115E-01   -0.24240E-01 38904   0.828E+00    0.279E+00
DAV:  20    -0.419115971805E+03    0.14830E-01   -0.89677E-02 37382   0.895E+00    0.173E+00
DAV:  21    -0.419114506026E+03    0.14658E-02   -0.50724E-02 39096   0.388E+00    0.139E+00
DAV:  22    -0.419111386623E+03    0.31194E-02   -0.11966E-02 38434   0.306E+00    0.967E-01
DAV:  23    -0.419107407291E+03    0.39793E-02   -0.18635E-02 38736   0.348E+00    0.695E-01
DAV:  24    -0.419110353186E+03   -0.29459E-02   -0.19052E-02 38678   0.230E+00    0.626E-01
DAV:  25    -0.419113176919E+03   -0.28237E-02   -0.96437E-03 38616   0.184E+00    0.506E-01
DAV:  26    -0.419115508831E+03   -0.23319E-02   -0.70645E-03 38688   0.166E+00    0.400E-01
DAV:  27    -0.419117256706E+03   -0.17479E-02   -0.45771E-03 39016   0.137E+00    0.361E-01
DAV:  28    -0.419119434666E+03   -0.21780E-02   -0.49977E-03 38816   0.136E+00    0.327E-01
DAV:  29    -0.419121296798E+03   -0.18621E-02   -0.44660E-03 38664   0.150E+00    0.296E-01
DAV:  30    -0.419122741533E+03   -0.14447E-02   -0.61494E-03 38280   0.166E+00    0.260E-01
DAV:  31    -0.419124526973E+03   -0.17854E-02   -0.61293E-03 38856   0.128E+00    0.212E-01
DAV:  32    -0.419125443732E+03   -0.91676E-03   -0.31986E-03 38264   0.125E+00    0.186E-01
DAV:  33    -0.419126129284E+03   -0.68555E-03   -0.36508E-03 38568   0.121E+00    0.177E-01
DAV:  34    -0.419127366486E+03   -0.12372E-02   -0.18866E-03 37144   0.685E-01    0.133E-01
DAV:  35    -0.419127519946E+03   -0.15346E-03   -0.13333E-03 37664   0.867E-01    0.113E-01
DAV:  36    -0.419127769013E+03   -0.24907E-03   -0.12198E-03 38712   0.596E-01    0.896E-02
DAV:  37    -0.419127864242E+03   -0.95228E-04   -0.79886E-04 36408   0.678E-01    0.863E-02
DAV:  38    -0.419128047532E+03   -0.18329E-03   -0.22970E-04 38496   0.170E-01    0.816E-02
DAV:  39    -0.419128063710E+03   -0.16179E-04   -0.43449E-04 36552   0.510E-01    0.734E-02
DAV:  40    -0.419128212506E+03   -0.14880E-03   -0.48135E-04 37528   0.425E-01    0.645E-02
DAV:  41    -0.419128104824E+03    0.10768E-03   -0.60407E-04 36960   0.579E-01    0.524E-02
DAV:  42    -0.419128315643E+03   -0.21082E-03   -0.52939E-04 37544   0.420E-01    0.379E-02
DAV:  43    -0.419128469491E+03   -0.15385E-03   -0.27945E-04 36880   0.310E-01    0.237E-02
DAV:  44    -0.419128466391E+03    0.30997E-05   -0.74521E-05 35232   0.119E-01    0.185E-02
DAV:  45    -0.419128502181E+03   -0.35790E-04   -0.22404E-05 28864   0.952E-02    0.163E-02
DAV:  46    -0.419128493551E+03    0.86300E-05   -0.14594E-05 23152   0.762E-02    0.158E-02
DAV:  47    -0.419128471371E+03    0.22179E-04   -0.16117E-05 25848   0.907E-02    0.141E-02
DAV:  48    -0.419128532641E+03   -0.61269E-04   -0.14110E-05 23216   0.961E-02    0.133E-02
DAV:  49    -0.419128516745E+03    0.15896E-04   -0.22179E-05 25776   0.973E-02    0.121E-02
DAV:  50    -0.419128547032E+03   -0.30287E-04   -0.29292E-05 28160   0.111E-01    0.117E-02
DAV:  51    -0.419128533206E+03    0.13825E-04   -0.24692E-05 25232   0.587E-02    0.925E-03
DAV:  52    -0.419128544734E+03   -0.11528E-04   -0.57804E-06 18256   0.328E-02    0.782E-03
DAV:  53    -0.419128520313E+03    0.24421E-04   -0.22486E-06 15624   0.301E-02    0.582E-03
DAV:  54    -0.419128517946E+03    0.23669E-05   -0.11338E-06 13944   0.245E-02    0.403E-03
DAV:  55    -0.419128510296E+03    0.76504E-05   -0.18976E-06 14736   0.219E-02    0.273E-03
DAV:  56    -0.419128508103E+03    0.21933E-05   -0.53714E-06 18456   0.217E-02    0.189E-03
DAV:  57    -0.419128517264E+03   -0.91617E-05   -0.11254E-06 13512   0.176E-02    0.132E-03
DAV:  58    -0.419128539166E+03   -0.21902E-04   -0.87271E-07 14008   0.223E-02    0.155E-03
DAV:  59    -0.419128533221E+03    0.59453E-05   -0.10881E-06 13992   0.178E-02    0.121E-03
DAV:  60    -0.419128532339E+03    0.88211E-06   -0.22888E-06 14928   0.165E-02
   1 F= -.41912853E+03 E0= -.41911679E+03  d E =-.234793E-01  mag=    40.0000
```

```
spin component  1
  0.9696 -0.0057 -0.0013 -0.0079 -0.0112
 -0.0057  0.9641  0.0158 -0.0035 -0.0042
 -0.0013  0.0158  0.9700 -0.0044 -0.0018
 -0.0079 -0.0035 -0.0044  0.9593  0.0051
 -0.0112 -0.0042 -0.0018  0.0051  0.9574
spin component  2
  0.3099  0.1766 -0.0911  0.0415  0.1572
  0.1766  0.4671 -0.1020  0.0517  0.2693
 -0.0911 -0.1020  0.2542 -0.0651 -0.1654
  0.0415  0.0517 -0.0651  0.1387  0.0593
  0.1572  0.2693 -0.1654  0.0593  0.3830
```

```
 total charge
# of ion       s       p       d       f       tot
    1        2.142   6.290   6.349   0.021  14.802
   44        2.141   6.288   6.356   0.021  14.805
   45        2.147   6.299   6.388   0.024  14.857
   46        2.145   6.297   6.369   0.022  14.832
   47        2.140   6.286   6.356   0.021  14.803
   48        2.145   6.297   6.369   0.022  14.833
   49        2.141   6.290   6.353   0.022  14.806
   50        2.147   6.300   6.387   0.024  14.858
   51        2.142   6.291   6.349   0.021  14.803
   52        2.141   6.290   6.353   0.022  14.806

 magnetization (x)
# of ion       s       p       d       f       tot
    1        0.009   0.009   3.263  -0.000   3.280
   44        0.010   0.008   3.247  -0.000   3.265
   45        0.008   0.020   3.203   0.000   3.232
   46        0.008   0.009   3.232  -0.000   3.249
   47        0.010   0.009   3.246  -0.000   3.264
   48        0.008   0.009   3.232  -0.000   3.249
   49        0.010   0.008   3.253  -0.000   3.271
   50        0.008   0.019   3.206   0.000   3.234
   51        0.009   0.009   3.264  -0.000   3.281
   52        0.010   0.008   3.253  -0.000   3.271
```

The two traces add to 4.8204 + 1.5529 = 6.3733 d electrons. The table of charges is a slightly different projection, and has 6.349. A run with the density held has this input, and a self-consistent one ICHARG = 1 in place of 11:

```
ENCUT = 500
LASPH = True
LMAXMIX = 6
EDIFF = 1.04e-06
ISMEAR = 0
SIGMA = 0.1
ISPIN = 2
METAGGA = R2SCAN
LDAU = True
LDAUTYPE = 3
LDAUL = 2 -1 -1 2
LDAUU = 0.1 0.0 0.0 0.0
LDAUJ = 0.1 0.0 0.0 0.0
ISTART = 1
ICHARG = 11
```

With the density held, and LDAUU = 0 and LDAUJ = 0, which should give back the ground state:

```
DAV:   5    -0.419128525601E+03   -0.31418E-07   -0.31632E-07 11424   0.666E-03
DAV:   6    -0.419128525627E+03   -0.26281E-07   -0.26384E-07 11424   0.584E-03
   1 F= -.41912853E+03 E0= -.41911679E+03  d E =-.234804E-01  mag=    40.0000

 total charge
# of ion       s       p       d       f       tot
    1        2.142   6.290   6.349   0.021  14.802
   44        2.141   6.288   6.356   0.021  14.805
   45        2.147   6.299   6.388   0.024  14.857
   46        2.145   6.297   6.369   0.022  14.832
   47        2.140   6.286   6.356   0.021  14.803
   48        2.145   6.297   6.369   0.022  14.832
   49        2.141   6.290   6.353   0.022  14.806
   50        2.147   6.300   6.387   0.024  14.858
   51        2.142   6.291   6.349   0.021  14.803
   52        2.141   6.290   6.353   0.022  14.806

 magnetization (x)
# of ion       s       p       d       f       tot
    1        0.009   0.009   3.263  -0.000   3.280
   44        0.010   0.008   3.247  -0.000   3.265
   45        0.008   0.020   3.203   0.000   3.232
   46        0.008   0.009   3.232  -0.000   3.249
   47        0.010   0.009   3.246  -0.000   3.264
   48        0.008   0.009   3.232  -0.000   3.249
   49        0.010   0.008   3.253  -0.000   3.271
   50        0.008   0.019   3.206   0.000   3.234
   51        0.009   0.009   3.264  -0.000   3.281
   52        0.010   0.008   3.253  -0.000   3.271
```

With the density held, and LDAUU = 0.1 and LDAUJ = 0.1:

```
DAV:   5    -0.419767440419E+03   -0.12091E-06   -0.12100E-06 11424   0.139E-02
DAV:   6    -0.419767440506E+03   -0.87108E-07   -0.87215E-07 11400   0.770E-03
   1 F= -.41976744E+03 E0= -.41975614E+03  d E =-.226054E-01  mag=    40.0000

 total charge
# of ion       s       p       d       f       tot
    1        2.142   6.290   6.380   0.021  14.833
   44        2.141   6.288   6.355   0.021  14.804
   45        2.147   6.299   6.387   0.024  14.856
   46        2.145   6.297   6.366   0.022  14.830
   47        2.140   6.286   6.354   0.021  14.802
   48        2.145   6.297   6.368   0.022  14.832
   49        2.141   6.290   6.352   0.022  14.805
   50        2.147   6.300   6.386   0.024  14.856
   51        2.142   6.291   6.345   0.021  14.799
   52        2.141   6.290   6.351   0.022  14.804

 magnetization (x)
# of ion       s       p       d       f       tot
    1        0.009   0.009   3.235  -0.000   3.252
   44        0.010   0.008   3.248  -0.000   3.266
   45        0.008   0.020   3.204   0.000   3.233
   46        0.008   0.009   3.235  -0.000   3.252
   47        0.010   0.009   3.248  -0.000   3.266
   48        0.008   0.009   3.232  -0.000   3.249
   49        0.010   0.008   3.254  -0.000   3.272
   50        0.008   0.019   3.208   0.000   3.235
   51        0.009   0.009   3.267  -0.000   3.284
   52        0.010   0.008   3.255  -0.000   3.273
```

With the density held, and LDAUU = -0.1 and LDAUJ = -0.1:

```
DAV:   5    -0.418493091141E+03   -0.12158E-06   -0.12152E-06 11424   0.138E-02
DAV:   6    -0.418493091228E+03   -0.87501E-07   -0.87793E-07 11400   0.782E-03
   1 F= -.41849309E+03 E0= -.41848039E+03  d E =-.254003E-01  mag=    40.0000

 total charge
# of ion       s       p       d       f       tot
    1        2.142   6.290   6.309   0.021  14.762
   44        2.141   6.288   6.359   0.021  14.808
   45        2.147   6.299   6.391   0.024  14.860
   46        2.145   6.297   6.371   0.022  14.834
   47        2.140   6.286   6.359   0.021  14.806
   48        2.145   6.297   6.369   0.022  14.833
   49        2.141   6.290   6.356   0.022  14.809
   50        2.147   6.300   6.392   0.024  14.863
   51        2.142   6.291   6.353   0.021  14.807
   52        2.141   6.290   6.355   0.022  14.809

 magnetization (x)
# of ion       s       p       d       f       tot
    1        0.009   0.009   3.301  -0.000   3.319
   44        0.010   0.008   3.244  -0.000   3.262
   45        0.008   0.020   3.201   0.000   3.229
   46        0.008   0.009   3.230  -0.000   3.247
   47        0.010   0.009   3.243  -0.000   3.261
   48        0.008   0.009   3.232  -0.000   3.249
   49        0.010   0.008   3.250  -0.000   3.268
   50        0.008   0.019   3.201   0.000   3.229
   51        0.009   0.009   3.260  -0.000   3.277
   52        0.010   0.008   3.250  -0.000   3.268
```

Self-consistent, with LDAUU = 0.1 and LDAUJ = 0.1:

```
DAV:  12    -0.419766259658E+03   -0.52991E-05   -0.61061E-07 12992   0.117E-02    0.120E-03
DAV:  13    -0.419766259927E+03   -0.26869E-06   -0.71793E-07 13840   0.943E-03
   1 F= -.41976626E+03 E0= -.41975460E+03  d E =-.233191E-01  mag=    40.0000

spin component  1
  0.9696 -0.0057 -0.0013 -0.0079 -0.0112
 -0.0057  0.9641  0.0158 -0.0035 -0.0042
 -0.0013  0.0158  0.9700 -0.0044 -0.0018
 -0.0079 -0.0035 -0.0044  0.9593  0.0051
 -0.0112 -0.0042 -0.0018  0.0051  0.9574
spin component  2
  0.3114  0.1766 -0.0908  0.0419  0.1571
  0.1766  0.4692 -0.1024  0.0519  0.2694
 -0.0908 -0.1024  0.2556 -0.0653 -0.1656
  0.0419  0.0519 -0.0653  0.1401  0.0591
  0.1571  0.2694 -0.1656  0.0591  0.3841
```

The traces are 4.8204 + 1.5604 = 6.3808.

Self-consistent, with LDAUU = -0.1 and LDAUJ = -0.1:

```
DAV:  14    -0.418491558631E+03   -0.12168E-05   -0.51834E-07 12696   0.981E-03    0.636E-04
DAV:  15    -0.418491559628E+03   -0.99662E-06   -0.40782E-07 11984   0.799E-03
   1 F= -.41849156E+03 E0= -.41847972E+03  d E =-.236714E-01  mag=    40.0000

spin component  1
  0.9697 -0.0057 -0.0013 -0.0079 -0.0112
 -0.0057  0.9641  0.0158 -0.0035 -0.0042
 -0.0013  0.0158  0.9700 -0.0045 -0.0018
 -0.0079 -0.0035 -0.0045  0.9593  0.0051
 -0.0112 -0.0042 -0.0018  0.0051  0.9574
spin component  2
  0.3085  0.1765 -0.0912  0.0411  0.1573
  0.1765  0.4648 -0.1015  0.0515  0.2690
 -0.0912 -0.1015  0.2527 -0.0649 -0.1650
  0.0411  0.0515 -0.0649  0.1375  0.0594
  0.1573  0.2690 -0.1650  0.0594  0.3819
```

The traces are 4.8205 + 1.5454 = 6.3659.

With the density held, and LDAUU = 0.05 and LDAUJ = 0.05:

```
DAV:   5    -0.419447597598E+03   -0.99171E-07   -0.99236E-07 11424   0.115E-02
DAV:   6    -0.419447597671E+03   -0.72803E-07   -0.72676E-07 11400   0.705E-03
   1 F= -.41944760E+03 E0= -.41943612E+03  d E =-.229598E-01  mag=    40.0000

 total charge
# of ion       s       p       d       f       tot
    1        2.142   6.290   6.365   0.021  14.818
   44        2.141   6.288   6.355   0.021  14.805
   45        2.147   6.299   6.388   0.024  14.857
   46        2.145   6.297   6.368   0.022  14.831
   47        2.140   6.286   6.355   0.021  14.803
   48        2.145   6.297   6.369   0.022  14.832
   49        2.141   6.290   6.352   0.022  14.806
   50        2.147   6.300   6.386   0.024  14.857
   51        2.142   6.291   6.347   0.021  14.801
   52        2.141   6.290   6.352   0.022  14.805

 magnetization (x)
# of ion       s       p       d       f       tot
    1        0.009   0.009   3.249  -0.000   3.266
   44        0.010   0.008   3.247  -0.000   3.265
   45        0.008   0.020   3.204   0.000   3.232
   46        0.008   0.009   3.234  -0.000   3.250
   47        0.010   0.009   3.247  -0.000   3.265
   48        0.008   0.009   3.232  -0.000   3.249
   49        0.010   0.008   3.253  -0.000   3.271
   50        0.008   0.019   3.207   0.000   3.235
   51        0.009   0.009   3.266  -0.000   3.283
   52        0.010   0.008   3.254  -0.000   3.272
```

With the density held, and LDAUU = -0.05 and LDAUJ = -0.05:

```
DAV:   5    -0.418810305100E+03   -0.98691E-07   -0.98728E-07 11424   0.113E-02
DAV:   6    -0.418810305172E+03   -0.72556E-07   -0.72302E-07 11400   0.716E-03
   1 F= -.41881031E+03 E0= -.41879817E+03  d E =-.242641E-01  mag=    40.0000

 total charge
# of ion       s       p       d       f       tot
    1        2.142   6.290   6.331   0.021  14.784
   44        2.141   6.288   6.357   0.021  14.807
   45        2.147   6.299   6.389   0.024  14.858
   46        2.145   6.297   6.370   0.022  14.833
   47        2.140   6.286   6.357   0.021  14.805
   48        2.145   6.297   6.369   0.022  14.833
   49        2.141   6.290   6.354   0.022  14.807
   50        2.147   6.300   6.389   0.024  14.860
   51        2.142   6.291   6.351   0.021  14.805
   52        2.141   6.290   6.354   0.022  14.807

 magnetization (x)
# of ion       s       p       d       f       tot
    1        0.009   0.009   3.280  -0.000   3.297
   44        0.010   0.008   3.246  -0.000   3.264
   45        0.008   0.020   3.203   0.000   3.231
   46        0.008   0.009   3.231  -0.000   3.248
   47        0.010   0.009   3.245  -0.000   3.263
   48        0.008   0.009   3.232  -0.000   3.249
   49        0.010   0.008   3.252  -0.000   3.270
   50        0.008   0.019   3.204   0.000   3.232
   51        0.009   0.009   3.262  -0.000   3.279
   52        0.010   0.008   3.252  -0.000   3.270
```

Self-consistent, with LDAUU = 0.05 and LDAUJ = 0.05:

```
DAV:  12    -0.419447307268E+03   -0.22414E-05   -0.31530E-07 12936   0.906E-03    0.780E-04
DAV:  13    -0.419447307510E+03   -0.24238E-06   -0.44952E-07 12480   0.731E-03
   1 F= -.41944731E+03 E0= -.41943561E+03  d E =-.233984E-01  mag=    40.0000

spin component  1
  0.9696 -0.0057 -0.0013 -0.0079 -0.0112
 -0.0057  0.9641  0.0158 -0.0035 -0.0042
 -0.0013  0.0158  0.9700 -0.0044 -0.0018
 -0.0079 -0.0035 -0.0044  0.9593  0.0051
 -0.0112 -0.0042 -0.0018  0.0051  0.9574
spin component  2
  0.3107  0.1766 -0.0910  0.0417  0.1572
  0.1766  0.4681 -0.1021  0.0518  0.2694
 -0.0910 -0.1021  0.2549 -0.0652 -0.1655
  0.0417  0.0518 -0.0652  0.1394  0.0592
  0.1572  0.2694 -0.1655  0.0592  0.3835
```

The traces are 4.8204 + 1.5566 = 6.3770.

Self-consistent, with LDAUU = -0.05 and LDAUJ = -0.05:

```
DAV:   9    -0.418809959439E+03    0.50710E-05   -0.43312E-07 12816   0.927E-03    0.168E-03
DAV:  10    -0.418809958799E+03    0.64005E-06   -0.38724E-07 13224   0.102E-02
   1 F= -.41880996E+03 E0= -.41879817E+03  d E =-.235792E-01  mag=    40.0000

spin component  1
  0.9697 -0.0057 -0.0013 -0.0079 -0.0112
 -0.0057  0.9641  0.0158 -0.0035 -0.0042
 -0.0013  0.0158  0.9700 -0.0045 -0.0018
 -0.0079 -0.0035 -0.0045  0.9593  0.0051
 -0.0112 -0.0042 -0.0018  0.0051  0.9574
spin component  2
  0.3092  0.1765 -0.0911  0.0413  0.1572
  0.1765  0.4660 -0.1018  0.0517  0.2691
 -0.0911 -0.1018  0.2534 -0.0650 -0.1652
  0.0413  0.0517 -0.0650  0.1381  0.0594
  0.1572  0.2691 -0.1652  0.0594  0.3823
```

The traces are 4.8205 + 1.5490 = 6.3695.

With the density held, and LDAUU = 0.1 and LDAUJ = -0.1:

```
DAV:   5    -0.419457182905E+03   -0.11984E-06   -0.11944E-06 11424   0.137E-02
DAV:   6    -0.419457182991E+03   -0.86293E-07   -0.86353E-07 11400   0.780E-03
   1 F= -.41945718E+03 E0= -.41944448E+03  d E =-.254001E-01  mag=    40.0000

 total charge
# of ion       s       p       d       f       tot
    1        2.142   6.290   6.311   0.021  14.764
   44        2.141   6.288   6.359   0.021  14.808
   45        2.147   6.299   6.391   0.024  14.860
   46        2.145   6.297   6.371   0.022  14.834
   47        2.140   6.286   6.359   0.021  14.806
   48        2.145   6.297   6.369   0.022  14.833
   49        2.141   6.290   6.356   0.022  14.809
   50        2.147   6.300   6.392   0.024  14.863
   51        2.142   6.291   6.353   0.021  14.807
   52        2.141   6.290   6.355   0.022  14.809

 magnetization (x)
# of ion       s       p       d       f       tot
    1        0.009   0.009   3.304  -0.000   3.321
   44        0.010   0.008   3.244  -0.000   3.262
   45        0.008   0.020   3.201   0.000   3.229
   46        0.008   0.009   3.230  -0.000   3.247
   47        0.010   0.009   3.243  -0.000   3.261
   48        0.008   0.009   3.232  -0.000   3.249
   49        0.010   0.008   3.250  -0.000   3.268
   50        0.008   0.019   3.201   0.000   3.229
   51        0.009   0.009   3.260  -0.000   3.277
   52        0.010   0.008   3.250  -0.000   3.268
```

With the density held, and LDAUU = -0.1 and LDAUJ = 0.1:

```
DAV:   5    -0.418803348669E+03   -0.12280E-06   -0.12308E-06 11424   0.140E-02
DAV:   6    -0.418803348758E+03   -0.88839E-07   -0.88655E-07 11400   0.772E-03
   1 F= -.41880335E+03 E0= -.41879205E+03  d E =-.226058E-01  mag=    40.0000

 total charge
# of ion       s       p       d       f       tot
    1        2.142   6.290   6.378   0.021  14.831
   44        2.141   6.288   6.355   0.021  14.804
   45        2.147   6.299   6.387   0.024  14.856
   46        2.145   6.297   6.366   0.022  14.830
   47        2.140   6.286   6.354   0.021  14.802
   48        2.145   6.297   6.368   0.022  14.832
   49        2.141   6.290   6.352   0.022  14.805
   50        2.147   6.300   6.386   0.024  14.856
   51        2.142   6.291   6.345   0.021  14.799
   52        2.141   6.290   6.351   0.022  14.804

 magnetization (x)
# of ion       s       p       d       f       tot
    1        0.009   0.009   3.232  -0.000   3.250
   44        0.010   0.008   3.248  -0.000   3.266
   45        0.008   0.020   3.204   0.000   3.233
   46        0.008   0.009   3.235  -0.000   3.252
   47        0.010   0.009   3.248  -0.000   3.266
   48        0.008   0.009   3.232  -0.000   3.249
   49        0.010   0.008   3.254  -0.000   3.272
   50        0.008   0.019   3.208   0.000   3.235
   51        0.009   0.009   3.267  -0.000   3.285
   52        0.010   0.008   3.255  -0.000   3.273
```

Self-consistent, with LDAUU = 0.1 and LDAUJ = -0.1:

```
DAV:  11    -0.419455860118E+03    0.58213E-05   -0.77164E-07 13376   0.168E-02    0.247E-03
DAV:  12    -0.419455860636E+03   -0.51734E-06   -0.11273E-06 14464   0.140E-02
   1 F= -.41945586E+03 E0= -.41944399E+03  d E =-.237475E-01  mag=    40.0000

spin component  1
  0.9701 -0.0057 -0.0013 -0.0079 -0.0111
 -0.0057  0.9646  0.0157 -0.0035 -0.0041
 -0.0013  0.0157  0.9705 -0.0044 -0.0018
 -0.0079 -0.0035 -0.0044  0.9598  0.0051
 -0.0111 -0.0041 -0.0018  0.0051  0.9579
spin component  2
  0.3080  0.1764 -0.0912  0.0410  0.1572
  0.1764  0.4640 -0.1013  0.0514  0.2688
 -0.0912 -0.1013  0.2522 -0.0648 -0.1648
  0.0410  0.0514 -0.0648  0.1371  0.0594
  0.1572  0.2688 -0.1648  0.0594  0.3815
```

The traces are 4.8229 + 1.5428 = 6.3657.

Self-consistent, with LDAUU = -0.1 and LDAUJ = 0.1:

```
DAV:  12    -0.418802459448E+03   -0.18478E-05   -0.11058E-06 14000   0.123E-02    0.161E-03
DAV:  13    -0.418802460433E+03   -0.98447E-06   -0.93530E-07 14624   0.116E-02
   1 F= -.41880246E+03 E0= -.41879083E+03  d E =-.232590E-01  mag=    40.0000

spin component  1
  0.9692 -0.0058 -0.0013 -0.0080 -0.0113
 -0.0058  0.9636  0.0159 -0.0035 -0.0042
 -0.0013  0.0159  0.9696 -0.0045 -0.0018
 -0.0080 -0.0035 -0.0045  0.9588  0.0051
 -0.0113 -0.0042 -0.0018  0.0051  0.9569
spin component  2
  0.3119  0.1767 -0.0908  0.0421  0.1571
  0.1767  0.4699 -0.1026  0.0520  0.2696
 -0.0908 -0.1026  0.2561 -0.0654 -0.1658
  0.0421  0.0520 -0.0654  0.1405  0.0591
  0.1571  0.2696 -0.1658  0.0591  0.3844
```

The traces are 4.8181 + 1.5628 = 6.3809.

For shifts of ±0.1 eV, χ₀ = (6.380 − 6.309) / 0.2 = 0.35500 and χ = (6.3808 − 6.3659) / 0.2 = 0.07450 electrons per eV. So U = 1/χ − 1/χ₀ = 13.42 − 2.82 = 10.61 eV, which the rounding of the printed numbers leaves uncertain by 0.12.

The energy falls by Nα + χα²/2, so the last cycles' energies give the same quantities by another road: χ₀ = (2 × (-419.1285256) − (-419.7674405) − (-418.4930912)) / 0.1² = 0.34805, and χ = (2 × (-419.1285323) − (-419.7662599) − (-418.4915596)) / 0.1² = 0.07549. From these U = 10.37 eV.

For shifts of ±0.05 eV, χ₀ = (6.365 − 6.331) / 0.1 = 0.34000 and χ = (6.3770 − 6.3695) / 0.1 = 0.07500 electrons per eV. So U = 1/χ − 1/χ₀ = 13.33 − 2.94 = 10.39 eV, which the rounding of the printed numbers leaves uncertain by 0.23.

The energy falls by Nα + χα²/2, so the last cycles' energies give the same quantities by another road: χ₀ = (2 × (-419.1285256) − (-419.4475977) − (-418.8103052)) / 0.05² = 0.34064, and χ = (2 × (-419.1285323) − (-419.4473075) − (-418.8099588)) / 0.05² = 0.08065. From these U = 9.46 eV.

For Hund's J the two spins are counted apart. With the density held they are half the sum and half the difference of the charge and the moment.

| Run | Lowering of ↑ (eV) | Of ↓ (eV) | ↑ electrons | ↓ electrons |
| --- | --- | --- | --- | --- |
| bare | 0.1 | 0.1 | 4.8075 | 1.5725 |
| bare | -0.1 | -0.1 | 4.8050 | 1.5040 |
| bare | 0.1 | -0.1 | 4.8075 | 1.5035 |
| bare | -0.1 | 0.1 | 4.8050 | 1.5730 |
| screened | 0.1 | 0.1 | 4.8204 | 1.5604 |
| screened | -0.1 | -0.1 | 4.8205 | 1.5454 |
| screened | 0.1 | -0.1 | 4.8229 | 1.5428 |
| screened | -0.1 | 0.1 | 4.8181 | 1.5628 |

Half the sum of the two kinds of shift's slopes is the answer to ↑ alone, and half their difference that to ↓ alone. With a row for each spin that answers and a column for each that is shifted, χ₀ = [[0.0125, 0.0000], [-0.0025, 0.3450]] and χ = [[0.0117, -0.0122], [-0.0125, 0.0875]]. Moving the printed numbers at random by their rounding moves J by more than 0.3 eV, so these matrices give none.

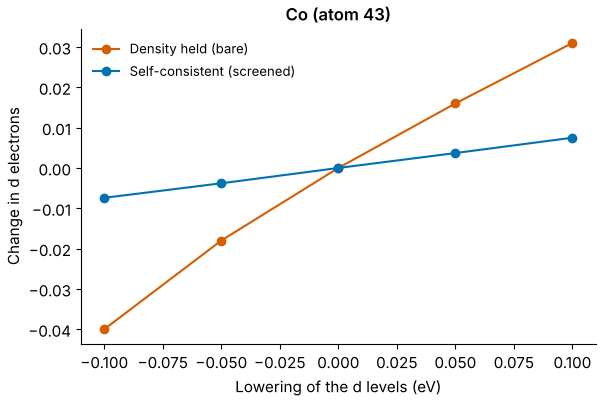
The electrons that one atom's shell gains as its levels are lowered, in the cell of 52 atoms. U is the inverse slope of the screened line less that of the bare one.

#### Results of the linear response

Co (atom 43) has U = 10.61 eV in the cell of 52 atoms, from the counts. Its errors are 0.12 eV from the printed digits, 0.23 eV from the difference between counts and energies, 0.91 eV from halving the shift (by the energies), or 0.95 eV (9.0%) in quadrature.

### The U that is adopted

All of this crystal's polymorphs share one U for each element, so that their results can be compared. It was fixed on polymorph S9, and is rounded to 0.1 eV. Co takes the U that matches HSE06's moment, since a d shell's sharing of electrons with its neighbours sets bond lengths and magnetic couplings.

| Element | U (eV) | Fixed by |
| --- | --- | --- |
| Co | 3.3 | HSE06's moment |

That U was fixed without the runs above, on the structure of polymorph S9, which gave this scan.

| Functional | Co d, mean (μB) | Gap (eV) |
| --- | --- | --- |
| r²SCAN+U, U = 0 eV | 3.223 | 0.633 |
| r²SCAN+U, U = 2 eV | 3.296 | 1.470 |
| r²SCAN+U, U = 4 eV | 3.365 | 2.196 |
| r²SCAN+U, U = 6 eV | 3.430 | 2.563 |
| r²SCAN+U, U = 8 eV | 3.491 | 2.605 |
| r²SCAN+U, U = 10 eV | 3.548 | 2.550 |
| HSE06 | 3.340 | 2.975 |

#### Matching, in the structure

HSE06's gap is 2.9748 eV, and the scan's gaps run from 0.6333 to 2.6051 eV. No two neighbouring runs with a gap and HSE06's spin state lie on either side of it, so the gap fixes no U.

The gap reaches half of HSE06's at U = 2 + 2 × (1.4874 − 1.4704) / (2.1955 − 1.4704) = 2.05 eV. No shell that gets a U is given a lower one, so that the crystal stays clearly an insulator, as it is in HSE06.

Co's mean moment is 3.3398 μB in HSE06, and 3.2962 and 3.3654 at U = 2 and 4 eV. So U = 2 + 2 × (3.3398 − 3.2962) / (3.3654 − 3.2962) = 3.26 eV. Atom by atom the same working gives 3.40, 3.32, 3.30, 3.09, 3.17, and those that match have a standard deviation of 0.11 eV. The moment changes by 0.0346 μB per eV there, so its last printed digit is worth 0.03 eV. In quadrature these give ± 0.12 eV (3.7%), which is numerical only.

Warnings on polymorph S9's scan
In polymorph S9 the density may not have wholly settled when the energy had: its last printed residual, rms(c), is 0.027 in HSE06 and up to 0.0057 in the scan. The errors leave out what that does to the moments and gaps.


```
```

### Limits

Unless they name another polymorph or the adopted U, these notes are on polymorph S1's runs. The open shells' moments start parallel. That need not be the lowest spin order, so gaps in another order or on another k-mesh will differ. There is no spin–orbit coupling, and the atoms are held where r²SCAN+rVV10 put them. The runs leave out rVV10. A U belongs to the projectors on which it acts, here those of VASP's Co_sv_GW, and doesn't carry over to another code or another PAW file. Plain r²SCAN makes this state a metal. On so few k-points a small gap may be only a spacing of levels. The linear response includes the refilling of levels. Only the atoms named were shifted. Any other kind of site may answer differently, which the errors leave out. A matched U is a fit to HSE06, and the linear response's is a curvature of r²SCAN's energy, so the two need not agree, and neither's error covers their difference. The response is from one cell only, whose size is untested, for Co (atom 43). In polymorph S1 the density may not have wholly settled when the energy had: its last printed residual, rms(c), is 0.052 in HSE06 and up to 0.0077 in the scan. The errors leave out what that does to the moments and gaps. The adopted U was fixed earlier, on the structure of polymorph S9, and can differ from this state's.

## Charges and bonding of VCo5F20 in polymorph S1

It is one ordered structure, in space group P1.

Bader's analysis divides space at the surfaces across which the electron density has no gradient, so that each nucleus has a basin. The basins were found in the density of all electrons, rebuilt from the projector-augmented waves, with the weights of Yu and Trinkle in critic2. The smooth valence density was then added up in them, since a grid can't resolve the cusps at the nuclei.

The cell has 52 atoms, and these vectors in Å, which fix the axes x, y and z and all fractional coordinates: a₁ = (5.3034, -0.0001, 0.0069); a₂ = (0.0020, 9.5566, -0.0017); a₃ = (1.2952, 2.3750, 13.3110). The density is that of r²SCAN+rVV10 in VASP at 600 eV, on a 6×4×3 mesh of k-points, and is tabulated on a grid of 90×160×240 points. A Hubbard U − J of 3.3 eV on the d shell of Co is added, as calculated in VASP for this composition, chosen within the range tried to match HSE06's moment, and the structure is kept as it was relaxed, without a U and with the relaxation's own spins. That relaxation ended with no gap. The spins are in the lowest collinear order that was found for a cell of 52 atoms, with opposed sublattices.

```
       N       E                     dE             d eps       ncg     rms          rms(c)
DAV:   1     0.163827392403E+05    0.16383E+05   -0.21204E+05 64530   0.391E+03
DAV:   2     0.531617923071E+04   -0.11067E+05   -0.10043E+05 60855   0.165E+03
DAV:   3     0.949876131892E+03   -0.43663E+04   -0.41282E+04 81690   0.108E+03
DAV:   4    -0.201711733245E+03   -0.11516E+04   -0.10352E+04 84825   0.642E+02
DAV:   5    -0.526919309684E+03   -0.32521E+03   -0.29156E+03 85725   0.479E+02
DAV:   6    -0.636295661933E+03   -0.10938E+03   -0.10427E+03 86355   0.292E+02    0.727E+01
DAV:   7    -0.407475244570E+03    0.22882E+03   -0.63305E+02 83985   0.320E+02    0.503E+01
DAV:   8    -0.399715639407E+03    0.77596E+01   -0.17213E+02 86355   0.240E+02    0.540E+01
DAV:   9    -0.387370159974E+03    0.12345E+02   -0.68925E+01 84810   0.135E+02    0.465E+01
DAV:  10    -0.386115964341E+03    0.12542E+01   -0.51952E+01 80700   0.958E+01    0.356E+01
DAV:  11    -0.388602438951E+03   -0.24865E+01   -0.14844E+01 80370   0.874E+01    0.369E+01
DAV:  12    -0.387166090626E+03    0.14363E+01   -0.59054E+00 83055   0.589E+01    0.215E+01
DAV:  13    -0.389164463965E+03   -0.19984E+01   -0.25104E+00 81570   0.385E+01    0.159E+01
DAV:  14    -0.390853735396E+03   -0.16893E+01   -0.16102E+00 84255   0.274E+01    0.116E+01
DAV:  15    -0.391389131225E+03   -0.53540E+00   -0.27614E+00 83685   0.415E+01    0.537E+00
DAV:  16    -0.391916292272E+03   -0.52716E+00   -0.10441E+00 84150   0.304E+01    0.317E+00
DAV:  17    -0.391940686445E+03   -0.24394E-01   -0.28449E-01 85395   0.806E+00    0.242E+00
DAV:  18    -0.391906348396E+03    0.34338E-01   -0.71017E-02 84540   0.740E+00    0.175E+00
DAV:  19    -0.391906838270E+03   -0.48987E-03   -0.51933E-02 85065   0.692E+00    0.102E+00
DAV:  20    -0.391902878223E+03    0.39600E-02   -0.31789E-02 84825   0.522E+00    0.506E-01
DAV:  21    -0.391903642082E+03   -0.76386E-03   -0.17429E-02 86640   0.277E+00    0.296E-01
DAV:  22    -0.391904714453E+03   -0.10724E-02   -0.57763E-03 85155   0.161E+00    0.214E-01
DAV:  23    -0.391905825940E+03   -0.11115E-02   -0.35758E-03 86625   0.103E+00    0.166E-01
DAV:  24    -0.391906631153E+03   -0.80521E-03   -0.15703E-03 85365   0.768E-01    0.131E-01
DAV:  25    -0.391907275083E+03   -0.64393E-03   -0.68653E-04 83550   0.592E-01    0.113E-01
DAV:  26    -0.391908039881E+03   -0.76480E-03   -0.42651E-04 69690   0.678E-01    0.103E-01
DAV:  27    -0.391908791807E+03   -0.75193E-03   -0.56516E-04 68055   0.705E-01    0.984E-02
DAV:  28    -0.391909836622E+03   -0.10448E-02   -0.13256E-03 80130   0.115E+00    0.965E-02
DAV:  29    -0.391910771229E+03   -0.93461E-03   -0.13943E-03 79725   0.105E+00    0.889E-02
DAV:  30    -0.391912003162E+03   -0.12319E-02   -0.22897E-03 82860   0.179E+00    0.880E-02
DAV:  31    -0.391913026002E+03   -0.10228E-02   -0.26403E-03 79785   0.131E+00    0.782E-02
DAV:  32    -0.391913857616E+03   -0.83161E-03   -0.16906E-03 81240   0.115E+00    0.679E-02
DAV:  33    -0.391914672747E+03   -0.81513E-03   -0.23142E-03 81030   0.166E+00    0.695E-02
DAV:  34    -0.391915363244E+03   -0.69050E-03   -0.20139E-03 80850   0.111E+00    0.638E-02
DAV:  35    -0.391915772161E+03   -0.40892E-03   -0.80072E-04 70440   0.577E-01    0.562E-02
DAV:  36    -0.391916178120E+03   -0.40596E-03   -0.15017E-03 79365   0.129E+00    0.603E-02
DAV:  37    -0.391916600574E+03   -0.42245E-03   -0.12630E-03 79185   0.867E-01    0.545E-02
DAV:  38    -0.391916940872E+03   -0.34030E-03   -0.90265E-04 77145   0.932E-01    0.525E-02
DAV:  39    -0.391917295840E+03   -0.35497E-03   -0.15054E-03 80985   0.123E+00    0.538E-02
DAV:  40    -0.391917619277E+03   -0.32344E-03   -0.76687E-04 74295   0.257E-01    0.436E-02
DAV:  41    -0.391917794578E+03   -0.17530E-03   -0.17641E-04 55890   0.408E-01    0.410E-02
DAV:  42    -0.391917851812E+03   -0.57234E-04   -0.36673E-04 58305   0.718E-01    0.520E-02
DAV:  43    -0.391917961890E+03   -0.11008E-03   -0.16651E-04 55680   0.191E-01    0.470E-02
DAV:  44    -0.391918147955E+03   -0.18606E-03   -0.34712E-04 63210   0.630E-01    0.452E-02
DAV:  45    -0.391918410714E+03   -0.26276E-03   -0.94667E-04 75435   0.829E-01    0.527E-02
DAV:  46    -0.391918521279E+03   -0.11057E-03   -0.24283E-04 50580   0.118E-01    0.458E-02
DAV:  47    -0.391918358326E+03    0.16295E-03   -0.82637E-05 50550   0.351E-01    0.457E-02
DAV:  48    -0.391918389270E+03   -0.30944E-04   -0.72551E-05 53640   0.582E-02    0.458E-02
DAV:  49    -0.391918390311E+03   -0.10409E-05   -0.61562E-06 27585   0.384E-02
   1 F= -.39191839E+03 E0= -.39191839E+03  d E =-.174821E-13  mag=    -0.0011
```

This is critic2's table, with the atoms in order of atomic number. Volumes are in bohr³, each of 0.14818 Å³. The last column has the valence electrons in each basin, and the columns cp, ncp and mult, which label the sites, aren't used. Nor are Pop and Lap, the sums of the whole density and its Laplacian, which the cusps spoil.

```
* Integrated atomic properties
# Integrable properties 1 to 4
# Id   cp   ncp   Name  Z   mult     Volume            Pop             Lap          electrons
  1    1    1      F    9   --   7.70282578E+01  9.71449206E+00 -2.56500875E-01  7.74807346E+00
  2    2    2      F    9   --   8.37418605E+01  9.71670594E+00 -2.52298780E-01  7.69936047E+00
  3    3    3      F    9   --   1.23488564E+02  9.67312258E+00 -1.30690979E-01  7.67977358E+00
  4    4    4      F    9   --   8.52662749E+01  9.64542532E+00  1.09022489E-01  7.66789744E+00
  5    5    5      F    9   --   8.47831492E+01  9.63053056E+00  2.12644871E+00  7.67589893E+00
  6    6    6      F    9   --   9.16860558E+01  9.67142191E+00  9.31285855E-03  7.68077317E+00
  7    7    7      F    9   --   1.14569819E+02  9.46952986E+00  7.35593037E-02  7.49637788E+00
  8    8    8      F    9   --   1.11032452E+02  9.50646692E+00 -4.82494884E-02  7.49860045E+00
  9    9    9      F    9   --   8.49301114E+01  9.68604199E+00 -7.67117050E-01  7.68563156E+00
  10   10   10     F    9   --   9.63759142E+01  9.72149754E+00 -8.05539177E-02  7.70480489E+00
  11   11   11     F    9   --   7.70950348E+01  9.71211386E+00  8.48810713E-01  7.74605416E+00
  12   12   12     F    9   --   1.42463015E+02  9.52299930E+00 -8.17905731E-02  7.55039425E+00
  13   13   13     F    9   --   8.38610850E+01  9.66534897E+00 -7.59695043E-01  7.69975008E+00
  14   14   14     F    9   --   8.27298448E+01  9.69271559E+00 -5.04288251E-02  7.67507420E+00
  15   15   15     F    9   --   8.51336844E+01  9.63851663E+00 -1.68079735E+00  7.66800322E+00
  16   16   16     F    9   --   9.07350935E+01  9.64120820E+00 -9.78096592E-01  7.68566778E+00
  17   17   17     F    9   --   1.12879922E+02  9.46368316E+00  5.75120716E-02  7.50808335E+00
  18   18   18     F    9   --   9.07691046E+01  9.66220010E+00 -3.35343170E-02  7.68193538E+00
  19   19   19     F    9   --   8.47636232E+01  9.64053001E+00  2.25217710E-01  7.68578091E+00
  20   20   20     F    9   --   9.86166711E+01  9.71811366E+00  7.50249295E-02  7.70131037E+00
  21   21   21     F    9   --   1.12177055E+02  9.66171222E+00  2.54159122E-01  7.69427196E+00
  22   22   22     F    9   --   8.38566008E+01  9.70545902E+00  1.23917188E-01  7.70057951E+00
  23   23   23     F    9   --   9.93244119E+01  9.65608431E+00  1.51714474E+00  7.66519929E+00
  24   24   24     F    9   --   8.80651173E+01  9.65062250E+00 -7.29406148E-01  7.66922623E+00
  25   25   25     F    9   --   8.26940640E+01  9.64430780E+00  1.83136501E+00  7.67467560E+00
  26   26   26     F    9   --   1.03673982E+02  9.59891111E+00  2.85099919E-01  7.50280251E+00
  27   27   27     F    9   --   1.11193030E+02  9.40922136E+00 -3.24736221E-02  7.46093162E+00
  28   28   28     F    9   --   1.52547822E+02  9.43868039E+00 -5.97755406E-03  7.45462093E+00
  29   29   29     F    9   --   8.44656843E+01  9.65524114E+00 -2.83684684E-01  7.68721469E+00
  30   30   30     F    9   --   1.18160107E+02  9.62918088E+00 -1.85344896E-03  7.67632090E+00
  31   31   31     F    9   --   1.11714118E+02  9.65778054E+00 -1.66357092E+00  7.69387936E+00
  32   32   32     F    9   --   1.01271079E+02  9.70912968E+00 -1.55461683E-03  7.66618766E+00
  33   33   33     F    9   --   8.38254856E+01  9.71103725E+00  1.38780349E+00  7.69992819E+00
  34   34   34     F    9   --   8.51041874E+01  9.74196277E+00  6.36677160E-01  7.67604476E+00
  35   35   35     F    9   --   8.68748768E+01  9.64773850E+00 -2.21360642E+00  7.66791564E+00
  36   36   36     F    9   --   1.09914628E+02  9.43079602E+00  1.41843184E-01  7.46317570E+00
  37   37   37     F    9   --   9.05304432E+01  9.66792463E+00 -2.13548856E-01  7.68147460E+00
  38   38   38     F    9   --   1.49559370E+02  9.42208783E+00 -7.03127182E-02  7.44985320E+00
  39   39   39     F    9   --   8.44613737E+01  9.65425477E+00 -4.73642352E-01  7.68715772E+00
  40   40   40     F    9   --   1.43007599E+02  9.58854709E+00 -1.41611281E-01  7.55490923E+00
  41   41   41     V    23  --   4.04342906E+01  1.96886823E+01 -5.78420522E-02  1.04150646E+01
  42   42   42     V    23  --   4.01077394E+01  2.01508052E+01 -1.59270214E-01  1.04145325E+01
  43   43   43     Co   27  --   4.79828572E+01  2.41686974E+01  4.15633199E-01  1.49440008E+01
  44   44   44     Co   27  --   4.82222333E+01  2.42819265E+01  9.02417953E-02  1.49418492E+01
  45   45   45     Co   27  --   5.09654234E+01  2.39623446E+01 -1.47387405E-02  1.50084666E+01
  46   46   46     Co   27  --   4.82521538E+01  2.59689553E+01 -1.36639788E-01  1.49679764E+01
  47   47   47     Co   27  --   4.83641941E+01  2.50571977E+01  1.57437203E-01  1.49421873E+01
  48   48   48     Co   27  --   4.82771316E+01  2.75360574E+01 -1.22701201E+00  1.49683293E+01
  49   49   49     Co   27  --   4.81617836E+01  2.98689447E+01  1.59099014E+00  1.49403234E+01
  50   50   50     Co   27  --   5.04762324E+01  2.41699563E+01  3.13055890E-01  1.50068599E+01
  51   51   51     Co   27  --   4.78843266E+01  2.44278264E+01  2.78572107E-01  1.49447101E+01
  52   52   52     Co   27  --   4.80726711E+01  2.46549676E+01 -4.45063070E-03  1.49400418E+01
  53    --   --    ??   --  --   3.72610124E-01  2.35392083E-05  6.07513253E-03  2.32420970E-05
  54    --   --    ??   --  --   7.82530664E-02  5.50990314E-06 -1.20283810E-03  5.43059416E-06
  55    --   --    ??   --  --   1.78689991E-01  1.17179535E-05 -2.77137947E-03  1.16162532E-05
------------------------------------------------------------------------------------------------
  Sum                            4.55220116E+03  6.79009746E+02 -1.00669169E-12  4.75999997E+02
```

critic2 took 11.1 s, reading the grids included, with 16 threads (Intel(R) Xeon(R) Processor).

The basins hold 476.000 of the cell's 476 valence electrons, and fill 674.57 of its 674.57 Å³. An atom's charge is the valence count that the calculation gives it, less the electrons N in its basin. Its radius is that of a sphere of the basin's volume.

The moments are sums of VASP's spin density in soft-edged spheres round the atoms, as large as can be without overlapping (radii F 0.77 Å, Co 0.78 Å). They miss the spin between the spheres, so they can lie below VASP's projected moments.

| Site | Atoms | Fractional position | Valence | N | Charge (e) | Volume (Å³) | Radius (Å) | Moment in a sphere (μB) |
| --- | --- | --- | --- | --- | --- | --- | --- | --- |
| V1 | 1 | 0.484 0.117 0.848 | 13 | 10.415 | +2.585 | 5.99 | 1.13 | 0.00 |
| V2 | 1 | 0.972 0.620 0.850 | 13 | 10.415 | +2.585 | 5.94 | 1.12 | 0.00 |
| Co1 | 1 | 0.974 0.366 0.363 | 17 | 14.944 | +2.056 | 7.11 | 1.19 | +3.09 |
| Co2 | 1 | 0.632 0.684 0.089 | 17 | 14.942 | +2.058 | 7.15 | 1.19 | +3.09 |
| Co3 | 1 | 0.717 0.565 0.554 | 17 | 15.008 | +1.992 | 7.55 | 1.22 | -3.03 |
| Co4 | 1 | 0.478 0.614 0.350 | 17 | 14.968 | +2.032 | 7.15 | 1.20 | -3.08 |
| Co5 | 1 | 0.133 0.936 0.086 | 17 | 14.942 | +2.058 | 7.17 | 1.20 | -3.09 |
| Co6 | 1 | 0.977 0.875 0.349 | 17 | 14.968 | +2.032 | 7.15 | 1.20 | +3.08 |
| Co7 | 1 | 0.623 0.182 0.095 | 17 | 14.940 | +2.060 | 7.14 | 1.19 | +3.09 |
| Co8 | 1 | 0.219 0.822 0.551 | 17 | 15.007 | +1.993 | 7.48 | 1.21 | +3.03 |
| Co9 | 1 | 0.475 0.117 0.362 | 17 | 14.945 | +2.055 | 7.10 | 1.19 | -3.09 |
| Co10 | 1 | 0.123 0.434 0.096 | 17 | 14.940 | +2.060 | 7.12 | 1.19 | -3.09 |
| F1 | 1 | 0.281 0.773 0.403 | 7 | 7.748 | -0.748 | 11.41 | 1.40 | +0.03 |
| F2 | 1 | 0.675 0.462 0.314 | 7 | 7.699 | -0.699 | 12.41 | 1.44 | -0.03 |
| F3 | 1 | 0.902 0.423 0.487 | 7 | 7.680 | -0.680 | 18.30 | 1.63 | +0.08 |
| F4 | 1 | 0.326 0.788 0.052 | 7 | 7.668 | -0.668 | 12.64 | 1.44 | -0.07 |
| F5 | 1 | 0.430 0.523 0.131 | 7 | 7.676 | -0.676 | 12.56 | 1.44 | +0.07 |
| F6 | 1 | 0.210 0.046 0.955 | 7 | 7.681 | -0.681 | 13.59 | 1.48 | -0.08 |
| F7 | 1 | 0.361 0.281 0.861 | 7 | 7.496 | -0.496 | 16.98 | 1.59 | 0.00 |
| F8 | 1 | 0.854 0.448 0.864 | 7 | 7.499 | -0.499 | 16.45 | 1.58 | 0.00 |
| F9 | 1 | 0.060 0.824 0.225 | 7 | 7.686 | -0.686 | 12.59 | 1.44 | +0.07 |
| F10 | 1 | 0.033 0.644 0.577 | 7 | 7.705 | -0.705 | 14.28 | 1.51 | 0.00 |
| F11 | 1 | 0.782 0.690 0.403 | 7 | 7.746 | -0.746 | 11.42 | 1.40 | -0.03 |
| F12 | 1 | 0.638 0.454 0.666 | 7 | 7.550 | -0.550 | 21.11 | 1.71 | -0.31 |
| F13 | 1 | 0.171 0.542 0.320 | 7 | 7.700 | -0.700 | 12.43 | 1.44 | -0.03 |
| F14 | 1 | 0.929 0.581 0.134 | 7 | 7.675 | -0.675 | 12.26 | 1.43 | -0.06 |
| F15 | 1 | 0.826 0.849 0.052 | 7 | 7.668 | -0.668 | 12.62 | 1.44 | +0.07 |
| F16 | 1 | 0.673 0.140 0.961 | 7 | 7.686 | -0.686 | 13.45 | 1.48 | +0.07 |
| F17 | 1 | 0.583 0.942 0.873 | 7 | 7.508 | -0.508 | 16.73 | 1.59 | 0.00 |
| F18 | 1 | 0.169 0.541 0.961 | 7 | 7.682 | -0.682 | 13.45 | 1.48 | -0.07 |
| F19 | 1 | 0.559 0.728 0.226 | 7 | 7.686 | -0.686 | 12.56 | 1.44 | -0.06 |
| F20 | 1 | 0.534 0.732 0.577 | 7 | 7.701 | -0.701 | 14.61 | 1.52 | 0.00 |
| F21 | 1 | 0.273 0.268 0.402 | 7 | 7.694 | -0.694 | 16.62 | 1.58 | 0.00 |
| F22 | 1 | 0.670 0.963 0.318 | 7 | 7.701 | -0.701 | 12.43 | 1.44 | +0.03 |
| F23 | 1 | 0.931 0.905 0.481 | 7 | 7.665 | -0.665 | 14.72 | 1.52 | +0.20 |
| F24 | 1 | 0.319 0.289 0.060 | 7 | 7.669 | -0.669 | 13.05 | 1.46 | -0.07 |
| F25 | 1 | 0.430 0.016 0.133 | 7 | 7.675 | -0.675 | 12.25 | 1.43 | +0.06 |
| F26 | 1 | 0.076 0.781 0.875 | 7 | 7.503 | -0.503 | 15.36 | 1.54 | 0.00 |
| F27 | 1 | 0.227 0.597 0.768 | 7 | 7.461 | -0.461 | 16.48 | 1.58 | 0.00 |
| F28 | 1 | 0.290 0.089 0.760 | 7 | 7.455 | -0.455 | 22.61 | 1.75 | 0.00 |
| F29 | 1 | 0.054 0.328 0.232 | 7 | 7.687 | -0.687 | 12.52 | 1.44 | +0.03 |
| F30 | 1 | 0.405 0.998 0.486 | 7 | 7.676 | -0.676 | 17.51 | 1.61 | -0.08 |
| F31 | 1 | 0.773 0.195 0.402 | 7 | 7.694 | -0.694 | 16.55 | 1.58 | 0.00 |
| F32 | 1 | 0.431 0.518 0.483 | 7 | 7.666 | -0.666 | 15.01 | 1.53 | -0.19 |
| F33 | 1 | 0.175 0.045 0.313 | 7 | 7.700 | -0.700 | 12.42 | 1.44 | +0.03 |
| F34 | 1 | 0.931 0.076 0.129 | 7 | 7.676 | -0.676 | 12.61 | 1.44 | -0.07 |
| F35 | 1 | 0.819 0.345 0.061 | 7 | 7.668 | -0.668 | 12.87 | 1.45 | +0.07 |
| F36 | 1 | 0.769 0.691 0.765 | 7 | 7.463 | -0.463 | 16.29 | 1.57 | 0.00 |
| F37 | 1 | 0.704 0.636 0.958 | 7 | 7.681 | -0.681 | 13.42 | 1.47 | +0.08 |
| F38 | 1 | 0.744 0.178 0.769 | 7 | 7.450 | -0.450 | 22.16 | 1.74 | 0.00 |
| F39 | 1 | 0.553 0.221 0.231 | 7 | 7.687 | -0.687 | 12.52 | 1.44 | -0.03 |
| F40 | 1 | 0.136 0.880 0.662 | 7 | 7.555 | -0.555 | 21.19 | 1.72 | +0.30 |

For an error bar the charges were found again in r²SCAN+U with lighter settings: 500 eV, a 2×1×1 mesh, a grid of 80×144×192 points and no rVV10.

```
* Integrated atomic properties
# Integrable properties 1 to 4
# Id   cp   ncp   Name  Z   mult     Volume            Pop             Lap          electrons
  1    1    1      F    9   --   7.70979038E+01  9.67292400E+00 -7.16635207E-01  7.75007774E+00
  2    2    2      F    9   --   8.39948248E+01  9.68965260E+00 -1.68409894E-01  7.70040379E+00
  3    3    3      F    9   --   1.22107565E+02  9.64819514E+00  1.32903901E-01  7.67791567E+00
  4    4    4      F    9   --   8.54928018E+01  9.68566337E+00  7.81221289E-02  7.66840161E+00
  5    5    5      F    9   --   8.50193126E+01  9.64878456E+00 -3.30305431E-01  7.67667846E+00
  6    6    6      F    9   --   9.15217104E+01  9.62997199E+00 -6.60506064E-02  7.67932791E+00
  7    7    7      F    9   --   1.15128784E+02  9.45586931E+00  2.32987257E-01  7.49537854E+00
  8    8    8      F    9   --   1.11420080E+02  9.45334683E+00  1.89611382E-01  7.49734025E+00
  9    9    9      F    9   --   8.45593365E+01  9.67972630E+00  1.50390185E+00  7.68220577E+00
  10   10   10     F    9   --   9.65937867E+01  9.66791287E+00  3.36186151E-03  7.70550843E+00
  11   11   11     F    9   --   7.72378455E+01  9.66982379E+00 -7.80226742E-02  7.74849016E+00
  12   12   12     F    9   --   1.38371168E+02  9.57473339E+00  6.71893981E-02  7.54658305E+00
  13   13   13     F    9   --   8.39993975E+01  9.67432568E+00  1.37169361E-01  7.70006162E+00
  14   14   14     F    9   --   8.28234049E+01  9.61684843E+00 -2.60410884E-04  7.67504709E+00
  15   15   15     F    9   --   8.53897965E+01  9.85939456E+00  1.68579100E-01  7.66877769E+00
  16   16   16     F    9   --   9.02709900E+01  9.65459002E+00  8.84206469E-03  7.68283021E+00
  17   17   17     F    9   --   1.13151522E+02  9.43141022E+00  1.52382951E-01  7.50679415E+00
  18   18   18     F    9   --   9.03265370E+01  9.62014007E+00  3.30069188E-03  7.67953075E+00
  19   19   19     F    9   --   8.43720755E+01  9.63904681E+00  3.16874114E-02  7.68222473E+00
  20   20   20     F    9   --   9.90962367E+01  9.64357410E+00 -5.36011960E-02  7.70190320E+00
  21   21   21     F    9   --   1.12153976E+02  9.66994872E+00  1.44755275E-01  7.69512189E+00
  22   22   22     F    9   --   8.40222170E+01  9.67555418E+00  6.93455496E-01  7.70105925E+00
  23   23   23     F    9   --   9.89095211E+01  9.58500325E+00 -3.87911647E+00  7.66308759E+00
  24   24   24     F    9   --   8.83063153E+01  9.58306402E+00  2.06711469E-02  7.66938172E+00
  25   25   25     F    9   --   8.28370113E+01  9.59329062E+00 -4.38666653E-01  7.67486884E+00
  26   26   26     F    9   --   1.03882161E+02  9.52271383E+00 -3.83829481E-01  7.50138792E+00
  27   27   27     F    9   --   1.11012625E+02  9.43803459E+00 -2.39965763E-01  7.45702683E+00
  28   28   28     F    9   --   1.51240206E+02  9.55562980E+00 -2.02673063E-02  7.45063403E+00
  29   29   29     F    9   --   8.40092370E+01  9.62707287E+00  3.06169345E-01  7.68354129E+00
  30   30   30     F    9   --   1.16944629E+02  9.63859083E+00  5.80314280E-02  7.67461628E+00
  31   31   31     F    9   --   1.11550078E+02  9.80106243E+00 -9.07414844E-01  7.69497073E+00
  32   32   32     F    9   --   1.00393575E+02  9.58401495E+00  1.67465272E-02  7.66423393E+00
  33   33   33     F    9   --   8.40423473E+01  9.71669245E+00  8.99838160E-01  7.70088226E+00
  34   34   34     F    9   --   8.53117037E+01  9.67142841E+00 -4.21596917E-02  7.67647933E+00
  35   35   35     F    9   --   8.71301961E+01  9.59270866E+00  2.22541599E-01  7.66827690E+00
  36   36   36     F    9   --   1.09559282E+02  9.41326965E+00  1.14959368E-01  7.45907240E+00
  37   37   37     F    9   --   9.02028957E+01  9.65107260E+00  1.24279156E-01  7.67931637E+00
  38   38   38     F    9   --   1.47396944E+02  9.37092866E+00 -1.06949701E-01  7.44624744E+00
  39   39   39     F    9   --   8.39698472E+01  9.66085587E+00  2.22008851E-01  7.68324108E+00
  40   40   40     F    9   --   1.40312376E+02  9.66081069E+00 -2.88183399E-01  7.55048408E+00
  41   41   41     V    23  --   4.06183511E+01  2.01241321E+01 -3.42837732E-01  1.04256743E+01
  42   42   42     V    23  --   4.02262367E+01  2.06065792E+01  1.52473679E-01  1.04251151E+01
  43   43   43     Co   27  --   4.81181732E+01  2.44136754E+01 -3.06782741E-01  1.49468588E+01
  44   44   44     Co   27  --   4.82692123E+01  2.38132754E+01 -1.40820867E-01  1.49437553E+01
  45   45   45     Co   27  --   5.09056354E+01  2.37551685E+01  1.50849684E-02  1.50109547E+01
  46   46   46     Co   27  --   4.82770625E+01  2.38988927E+01 -3.59579897E-02  1.49708490E+01
  47   47   47     Co   27  --   4.84092673E+01  2.37070833E+01  1.38616290E+00  1.49442652E+01
  48   48   48     Co   27  --   4.83227766E+01  3.28076095E+01  1.35294974E+00  1.49711240E+01
  49   49   49     Co   27  --   4.82243849E+01  2.49017354E+01 -9.15811971E-02  1.49423500E+01
  50   50   50     Co   27  --   5.04834044E+01  2.38136657E+01  3.04345580E-01  1.50094280E+01
  51   51   51     Co   27  --   4.79711456E+01  2.42125411E+01 -1.09993102E-01  1.49472615E+01
  52   52   52     Co   27  --   4.81120574E+01  2.37458627E+01  1.75198566E-02  1.49419919E+01
  53    --   --    ??   --  --   1.22978469E+00  1.24676469E-04  3.62952453E-02  1.24151243E-04
  54    --   --    ??   --  --   2.05759770E+00  1.55799121E-04  1.61629134E-02  1.54429780E-04
  55    --   --    ??   --  --   1.17813435E+00  9.43873428E-05  1.14069981E-02  9.47984723E-05
  56    --   --    ??   --  --   1.32775191E+00  1.01537993E-04  1.75771776E-02  1.01365548E-04
  57    --   --    ??   --  --   2.47293209E+00  1.65691838E-04 -7.85999015E-02  1.65659644E-04
  58    --   --    ??   --  --   1.40444793E+00  1.00496625E-04 -1.24076591E-02  9.96554675E-05
  59    --   --    ??   --  --   1.68199058E+00  9.33667267E-05 -1.27755737E-02  9.35316413E-05
  60    --   --    ??   --  --   7.54924947E-01  5.57089247E-05  1.54501998E-02  5.48675137E-05
  61    --   --    ??   --  --   5.20739032E-01  3.70408886E-05 -1.15567874E-02  3.66143461E-05
  62    --   --    ??   --  --   4.72930695E-01  2.77845184E-05  4.22730319E-03  2.80045409E-05
------------------------------------------------------------------------------------------------
  Sum                            4.55220116E+03  6.74428859E+02  8.21630611E-12  4.75999992E+02
```

critic2 took 6.2 s, reading the grids included, with 16 threads (Intel(R) Xeon(R) Processor).

Then they were found with those settings in the hybrid HSE06, with no U.

```
       N       E                     dE             d eps       ncg     rms          rms(c)
DAV:   1    -0.368695763217E+03   -0.36870E+03   -0.48229E+00  3840   0.454E+01    0.352E+00
DAV:   2    -0.368534890761E+03    0.16087E+00   -0.95821E-01  3840   0.133E+01    0.157E+00
DAV:   3    -0.368566526705E+03   -0.31636E-01   -0.18129E-01  4230   0.706E+00    0.172E+00
DAV:   4    -0.368555862246E+03    0.10664E-01   -0.33323E-02  3870   0.201E+00    0.115E+00
DAV:   5    -0.368555828634E+03    0.33612E-04   -0.19656E-02  3630   0.136E+00    0.696E-01
DAV:   6    -0.368555478136E+03    0.35050E-03   -0.24241E-03  2130   0.810E-01    0.502E-01
DAV:   7    -0.368555251906E+03    0.22623E-03   -0.70196E-04  1440   0.538E-01    0.380E-01
DAV:   8    -0.368555302521E+03   -0.50614E-04   -0.86741E-04  1440   0.432E-01    0.292E-01
DAV:   9    -0.368555333286E+03   -0.30766E-04   -0.59392E-04  1440   0.397E-01    0.227E-01
DAV:  10    -0.368555403794E+03   -0.70508E-04   -0.53140E-04  1440   0.365E-01    0.182E-01
DAV:  11    -0.368555473536E+03   -0.69742E-04   -0.46919E-04  1440   0.345E-01    0.150E-01
DAV:  12    -0.368555541096E+03   -0.67560E-04   -0.42683E-04  1440   0.324E-01    0.128E-01
DAV:  13    -0.368555602310E+03   -0.61215E-04   -0.38256E-04  1440   0.310E-01    0.112E-01
DAV:  14    -0.368555658049E+03   -0.55739E-04   -0.35486E-04  1440   0.287E-01
   1 F= -.36855566E+03 E0= -.36855566E+03  d E =-.189333E-21  mag=     0.0000
```

```
* Integrated atomic properties
# Integrable properties 1 to 4
# Id   cp   ncp   Name  Z   mult     Volume            Pop             Lap          electrons
  1    1    1      F    9   --   7.70812021E+01  9.67790954E+00 -7.19998095E-01  7.75470774E+00
  2    2    2      F    9   --   8.39221320E+01  9.69052658E+00 -1.59905794E-01  7.70123419E+00
  3    3    3      F    9   --   1.22066967E+02  9.65282658E+00  1.28218602E-01  7.68221468E+00
  4    4    4      F    9   --   8.54441941E+01  9.68985893E+00  6.95935788E-02  7.67279805E+00
  5    5    5      F    9   --   8.50265042E+01  9.65333751E+00 -3.26525058E-01  7.68135762E+00
  6    6    6      F    9   --   9.14523401E+01  9.63955621E+00 -5.97556959E-02  7.68897014E+00
  7    7    7      F    9   --   1.15323827E+02  9.47458849E+00  2.42741853E-01  7.51429463E+00
  8    8    8      F    9   --   1.11653031E+02  9.47207831E+00  1.50178189E-01  7.51637587E+00
  9    9    9      F    9   --   8.45834810E+01  9.68483397E+00  1.45351534E+00  7.68727835E+00
  10   10   10     F    9   --   9.62945337E+01  9.67026736E+00  7.53237930E-03  7.70749784E+00
  11   11   11     F    9   --   7.72188461E+01  9.67474247E+00 -1.41130521E-01  7.75305273E+00
  12   12   12     F    9   --   1.38087227E+02  9.57472283E+00  7.26790249E-02  7.54640060E+00
  13   13   13     F    9   --   8.39294341E+01  9.67504301E+00  1.95738846E-01  7.70068165E+00
  14   14   14     F    9   --   8.28426657E+01  9.62149997E+00  8.15221746E-04  7.67976565E+00
  15   15   15     F    9   --   8.53363185E+01  9.86369700E+00  1.21802380E-01  7.67328743E+00
  16   16   16     F    9   --   9.02077290E+01  9.66452187E+00  1.11699957E-02  7.69290059E+00
  17   17   17     F    9   --   1.13353979E+02  9.44997138E+00  1.39591076E-01  7.52557612E+00
  18   18   18     F    9   --   9.02593000E+01  9.63008219E+00 -6.64543502E-04  7.68968408E+00
  19   19   19     F    9   --   8.43933730E+01  9.64408672E+00  3.18643954E-02  7.68722999E+00
  20   20   20     F    9   --   9.87442480E+01  9.64572541E+00 -5.02180353E-02  7.70368626E+00
  21   21   21     F    9   --   1.11925806E+02  9.67118745E+00  1.43819503E-01  7.69617948E+00
  22   22   22     F    9   --   8.39511442E+01  9.67611389E+00  6.85430635E-01  7.70150561E+00
  23   23   23     F    9   --   9.89583088E+01  9.58963855E+00 -3.91347688E+00  7.66746633E+00
  24   24   24     F    9   --   8.82503501E+01  9.58723954E+00  2.19080705E-02  7.67374191E+00
  25   25   25     F    9   --   8.28547087E+01  9.59791796E+00 -4.29973406E-01  7.67961924E+00
  26   26   26     F    9   --   1.04067422E+02  9.54126675E+00 -3.31845802E-01  7.52027163E+00
  27   27   27     F    9   --   1.11314545E+02  9.45601021E+00 -2.40002785E-01  7.47528925E+00
  28   28   28     F    9   --   1.51697875E+02  9.57435015E+00 -9.82456904E-03  7.46939995E+00
  29   29   29     F    9   --   8.40349424E+01  9.63211399E+00  3.06694570E-01  7.68861700E+00
  30   30   30     F    9   --   1.16790964E+02  9.64322677E+00  4.43390657E-02  7.67900400E+00
  31   31   31     F    9   --   1.11357545E+02  9.80227557E+00 -9.29656552E-01  7.69598264E+00
  32   32   32     F    9   --   1.00450821E+02  9.58862280E+00  1.67757638E-02  7.66863265E+00
  33   33   33     F    9   --   8.39712530E+01  9.71765038E+00  9.21797832E-01  7.70173469E+00
  34   34   34     F    9   --   8.53163593E+01  9.67587515E+00 -5.12963486E-02  7.68112957E+00
  35   35   35     F    9   --   8.70770935E+01  9.59689439E+00  2.18509117E-01  7.67268040E+00
  36   36   36     F    9   --   1.09858562E+02  9.43130348E+00  1.03243199E-01  7.47738922E+00
  37   37   37     F    9   --   9.01368877E+01  9.66060750E+00  1.33637896E-01  7.68898571E+00
  38   38   38     F    9   --   1.47891257E+02  9.38960484E+00 -9.39584668E-02  7.46491093E+00
  39   39   39     F    9   --   8.39900960E+01  9.66581521E+00  1.85167717E-01  7.68825357E+00
  40   40   40     F    9   --   1.39699854E+02  9.66086943E+00 -3.02985945E-01  7.55041864E+00
  41   41   41     V    23  --   4.01134299E+01  2.00337153E+01 -3.16720568E-01  1.03354786E+01
  42   42   42     V    23  --   3.97548507E+01  2.05159864E+01  1.23649171E-01  1.03347477E+01
  43   43   43     Co   27  --   4.81376006E+01  2.44031303E+01 -3.02450257E-01  1.49362642E+01
  44   44   44     Co   27  --   4.82834827E+01  2.38011215E+01 -1.32738283E-01  1.49315844E+01
  45   45   45     Co   27  --   5.09586337E+01  2.37508065E+01  1.47655277E-02  1.50063457E+01
  46   46   46     Co   27  --   4.83123945E+01  2.38884088E+01 -3.76038388E-02  1.49601492E+01
  47   47   47     Co   27  --   4.84199589E+01  2.36947403E+01  1.39290751E+00  1.49319395E+01
  48   48   48     Co   27  --   4.83571705E+01  3.27971154E+01  1.49250093E+00  1.49604172E+01
  49   49   49     Co   27  --   4.82365205E+01  2.48898199E+01 -8.42456234E-02  1.49304646E+01
  50   50   50     Co   27  --   5.05476046E+01  2.38088949E+01  2.79506323E-01  1.50044618E+01
  51   51   51     Co   27  --   4.79991241E+01  2.42022019E+01 -1.10094483E-01  1.49367507E+01
  52   52   52     Co   27  --   4.81256120E+01  2.37340326E+01  2.50772861E-02  1.49302036E+01
  53    --   --    ??   --  --   3.60642880E-01  4.75154350E-05 -1.77319992E-03  4.70698205E-05
  54    --   --    ??   --  --   1.56100098E+00  1.39850485E-04  5.81306956E-02  1.37175374E-04
  55    --   --    ??   --  --   1.42696131E+00  1.12277490E-04  9.01192583E-03  1.10072000E-04
  56    --   --    ??   --  --   2.09838880E+00  1.50426417E-04  1.81733983E-02  1.44728430E-04
  57    --   --    ??   --  --   1.36194886E+00  9.82431527E-05  1.64894059E-02  9.46691136E-05
  58    --   --    ??   --  --   2.48357366E+00  1.60645065E-04 -8.20059288E-02  1.53796759E-04
  59    --   --    ??   --  --   1.39400297E+00  9.65463742E-05 -1.19088742E-02  9.23993473E-05
  60    --   --    ??   --  --   1.68941614E+00  8.99683869E-05 -1.30395704E-02  8.59402087E-05
  61    --   --    ??   --  --   7.69366823E-01  5.45984131E-05  2.02605061E-02  5.23962572E-05
  62    --   --    ??   --  --   4.98854595E-01  3.46685816E-05 -7.75899892E-03  3.31942350E-05
  63    --   --    ??   --  --   4.93497251E-01  2.71288979E-05  4.32119119E-03  2.63612315E-05
------------------------------------------------------------------------------------------------
  Sum                            4.55220116E+03  6.74429446E+02  4.10190111E-13  4.75999992E+02
```

The error bar is the root of the sum of the squares of the two changes in each element's mean. It covers the settings and the choice between these two functionals, and not the choice of how to divide space.

| Element | First run (e) | Lighter settings (e) | HSE06 (e) | ± |
| --- | --- | --- | --- | --- |
| V | +2.585 | +2.575 | +2.665 | 0.091 |
| Co | +2.040 | +2.037 | +2.047 | 0.010 |
| F | -0.639 | -0.638 | -0.645 | 0.007 |

Hirshfeld's rule divides space otherwise. It shares the density at each point among the atoms in proportion to their free, neutral densities, and usually gives smaller charges. Here it was applied to the smooth valence density of the first run.

```
* Integrated atomic properties
# Integrable properties 1 to 4
# Id   cp   ncp   Name  Z   mult     Volume            Pop             Lap          electrons
  1    1    1      F    9   --   5.41842642E+01  9.15092492E+00 -2.26194951E+00  7.18688011E+00
  2    2    2      F    9   --   6.09694200E+01  9.22575483E+00 -1.93280742E+00  7.21114677E+00
  3    3    3      F    9   --   7.92256778E+01  9.18131700E+00 -1.93277249E+00  7.19078030E+00
  4    4    4      F    9   --   6.16841843E+01  9.14835968E+00 -1.95974820E+00  7.17381617E+00
  5    5    5      F    9   --   6.12241863E+01  9.13201389E+00 -1.97129017E+00  7.18028424E+00
  6    6    6      F    9   --   6.49498359E+01  9.18424760E+00 -1.98845317E+00  7.19545704E+00
  7    7    7      F    9   --   8.49115560E+01  9.12278943E+00 -1.41857771E+00  7.15034663E+00
  8    8    8      F    9   --   8.28619138E+01  9.15852911E+00 -1.42265997E+00  7.15135474E+00
  9    9    9      F    9   --   6.15026495E+01  9.18836149E+00 -1.95318860E+00  7.19078010E+00
  10   10   10     F    9   --   6.59822674E+01  9.22240794E+00 -1.96079043E+00  7.20844304E+00
  11   11   11     F    9   --   5.44354340E+01  9.15395378E+00 -2.24669011E+00  7.19023158E+00
  12   12   12     F    9   --   9.61257874E+01  9.15521852E+00 -1.35211076E+00  7.18580172E+00
  13   13   13     F    9   --   6.07005542E+01  9.17132625E+00 -1.94300969E+00  7.20857236E+00
  14   14   14     F    9   --   6.03483285E+01  9.19452571E+00 -1.96817328E+00  7.17983742E+00
  15   15   15     F    9   --   6.15578951E+01  9.14117608E+00 -1.96057819E+00  7.17364061E+00
  16   16   16     F    9   --   6.42492201E+01  9.15001376E+00 -1.98505918E+00  7.19622792E+00
  17   17   17     F    9   --   8.19088511E+01  9.11047452E+00 -1.45112108E+00  7.15559507E+00
  18   18   18     F    9   --   6.44865973E+01  9.17468149E+00 -1.98640893E+00  7.19615995E+00
  19   19   19     F    9   --   6.13667582E+01  9.14138908E+00 -1.95720170E+00  7.18949169E+00
  20   20   20     F    9   --   6.80965718E+01  9.22307776E+00 -1.93441461E+00  7.20904152E+00
  21   21   21     F    9   --   7.40566723E+01  9.17128688E+00 -1.92240753E+00  7.20664783E+00
  22   22   22     F    9   --   6.06829778E+01  9.21101168E+00 -1.94392264E+00  7.20894687E+00
  23   23   23     F    9   --   7.13415756E+01  9.17020212E+00 -1.87686141E+00  7.18218735E+00
  24   24   24     F    9   --   6.24239098E+01  9.15069732E+00 -1.97151470E+00  7.17225823E+00
  25   25   25     F    9   --   6.03409908E+01  9.14599103E+00 -1.95690357E+00  7.17929818E+00
  26   26   26     F    9   --   7.87246943E+01  9.24898387E+00 -1.44048865E+00  7.15358251E+00
  27   27   27     F    9   --   8.31113101E+01  9.05821252E+00 -1.43824075E+00  7.11063310E+00
  28   28   28     F    9   --   1.04435878E+02  9.09513023E+00 -1.38951279E+00  7.11180233E+00
  29   29   29     F    9   --   6.14208698E+01  9.16199382E+00 -1.94781745E+00  7.19667965E+00
  30   30   30     F    9   --   7.78700949E+01  9.14022808E+00 -1.92858536E+00  7.19016965E+00
  31   31   31     F    9   --   7.38032367E+01  9.16791372E+00 -1.92148416E+00  7.20679929E+00
  32   32   32     F    9   --   7.15040648E+01  9.22275504E+00 -1.88850158E+00  7.18269566E+00
  33   33   33     F    9   --   6.10625419E+01  9.22070520E+00 -1.93011132E+00  7.21228777E+00
  34   34   34     F    9   --   6.13528575E+01  9.24334836E+00 -1.97283611E+00  7.18031035E+00
  35   35   35     F    9   --   6.19255391E+01  9.14838661E+00 -1.97085704E+00  7.17154170E+00
  36   36   36     F    9   --   8.31924458E+01  9.08059444E+00 -1.43241656E+00  7.11368885E+00
  37   37   37     F    9   --   6.42042145E+01  9.17785089E+00 -1.99371645E+00  7.19326598E+00
  38   38   38     F    9   --   1.05590732E+02  9.08014715E+00 -1.39509576E+00  7.10865011E+00
  39   39   39     F    9   --   6.14050955E+01  9.16074851E+00 -1.94352163E+00  7.19636286E+00
  40   40   40     F    9   --   9.65700103E+01  9.21545297E+00 -1.37780050E+00  7.18500283E+00
  41   41   41     V    23  --   2.33668508E+02  2.15914184E+01  7.84562623E+00  1.23141874E+01
  42   42   42     V    23  --   1.81034715E+02  2.20739388E+01  7.93572621E+00  1.23341198E+01
  43   43   43     Co   27  --   1.41186621E+02  2.56522534E+01  5.83668265E+00  1.64191104E+01
  44   44   44     Co   27  --   1.19035500E+02  2.57463628E+01  5.79274951E+00  1.63977903E+01
  45   45   45     Co   27  --   1.61518939E+02  2.53965892E+01  5.60216241E+00  1.64340234E+01
  46   46   46     Co   27  --   1.14790653E+02  2.74415544E+01  5.71427646E+00  1.64320853E+01
  47   47   47     Co   27  --   1.19587382E+02  2.65202516E+01  5.78771050E+00  1.63968145E+01
  48   48   48     Co   27  --   1.14959332E+02  2.90086144E+01  5.70257292E+00  1.64324166E+01
  49   49   49     Co   27  --   1.21425687E+02  3.13348487E+01  5.75972935E+00  1.63977587E+01
  50   50   50     Co   27  --   1.58350415E+02  2.56088372E+01  5.61803612E+00  1.64370484E+01
  51   51   51     Co   27  --   1.39477511E+02  2.59115334E+01  5.83695724E+00  1.64199913E+01
  52   52   52     Co   27  --   1.21374235E+02  2.61213605E+01  5.79737155E+00  1.63979507E+01
------------------------------------------------------------------------------------------------
  Sum                            4.55220116E+03  6.79009746E+02  5.26636512E-11  4.75999997E+02
```

critic2 took 17.9 s, reading the grids included, with 16 threads (Intel(R) Xeon(R) Processor).

| Element | Valence | Mean N | Hirshfeld charge (e) | Bader charge (e) |
| --- | --- | --- | --- | --- |
| V | 13 | 12.324 | +0.676 | +2.585 |
| Co | 17 | 16.416 | +0.583 | +2.040 |
| F | 7 | 7.180 | -0.180 | -0.639 |

The nominal charges are oxidation states that were assumed with the composition, and not calculated, so they need not be this structure's. Against them the mean Bader charges are V +2.59 for +5 (52%), Co +2.04 for +3 (68%) and F -0.64 for -1 (64%).

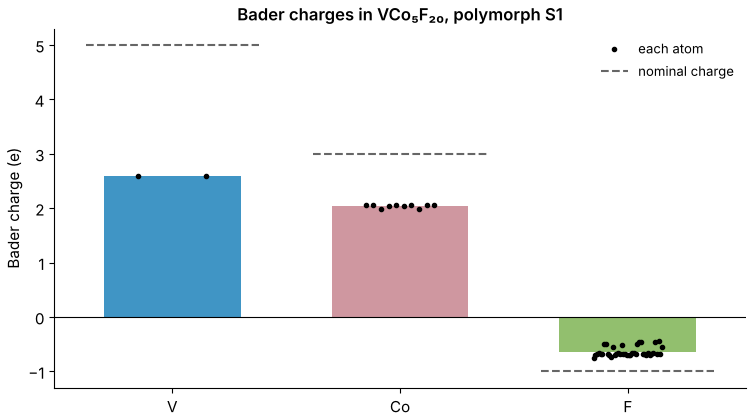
The Bader charge of each atom (dots) and each element's mean (bars), with the assumed nominal charges (dashed).

Neighbours are pairs with no third atom in the sphere that they span, and within 1.2 times either atom's nearest distance, with each distance scaled by the two covalent radii. A contact with under a fifth of the density of the densest one between the same elements is left out, as is one whose line dips twice. Along each pair's straight line the density of all electrons was interpolated, and its least value found. That lies close to the bond critical point of an unbent bond. It is low where closed shells touch, and higher where electrons are shared. Its place divides the distance into two radii.

| Pair | Distance (Å) | In the cell | Least density (e/Å³) | First radius (Å) | Second radius (Å) |
| --- | --- | --- | --- | --- | --- |
| V1–F38 | 1.697 | 1 | 1.303 | 0.87 | 0.83 |
| V1–F28 | 1.699 | 1 | 1.297 | 0.87 | 0.83 |
| V2–F27 | 1.701 | 1 | 1.286 | 0.87 | 0.83 |
| V2–F36 | 1.703 | 1 | 1.279 | 0.87 | 0.83 |
| V1–F7 | 1.731 | 1 | 1.184 | 0.88 | 0.85 |
| V2–F8 | 1.731 | 1 | 1.182 | 0.88 | 0.85 |
| V2–F26 | 1.734 | 1 | 1.174 | 0.88 | 0.85 |
| V1–F17 | 1.736 | 1 | 1.166 | 0.89 | 0.85 |
| V1–F16 | 1.959 | 1 | 0.598 | 0.98 | 0.98 |
| V2–F18 | 1.960 | 1 | 0.597 | 0.98 | 0.98 |
| V2–F37 | 1.971 | 1 | 0.573 | 0.99 | 0.99 |
| V1–F6 | 1.989 | 1 | 0.545 | 0.99 | 0.99 |
| Co3–F12 | 1.717 | 1 | 1.113 | 0.86 | 0.86 |
| Co8–F40 | 1.717 | 1 | 1.112 | 0.86 | 0.86 |
| Co7–F35 | 1.837 | 1 | 0.775 | 0.92 | 0.92 |
| Co10–F24 | 1.839 | 1 | 0.771 | 0.92 | 0.92 |
| Co2–F15 | 1.846 | 1 | 0.758 | 0.92 | 0.92 |
| Co5–F4 | 1.846 | 1 | 0.759 | 0.92 | 0.92 |
| Co6–F9 | 1.846 | 1 | 0.758 | 0.92 | 0.92 |
| Co4–F19 | 1.850 | 1 | 0.750 | 0.93 | 0.93 |
| Co5–F34 | 1.851 | 1 | 0.749 | 0.93 | 0.93 |
| Co2–F5 | 1.853 | 1 | 0.746 | 0.93 | 0.93 |
| Co7–F25 | 1.853 | 1 | 0.747 | 0.93 | 0.93 |
| Co10–F14 | 1.855 | 1 | 0.743 | 0.93 | 0.93 |
| Co6–F23 | 1.857 | 1 | 0.757 | 0.93 | 0.93 |
| Co9–F30 | 1.859 | 1 | 0.735 | 0.93 | 0.93 |
| Co1–F3 | 1.860 | 1 | 0.732 | 0.93 | 0.93 |
| Co4–F32 | 1.862 | 1 | 0.746 | 0.93 | 0.93 |
| Co4–F13 | 1.880 | 1 | 0.674 | 0.92 | 0.96 |
| Co6–F22 | 1.882 | 1 | 0.670 | 0.92 | 0.96 |
| Co9–F39 | 1.889 | 1 | 0.671 | 0.94 | 0.94 |
| Co1–F29 | 1.893 | 1 | 0.665 | 0.95 | 0.95 |
| Co4–F2 | 1.900 | 1 | 0.641 | 0.93 | 0.97 |
| Co6–F33 | 1.903 | 1 | 0.636 | 0.93 | 0.97 |
| Co2–F37 | 1.911 | 1 | 0.614 | 0.94 | 0.97 |
| Co5–F6 | 1.911 | 1 | 0.615 | 0.94 | 0.97 |
| Co8–F20 | 1.914 | 1 | 0.608 | 0.94 | 0.98 |
| Co1–F21 | 1.916 | 1 | 0.610 | 0.94 | 0.98 |
| Co3–F10 | 1.916 | 1 | 0.604 | 0.94 | 0.98 |
| Co1–F31 | 1.917 | 1 | 0.605 | 0.94 | 0.98 |
| Co9–F31 | 1.918 | 1 | 0.607 | 0.94 | 0.98 |
| Co9–F21 | 1.919 | 1 | 0.603 | 0.94 | 0.98 |
| Co3–F20 | 1.920 | 1 | 0.598 | 0.94 | 0.98 |
| Co8–F10 | 1.927 | 1 | 0.586 | 0.94 | 0.98 |
| Co7–F16 | 1.928 | 1 | 0.586 | 0.94 | 0.98 |
| Co10–F18 | 1.929 | 1 | 0.585 | 0.95 | 0.98 |
| Co10–F29 | 1.943 | 1 | 0.567 | 0.95 | 0.99 |
| Co7–F39 | 1.945 | 1 | 0.564 | 0.95 | 0.99 |
| Co9–F22 | 1.948 | 1 | 0.553 | 0.95 | 0.99 |
| Co1–F13 | 1.949 | 1 | 0.551 | 0.96 | 0.99 |
| Co1–F2 | 1.951 | 1 | 0.553 | 0.96 | 1.00 |
| Co9–F33 | 1.951 | 1 | 0.553 | 0.96 | 1.00 |
| Co2–F14 | 1.954 | 1 | 0.542 | 0.96 | 1.00 |
| Co5–F25 | 1.955 | 1 | 0.541 | 0.96 | 1.00 |
| Co2–F4 | 1.962 | 1 | 0.528 | 0.96 | 1.00 |
| Co10–F35 | 1.962 | 1 | 0.526 | 0.96 | 1.00 |
| Co5–F15 | 1.964 | 1 | 0.525 | 0.96 | 1.00 |
| Co7–F24 | 1.964 | 1 | 0.524 | 0.96 | 1.00 |
| Co3–F32 | 1.966 | 1 | 0.530 | 0.96 | 1.00 |
| Co10–F5 | 1.968 | 1 | 0.519 | 0.96 | 1.00 |
| Co7–F34 | 1.971 | 1 | 0.515 | 0.97 | 1.01 |
| Co8–F23 | 1.971 | 1 | 0.523 | 0.97 | 1.01 |
| Co8–F30 | 1.975 | 1 | 0.507 | 0.97 | 1.01 |
| Co3–F3 | 1.977 | 1 | 0.504 | 0.97 | 1.01 |
| Co2–F19 | 1.990 | 1 | 0.496 | 0.98 | 1.01 |
| Co5–F9 | 2.001 | 1 | 0.480 | 0.98 | 1.02 |
| Co4–F11 | 2.007 | 1 | 0.478 | 0.98 | 1.02 |
| Co6–F1 | 2.017 | 1 | 0.464 | 0.99 | 1.03 |
| Co4–F1 | 2.031 | 1 | 0.442 | 1.00 | 1.04 |
| Co6–F11 | 2.032 | 1 | 0.442 | 1.00 | 1.04 |
| Co8–F1 | 2.138 | 1 | 0.345 | 1.05 | 1.09 |
| Co3–F11 | 2.176 | 1 | 0.313 | 1.07 | 1.11 |

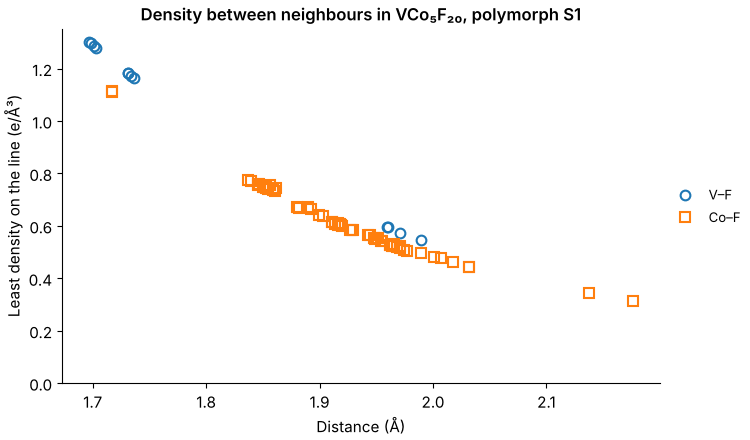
The least electron density on the straight line between each pair of neighbours, against their distance.

This is the density in e/Å³ along the densest contact of each pair of elements, against the share of the way from the first atom to the second.

| Share | V–F, 1.70 Å | Co–F, 1.72 Å |
| --- | --- | --- |
| 0.15 | 21.6 | 34.8 |
| 0.20 | 13 | 23.3 |
| 0.25 | 9.57 | 13.1 |
| 0.30 | 6.17 | 6.74 |
| 0.35 | 3.71 | 3.45 |
| 0.40 | 2.27 | 1.92 |
| 0.45 | 1.56 | 1.28 |
| 0.50 | 1.31 | 1.11 |
| 0.55 | 1.4 | 1.24 |
| 0.60 | 1.77 | 1.62 |
| 0.65 | 2.47 | 2.3 |
| 0.70 | 3.61 | 3.42 |
| 0.75 | 5.38 | 5.16 |
| 0.80 | 7.86 | 7.63 |
| 0.85 | 11 | 10.8 |

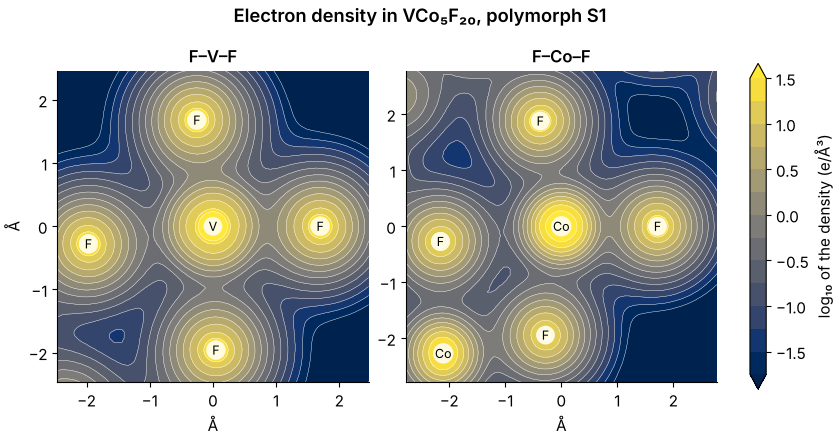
The density of all electrons in planes through F–V–F and F–Co–F, with contours a quarter of a decade apart. Atoms within 0.35 Å of a plane are labelled.

The electron localisation function, ELF, is near 1 where electrons pair, 0.5 in a uniform gas, and near 0 between closed shells. It was found from the smooth valence orbitals, as the mean of the two spins', on a grid of 32×60×84 points, so it is only qualitative near a nucleus, and means nothing inside the cores. These are its values along the same lines.

| Share | V–F | Co–F |
| --- | --- | --- |
| 0.25 | 0.76 | 0.63 |
| 0.30 | 0.74 | 0.53 |
| 0.35 | 0.63 | 0.38 |
| 0.40 | 0.44 | 0.25 |
| 0.45 | 0.27 | 0.18 |
| 0.50 | 0.23 | 0.24 |
| 0.55 | 0.37 | 0.41 |
| 0.60 | 0.60 | 0.62 |
| 0.65 | 0.75 | 0.76 |
| 0.70 | 0.79 | 0.79 |
| 0.75 | 0.76 | 0.77 |

| Pair | Mean ELF where the density is least |
| --- | --- |
| V–F | 0.21 |
| Co–F | 0.15 |

Its maxima above 0.6 that lie over 0.45 Å from every nucleus mark bonding pairs, lone pairs, or the closed outer shell of an anion or a cation. One this close to a heavy atom can lie inside its core. In a void with almost no density the function is unreliable. Those over 0.5 Å beyond the nearest atom's covalent radius aren't listed. This is the highest beside each site.

| Nearest site | ELF | Fractional position | Distance (Å) | Next nearest | Its distance (Å) |
| --- | --- | --- | --- | --- | --- |
| F21 | 0.86 | 0.344 0.300 0.417 | 0.55 | Co9 | 2.11 |
| F10 | 0.86 | 0.094 0.600 0.583 | 0.53 | Co3 | 2.12 |
| F31 | 0.86 | 0.844 0.150 0.405 | 0.57 | Co9 | 2.13 |
| F20 | 0.86 | 0.594 0.767 0.595 | 0.57 | Co8 | 2.17 |
| F16 | 0.86 | 0.750 0.100 0.964 | 0.56 | Co7 | 2.12 |
| F13 | 0.86 | 0.094 0.583 0.321 | 0.57 | Co1 | 2.13 |
| F33 | 0.86 | 0.094 0.083 0.310 | 0.56 | Co6 | 2.05 |
| F4 | 0.86 | 0.312 0.783 0.012 | 0.56 | Co5 | 2.09 |
| F15 | 0.86 | 0.812 0.867 0.012 | 0.55 | Co2 | 2.06 |
| F2 | 0.86 | 0.625 0.417 0.310 | 0.52 | Co1 | 2.08 |
| F22 | 0.86 | 0.594 0.917 0.321 | 0.59 | Co6 | 2.13 |
| F32 | 0.86 | 0.344 0.533 0.500 | 0.53 | Co4 | 2.10 |
| F23 | 0.86 | 0.844 0.883 0.500 | 0.53 | Co6 | 2.12 |
| F18 | 0.86 | 0.250 0.583 0.952 | 0.58 | V2 | 2.11 |
| F14 | 0.86 | 0.969 0.600 0.167 | 0.57 | Co10 | 2.12 |
| F29 | 0.86 | 0.000 0.283 0.226 | 0.53 | Co10 | 2.12 |
| F25 | 0.86 | 0.469 0.983 0.167 | 0.57 | Co7 | 2.10 |
| F34 | 0.86 | 0.938 0.083 0.167 | 0.53 | Co5 | 2.14 |
| F35 | 0.86 | 0.812 0.367 0.024 | 0.51 | Co7 | 2.07 |
| F39 | 0.86 | 0.500 0.267 0.226 | 0.52 | Co9 | 2.12 |
| F19 | 0.86 | 0.531 0.783 0.226 | 0.55 | Co4 | 2.12 |
| F3 | 0.86 | 0.969 0.400 0.512 | 0.53 | Co1 | 2.10 |
| F30 | 0.86 | 0.469 0.017 0.512 | 0.57 | Co9 | 2.09 |
| F24 | 0.86 | 0.281 0.283 0.024 | 0.56 | Co10 | 2.02 |
| F5 | 0.86 | 0.469 0.500 0.167 | 0.55 | Co2 | 2.03 |
| F11 | 0.86 | 0.844 0.650 0.393 | 0.53 | Co4 | 2.12 |
| F37 | 0.86 | 0.625 0.600 0.952 | 0.56 | Co2 | 2.14 |
| F7 | 0.86 | 0.312 0.300 0.893 | 0.54 | V1 | 2.13 |
| F6 | 0.86 | 0.125 0.067 0.940 | 0.54 | Co5 | 2.15 |
| F1 | 0.86 | 0.344 0.817 0.393 | 0.52 | Co6 | 2.13 |
| F9 | 0.86 | 0.031 0.767 0.226 | 0.57 | Co6 | 2.11 |
| F17 | 0.86 | 0.562 0.900 0.905 | 0.54 | V1 | 2.14 |
| F8 | 0.86 | 0.844 0.400 0.893 | 0.55 | V2 | 2.17 |
| F26 | 0.86 | 0.125 0.800 0.905 | 0.56 | V2 | 2.18 |
| F28 | 0.85 | 0.219 0.117 0.738 | 0.54 | V1 | 2.15 |
| F27 | 0.85 | 0.250 0.550 0.750 | 0.56 | V2 | 2.09 |
| F38 | 0.85 | 0.781 0.233 0.762 | 0.55 | V1 | 2.06 |
| F36 | 0.85 | 0.688 0.667 0.750 | 0.57 | V2 | 2.12 |
| F40 | 0.85 | 0.156 0.933 0.667 | 0.53 | Co8 | 2.05 |
| F12 | 0.85 | 0.562 0.467 0.690 | 0.52 | Co3 | 2.03 |
| V1 | 0.82 | 0.406 0.100 0.869 | 0.49 | F6 | 1.51 |
| V2 | 0.81 | 0.000 0.667 0.833 | 0.48 | F26 | 1.39 |

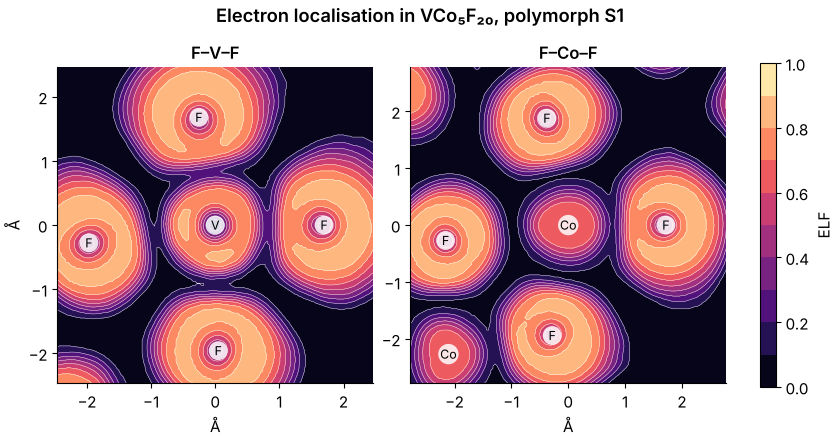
The electron localisation function of the valence electrons in planes through F–V–F and F–Co–F. Atoms within 0.35 Å of a plane are labelled, and values inside their cores mean nothing. Any specks or ragged edges where the density is low are numerical noise.

VASP averages an electron's electrostatic energy in the smooth density over a small sphere round each nucleus. Between atoms of one element, a lower energy tends to bind the core electrons more tightly. It isn't a core level, which also feels exchange and correlation, and the true shape of the atom's own shells inside its sphere. So calculated core levels can split by more or less. These are VASP's values in eV, with the atoms in order of atomic number.

```
 average (electrostatic) potential at core
       1-121.8831       2-121.1138       3-121.2578       4-122.0888       5-122.0701
       6-121.4322       7-121.5620       8-121.5437       9-121.9214      10-120.8558
      11-121.8122      12-120.6666      13-121.2698      14-122.0733      15-122.0956
      16-121.4553      17-121.5422      18-121.4372      19-121.9519      20-120.8415
      21-120.9573      22-121.2555      23-121.3852      24-122.0708      25-122.0827
      26-121.5405      27-122.1708      28-122.1272      29-121.5121      30-121.2509
      31-120.9506      32-121.4031      33-121.0847      34-122.0720      35-122.0799
      36-122.1170      37-121.4900      38-122.1967      39-121.5199      40-120.6523
      41-109.3068      42-109.2969      43 -98.6807      44 -99.4442      45 -98.1153
      46 -98.9582      47 -99.4435      48 -98.9379      49 -99.3586      50 -98.1137
      51 -98.6698      52 -99.3569
```

| Site | Energy at the core (eV) | Below the element's mean (eV) | Madelung potential of the Bader charges (V) | Of the nominal charges (V) |
| --- | --- | --- | --- | --- |
| V1 | -109.307 | 0.00 | -25.35 | -48.60 |
| V2 | -109.297 | 0.00 | -25.25 | -48.32 |
| Co1 | -98.681 | -0.23 | -20.64 | -29.54 |
| Co2 | -99.444 | +0.54 | -20.00 | -28.61 |
| Co3 | -98.115 | -0.79 | -20.08 | -30.84 |
| Co4 | -98.958 | +0.05 | -19.40 | -27.20 |
| Co5 | -99.444 | +0.54 | -20.01 | -28.66 |
| Co6 | -98.938 | +0.03 | -19.41 | -27.23 |
| Co7 | -99.359 | +0.45 | -20.15 | -28.88 |
| Co8 | -98.114 | -0.79 | -20.07 | -30.76 |
| Co9 | -98.670 | -0.24 | -20.63 | -29.55 |
| Co10 | -99.357 | +0.45 | -20.14 | -28.86 |
| F1 | -121.883 | +0.31 | +12.28 | +18.54 |
| F2 | -121.114 | -0.46 | +10.41 | +15.91 |
| F3 | -121.258 | -0.31 | +9.42 | +13.72 |
| F4 | -122.089 | +0.52 | +10.14 | +15.37 |
| F5 | -122.070 | +0.50 | +10.47 | +16.00 |
| F6 | -121.432 | -0.14 | +10.08 | +16.47 |
| F7 | -121.562 | -0.01 | +6.49 | +13.41 |
| F8 | -121.544 | -0.03 | +6.59 | +13.61 |
| F9 | -121.921 | +0.35 | +10.57 | +16.58 |
| F10 | -120.856 | -0.71 | +9.67 | +13.46 |
| F11 | -121.812 | +0.24 | +12.17 | +18.41 |
| F12 | -120.667 | -0.90 | +5.44 | +7.76 |
| F13 | -121.270 | -0.30 | +10.56 | +16.34 |
| F14 | -122.073 | +0.50 | +10.65 | +16.41 |
| F15 | -122.096 | +0.53 | +10.14 | +15.36 |
| F16 | -121.455 | -0.11 | +10.23 | +16.76 |
| F17 | -121.542 | -0.03 | +6.81 | +13.94 |
| F18 | -121.437 | -0.13 | +10.21 | +16.80 |
| F19 | -121.952 | +0.38 | +10.62 | +16.66 |
| F20 | -120.841 | -0.73 | +9.43 | +13.03 |
| F21 | -120.957 | -0.61 | +9.58 | +14.06 |
| F22 | -121.255 | -0.31 | +10.56 | +16.31 |
| F23 | -121.385 | -0.18 | +9.70 | +14.71 |
| F24 | -122.071 | +0.50 | +10.20 | +15.40 |
| F25 | -122.083 | +0.51 | +10.63 | +16.39 |
| F26 | -121.540 | -0.03 | +6.70 | +13.82 |
| F27 | -122.171 | +0.60 | +6.55 | +13.35 |
| F28 | -122.127 | +0.56 | +6.07 | +12.50 |
| F29 | -121.512 | -0.06 | +10.12 | +15.36 |
| F30 | -121.251 | -0.32 | +9.37 | +13.67 |
| F31 | -120.951 | -0.62 | +9.58 | +14.06 |
| F32 | -121.403 | -0.17 | +9.75 | +14.78 |
| F33 | -121.085 | -0.49 | +10.38 | +15.86 |
| F34 | -122.072 | +0.50 | +10.46 | +15.97 |
| F35 | -122.080 | +0.51 | +10.21 | +15.46 |
| F36 | -122.117 | +0.55 | +6.54 | +13.26 |
| F37 | -121.490 | -0.08 | +10.25 | +16.80 |
| F38 | -122.197 | +0.63 | +6.10 | +12.68 |
| F39 | -121.520 | -0.05 | +10.13 | +15.37 |
| F40 | -120.652 | -0.92 | +5.59 | +8.00 |

The Madelung potentials are Ewald sums over point charges at the other nuclei. A higher one binds electrons more tightly, but it leaves out the atom's own charge and the shapes of its neighbours, so it need not follow small shifts. Their energy, E = ½ Σ qV, is -7.53 eV per atom with the Bader charges and -18.72 with the nominal ones.

## Elastic constants of VCo5F20, polymorph S1

The elastic tensor says how hard the crystal is to deform in each way, and so whether it is mechanically stable, how stiff a polycrystal or a film of it would be, and how fast sound travels in it. It is found here by straining the cell a little, relaxing the atoms and reading the stress.

The runs' final points are from VASP's build patched-r10.

### The set-up

The calculations are in VASP, with the projector augmented-wave method, plane waves up to 600 eV and r²SCAN+rVV10 with a Hubbard U of 3.3 eV on Co's d shell (fitted to HSE06's moment in polymorph S9). The cell has 52 atoms, and its k-mesh is 4×2×2, centred on Γ. There is no spin–orbit coupling. Every distorted cell keeps that mesh and the same Fourier grids, of which the finer is 108×192×288, so that the errors of the grids cancel between cells. VASP calculates one fixed geometry at a time, which is called a point, and a quasi-Newton optimiser outside it moves the atoms between points, with a first guess at the curvatures that it corrects as it goes. The U comes from a separate calculation on this compound, and is held fixed as the cell is strained. No error bar here covers its uncertainty. The spins are in the lowest collinear order that was found for this structure. The cell's moment is 0.00 μB, and the moments within the atoms' spheres are 0.03, -0.02, 0.07, -0.07, 0.07, -0.08, 0.00, 0.00, 0.06, -0.01, -0.03, -0.31, -0.03, -0.06, 0.07, 0.07, 0.00, -0.07, -0.06, 0.00, 0.00, 0.03, 0.20, -0.07, 0.06, 0.00, 0.00, 0.00, 0.03, -0.07, 0.00, -0.19, 0.02, -0.07, 0.07, 0.00, 0.08, 0.00, -0.03, 0.31 μB on F and 3.10, 3.09, -3.03, -3.09, -3.09, 3.09, 3.09, 3.03, -3.10, -3.10 μB on Co.

The U and these settings move the minimum a little, so the cell was relaxed again, from where an earlier relaxation had ended, and then the atoms alone. The points' volumes were 674.57, 661.16, 677.07, 674.84, 675.22, 675.92, 675.55, 675.32, 675.30, 675.30, 675.30, 675.30, 675.30, 675.30, 675.30, 675.30, 675.30, 675.30, 675.30, 675.30, 675.30, 675.30, 675.30, 675.30, 675.30, 675.30, 675.30, 675.30, 675.30 and 675.30 Å³. The second is a deliberate change, which tests the stress against the energy. A soft crystal's stress depends strongly on where its atoms sit, so the limit on forces is 3 meV/Å, or 6 after eight points. A relaxation that never meets its limits ends by calculating its best geometry again. VASP's input for the last of these points was:

```
ENCUT = 600
PREC = Normal
LASPH = True
GGA_COMPAT = False
LMAXMIX = 6
LREAL = False
ISIF = 2
ALGO = Normal
EDIFF = 2.6e-06
NELM = 100
NELMIN = 14
NBANDS = 285
ISMEAR = 0
SIGMA = 0.03
NGXF = 108
NGYF = 192
NGZF = 288
NGX = 36
NGY = 60
NGZ = 90
AMIX = 0.2
AMIX_MAG = 0.6
BMIX_MAG = 0.3
AMIN = 0.03
ISPIN = 2
MAGMOM = 0.0 0.0 0.0 0.0 0.0 0.0 0.0 0.0 0.0 0.0 0.0 0.0 0.0 0.0 0.0 0.0 0.0 0.0 0.0 0.0 0.0 0.0 0.0 0.0 0.0 0.0 0.0 0.0 0.0 0.0 0.0 0.0 0.0 0.0 0.0 0.0 0.0 0.0 0.0 0.0 0.0 0.0 3.28 3.263 -3.232 -3.248 -3.263 3.248 3.269 3.233 -3.28 -3.27
LDAU = True
LDAUTYPE = 2
LDAUL = -1 -1 2
LDAUU = 0.0 0.0 3.3
LDAUJ = 0 0 0
METAGGA = R2SCAN
LUSE_VDW = True
IVDW_NL = 2
BPARAM = 11.95
CPARAM = 0.0093
```

The run was last resumed at point 25, which starts the electrons afresh. There they settled in these cycles, whose columns are the step, the energy in eV, its change, the change of the band energy, the number of evaluations, and the residuals of the orbitals and of the density:

```
DAV:   1     0.162304949229E+05    0.16230E+05   -0.21375E+05 20580   0.391E+03
DAV:   2     0.521692590150E+04   -0.11014E+05   -0.10022E+05 19200   0.164E+03
DAV:   3     0.885488427256E+03   -0.43314E+04   -0.41050E+04 25770   0.108E+03
DAV:   4    -0.219801237143E+03   -0.11053E+04   -0.99518E+03 26835   0.633E+02
DAV:   5    -0.531448008633E+03   -0.31165E+03   -0.27834E+03 27120   0.474E+02
DAV:   6    -0.633276229200E+03   -0.10183E+03   -0.97316E+02 27240   0.288E+02    0.683E+01
DAV:   7    -0.405255791334E+03    0.22802E+03   -0.53077E+02 26280   0.290E+02    0.559E+01
DAV:   8    -0.397696115630E+03    0.75597E+01   -0.22896E+02 27045   0.198E+02    0.454E+01
DAV:   9    -0.390918219619E+03    0.67779E+01   -0.73471E+01 27060   0.170E+02    0.439E+01
DAV:  10    -0.388510695313E+03    0.24075E+01   -0.22907E+01 26460   0.995E+01    0.319E+01
DAV:  11    -0.387859905115E+03    0.65079E+00   -0.86524E+00 26040   0.590E+01    0.287E+01
DAV:  12    -0.388073225014E+03   -0.21332E+00   -0.16485E+01 24510   0.652E+01    0.263E+01
DAV:  13    -0.388442439679E+03   -0.36921E+00   -0.48274E+00 26370   0.310E+01    0.274E+01
DAV:  14    -0.388493313787E+03   -0.50874E-01   -0.86992E-01 25545   0.217E+01    0.156E+01
DAV:  15    -0.390255497864E+03   -0.17622E+01   -0.68293E-01 27015   0.167E+01    0.127E+01
DAV:  16    -0.391461104309E+03   -0.12056E+01   -0.28616E+00 25320   0.478E+01    0.579E+00
DAV:  17    -0.391940757368E+03   -0.47965E+00   -0.12562E+00 27120   0.248E+01    0.358E+00
DAV:  18    -0.392017253357E+03   -0.76496E-01   -0.27895E-01 26430   0.103E+01    0.281E+00
DAV:  19    -0.391992266729E+03    0.24987E-01   -0.82780E-02 27345   0.695E+00    0.237E+00
DAV:  20    -0.391982452073E+03    0.98147E-02   -0.44943E-02 26325   0.628E+00    0.178E+00
DAV:  21    -0.391975694448E+03    0.67576E-02   -0.35482E-02 27255   0.397E+00    0.141E+00
DAV:  22    -0.391976984358E+03   -0.12899E-02   -0.13373E-02 27330   0.295E+00    0.109E+00
DAV:  23    -0.391978423416E+03   -0.14391E-02   -0.90420E-03 27360   0.245E+00    0.820E-01
DAV:  24    -0.391979083775E+03   -0.66036E-03   -0.49147E-03 27270   0.203E+00    0.619E-01
DAV:  25    -0.391979997986E+03   -0.91421E-03   -0.47226E-03 27285   0.237E+00    0.384E-01
DAV:  26    -0.391980669125E+03   -0.67114E-03   -0.44862E-03 27360   0.128E+00    0.269E-01
DAV:  27    -0.391981298675E+03   -0.62955E-03   -0.13699E-03 27360   0.957E-01    0.191E-01
DAV:  28    -0.391981960714E+03   -0.66204E-03   -0.12918E-03 27360   0.886E-01    0.128E-01
DAV:  29    -0.391982582598E+03   -0.62188E-03   -0.86998E-04 27330   0.831E-01    0.962E-02
DAV:  30    -0.391983359440E+03   -0.77684E-03   -0.11266E-03 27360   0.957E-01    0.971E-02
DAV:  31    -0.391984099723E+03   -0.74028E-03   -0.11078E-03 27150   0.900E-01    0.110E-01
DAV:  32    -0.391984649524E+03   -0.54980E-03   -0.91856E-04 27360   0.629E-01    0.979E-02
DAV:  33    -0.391985277401E+03   -0.62788E-03   -0.86209E-04 26355   0.864E-01    0.901E-02
DAV:  34    -0.391986037482E+03   -0.76008E-03   -0.21629E-03 26790   0.139E+00    0.926E-02
DAV:  35    -0.391986784284E+03   -0.74680E-03   -0.21409E-03 27360   0.121E+00    0.790E-02
DAV:  36    -0.391987456617E+03   -0.67233E-03   -0.26371E-03 26910   0.156E+00    0.772E-02
DAV:  37    -0.391988082288E+03   -0.62567E-03   -0.27555E-03 27330   0.124E+00    0.589E-02
DAV:  38    -0.391988525727E+03   -0.44344E-03   -0.10369E-03 26595   0.582E-01    0.441E-02
DAV:  39    -0.391988791125E+03   -0.26540E-03   -0.61449E-04 26115   0.658E-01    0.421E-02
DAV:  40    -0.391989017117E+03   -0.22599E-03   -0.51491E-04 26235   0.509E-01    0.400E-02
DAV:  41    -0.391989203984E+03   -0.18687E-03   -0.39471E-04 24990   0.511E-01    0.387E-02
DAV:  42    -0.391989415369E+03   -0.21139E-03   -0.16213E-03 26385   0.128E+00    0.460E-02
DAV:  43    -0.391989727797E+03   -0.31243E-03   -0.64378E-04 26370   0.178E-01    0.346E-02
DAV:  44    -0.391989848229E+03   -0.12043E-03   -0.17752E-04 23760   0.399E-01    0.360E-02
DAV:  45    -0.391990002610E+03   -0.15438E-03   -0.60235E-04 26475   0.751E-01    0.424E-02
DAV:  46    -0.391990208723E+03   -0.20611E-03   -0.49541E-04 25785   0.528E-01    0.440E-02
DAV:  47    -0.391990338249E+03   -0.12953E-03   -0.38811E-04 25620   0.619E-01    0.500E-02
DAV:  48    -0.391990487966E+03   -0.14972E-03   -0.42568E-04 25635   0.490E-01    0.511E-02
DAV:  49    -0.391990573169E+03   -0.85203E-04   -0.17735E-04 24240   0.323E-01    0.523E-02
DAV:  50    -0.391990640340E+03   -0.67172E-04   -0.20385E-04 25335   0.412E-01    0.552E-02
DAV:  51    -0.391990676075E+03   -0.35734E-04   -0.91220E-05 19980   0.151E-01    0.495E-02
DAV:  52    -0.391990709825E+03   -0.33750E-04   -0.30115E-04 25170   0.588E-01    0.527E-02
DAV:  53    -0.391990781928E+03   -0.72103E-04   -0.28419E-04 25875   0.403E-01    0.484E-02
DAV:  54    -0.391990831226E+03   -0.49298E-04   -0.11456E-04 21255   0.251E-01    0.398E-02
DAV:  55    -0.391990859997E+03   -0.28771E-04   -0.86424E-05 22065   0.290E-01    0.334E-02
DAV:  56    -0.391990877791E+03   -0.17794E-04   -0.84625E-05 19065   0.190E-01    0.308E-02
DAV:  57    -0.391990906634E+03   -0.28843E-04   -0.37955E-05 19095   0.212E-01    0.257E-02
DAV:  58    -0.391990928726E+03   -0.22092E-04   -0.13958E-04 24165   0.363E-01    0.205E-02
DAV:  59    -0.391990951932E+03   -0.23206E-04   -0.15313E-04 21180   0.298E-01    0.176E-02
DAV:  60    -0.391990977087E+03   -0.25155E-04   -0.10290E-04 21375   0.296E-01    0.113E-02
DAV:  61    -0.391991008587E+03   -0.31501E-04   -0.63284E-05 18195   0.171E-01    0.108E-02
DAV:  62    -0.391990996696E+03    0.11891E-04   -0.52134E-05 17955   0.217E-01    0.105E-02
DAV:  63    -0.391991018363E+03   -0.21667E-04   -0.83269E-05 21795   0.305E-01    0.115E-02
DAV:  64    -0.391991033335E+03   -0.14971E-04   -0.16105E-05 14880   0.102E-01    0.101E-02
DAV:  65    -0.391991038206E+03   -0.48713E-05   -0.14412E-05 16560   0.129E-01    0.964E-03
DAV:  66    -0.391991044387E+03   -0.61810E-05   -0.22374E-05 17880   0.143E-01    0.977E-03
DAV:  67    -0.391991049947E+03   -0.55603E-05   -0.22012E-05 16515   0.834E-02    0.932E-03
DAV:  68    -0.391991053318E+03   -0.33712E-05   -0.15145E-05 16605   0.102E-01    0.732E-03
DAV:  69    -0.391991059490E+03   -0.61715E-05   -0.25856E-05 17760   0.926E-02    0.550E-03
DAV:  70    -0.391991064105E+03   -0.46155E-05   -0.25626E-05 15555   0.622E-02    0.405E-03
DAV:  71    -0.391991066938E+03   -0.28328E-05   -0.99885E-06 11475   0.244E-02    0.388E-03
DAV:  72    -0.391991067830E+03   -0.89165E-06   -0.24203E-06 10200   0.159E-02
```

For each point the next listing has VASP's last cycle, its energy in eV and its stress, and then the largest force. The stress is in kbar, in the order xx, yy, zz, xy, yz, zx, and is positive in compression. Below, stresses are multiplied by −0.1, to be in GPa and positive in tension, and are put in the order xx, yy, zz, yz, xz, xy.

```
point 1
DAV:  65    -0.391923267752E+03   -0.21955E-05   -0.63925E-06 11325   0.344E-02
   1 F= -.39192327E+03 E0= -.39192327E+03  d E =-.494139E-15  mag=     0.0000
  in kB     -16.96900   -18.51138   -19.52056     0.01007     0.28186     0.26267
  largest force 444.4 meV/Å
point 2
DAV:  30    -0.391899015578E+03   -0.47250E-07   -0.30042E-06 10545   0.445E-02
   1 F= -.39189902E+03 E0= -.39189902E+03  d E =-.562798E-26  mag=    -0.0000
  in kB     -10.40168   -13.07810   -13.93706     0.17538     0.64219     0.67231
  largest force 421.0 meV/Å
point 3
DAV:  40    -0.391978273752E+03   -0.18394E-07   -0.21411E-06  8850   0.256E-02
   1 F= -.39197827E+03 E0= -.39197827E+03  d E =-.362132E-34  mag=    -0.0000
  in kB     -13.27924   -13.34128   -12.23387     0.04070    -0.35932     0.74874
  largest force 159.1 meV/Å
point 4
DAV:  30    -0.391982140169E+03    0.42691E-06   -0.18202E-05 16125   0.123E-01
   1 F= -.39198214E+03 E0= -.39198214E+03  d E =-.612929E-21  mag=     0.0000
  in kB     -11.25323   -10.03763   -10.83724     0.10279     0.68588    -0.17449
  largest force 128.6 meV/Å
point 5
DAV:  33    -0.391988832591E+03   -0.28854E-06   -0.11810E-05 14325   0.123E-01
   1 F= -.39198883E+03 E0= -.39198883E+03  d E =-.162745E-13  mag=     0.0000
  in kB     -11.99140   -11.89318   -12.27422    -0.14430    -0.45392    -0.12858
  largest force 72.3 meV/Å
point 6
DAV:  28    -0.391990435801E+03   -0.21628E-05   -0.69622E-06 12270   0.537E-02
   1 F= -.39199044E+03 E0= -.39199044E+03  d E =-.427264E-15  mag=     0.0000
  in kB     -12.57657   -13.17385   -12.80466     0.07752     0.23151     0.29568
  largest force 62.4 meV/Å
point 7
DAV:   9    -0.391990968098E+03    0.46345E-06   -0.24618E-05 19425   0.748E-02
   1 F= -.39199097E+03 E0= -.39199097E+03  d E =-.187062E-16  mag=     0.0000
  in kB     -12.64353   -12.33467   -12.53613    -0.04064    -0.16273    -0.03860
  largest force 24.7 meV/Å
point 8
DAV:  11    -0.391990689711E+03    0.21346E-05   -0.36061E-06 11250   0.369E-02
   1 F= -.39199069E+03 E0= -.39199069E+03  d E =-.414849E-16  mag=     0.0000
  in kB     -12.01906   -11.98579   -11.98556     0.02454     0.08651    -0.03889
  largest force 19.1 meV/Å
point 9
DAV:  11    -0.391991030975E+03   -0.13197E-05   -0.24941E-06 10920   0.259E-02
   1 F= -.39199103E+03 E0= -.39199103E+03  d E =-.111579E-15  mag=     0.0000
  in kB     -12.08144   -12.16671   -12.06548     0.01592     0.01672     0.04728
  largest force 12.2 meV/Å
point 10
DAV:  64    -0.391990958399E+03   -0.12165E-05   -0.20354E-05 16065   0.944E-02
   1 F= -.39199096E+03 E0= -.39199096E+03  d E =-.354609E-53  mag=    -0.0000
  in kB     -12.15275   -12.25921   -11.97086     0.02844     0.05634    -0.00825
  largest force 11.8 meV/Å
point 11
DAV:  14    -0.391990751171E+03   -0.31669E-06   -0.10036E-06  7920   0.129E-02
   1 F= -.39199075E+03 E0= -.39199075E+03  d E =-.108349E-39  mag=     0.0000
  in kB     -12.24406   -12.18872   -12.43715    -0.02271    -0.01772     0.10830
  largest force 17.3 meV/Å
point 12
DAV:  10    -0.391991070641E+03   -0.27934E-06   -0.76104E-06 15015   0.327E-02
   1 F= -.39199107E+03 E0= -.39199107E+03  d E =-.780280E-36  mag=     0.0000
  in kB     -12.08568   -12.06217   -12.25844    -0.01097    -0.08341     0.07856
  largest force 13.4 meV/Å
point 13
DAV:  10    -0.391990917604E+03   -0.97469E-07   -0.17330E-06 10140   0.245E-02
   1 F= -.39199092E+03 E0= -.39199092E+03  d E =-.656486E-33  mag=     0.0000
  in kB     -12.27902   -12.18203   -12.49996    -0.05317    -0.02323     0.07987
  largest force 22.0 meV/Å
point 14
DAV:  14    -0.391990774791E+03    0.49992E-06   -0.28477E-06  9375   0.536E-02
   1 F= -.39199077E+03 E0= -.39199077E+03  d E =-.141492E-28  mag=     0.0000
  in kB     -12.12414   -12.25522   -12.10294    -0.00537     0.22206     0.01563
  largest force 25.3 meV/Å
point 15
DAV:  14    -0.391991039779E+03   -0.12489E-05   -0.24526E-06  9285   0.375E-02
   1 F= -.39199104E+03 E0= -.39199104E+03  d E =-.903066E-25  mag=     0.0000
  in kB     -12.12864   -12.23567   -12.26882    -0.00278    -0.10785     0.11117
  largest force 15.3 meV/Å
point 16
DAV:  14    -0.391991043802E+03    0.46048E-06   -0.17066E-06  8220   0.231E-02
   1 F= -.39199104E+03 E0= -.39199104E+03  d E =-.262501E-22  mag=     0.0000
  in kB     -12.13968   -12.16265   -12.49621     0.03256     0.09078     0.04921
  largest force 14.5 meV/Å
point 17
DAV:  14    -0.391991018358E+03    0.28056E-07   -0.13774E-06  7920   0.175E-02
   1 F= -.39199102E+03 E0= -.39199102E+03  d E =-.511592E-21  mag=     0.0000
  in kB     -12.17713   -12.21891   -12.56949    -0.00093     0.01953     0.08911
  largest force 12.9 meV/Å
point 18
DAV:  16    -0.391991006492E+03   -0.15433E-05   -0.10637E-05 13230   0.252E-02
   1 F= -.39199101E+03 E0= -.39199101E+03  d E =-.544763E-20  mag=     0.0000
  in kB     -12.22352   -12.29862   -12.40063    -0.02420    -0.14568     0.15878
  largest force 19.7 meV/Å
point 19
DAV:  14    -0.391991003878E+03   -0.82892E-06   -0.27619E-06  8025   0.339E-02
   1 F= -.39199100E+03 E0= -.39199100E+03  d E =-.696174E-19  mag=     0.0000
  in kB     -12.21040   -12.18001   -12.01429    -0.01304     0.01692     0.06030
  largest force 14.9 meV/Å
point 20
DAV:  14    -0.391990961268E+03   -0.11201E-05   -0.18819E-06  8235   0.317E-02
   1 F= -.39199096E+03 E0= -.39199096E+03  d E =-.366099E-18  mag=     0.0000
  in kB     -12.13643   -12.14947   -11.88420     0.00642     0.02347     0.07771
  largest force 17.3 meV/Å
point 21
DAV:  14    -0.391991013351E+03   -0.91460E-06   -0.16087E-06  8700   0.284E-02
   1 F= -.39199101E+03 E0= -.39199101E+03  d E =-.415132E-17  mag=     0.0000
  in kB     -12.08287   -12.17036   -12.34402     0.00990     0.02848     0.08629
  largest force 11.6 meV/Å
point 22
DAV:  14    -0.391990986000E+03   -0.53259E-06   -0.29954E-06  9180   0.337E-02
   1 F= -.39199099E+03 E0= -.39199099E+03  d E =-.199572E-16  mag=     0.0000
  in kB     -12.15678   -12.22490   -12.79880     0.01006    -0.00951     0.11326
  largest force 10.6 meV/Å
point 23
DAV:  14    -0.391991072884E+03   -0.11120E-05   -0.16197E-06  8055   0.219E-02
   1 F= -.39199107E+03 E0= -.39199107E+03  d E =-.752230E-17  mag=     0.0000
  in kB     -12.21875   -12.24917   -12.47104     0.00890    -0.00745     0.13967
  largest force 9.6 meV/Å
point 24
DAV:  14    -0.391990740674E+03   -0.18931E-05   -0.41136E-06  9690   0.329E-02
   1 F= -.39199074E+03 E0= -.39199074E+03  d E =-.714199E-18  mag=     0.0000
  in kB     -12.17581   -12.11634   -11.47932    -0.03223    -0.08820    -0.03369
  largest force 18.9 meV/Å
point 25
DAV:  72    -0.391991067830E+03   -0.89165E-06   -0.24203E-06 10200   0.159E-02
   1 F= -.39199107E+03 E0= -.39199107E+03  d E =-.265791E-44  mag=    -0.0000
  in kB     -12.17294   -12.23687   -12.44328     0.01572    -0.02110     0.15831
  largest force 8.1 meV/Å
point 26
DAV:  14    -0.391991070361E+03    0.82220E-06   -0.23366E-06  8550   0.291E-02
   1 F= -.39199107E+03 E0= -.39199107E+03  d E =-.881897E-31  mag=     0.0000
  in kB     -12.16704   -12.16608   -12.28223    -0.01778     0.05427     0.04114
  largest force 12.9 meV/Å
point 27
DAV:  14    -0.391991085399E+03    0.11883E-06   -0.78384E-07  7920   0.218E-02
   1 F= -.39199109E+03 E0= -.39199109E+03  d E =-.643153E-27  mag=     0.0000
  in kB     -12.15360   -12.15044   -12.22463    -0.00759     0.00750     0.09918
  largest force 8.6 meV/Å
point 28
DAV:  14    -0.391991026786E+03   -0.35229E-06   -0.18140E-06  8010   0.310E-02
   1 F= -.39199103E+03 E0= -.39199103E+03  d E =-.133421E-24  mag=     0.0000
  in kB     -12.13095   -12.23492   -12.42085     0.01114    -0.03840     0.13687
  largest force 19.3 meV/Å
point 29
DAV:  14    -0.391991070077E+03   -0.84314E-07   -0.89089E-07  7920   0.155E-02
   1 F= -.39199107E+03 E0= -.39199107E+03  d E =-.470799E-22  mag=     0.0000
  in kB     -12.19158   -12.23921   -12.47989     0.01775    -0.00557     0.14784
  largest force 9.9 meV/Å
point 30
DAV:  14    -0.391991071641E+03   -0.13244E-06   -0.15280E-07  7920   0.870E-03
   1 F= -.39199107E+03 E0= -.39199107E+03  d E =-.356285E-19  mag=     0.0000
  in kB     -12.21234   -12.25945   -12.49168     0.01561    -0.00180     0.14285
  largest force 7.8 meV/Å
```

The last point's cell, and its atoms' positions in Å and forces in eV/Å, follow. The atoms are in the order 40 F, 2 V and 10 Co.

```
  volume of cell :      675.30
      direct lattice vectors                 reciprocal lattice vectors
     5.312664100  0.000386900  0.020383100     0.188303678 -0.000051057 -0.019337985
     0.002468700  9.564825600 -0.001214700     0.000064011  0.104547350 -0.018668331
     1.365918500  2.373051600 13.294369200    -0.000288704  0.000009631  0.075247759

 POSITION                                       TOTAL-FORCE (eV/Angst)
 -----------------------------------------------------------------------------------
      2.03321      8.33061      5.36704         0.002363      0.000321      0.000685
      4.04653      5.20171      4.19502         0.000372      0.002058     -0.000049
      5.46303      5.22232      6.47693         0.001357      0.000407     -0.000930
      1.82143      7.67092      0.71488         0.000843     -0.000672      0.002738
      2.43775      5.31268      1.71475         0.000175      0.000429      0.002595
      2.42049      2.69747     12.69905         0.000858      0.000000     -0.000408
      3.09807      4.72087     11.45052         0.000527     -0.000333      0.000295
      5.70211      6.33969     11.49522        -0.000855     -0.000774      0.000199
      0.61373      8.44501      2.98830        -0.000459      0.001259      0.004834
      0.93316      7.56784      7.67421         0.000883      0.000893     -0.003377
      4.68905      7.58036      5.37456         0.002258      0.000602      0.000022
      4.30815      5.90073      8.89975        -0.001030     -0.001020     -0.001531
      1.36867      5.92977      4.23739         0.001487      0.001225      0.000414
      5.10151      5.86296      1.76387         0.001676     -0.001953      0.001722
      4.47468      8.22435      0.72468         0.000475      0.000294      0.001190
      4.89057      3.63207     12.78258        -0.002121     -0.000890     -0.001532
      4.30685     11.08929     11.62504        -0.000002      0.000394      0.001809
      2.20452      7.43121     12.76823        -0.001421      0.000538     -0.004692
      3.26763      7.46429      3.01876        -0.000015     -0.001927      0.003522
      3.59242      8.34579      7.67941         0.002351     -0.000672     -0.002094
      1.97888      3.49539      5.34425         0.001245      0.000881     -0.001642
      4.02395      9.97962      4.22385         0.001062     -0.000764      0.000550
      5.61027      9.81186      6.42120         0.002920     -0.000260      0.000068
      1.79674      2.90889      0.82014        -0.001804      0.003522     -0.000507
      2.44245      0.47593      1.73841        -0.000862     -0.000488      0.002062
      1.61570      9.52639     11.64199        -0.002160     -0.000923      0.002237
      2.23741      7.52643     10.19133        -0.002031      0.000702     -0.002823
      2.60576      2.65193     10.09974        -0.000909      0.000694     -0.003731
      0.62259      3.70847      3.07191        -0.000303      0.001020      0.005741
      2.82297     10.68949      6.45071         0.000958      0.000512     -0.000771
      4.63552      2.84744      5.35296        -0.000130      0.000375     -0.000199
      2.95390      6.10119      6.43629         0.001890      0.000943      0.001038
      1.38991      1.13916      4.17220         0.001874      0.000888      0.000837
      5.10206      1.02699      1.70182        -0.000143     -0.001089      0.000785
      4.45018      3.43276      0.84108        -0.001983     -0.003119     -0.000282
      5.12976      8.43932     10.19906        -0.002889      0.000851      0.000212
      5.04337      8.35995     12.75318         0.001869     -0.001683      0.003460
      5.02052      3.52370     10.22961         0.002157     -0.001107      0.000662
      3.27564      2.63629      3.07416        -0.000322     -0.001173      0.003143
      1.63035     10.02410      8.83751        -0.001491      0.000412     -0.002111
      3.74054      3.12607     11.26665        -0.002878     -0.003476      0.005188
      6.32012      7.94420     11.30679        -0.001935     -0.000387      0.005913
      5.67351      4.36944      4.84337         0.002451      0.000713     -0.007314
      3.47128      6.75201      1.19548        -0.003870     -0.002235     -0.004458
      4.56944      6.71179      7.40630        -0.000564      0.002112     -0.001651
      3.01478      6.71514      4.69649        -0.000750     -0.001475     -0.003046
      0.81848      9.15172      1.15165        -0.001169      0.004123     -0.000689
      5.66733      9.18995      4.68509        -0.001343      0.000145     -0.006156
      3.43754      1.96261      1.27156         0.000685      0.001696      0.001296
      1.92041      9.19525      7.35909        -0.000948     -0.000358     -0.001162
      3.01640      1.97523      4.82010         0.001518      0.001711     -0.004527
      0.78006      4.37333      1.26721         0.000133     -0.002942      0.002467
 -----------------------------------------------------------------------------------
    total drift:                               -0.029532     -0.006196      0.030670
```

This is the unstrained structure of polymorph S1. Reduced by its symmetry, with the conventional cell in Å and degrees and one atom of each site, it is:

```
P1; a 5.313, b 9.565, c 13.573, α 79.9, β 84.0, γ 90.0
V 0.486 0.117 0.847
V 0.971 0.620 0.849
Co 0.974 0.367 0.363
Co 0.630 0.684 0.089
Co 0.717 0.564 0.556
Co 0.477 0.615 0.353
Co 0.131 0.935 0.087
Co 0.976 0.874 0.351
Co 0.623 0.182 0.095
Co 0.219 0.824 0.553
Co 0.475 0.117 0.362
Co 0.122 0.434 0.095
F 0.279 0.771 0.403
F 0.681 0.466 0.315
F 0.903 0.425 0.486
F 0.329 0.789 0.053
F 0.426 0.524 0.128
F 0.210 0.045 0.955
F 0.362 0.280 0.861
F 0.851 0.449 0.863
F 0.057 0.827 0.225
F 0.027 0.648 0.577
F 0.779 0.692 0.403
F 0.639 0.451 0.668
F 0.175 0.541 0.319
F 0.926 0.580 0.131
F 0.828 0.847 0.053
F 0.674 0.141 0.960
F 0.586 0.943 0.874
F 0.168 0.539 0.960
F 0.557 0.724 0.226
F 0.528 0.729 0.577
F 0.269 0.266 0.402
F 0.676 0.965 0.317
F 0.932 0.906 0.482
F 0.322 0.289 0.061
F 0.426 0.017 0.130
F 0.079 0.779 0.876
F 0.224 0.597 0.766
F 0.295 0.089 0.759
F 0.058 0.330 0.231
F 0.406 0.997 0.485
F 0.769 0.198 0.401
F 0.431 0.518 0.484
F 0.181 0.041 0.314
F 0.928 0.076 0.127
F 0.822 0.343 0.062
F 0.768 0.692 0.766
F 0.703 0.636 0.958
F 0.747 0.178 0.768
F 0.557 0.218 0.230
F 0.136 0.883 0.665
V has 6 F at 1.69–1.99 Å; Co has 5 or 6 F at 1.72–2.01 Å.
```

Tensors and directions refer to the frame that has x along a and y along b. In it the conventional cell's vectors, in Å, are:

```
a = 5.3127 0.0004 0.0204
b = 0.0025 9.5648 -0.0012
c = 1.3659 2.3731 13.2944
```

### The strained cells

Hooke's law in Voigt's notation is σ = C ε, where the indices 1 to 6 stand for xx, yy, zz, yz, xz and xy, and a shear is the engineering strain, twice the tensor's entry. The symmetry of this cell leaves 21 independent constants. Each strain gives six stresses, and 6 strains fix them all. Each is taken with both signs, and half the difference of the two stresses is used, which cancels the stress at rest and the term of second order. In each run the first point has the atoms carried along by the strain, and the later ones relax them at a fixed cell. The last geometry is calculated again, from its own orbitals, since the stress settles later than the energy. The forces' change between such repeats is their noise, and can take them a little over the limit.

Strain 1 is ε₁ = 1%.

```
point 1
DAV:  59    -0.391951031744E+03   -0.10604E-05   -0.34488E-06  9000   0.385E-02
   1 F= -.39195103E+03 E0= -.39195103E+03  d E =-.122977E-25  mag=    -0.0000
  in kB     -31.28662   -22.20690   -19.00110     0.00150    -0.02017    -0.49448
  largest force 342.8 meV/Å
point 2
DAV:  24    -0.391974512612E+03    0.18089E-05   -0.65370E-06 12495   0.278E-02
   1 F= -.39197451E+03 E0= -.39197451E+03  d E =-.101931E-17  mag=    -0.0000
  in kB     -19.01966   -15.26400   -13.35648     0.01387     0.14256     0.71094
  largest force 93.3 meV/Å
point 3
DAV:  30    -0.391972627510E+03   -0.23881E-05   -0.26992E-06  8940   0.380E-02
   1 F= -.39197263E+03 E0= -.39197263E+03  d E =-.169892E-13  mag=    -0.0000
  in kB     -18.68098   -13.95534   -12.21725     0.02008    -0.44137     0.19513
  largest force 106.1 meV/Å
point 4
DAV:  26    -0.391976329006E+03   -0.15125E-05   -0.54236E-06 11310   0.531E-02
   1 F= -.39197633E+03 E0= -.39197633E+03  d E =-.633753E-31  mag=    -0.0000
  in kB     -19.68208   -14.94605   -12.80218    -0.03430     0.14051     0.30898
  largest force 24.0 meV/Å
point 5
DAV:  16    -0.391976417977E+03   -0.24950E-05   -0.85773E-06 10215   0.542E-02
   1 F= -.39197642E+03 E0= -.39197642E+03  d E =-.197325E-29  mag=    -0.0000
  in kB     -19.63485   -15.03375   -12.68250    -0.02288    -0.16941     0.36693
  largest force 25.1 meV/Å
point 6
DAV:  14    -0.391976612032E+03   -0.48504E-06   -0.43039E-06  9285   0.443E-02
   1 F= -.39197661E+03 E0= -.39197661E+03  d E =-.229971E-29  mag=    -0.0000
  in kB     -19.45687   -15.06026   -12.53614     0.00610     0.06578     0.35092
  largest force 10.1 meV/Å
point 7
DAV:  14    -0.391976532518E+03   -0.17189E-05   -0.27171E-06  8460   0.339E-02
   1 F= -.39197653E+03 E0= -.39197653E+03  d E =-.318448E-29  mag=    -0.0000
  in kB     -19.49563   -14.89722   -12.43584    -0.03308     0.00878     0.24129
  largest force 16.8 meV/Å
point 8
DAV:  14    -0.391976687718E+03    0.83447E-06   -0.12797E-06  8070   0.219E-02
   1 F= -.39197669E+03 E0= -.39197669E+03  d E =-.417093E-29  mag=    -0.0000
  in kB     -19.49576   -14.92427   -12.60902    -0.04561     0.09589     0.24186
  largest force 7.6 meV/Å
point 9
DAV:  14    -0.391976568693E+03   -0.87293E-06   -0.10874E-06  8010   0.196E-02
   1 F= -.39197657E+03 E0= -.39197657E+03  d E =-.767394E-29  mag=    -0.0000
  in kB     -19.47547   -15.00036   -12.70381    -0.02230    -0.03558     0.36783
  largest force 16.8 meV/Å
point 10
DAV:  14    -0.391976722815E+03   -0.14497E-06   -0.75528E-07  8175   0.179E-02
   1 F= -.39197672E+03 E0= -.39197672E+03  d E =-.794362E-29  mag=    -0.0000
  in kB     -19.46297   -14.93614   -12.71875    -0.03465     0.00784     0.26441
  largest force 8.1 meV/Å
point 11
DAV:  14    -0.391976639287E+03   -0.48293E-06   -0.99247E-07  7920   0.264E-02
   1 F= -.39197664E+03 E0= -.39197664E+03  d E =-.491991E-29  mag=    -0.0000
  in kB     -19.51071   -14.98588   -12.71650    -0.05714    -0.01465     0.32066
  largest force 11.6 meV/Å
point 12
DAV:  14    -0.391976666362E+03   -0.45706E-06   -0.18240E-06  9135   0.388E-02
   1 F= -.39197667E+03 E0= -.39197667E+03  d E =-.493278E-29  mag=    -0.0000
  in kB     -19.48868   -14.93289   -12.49623    -0.00994     0.05653     0.28871
  largest force 13.3 meV/Å
point 13
DAV:  14    -0.391976694499E+03    0.70193E-06   -0.88269E-07  8055   0.178E-02
   1 F= -.39197669E+03 E0= -.39197669E+03  d E =-.502866E-29  mag=    -0.0000
  in kB     -19.46863   -15.01884   -12.60869    -0.02884    -0.04484     0.31827
  largest force 8.8 meV/Å
point 14
DAV:  14    -0.391976655644E+03   -0.61082E-06   -0.23024E-06  8490   0.318E-02
   1 F= -.39197666E+03 E0= -.39197666E+03  d E =-.528753E-29  mag=    -0.0000
  in kB     -19.48012   -14.92173   -12.66112    -0.03057    -0.00059     0.27533
  largest force 14.9 meV/Å
point 15
DAV:  14    -0.391976694274E+03   -0.12568E-05   -0.20890E-06  8775   0.269E-02
   1 F= -.39197669E+03 E0= -.39197669E+03  d E =-.776252E-29  mag=    -0.0000
  in kB     -19.52739   -14.92934   -12.66611    -0.03203     0.08137     0.26634
  largest force 9.8 meV/Å
point 16
DAV:  14    -0.391976644807E+03   -0.14496E-05   -0.16508E-06  7950   0.234E-02
   1 F= -.39197664E+03 E0= -.39197664E+03  d E =-.713354E-29  mag=    -0.0000
  in kB     -19.46548   -15.02123   -12.73055    -0.03269    -0.08148     0.31271
  largest force 12.6 meV/Å
point 17
DAV:  14    -0.391976696240E+03   -0.88444E-06   -0.13856E-06  7920   0.241E-02
   1 F= -.39197670E+03 E0= -.39197670E+03  d E =-.419115E-29  mag=    -0.0000
  in kB     -19.44379   -15.01740   -12.63405    -0.01385     0.03095     0.29770
  largest force 7.3 meV/Å
point 18
DAV:  14    -0.391976682836E+03   -0.87408E-06   -0.87033E-07  7920   0.259E-02
   1 F= -.39197668E+03 E0= -.39197668E+03  d E =-.549791E-29  mag=    -0.0000
  in kB     -19.51266   -14.85289   -12.52996    -0.05214     0.02370     0.22833
  largest force 15.7 meV/Å
point 19
DAV:  14    -0.391976697273E+03   -0.81566E-06   -0.10460E-06  7950   0.226E-02
   1 F= -.39197670E+03 E0= -.39197670E+03  d E =-.418072E-29  mag=    -0.0000
  in kB     -19.40287   -14.98707   -12.60962    -0.00928     0.02810     0.29922
  largest force 8.9 meV/Å
point 20
DAV:  14    -0.391976697651E+03   -0.13447E-06   -0.25761E-07  7920   0.714E-03
   1 F= -.39197670E+03 E0= -.39197670E+03  d E =-.433012E-29  mag=    -0.0000
  in kB     -19.41966   -14.99293   -12.61328    -0.00387     0.03389     0.30075
  largest force 6.3 meV/Å
```

The last point's cell, positions and forces are:

```
  volume of cell :      682.05
      direct lattice vectors                 reciprocal lattice vectors
     5.365790700  0.000386900  0.020383100     0.186439286 -0.000051058 -0.019337986
     0.002493400  9.564825600 -0.001214700     0.000063377  0.104547350 -0.018668331
     1.379577700  2.373051600 13.294369200    -0.000285845  0.000009631  0.075247759

 POSITION                                       TOTAL-FORCE (eV/Angst)
 -----------------------------------------------------------------------------------
      2.05243      8.32374      5.36256         0.001528      0.000904      0.000377
      4.10654      5.20912      4.19486        -0.004085      0.003065     -0.000426
      5.52771      5.22552      6.46908         0.000511     -0.002282     -0.003015
      1.85219      7.68534      0.72763        -0.002719      0.000568      0.000489
      2.44690      5.32647      1.70543         0.000842      0.001060     -0.002253
      2.44021      2.70070     12.70832         0.000485     -0.001396      0.000340
      3.12282      4.72088     11.45748         0.000185     -0.001157      0.002058
      5.75181      6.34493     11.50331        -0.000812     -0.000820     -0.003973
      0.62152      8.44340      2.99537        -0.001570      0.001057      0.004494
      0.94601      7.56617      7.66034         0.001736      0.000469     -0.001286
      4.73509      7.58359      5.37047        -0.000384      0.000103      0.000879
      4.36745      5.91828      8.88494         0.000613     -0.000360     -0.003181
      1.40419      5.91812      4.24214        -0.001569      0.001142     -0.001649
      5.13641      5.85110      1.75959         0.002359     -0.003970     -0.000865
      4.53323      8.21489      0.73841        -0.001801     -0.002690      0.000142
      4.91911      3.63146     12.78431        -0.000166     -0.001570      0.001142
      4.32631     11.08800     11.63697         0.000905     -0.000882     -0.001046
      2.20824      7.43544     12.76875        -0.001369     -0.002646     -0.002203
      3.30195      7.46560      3.02158         0.000119     -0.000508     -0.002786
      3.63097      8.34424      7.66544         0.001518     -0.000096      0.000911
      1.98782      3.48361      5.33674         0.003310     -0.000868     -0.000537
      4.08616      9.98866      4.23267        -0.003634      0.003821      0.000591
      5.68677      9.81167      6.42399         0.000203      0.000483      0.000506
      1.82843      2.92390      0.82723        -0.003927      0.002296      0.002595
      2.45194      0.48972      1.73904         0.001371      0.001487      0.001746
      1.61604      9.52879     11.64340        -0.001596     -0.000976      0.003710
      2.23537      7.52380     10.19269         0.001950      0.002288      0.002189
      2.61875      2.64786     10.11243         0.000491      0.001551      0.001719
      0.62893      3.70692      3.06963        -0.000776      0.002173      0.004648
      2.85980     10.68274      6.44612        -0.001782      0.000595      0.003416
      4.67106      2.85751      5.34466         0.001212      0.000785     -0.000063
      3.00393      6.09700      6.43257         0.000275      0.002482      0.001241
      1.42244      1.13025      4.17672         0.000432      0.001722      0.000171
      5.13710      1.01620      1.69852         0.001366     -0.001980     -0.000201
      4.50846      3.41940      0.84790        -0.004629     -0.004215     -0.000621
      5.18518      8.44229     10.19739         0.001026      0.002261     -0.002997
      5.09286      8.36678     12.75308        -0.000318     -0.002069     -0.001512
      5.03411      3.51569     10.23007         0.000584      0.002082      0.000686
      3.30727      2.63641      3.07454         0.000452      0.000830     -0.001011
      1.66479     10.00883      8.82925         0.000974      0.000712      0.003272
      3.75816      3.12316     11.27437         0.003066     -0.000612      0.002751
      6.37278      7.94720     11.30772        -0.001238     -0.002378     -0.000489
      5.73516      4.36747      4.83961         0.002353     -0.000589      0.000833
      3.50569      6.75361      1.19665        -0.002492      0.001441     -0.001886
      4.62853      6.72112      7.38620        -0.002112     -0.000468      0.001493
      3.05110      6.71003      4.69475         0.002940     -0.001510     -0.000407
      0.82690      9.15352      1.16146        -0.000815     -0.000052     -0.002715
      5.73043      9.19378      4.68931         0.002831     -0.002611     -0.002305
      3.47022      1.96386      1.27200         0.000006      0.001991      0.000933
      1.95260      9.18373      7.34795        -0.000138     -0.002143     -0.002105
      3.05112      1.97496      4.81997         0.000850     -0.000315     -0.002524
      0.78629      4.37450      1.26579         0.001441      0.001795     -0.001273
 -----------------------------------------------------------------------------------
    total drift:                                0.013661     -0.006936      0.026723
```

Strain 1 reversed is ε₁ = −1%.

```
point 1
DAV:  63    -0.391945963696E+03    0.24620E-05   -0.86813E-06 12975   0.603E-02
   1 F= -.39194596E+03 E0= -.39194596E+03  d E =-.950316E-76  mag=     0.0000
  in kB       7.99627    -1.64235    -5.45843     0.02350    -0.00069     0.91473
  largest force 365.5 meV/Å
point 2
DAV:  23    -0.391965550777E+03   -0.23741E-05   -0.83200E-06 11850   0.452E-02
   1 F= -.39196555E+03 E0= -.39196555E+03  d E =-.687576E-53  mag=     0.0000
  in kB      -6.61517    -9.83388   -13.30601    -0.00500    -0.08603    -0.98565
  largest force 106.4 meV/Å
point 3
DAV:  29    -0.391965002889E+03   -0.20042E-05   -0.14696E-05 14715   0.401E-02
   1 F= -.39196500E+03 E0= -.39196500E+03  d E =-.505882E-52  mag=     0.0000
  in kB      -5.97181   -11.06416   -10.91789    -0.00073     0.15609     0.29126
  largest force 122.5 meV/Å
point 4
DAV:  29    -0.391969694480E+03    0.95415E-06   -0.13001E-05 11475   0.630E-02
   1 F= -.39196969E+03 E0= -.39196969E+03  d E =-.527515E-30  mag=     0.0000
  in kB      -5.54757    -9.74651   -12.60385    -0.00756    -0.01951    -0.34141
  largest force 30.3 meV/Å
point 5
DAV:  14    -0.391971056880E+03   -0.23986E-05   -0.12456E-05 11760   0.452E-02
   1 F= -.39197106E+03 E0= -.39197106E+03  d E =-.993194E-30  mag=     0.0000
  in kB      -4.60936    -8.95421   -11.68627     0.00765    -0.03234    -0.16063
  largest force 21.4 meV/Å
point 6
DAV:  16    -0.391970780716E+03   -0.21616E-05   -0.21181E-05 16590   0.297E-02
   1 F= -.39197078E+03 E0= -.39197078E+03  d E =-.516583E-28  mag=     0.0000
  in kB      -4.19213    -8.90361   -10.65704    -0.01228     0.33940    -0.16921
  largest force 36.1 meV/Å
point 7
DAV:  14    -0.391971209576E+03   -0.27652E-06   -0.24527E-06  8595   0.289E-02
   1 F= -.39197121E+03 E0= -.39197121E+03  d E =-.138144E-25  mag=     0.0000
  in kB      -4.50802    -9.11969   -11.30578    -0.01075    -0.00193    -0.14636
  largest force 9.7 meV/Å
point 8
DAV:  14    -0.391971213920E+03   -0.96974E-06   -0.35949E-06  9075   0.360E-02
   1 F= -.39197121E+03 E0= -.39197121E+03  d E =-.442683E-24  mag=     0.0000
  in kB      -4.37975    -9.14890   -11.51403    -0.00409     0.23481    -0.15731
  largest force 25.8 meV/Å
point 9
DAV:  14    -0.391971266610E+03   -0.28253E-06   -0.13993E-06  8355   0.314E-02
   1 F= -.39197127E+03 E0= -.39197127E+03  d E =-.434571E-23  mag=     0.0000
  in kB      -4.47918    -9.06967   -11.60516    -0.01799     0.01382    -0.14665
  largest force 13.0 meV/Å
point 10
DAV:  18    -0.391971034261E+03   -0.29197E-06   -0.11784E-05 13095   0.221E-02
   1 F= -.39197103E+03 E0= -.39197103E+03  d E =-.229364E-23  mag=     0.0000
  in kB      -4.59042    -9.02746   -11.50202     0.00831     0.06225    -0.19940
  largest force 27.1 meV/Å
point 11
DAV:  14    -0.391971304189E+03   -0.18231E-06   -0.85612E-07  7920   0.148E-02
   1 F= -.39197130E+03 E0= -.39197130E+03  d E =-.202560E-22  mag=     0.0000
  in kB      -4.45790    -9.05968   -11.47556     0.01412     0.13344    -0.17511
  largest force 8.3 meV/Å
point 12
DAV:  14    -0.391971302938E+03    0.94151E-08   -0.64392E-07  7920   0.135E-02
   1 F= -.39197130E+03 E0= -.39197130E+03  d E =-.358740E-22  mag=     0.0000
  in kB      -4.46808    -9.09217   -11.47943    -0.00798     0.12994    -0.18988
  largest force 13.6 meV/Å
point 13
DAV:  14    -0.391971315287E+03   -0.61307E-07   -0.59934E-07  7920   0.135E-02
   1 F= -.39197132E+03 E0= -.39197132E+03  d E =-.610456E-22  mag=     0.0000
  in kB      -4.46722    -9.04886   -11.48306    -0.01230     0.08209    -0.19463
  largest force 9.0 meV/Å
point 14
DAV:  14    -0.391971235875E+03   -0.69721E-06   -0.11516E-06  8100   0.276E-02
   1 F= -.39197124E+03 E0= -.39197124E+03  d E =-.718573E-22  mag=     0.0000
  in kB      -4.49273    -9.03801   -11.51800     0.01275     0.18673    -0.17302
  largest force 15.2 meV/Å
point 15
DAV:  14    -0.391971295310E+03   -0.44391E-06   -0.10387E-06  7980   0.150E-02
   1 F= -.39197130E+03 E0= -.39197130E+03  d E =-.102506E-21  mag=     0.0000
  in kB      -4.43492    -9.02077   -11.45961     0.00604     0.11512    -0.16164
  largest force 10.2 meV/Å
point 16
DAV:  14    -0.391971156101E+03   -0.13848E-05   -0.21001E-06  8235   0.377E-02
   1 F= -.39197116E+03 E0= -.39197116E+03  d E =-.164307E-21  mag=     0.0000
  in kB      -4.50244    -9.15395   -11.46703    -0.03227     0.04668    -0.17555
  largest force 19.9 meV/Å
point 17
DAV:  14    -0.391971331077E+03    0.30719E-07   -0.11160E-06  7920   0.153E-02
   1 F= -.39197133E+03 E0= -.39197133E+03  d E =-.137837E-21  mag=     0.0000
  in kB      -4.49408    -9.05536   -11.50514    -0.00167     0.16419    -0.17477
  largest force 7.7 meV/Å
point 18
DAV:  14    -0.391971317415E+03    0.55210E-07   -0.65632E-07  7920   0.109E-02
   1 F= -.39197132E+03 E0= -.39197132E+03  d E =-.159855E-21  mag=     0.0000
  in kB      -4.49316    -9.06013   -11.49521    -0.01077     0.11362    -0.17226
  largest force 12.8 meV/Å
point 19
DAV:  14    -0.391971331368E+03   -0.29722E-06   -0.79383E-07  7920   0.132E-02
   1 F= -.39197133E+03 E0= -.39197133E+03  d E =-.161756E-21  mag=     0.0000
  in kB      -4.49709    -9.05787   -11.50167    -0.00364     0.15647    -0.17182
  largest force 11.7 meV/Å
point 20
DAV:  14    -0.391971331696E+03    0.13110E-06   -0.15040E-07  7920   0.802E-03
   1 F= -.39197133E+03 E0= -.39197133E+03  d E =-.167977E-21  mag=     0.0000
  in kB      -4.49372    -9.05793   -11.49999    -0.00632     0.15156    -0.17072
  largest force 4.8 meV/Å
```

The last point's cell, positions and forces are:

```
  volume of cell :      668.55
      direct lattice vectors                 reciprocal lattice vectors
     5.259537500  0.000386900  0.020383100     0.190205733 -0.000051057 -0.019337985
     0.002444000  9.564825600 -0.001214700     0.000064658  0.104547350 -0.018668331
     1.352259300  2.373051600 13.294369200    -0.000291620  0.000009631  0.075247759

 POSITION                                       TOTAL-FORCE (eV/Angst)
 -----------------------------------------------------------------------------------
      2.01569      8.33693      5.37045        -0.001706      0.001991     -0.000390
      3.98718      5.19390      4.19320         0.002889     -0.003510      0.000973
      5.40213      5.21645      6.48161        -0.001117      0.002236      0.002289
      1.79152      7.65804      0.70587        -0.001272      0.000915      0.000048
      2.42852      5.30068      1.72800        -0.000667      0.000279      0.000073
      2.39961      2.69444     12.69345         0.000246      0.000215     -0.000486
      3.06952      4.71984     11.44694         0.000636      0.000143     -0.001301
      5.64617      6.33746     11.49231         0.000845      0.000110      0.002253
      0.60744      8.44643      2.98369        -0.000213      0.000002     -0.002118
      0.92525      7.56620      7.68302         0.000418      0.000610      0.000119
      4.64509      7.57542      5.37669         0.001856      0.001279     -0.000173
      4.25210      5.88471      8.90883        -0.000674      0.000416      0.000213
      1.33349      5.94039      4.23062        -0.002260     -0.002047      0.000148
      5.06633      5.87425      1.77069        -0.001304      0.000496      0.000506
      4.41755      8.23480      0.71502        -0.001727     -0.000913      0.000540
      4.86087      3.63242     12.78187        -0.000079      0.000441      0.001231
      4.28379     11.09000     11.61613         0.001224      0.000553      0.000490
      2.19841      7.43088     12.76831         0.000245      0.000783      0.002623
      3.23441      7.46423      3.01769        -0.001346     -0.000050      0.003067
      3.55879      8.34555      7.68753         0.000146      0.000355     -0.000697
      1.97097      3.50712      5.34978        -0.003378      0.003379     -0.000282
      3.96161      9.97040      4.21390         0.001266     -0.001660     -0.000147
      5.53602      9.81172      6.41825         0.000620     -0.000029      0.000756
      1.76725      2.89726      0.81180         0.000094     -0.000141     -0.000294
      2.43298      0.46484      1.74038        -0.000393     -0.000257      0.000093
      1.61116      9.52614     11.63983        -0.000328      0.000736     -0.001924
      2.23179      7.52777     10.18913         0.000804     -0.002176      0.000627
      2.58848      2.65522     10.08951         0.002397     -0.000036     -0.001787
      0.61680      3.70769      3.07318         0.000877     -0.001335     -0.004194
      2.78848     10.69573      6.45290         0.000862      0.001849     -0.001752
      4.60057      2.83667      5.35978         0.000954      0.001508      0.000909
      2.90647      6.10200      6.43765        -0.000004     -0.000011     -0.000696
      1.35715      1.14867      4.16729        -0.001515     -0.001423     -0.000339
      5.06698      1.03835      1.70894        -0.000972     -0.000128     -0.000476
      4.39377      3.44607      0.83395         0.000129      0.001064      0.000529
      5.06853      8.43831     10.20381         0.000589     -0.003495     -0.001228
      4.99212      8.35613     12.75664         0.000081      0.000565     -0.001240
      5.00235      3.53086     10.23111         0.001866      0.000065      0.001739
      3.24403      2.63734      3.07341        -0.000992     -0.001300      0.001939
      1.59908     10.03494      8.84160         0.000050     -0.000509     -0.000232
      3.71873      3.12795     11.26141         0.000772     -0.000844     -0.000149
      6.26311      7.94301     11.30726         0.000273      0.000495      0.000639
      5.61219      4.36986      4.84379         0.000277      0.001810     -0.001145
      3.43720      6.75162      1.19667         0.001512     -0.001026      0.000449
      4.51529      6.70058      7.41879         0.000382      0.000681     -0.000504
      2.97797      6.71830      4.69711        -0.000358      0.000914     -0.002176
      0.81114      9.15140      1.14616        -0.000101      0.001043      0.000120
      5.60358      9.18760      4.68128         0.000081     -0.000293      0.000751
      3.40618      1.96266      1.27096        -0.001366     -0.001310     -0.000125
      1.89272      9.20342      7.36566        -0.001225     -0.000692      0.001041
      2.98188      1.97583      4.81854         0.001328     -0.001719      0.000516
      0.77501      4.37351      1.26901        -0.000722     -0.000027     -0.000826
 -----------------------------------------------------------------------------------
    total drift:                               -0.037914     -0.024813     -0.007574
```

Strain 2 is ε₂ = 1%.

```
point 1
DAV:  62    -0.391948063562E+03    0.47003E-08   -0.13459E-05 13170   0.113E-01
   1 F= -.39194806E+03 E0= -.39194806E+03  d E =-.591306E-28  mag=     0.0000
  in kB     -22.30639   -32.93756   -19.33705     0.00227    -0.00734     0.65380
  largest force 443.1 meV/Å
point 2
DAV:  18    -0.391970535343E+03   -0.19734E-05   -0.10234E-05 13680   0.442E-02
   1 F= -.39197054E+03 E0= -.39197054E+03  d E =-.152462E-16  mag=     0.0000
  in kB     -14.64918   -14.75958   -12.64394    -0.15228    -0.12500    -0.99671
  largest force 206.4 meV/Å
point 3
DAV:  34    -0.391965381759E+03   -0.17244E-05   -0.72008E-06 12885   0.241E-02
   1 F= -.39196538E+03 E0= -.39196538E+03  d E =-.238024E-19  mag=     0.0000
  in kB     -11.67682   -12.82275    -8.90732    -0.10639     0.28616     1.20305
  largest force 227.7 meV/Å
point 4
DAV:  28    -0.391980854923E+03    0.24060E-05   -0.23934E-05 12720   0.103E-01
   1 F= -.39198085E+03 E0= -.39198085E+03  d E =-.252964E-29  mag=     0.0000
  in kB     -14.89652   -17.50229   -12.86541    -0.08342    -0.18795     0.11325
  largest force 32.9 meV/Å
point 5
DAV:  18    -0.391980871000E+03   -0.21592E-05   -0.71166E-06 12375   0.227E-02
   1 F= -.39198087E+03 E0= -.39198087E+03  d E =-.162560E-29  mag=     0.0000
  in kB     -14.95156   -17.40746   -12.76763    -0.11706     0.30251     0.13941
  largest force 56.9 meV/Å
point 6
DAV:  19    -0.391981344778E+03   -0.16355E-06   -0.74509E-07  7920   0.161E-02
   1 F= -.39198134E+03 E0= -.39198134E+03  d E =-.870910E-29  mag=     0.0000
  in kB     -15.01931   -17.38526   -12.56538    -0.06501    -0.15633     0.10986
  largest force 27.8 meV/Å
point 7
DAV:  14    -0.391981479857E+03   -0.24716E-05   -0.33464E-06  9240   0.516E-02
   1 F= -.39198148E+03 E0= -.39198148E+03  d E =-.123149E-28  mag=     0.0000
  in kB     -14.95412   -17.31790   -12.25324     0.01692    -0.03184     0.14021
  largest force 21.2 meV/Å
point 8
DAV:  14    -0.391981471298E+03    0.39939E-06   -0.41174E-06  9270   0.525E-02
   1 F= -.39198147E+03 E0= -.39198147E+03  d E =-.181241E-28  mag=     0.0000
  in kB     -14.88872   -17.41687   -12.22951    -0.08439     0.06741     0.21121
  largest force 13.4 meV/Å
point 9
DAV:  14    -0.391981615013E+03   -0.86111E-06   -0.12247E-06  8565   0.221E-02
   1 F= -.39198162E+03 E0= -.39198162E+03  d E =-.308586E-28  mag=     0.0000
  in kB     -14.88355   -17.38071   -12.40457    -0.10753     0.13465     0.12803
  largest force 13.1 meV/Å
point 10
DAV:  14    -0.391981686724E+03   -0.54880E-06   -0.11667E-06  7950   0.257E-02
   1 F= -.39198169E+03 E0= -.39198169E+03  d E =-.355546E-28  mag=     0.0000
  in kB     -14.94012   -17.32579   -12.48275    -0.01445    -0.03982     0.16551
  largest force 11.0 meV/Å
point 11
DAV:  14    -0.391981671001E+03   -0.11554E-05   -0.11506E-06  7965   0.160E-02
   1 F= -.39198167E+03 E0= -.39198167E+03  d E =-.293562E-28  mag=     0.0000
  in kB     -14.91081   -17.35346   -12.48856    -0.03161     0.00433     0.10399
  largest force 9.2 meV/Å
point 12
DAV:  15    -0.391981699198E+03   -0.10115E-05   -0.13174E-06  7920   0.227E-02
   1 F= -.39198170E+03 E0= -.39198170E+03  d E =-.333713E-28  mag=     0.0000
  in kB     -14.91873   -17.38804   -12.47703    -0.09657     0.01317     0.12156
  largest force 12.1 meV/Å
point 13
DAV:  14    -0.391981716709E+03    0.18198E-05   -0.93709E-07  8550   0.225E-02
   1 F= -.39198172E+03 E0= -.39198172E+03  d E =-.532846E-28  mag=     0.0000
  in kB     -14.93522   -17.34804   -12.42695    -0.05669     0.09229     0.11140
  largest force 9.4 meV/Å
point 14
DAV:  14    -0.391981681822E+03   -0.11357E-05   -0.16645E-06  8430   0.321E-02
   1 F= -.39198168E+03 E0= -.39198168E+03  d E =-.269663E-28  mag=     0.0000
  in kB     -14.90057   -17.31897   -12.38950    -0.04573    -0.00170     0.09060
  largest force 10.9 meV/Å
point 15
DAV:  14    -0.391981702755E+03   -0.91088E-06   -0.15908E-06  8445   0.235E-02
   1 F= -.39198170E+03 E0= -.39198170E+03  d E =-.273477E-28  mag=     0.0000
  in kB     -14.91433   -17.32236   -12.39901    -0.07173    -0.02813     0.08006
  largest force 17.5 meV/Å
point 16
DAV:  14    -0.391981696910E+03    0.93825E-06   -0.16354E-06  8400   0.203E-02
   1 F= -.39198170E+03 E0= -.39198170E+03  d E =-.556827E-28  mag=     0.0000
  in kB     -14.91049   -17.40537   -12.45704    -0.07807     0.05734     0.12444
  largest force 11.1 meV/Å
point 17
DAV:  14    -0.391981688782E+03   -0.16156E-05   -0.20905E-06  8205   0.363E-02
   1 F= -.39198169E+03 E0= -.39198169E+03  d E =-.441243E-28  mag=     0.0000
  in kB     -14.94636   -17.36067   -12.44990    -0.04732     0.06828     0.08071
  largest force 15.4 meV/Å
point 18
DAV:  14    -0.391981697644E+03    0.28062E-06   -0.14997E-06  8025   0.281E-02
   1 F= -.39198170E+03 E0= -.39198170E+03  d E =-.311002E-28  mag=     0.0000
  in kB     -14.90541   -17.29936   -12.42826    -0.06893    -0.11742     0.06382
  largest force 13.9 meV/Å
point 19
DAV:  14    -0.391981666865E+03    0.15185E-05   -0.81810E-07  8325   0.176E-02
   1 F= -.39198167E+03 E0= -.39198167E+03  d E =-.351744E-28  mag=     0.0000
  in kB     -14.88923   -17.33475   -12.48993    -0.03172     0.01294     0.09799
  largest force 12.7 meV/Å
point 20
DAV:  14    -0.391981667949E+03    0.22308E-07   -0.21379E-07  7920   0.742E-03
   1 F= -.39198167E+03 E0= -.39198167E+03  d E =-.344342E-28  mag=     0.0000
  in kB     -14.89996   -17.34556   -12.48480    -0.03178     0.01010     0.10157
  largest force 10.2 meV/Å
```

The last point's cell, positions and forces are:

```
  volume of cell :      682.05
      direct lattice vectors                 reciprocal lattice vectors
     5.312664100  0.000390800  0.020383100     0.188303678 -0.000050552 -0.019337985
     0.002468700  9.660473900 -0.001214700     0.000064010  0.103512227 -0.018668331
     1.365918500  2.396782100 13.294369200    -0.000288704  0.000009535  0.075247759

 POSITION                                       TOTAL-FORCE (eV/Angst)
 -----------------------------------------------------------------------------------
      2.04128      8.41155      5.35704         0.000762      0.000216      0.000234
      4.05446      5.26328      4.20155         0.000649      0.000275      0.000531
      5.47098      5.28298      6.47317        -0.000175      0.002536      0.000706
      1.82611      7.76367      0.72592         0.001830     -0.002708      0.001941
      2.42570      5.38237      1.70405        -0.004142     -0.005004      0.000831
      2.40971      2.71001     12.69901         0.001133     -0.001928     -0.000524
      3.05829      4.74169     11.45415         0.003334     -0.002040      0.002507
      5.66831      6.42833     11.50150        -0.001372     -0.000390      0.001398
      0.61689      8.53822      2.99277        -0.000572     -0.000080      0.000336
      0.95030      7.64796      7.65913         0.000728      0.001682     -0.000458
      4.69734      7.65983      5.36506        -0.000287     -0.001365     -0.000186
      4.33006      5.98788      8.88902        -0.000490      0.000850      0.000579
      1.38097      5.97635      4.24415         0.001904      0.001163     -0.000603
      5.08947      5.90535      1.75501         0.001934     -0.002757      0.000301
      4.47962      8.29175      0.73667         0.004867      0.004579     -0.000990
      4.87167      3.68198     12.78334         0.002969     -0.002698     -0.004681
      4.31744     11.22603     11.63285         0.000979      0.000735     -0.002262
      2.18927      7.49286     12.76756        -0.002044      0.002945      0.000234
      3.27153      7.53189      3.02028         0.000329     -0.000034     -0.005050
      3.60916      8.42523      7.66462         0.000162      0.002093      0.000503
      1.97134      3.51471      5.34000        -0.001651      0.003124     -0.000508
      4.03616     10.09251      4.23416         0.000942     -0.001354     -0.000632
      5.62183      9.89803      6.42452         0.001604     -0.000182     -0.000575
      1.80265      2.95245      0.83163        -0.004280      0.004195      0.002805
      2.43076      0.49419      1.73419         0.003898      0.003538     -0.000527
      1.62229      9.59714     11.64697         0.000215     -0.000671     -0.000242
      2.22146      7.58991     10.19273         0.000887     -0.004722      0.000657
      2.60106      2.66143     10.10199        -0.002418      0.005581      0.002916
      0.62375      3.75556      3.07398         0.000454     -0.000274      0.002916
      2.82902     10.78788      6.45034         0.000370      0.002537     -0.002316
      4.62728      2.89237      5.34888         0.000441      0.000749      0.000045
      2.96490      6.17444      6.43448         0.001195      0.000741      0.001254
      1.39725      1.14319      4.18166        -0.000169      0.000443      0.000055
      5.09026      1.02107      1.69455         0.001535     -0.002438     -0.001218
      4.45616      3.44877      0.85086        -0.007856     -0.006094      0.002080
      5.12868      8.53246     10.19514         0.001513     -0.000976     -0.001350
      5.03298      8.45814     12.74964        -0.001604      0.002942      0.002674
      4.99818      3.57564     10.23163        -0.001411      0.001372     -0.002032
      3.27717      2.65180      3.07743        -0.000665     -0.000515      0.006825
      1.65702     10.09751      8.83581         0.001518     -0.000122      0.000954
      3.72577      3.15700     11.27026        -0.001806     -0.003160     -0.002458
      6.30879      8.02301     11.30730         0.003833      0.000199      0.000279
      5.67634      4.41546      4.84617         0.000854     -0.000423     -0.003964
      3.46852      6.81969      1.19467        -0.006394      0.000379     -0.004244
      4.58731      6.79052      7.38990         0.000471     -0.002057     -0.001316
      3.02022      6.78234      4.69451        -0.002087     -0.001730      0.000381
      0.81580      9.24285      1.15488        -0.006950     -0.002828      0.001043
      5.67337      9.28416      4.68722        -0.000839      0.001912     -0.000581
      3.43371      1.98090      1.27519        -0.000605      0.000837     -0.003495
      1.93786      9.27735      7.35054         0.001354     -0.001700      0.000141
      3.01905      1.99279      4.82584         0.000343      0.001555     -0.001292
      0.77584      4.41498      1.26751         0.004811      0.001071      0.006376
 -----------------------------------------------------------------------------------
    total drift:                               -0.017088     -0.023810      0.019617
```

Strain 2 reversed is ε₂ = −1%.

```
point 1
DAV:  52    -0.391942280521E+03   -0.15657E-05   -0.63479E-06 12810   0.340E-02
   1 F= -.39194228E+03 E0= -.39194228E+03  d E =-.114768E-57  mag=     0.0001
  in kB      -1.30537     9.51621    -5.12851     0.00808    -0.00149    -0.33270
  largest force 482.9 meV/Å
point 2
DAV:  35    -0.391970977394E+03   -0.21674E-05   -0.87862E-06 13425   0.416E-02
   1 F= -.39197098E+03 E0= -.39197098E+03  d E =-.280828E-50  mag=    -0.0000
  in kB     -10.04850    -8.64965   -13.09697     0.11715     0.40060     0.61172
  largest force 88.5 meV/Å
point 3
DAV:  35    -0.391965240282E+03    0.12135E-06   -0.65173E-06 10755   0.727E-02
   1 F= -.39196524E+03 E0= -.39196524E+03  d E =-.128383E-35  mag=     0.0000
  in kB     -10.72217    -9.01204   -13.19604     0.20642    -0.99028    -0.34642
  largest force 126.0 meV/Å
point 4
DAV:  32    -0.391974287056E+03   -0.41311E-06   -0.28207E-06  9795   0.326E-02
   1 F= -.39197429E+03 E0= -.39197429E+03  d E =-.978660E-29  mag=    -0.0000
  in kB      -8.91266    -6.00132   -11.70591    -0.00949     0.34551    -0.33038
  largest force 68.2 meV/Å
point 5
DAV:  24    -0.391975833369E+03    0.24020E-05   -0.15911E-06  8685   0.409E-02
   1 F= -.39197583E+03 E0= -.39197583E+03  d E =-.124127E-23  mag=     0.0000
  in kB      -8.59186    -6.28595   -10.84165     0.03395    -0.18425     0.03916
  largest force 46.5 meV/Å
point 6
DAV:  14    -0.391976571049E+03   -0.18864E-05   -0.48776E-06  9705   0.511E-02
   1 F= -.39197657E+03 E0= -.39197657E+03  d E =-.871085E-21  mag=    -0.0000
  in kB      -9.40856    -7.12614   -12.21591     0.07677     0.22376     0.07370
  largest force 29.6 meV/Å
point 7
DAV:  17    -0.391974953524E+03    0.36205E-06   -0.53878E-06 10455   0.324E-02
   1 F= -.39197495E+03 E0= -.39197495E+03  d E =-.137496E-20  mag=    -0.0000
  in kB      -9.70597    -7.42605   -13.44005     0.12445    -0.05926     0.31727
  largest force 36.4 meV/Å
point 8
DAV:  14    -0.391976677877E+03   -0.24972E-05   -0.35269E-06  9930   0.280E-02
   1 F= -.39197668E+03 E0= -.39197668E+03  d E =-.143724E-21  mag=    -0.0000
  in kB      -9.30081    -6.99147   -12.52241     0.07252     0.19921     0.16481
  largest force 17.2 meV/Å
point 9
DAV:  14    -0.391976641230E+03   -0.81441E-06   -0.36846E-06  9420   0.272E-02
   1 F= -.39197664E+03 E0= -.39197664E+03  d E =-.897987E-23  mag=    -0.0000
  in kB      -9.05260    -6.71288   -11.80046     0.02753    -0.04149     0.07460
  largest force 33.2 meV/Å
point 10
DAV:  15    -0.391976614137E+03   -0.19844E-05   -0.36655E-06  9240   0.423E-02
   1 F= -.39197661E+03 E0= -.39197661E+03  d E =-.865769E-23  mag=    -0.0000
  in kB      -9.07856    -6.79929   -11.19430     0.05279     0.06369     0.13972
  largest force 24.8 meV/Å
point 11
DAV:  17    -0.391976446574E+03   -0.14916E-05   -0.12812E-05 11640   0.244E-02
   1 F= -.39197645E+03 E0= -.39197645E+03  d E =-.263516E-22  mag=    -0.0000
  in kB      -9.20408    -6.90912   -11.00150     0.07725     0.25436     0.14882
  largest force 19.7 meV/Å
point 12
DAV:  14    -0.391976812387E+03   -0.19485E-06   -0.28217E-06  9285   0.376E-02
   1 F= -.39197681E+03 E0= -.39197681E+03  d E =-.261431E-22  mag=    -0.0000
  in kB      -9.09505    -6.78513   -11.26668     0.05124     0.19223     0.09903
  largest force 8.7 meV/Å
point 13
DAV:  14    -0.391976802793E+03    0.61700E-08   -0.15175E-06  7965   0.235E-02
   1 F= -.39197680E+03 E0= -.39197680E+03  d E =-.903461E-22  mag=    -0.0000
  in kB      -9.19306    -6.83700   -11.62613     0.06075     0.26379     0.10046
  largest force 28.4 meV/Å
point 14
DAV:  14    -0.391976916053E+03    0.11475E-05   -0.64921E-07  7950   0.204E-02
   1 F= -.39197692E+03 E0= -.39197692E+03  d E =-.678768E-22  mag=    -0.0000
  in kB      -9.16061    -6.82539   -11.77468     0.06402     0.17937     0.06266
  largest force 10.2 meV/Å
point 15
DAV:  14    -0.391976671642E+03   -0.22820E-05   -0.62159E-06 10830   0.530E-02
   1 F= -.39197667E+03 E0= -.39197667E+03  d E =-.110561E-22  mag=    -0.0000
  in kB      -9.06288    -6.83435   -11.41789     0.03755    -0.01075     0.23328
  largest force 32.0 meV/Å
point 16
DAV:  14    -0.391976940370E+03    0.12921E-06   -0.13309E-06  7995   0.203E-02
   1 F= -.39197694E+03 E0= -.39197694E+03  d E =-.324727E-22  mag=    -0.0000
  in kB      -9.14245    -6.77956   -11.56580     0.06129     0.14497     0.12823
  largest force 6.9 meV/Å
point 17
DAV:  15    -0.391976906080E+03   -0.80082E-06   -0.13560E-06  8025   0.237E-02
   1 F= -.39197691E+03 E0= -.39197691E+03  d E =-.260068E-22  mag=    -0.0000
  in kB      -9.13874    -6.85260   -11.62656     0.04915     0.10866     0.19800
  largest force 11.2 meV/Å
point 18
DAV:  14    -0.391976937478E+03   -0.16826E-06   -0.11533E-06  7965   0.172E-02
   1 F= -.39197694E+03 E0= -.39197694E+03  d E =-.676570E-22  mag=    -0.0000
  in kB      -9.13606    -6.81696   -11.83296     0.04303     0.11752     0.16599
  largest force 7.8 meV/Å
point 19
DAV:  58    -0.391976576383E+03   -0.10352E-05   -0.12901E-06  8340   0.369E-02
   1 F= -.39197658E+03 E0= -.39197658E+03  d E =-.140731E-54  mag=    -0.0000
  in kB      -9.08020    -6.97112   -11.37996     0.06400     0.11167     0.21938
  largest force 21.5 meV/Å
point 20
DAV:  20    -0.391976788822E+03   -0.10954E-05   -0.24780E-06 10140   0.217E-02
   1 F= -.39197679E+03 E0= -.39197679E+03  d E =-.368891E-42  mag=    -0.0000
  in kB      -9.10899    -6.94715   -11.36637     0.06440     0.11036     0.16968
  largest force 12.8 meV/Å
```

The last point's cell, positions and forces are:

```
  volume of cell :      668.55
      direct lattice vectors                 reciprocal lattice vectors
     5.312664100  0.000383000  0.020383100     0.188303678 -0.000051573 -0.019337985
     0.002468700  9.469177300 -0.001214700     0.000064012  0.105603384 -0.018668332
     1.365918500  2.349321100 13.294369200    -0.000288704  0.000009728  0.075247759

 POSITION                                       TOTAL-FORCE (eV/Angst)
 -----------------------------------------------------------------------------------
      2.02663      8.24966      5.37407         0.000015      0.000253      0.001025
      4.03853      5.13969      4.18312        -0.002491      0.001502     -0.004744
      5.45818      5.15444      6.47828         0.002427     -0.007266      0.004307
      1.81613      7.58292      0.70559         0.001019     -0.000382     -0.001680
      2.44702      5.24797      1.72629        -0.000251      0.000407     -0.001011
      2.43033      2.68761     12.70028        -0.000669     -0.001320     -0.000953
      3.13664      4.69779     11.44573        -0.000454     -0.000981      0.000196
      5.73091      6.25246     11.49034         0.000137      0.000446     -0.000766
      0.60989      8.35468      2.98405        -0.000445     -0.000547     -0.000409
      0.91937      7.48197      7.68243         0.000265     -0.000133      0.000589
      4.68276      7.49842      5.38042         0.000614      0.001078      0.001852
      4.28802      5.81061      8.90321         0.000362      0.000622      0.000226
      1.35625      5.88160      4.22836         0.000020     -0.001850     -0.003951
      5.11148      5.82146      1.77221        -0.000286      0.000481      0.000072
      4.46981      8.15991      0.71483         0.000798     -0.000455     -0.001016
      4.90746      3.58460     12.78698         0.000007     -0.000411     -0.001987
      4.29643     10.95277     11.62737        -0.000140     -0.000296     -0.001486
      2.21702      7.36922     12.76726        -0.000339      0.000265     -0.001514
      3.26330      7.39900      3.01708        -0.000660      0.000475     -0.000978
      3.57945      8.26195      7.68802         0.001183     -0.000266      0.001762
      1.98868      3.47577      5.35154         0.008398     -0.004872      0.008263
      4.01136      9.86816      4.21364        -0.000998      0.002385     -0.001469
      5.60029      9.72343      6.41837        -0.000103      0.000094      0.001770
      1.79195      2.86866      0.80974        -0.000326      0.000505     -0.001378
      2.45183      0.46101      1.74676        -0.000406     -0.000505      0.000431
      1.60300      9.45619     11.63953        -0.000115      0.000271     -0.000783
      2.24624      7.46571     10.18854        -0.000356     -0.000454      0.000061
      2.62106      2.63740     10.09494        -0.000935      0.000267     -0.000031
      0.62152      3.66340      3.06941        -0.000809      0.009194      0.003507
      2.81850     10.59096      6.45284         0.001628      0.003124      0.004410
      4.64501      2.80127      5.35797         0.004148      0.004357      0.007890
      2.94445      6.02449      6.43402         0.000284      0.000347      0.001657
      1.38209      1.13719      4.16339         0.000120     -0.000111     -0.002114
      5.11220      1.03588      1.71370        -0.000984     -0.000369     -0.001011
      4.44474      3.41766      0.83247        -0.000338      0.000163     -0.001829
      5.12457      8.34760     10.20457        -0.000199     -0.000963     -0.001226
      5.05104      8.26215     12.75882        -0.000619      0.000137     -0.001652
      5.05066      3.46970     10.23793        -0.001345      0.001072     -0.000780
      3.27342      2.62154      3.07325        -0.000497     -0.005107      0.001878
      1.60571      9.94370      8.83600         0.000597     -0.000682     -0.000204
      3.75760      3.09417     11.26671         0.000133     -0.000959      0.000349
      6.32574      7.86651     11.30680        -0.000701      0.001419      0.000200
      5.67109      4.32080      4.83770        -0.004689     -0.002209     -0.000975
      3.47301      6.68824      1.19654        -0.001081      0.000070     -0.000452
      4.55449      6.62830      7.41451        -0.000628      0.000350      0.001407
      3.00949      6.64577      4.69512         0.000709     -0.001184     -0.000508
      0.82065      9.06547      1.15045        -0.000228     -0.000796     -0.001764
      5.66086      9.09784      4.68271         0.000835     -0.000308      0.000367
      3.44088      1.94668      1.27164         0.000339     -0.001833     -0.001523
      1.90630      9.10808      7.36350         0.000263      0.000940      0.001760
      3.01373      1.95833      4.81661        -0.003684      0.003875     -0.000727
      0.78358      4.33374      1.26576         0.000471      0.000163     -0.005059
 -----------------------------------------------------------------------------------
    total drift:                               -0.011720     -0.003001      0.021407
```

Strain 3 is ε₃ = 1%.

```
point 1
DAV:  62    -0.391941087730E+03   -0.25892E-05   -0.17437E-05 16800   0.507E-02
   1 F= -.39194109E+03 E0= -.39194109E+03  d E =-.273597E-20  mag=     0.0001
  in kB     -18.63739   -19.36683   -35.30558    -0.01242    -0.09480     1.30263
  largest force 359.3 meV/Å
point 2
DAV:  32    -0.391981192870E+03   -0.19896E-05   -0.17005E-05 13965   0.760E-02
   1 F= -.39198119E+03 E0= -.39198119E+03  d E =-.476088E-23  mag=    -0.0000
  in kB     -13.23364   -12.66344   -13.92166    -0.12671    -0.07530     0.09429
  largest force 112.6 meV/Å
point 3
DAV:  27    -0.391982414589E+03   -0.19069E-05   -0.41158E-06 11700   0.491E-02
   1 F= -.39198241E+03 E0= -.39198241E+03  d E =-.313407E-14  mag=    -0.0000
  in kB     -12.40983   -11.40750   -14.14800    -0.05611     0.36233    -0.40493
  largest force 82.3 meV/Å
point 4
DAV:  18    -0.391985374452E+03   -0.25039E-05   -0.22791E-05 16980   0.336E-02
   1 F= -.39198537E+03 E0= -.39198537E+03  d E =-.438679E-14  mag=    -0.0000
  in kB     -12.58541   -12.61523   -15.81214    -0.03134    -0.25184     0.17935
  largest force 52.2 meV/Å
point 5
DAV:  67    -0.391985499422E+03   -0.23718E-05   -0.24449E-06 10890   0.512E-02
   1 F= -.39198550E+03 E0= -.39198550E+03  d E =-.277070E-52  mag=    -0.0000
  in kB     -12.56071   -12.52356   -15.77952    -0.05564    -0.15290     0.15868
  largest force 45.1 meV/Å
point 6
DAV:  27    -0.391983842697E+03    0.43234E-06   -0.90627E-06 13275   0.972E-02
   1 F= -.39198384E+03 E0= -.39198384E+03  d E =-.162292E-43  mag=    -0.0000
  in kB     -12.69706   -12.45149   -15.25870    -0.16010     0.91373    -0.01000
  largest force 64.5 meV/Å
point 7
DAV:  19    -0.391985796721E+03   -0.23441E-05   -0.75749E-06 11505   0.279E-02
   1 F= -.39198580E+03 E0= -.39198580E+03  d E =-.318367E-39  mag=    -0.0000
  in kB     -12.65595   -12.40484   -15.15000    -0.11574     0.07224    -0.00314
  largest force 16.8 meV/Å
point 8
DAV:  14    -0.391985873945E+03   -0.14543E-05   -0.22529E-06  8310   0.292E-02
   1 F= -.39198587E+03 E0= -.39198587E+03  d E =-.138416E-36  mag=    -0.0000
  in kB     -12.67184   -12.58070   -15.17764    -0.08192     0.23737     0.07340
  largest force 24.2 meV/Å
point 9
DAV:  15    -0.391985999657E+03   -0.46534E-06   -0.57344E-06 10395   0.259E-02
   1 F= -.39198600E+03 E0= -.39198600E+03  d E =-.812249E-33  mag=    -0.0000
  in kB     -12.65626   -12.48476   -15.27543    -0.09221     0.15195     0.03663
  largest force 8.6 meV/Å
point 10
DAV:  14    -0.391985939450E+03   -0.69336E-06   -0.19826E-06  8265   0.465E-02
   1 F= -.39198594E+03 E0= -.39198594E+03  d E =-.398160E-30  mag=    -0.0000
  in kB     -12.65802   -12.47175   -15.45018    -0.10281     0.04433     0.02774
  largest force 9.7 meV/Å
point 11
DAV:  14    -0.391985979948E+03   -0.67805E-06   -0.15058E-06  8865   0.311E-02
   1 F= -.39198598E+03 E0= -.39198598E+03  d E =-.670612E-28  mag=    -0.0000
  in kB     -12.68359   -12.56401   -15.39530    -0.07239     0.21461     0.08887
  largest force 8.6 meV/Å
point 12
DAV:  14    -0.391985949470E+03   -0.47614E-07   -0.96395E-07  8550   0.371E-02
   1 F= -.39198595E+03 E0= -.39198595E+03  d E =-.246521E-25  mag=    -0.0000
  in kB     -12.64522   -12.49041   -15.32559    -0.09413     0.12007     0.01950
  largest force 8.5 meV/Å
point 13
DAV:  14    -0.391986007021E+03   -0.37640E-06   -0.15976E-06  8070   0.272E-02
   1 F= -.39198601E+03 E0= -.39198601E+03  d E =-.406901E-23  mag=    -0.0000
  in kB     -12.60643   -12.43281   -15.29297    -0.08603     0.15419     0.02873
  largest force 7.8 meV/Å
point 14
DAV:  14    -0.391986026589E+03   -0.14278E-05   -0.86763E-07  8010   0.238E-02
   1 F= -.39198603E+03 E0= -.39198603E+03  d E =-.241806E-21  mag=    -0.0000
  in kB     -12.65203   -12.52326   -15.30657    -0.10123     0.13011     0.08098
  largest force 11.3 meV/Å
point 15
DAV:  14    -0.391985996219E+03   -0.20866E-05   -0.10639E-06  8460   0.201E-02
   1 F= -.39198600E+03 E0= -.39198600E+03  d E =-.179877E-19  mag=    -0.0000
  in kB     -12.67000   -12.53559   -15.27444    -0.07598     0.19285     0.05688
  largest force 10.8 meV/Å
point 16
DAV:  14    -0.391985960980E+03    0.18693E-06   -0.14986E-06  8010   0.308E-02
   1 F= -.39198596E+03 E0= -.39198596E+03  d E =-.773381E-18  mag=    -0.0000
  in kB     -12.64696   -12.38548   -15.29604    -0.09424     0.13123    -0.02353
  largest force 10.3 meV/Å
point 17
DAV:  14    -0.391986016730E+03   -0.19310E-07   -0.14287E-06  8055   0.242E-02
   1 F= -.39198602E+03 E0= -.39198602E+03  d E =-.773440E-17  mag=    -0.0000
  in kB     -12.62976   -12.53097   -15.28226    -0.08632     0.14083     0.08820
  largest force 11.0 meV/Å
point 18
DAV:  14    -0.391986019757E+03   -0.12358E-05   -0.99658E-07  8145   0.191E-02
   1 F= -.39198602E+03 E0= -.39198602E+03  d E =-.760731E-16  mag=    -0.0000
  in kB     -12.60916   -12.48740   -15.25085    -0.08246     0.17775     0.04058
  largest force 6.8 meV/Å
point 19
DAV:  14    -0.391985973533E+03   -0.78310E-06   -0.91893E-07  8310   0.199E-02
   1 F= -.39198597E+03 E0= -.39198597E+03  d E =-.921772E-15  mag=    -0.0000
  in kB     -12.71887   -12.45146   -15.39710    -0.09882     0.11178     0.05512
  largest force 12.5 meV/Å
point 20
DAV:  14    -0.391986022241E+03   -0.36552E-06   -0.80582E-07  7920   0.144E-02
   1 F= -.39198602E+03 E0= -.39198602E+03  d E =-.276429E-14  mag=    -0.0000
  in kB     -12.61448   -12.49704   -15.24335    -0.08707     0.19093     0.03499
  largest force 6.2 meV/Å
point 21
DAV:  14    -0.391986022556E+03    0.14697E-07   -0.25637E-07  7920   0.784E-03
   1 F= -.39198602E+03 E0= -.39198602E+03  d E =-.106306E-13  mag=    -0.0000
  in kB     -12.60248   -12.48465   -15.23474    -0.08731     0.18948     0.03324
  largest force 5.6 meV/Å
```

The last point's cell, positions and forces are:

```
  volume of cell :      682.05
      direct lattice vectors                 reciprocal lattice vectors
     5.312664100  0.000386900  0.020586900     0.188303677 -0.000051057 -0.019146520
     0.002468700  9.564825600 -0.001226800     0.000064011  0.104547350 -0.018483496
     1.365918500  2.373051600 13.427312900    -0.000288703  0.000009630  0.074502732

 POSITION                                       TOTAL-FORCE (eV/Angst)
 -----------------------------------------------------------------------------------
      2.03704      8.32700      5.40019        -0.001605      0.000586      0.000532
      4.05056      5.20409      4.22016         0.001440     -0.001784      0.001239
      5.46641      5.22279      6.50126        -0.001806      0.002651      0.002780
      1.81911      7.67313      0.74330        -0.001286      0.002152      0.000539
      2.43636      5.31249      1.72897         0.002697      0.001651     -0.002042
      2.41827      2.69613     12.86441         0.000560      0.000917     -0.002494
      3.07982      4.71486     11.60266         0.002019      0.000149      0.000108
      5.68317      6.35125     11.63712         0.000360      0.000963      0.001043
      0.61558      8.44741      3.02067        -0.000296     -0.000744      0.001865
      0.93693      7.56664      7.71621        -0.000914      0.000209      0.000643
      4.69292      7.58140      5.40601        -0.000665     -0.000531      0.000134
      4.32065      5.89905      8.93852        -0.000606      0.001484     -0.000116
      1.37382      5.93081      4.26327        -0.001572     -0.000966      0.000481
      5.09958      5.86287      1.78185         0.003456     -0.002098     -0.000485
      4.47552      8.22766      0.75371        -0.002229     -0.002374     -0.000329
      4.88334      3.63967     12.93676        -0.000319     -0.001190     -0.000157
      4.31161     11.09213     11.79101         0.000182     -0.001634     -0.000721
      2.19502      7.43056     12.91256         0.000207      0.000019      0.000126
      3.26973      7.45955      3.04301        -0.000634      0.000163      0.003776
      3.59780      8.34055      7.71797        -0.002501      0.000618      0.000804
      1.98054      3.49397      5.36741        -0.000729      0.001844     -0.001692
      4.02888      9.97814      4.25652        -0.000480     -0.001182      0.000346
      5.61749      9.80898      6.45824        -0.001396      0.000321     -0.000320
      1.79429      2.90926      0.84107        -0.002445      0.002806      0.000456
      2.44270      0.47790      1.76750         0.001656      0.001557      0.000227
      1.61902      9.52991     11.77766         0.002339     -0.000397     -0.000491
      2.23024      7.52293     10.33062        -0.000717     -0.001779     -0.000922
      2.59301      2.62828     10.26981        -0.000163      0.001643     -0.001071
      0.62342      3.71363      3.09181         0.001374     -0.001476      0.000757
      2.82290     10.68500      6.48068         0.000293      0.002923     -0.002260
      4.63698      2.84804      5.37511         0.001244      0.001475     -0.000066
      2.96106      6.10088      6.46568        -0.001112     -0.000394     -0.001146
      1.39375      1.13661      4.20414        -0.002615      0.000717     -0.000253
      5.09974      1.03033      1.73095         0.002872     -0.002791     -0.000818
      4.44783      3.43312      0.85884        -0.003351     -0.001688      0.001485
      5.13325      8.45106     10.33248         0.001184     -0.000417      0.000663
      5.04380      8.37561     12.89781         0.000710     -0.000290     -0.000522
      5.00052      3.52654     10.37991         0.001821     -0.000666      0.001440
      3.27612      2.63517      3.09968        -0.000475     -0.000984      0.003593
      1.64901     10.00970      8.88823        -0.001586      0.000071      0.000745
      3.73026      3.12209     11.42665         0.000430     -0.002781      0.002026
      6.31574      7.94985     11.44592         0.002556     -0.001955      0.002401
      5.67716      4.37058      4.86595        -0.001051      0.000033     -0.003587
      3.47007      6.75341      1.21492         0.000007     -0.000469     -0.005546
      4.57410      6.70710      7.44174         0.001030     -0.001237      0.003417
      3.01962      6.71629      4.72461         0.000249      0.000859     -0.000762
      0.81764      9.15422      1.18571         0.000626      0.000179     -0.000851
      5.67163      9.18812      4.72060        -0.000552      0.000642     -0.000530
      3.43539      1.96483      1.29603         0.000457      0.002357     -0.002797
      1.92497      9.19313      7.39993        -0.000194     -0.002360      0.002668
      3.01956      1.97270      4.84823        -0.001665      0.001458     -0.001029
      0.77742      4.37458      1.28255         0.003193      0.001738     -0.003285
 -----------------------------------------------------------------------------------
    total drift:                               -0.029790     -0.013928     -0.028996
```

Strain 3 reversed is ε₃ = −1%.

```
point 1
DAV:  62    -0.391937300547E+03   -0.38597E-06   -0.68593E-06 11790   0.304E-02
   1 F= -.39193730E+03 E0= -.39193730E+03  d E =-.467904E-51  mag=     0.0000
  in kB      -5.14157    -4.84014    12.46690     0.00603     0.06150    -0.87422
  largest force 385.1 meV/Å
point 2
DAV:  29    -0.391962412141E+03   -0.22683E-05   -0.13571E-05 12660   0.355E-02
   1 F= -.39196241E+03 E0= -.39196241E+03  d E =-.396127E-17  mag=    -0.0000
  in kB     -12.70470   -12.31528   -12.39910     0.11018     0.16841    -0.61381
  largest force 198.9 meV/Å
point 3
DAV:  41    -0.391955606988E+03   -0.19546E-05   -0.45568E-06  9620   0.143E-02
   1 F= -.39195561E+03 E0= -.39195561E+03  d E =-.384129E-24  mag=    -0.0000
  in kB     -12.16429   -14.54358   -12.96217     0.13963    -0.75864     1.26789
  largest force 273.4 meV/Å
point 4
DAV:  30    -0.391975775007E+03   -0.22066E-05   -0.13606E-05 11720   0.640E-02
   1 F= -.39197578E+03 E0= -.39197578E+03  d E =-.440891E-24  mag=    -0.0000
  in kB     -11.38359   -12.14427    -7.88037     0.06801     0.36812     0.48830
  largest force 77.0 meV/Å
point 5
DAV:  28    -0.391976584408E+03   -0.14534E-05   -0.37603E-06 10120   0.467E-02
   1 F= -.39197658E+03 E0= -.39197658E+03  d E =-.667021E-21  mag=    -0.0000
  in kB     -11.08905   -11.03357    -6.99973     0.15182    -0.58827     0.01272
  largest force 86.8 meV/Å
point 6
DAV:  21    -0.391978055224E+03   -0.23407E-05   -0.18881E-05 15250   0.391E-02
   1 F= -.39197806E+03 E0= -.39197806E+03  d E =-.785353E-20  mag=    -0.0000
  in kB     -11.15843   -11.43275    -7.94340     0.02883    -0.05337     0.11769
  largest force 27.7 meV/Å
point 7
DAV:  19    -0.391977924607E+03   -0.12791E-05   -0.48157E-06  8800   0.281E-02
   1 F= -.39197792E+03 E0= -.39197792E+03  d E =-.594382E-19  mag=    -0.0000
  in kB     -11.78963   -12.14686    -8.82882     0.02091     0.01693     0.22248
  largest force 27.8 meV/Å
point 8
DAV:  16    -0.391978676719E+03   -0.20317E-06   -0.29688E-06  8860   0.288E-02
   1 F= -.39197868E+03 E0= -.39197868E+03  d E =-.457148E-20  mag=    -0.0000
  in kB     -11.39593   -11.64746    -8.07603     0.06254    -0.21702     0.15705
  largest force 18.4 meV/Å
point 9
DAV:  15    -0.391978502842E+03   -0.18399E-05   -0.82951E-06 10300   0.547E-02
   1 F= -.39197850E+03 E0= -.39197850E+03  d E =-.105435E-19  mag=    -0.0000
  in kB     -11.24637   -11.49042    -7.73488     0.10632    -0.05595     0.19314
  largest force 17.9 meV/Å
point 10
DAV:  14    -0.391978753104E+03   -0.47337E-06   -0.14882E-06  8220   0.250E-02
   1 F= -.39197875E+03 E0= -.39197875E+03  d E =-.148315E-19  mag=    -0.0000
  in kB     -11.31498   -11.59728    -7.91717     0.06159    -0.10866     0.17013
  largest force 9.1 meV/Å
point 11
DAV:  14    -0.391978744316E+03    0.24494E-06   -0.10485E-06  7920   0.193E-02
   1 F= -.39197874E+03 E0= -.39197874E+03  d E =-.453388E-19  mag=    -0.0000
  in kB     -11.32816   -11.62721    -8.03742     0.07903    -0.04893     0.18546
  largest force 16.8 meV/Å
point 12
DAV:  14    -0.391978787879E+03   -0.21134E-06   -0.82328E-07  7550   0.153E-02
   1 F= -.39197879E+03 E0= -.39197879E+03  d E =-.294173E-19  mag=    -0.0000
  in kB     -11.33562   -11.61115    -8.10147     0.07321    -0.15111     0.19836
  largest force 6.3 meV/Å
point 13
DAV:  14    -0.391978737411E+03   -0.46792E-06   -0.91881E-07  7920   0.222E-02
   1 F= -.39197874E+03 E0= -.39197874E+03  d E =-.220439E-19  mag=    -0.0000
  in kB     -11.26679   -11.54357    -7.89343     0.07658    -0.08241     0.10610
  largest force 8.2 meV/Å
point 14
DAV:  14    -0.391978781436E+03    0.60943E-07   -0.88115E-07  7900   0.155E-02
   1 F= -.39197878E+03 E0= -.39197878E+03  d E =-.277486E-19  mag=    -0.0000
  in kB     -11.29254   -11.57488    -7.85158     0.06276    -0.13541     0.16469
  largest force 6.6 meV/Å
point 15
DAV:  14    -0.391978737790E+03   -0.68769E-06   -0.85314E-07  8200   0.227E-02
   1 F= -.39197874E+03 E0= -.39197874E+03  d E =-.571361E-19  mag=    -0.0000
  in kB     -11.28879   -11.55481    -8.13641     0.10049    -0.05867     0.14354
  largest force 10.2 meV/Å
point 16
DAV:  14    -0.391978758704E+03   -0.85653E-07   -0.82488E-07  7890   0.159E-02
   1 F= -.39197876E+03 E0= -.39197876E+03  d E =-.542522E-19  mag=    -0.0000
  in kB     -11.32692   -11.60945    -8.12918     0.06658    -0.10675     0.15969
  largest force 9.3 meV/Å
point 17
DAV:  14    -0.391978726318E+03   -0.47119E-07   -0.13829E-06  7920   0.172E-02
   1 F= -.39197873E+03 E0= -.39197873E+03  d E =-.287346E-19  mag=    -0.0000
  in kB     -11.29297   -11.57418    -7.88160     0.04378    -0.13646     0.13312
  largest force 10.9 meV/Å
point 18
DAV:  14    -0.391978744723E+03   -0.82640E-07   -0.99193E-07  7920   0.164E-02
   1 F= -.39197874E+03 E0= -.39197874E+03  d E =-.385579E-19  mag=    -0.0000
  in kB     -11.25896   -11.53355    -7.91356     0.10385    -0.08315     0.16623
  largest force 8.2 meV/Å
point 19
DAV:  14    -0.391978789129E+03   -0.27244E-06   -0.83965E-07  7890   0.136E-02
   1 F= -.39197879E+03 E0= -.39197879E+03  d E =-.488318E-19  mag=    -0.0000
  in kB     -11.31254   -11.59857    -8.10339     0.07423    -0.14567     0.19849
  largest force 6.9 meV/Å
point 20
DAV:  14    -0.391978789971E+03   -0.16735E-07   -0.21764E-07  7200   0.877E-03
   1 F= -.39197879E+03 E0= -.39197879E+03  d E =-.515586E-19  mag=    -0.0000
  in kB     -11.31268   -11.59952    -8.09836     0.07450    -0.14366     0.19819
  largest force 4.2 meV/Å
```

The last point's cell, positions and forces are:

```
  volume of cell :      668.55
      direct lattice vectors                 reciprocal lattice vectors
     5.312664100  0.000386900  0.020179300     0.188303678 -0.000051057 -0.019533318
     0.002468700  9.564825600 -0.001202600     0.000064011  0.104547349 -0.018856900
     1.365918500  2.373051600 13.161425500    -0.000288704  0.000009631  0.076007838

 POSITION                                       TOTAL-FORCE (eV/Angst)
 -----------------------------------------------------------------------------------
      2.03021      8.33616      5.32809         0.000420     -0.000035      0.000608
      4.04081      5.19757      4.16753        -0.001517     -0.000854     -0.000703
      5.46145      5.22011      6.44842         0.000686     -0.001822     -0.000908
      1.82363      7.66776      0.69178         0.000954     -0.000394      0.000971
      2.43755      5.31305      1.70937         0.000331     -0.000812      0.000250
      2.42439      2.69546     12.53742        -0.000721     -0.000077      0.001037
      3.11547      4.72245     11.30430        -0.002078      0.000252      0.000045
      5.72387      6.32939     11.35568         0.001385      0.000962      0.000522
      0.61185      8.44159      2.95797         0.000650     -0.000189      0.000259
      0.93351      7.56723      7.62019         0.000459      0.000146     -0.000398
      4.68569      7.57783      5.33799        -0.000751     -0.000731      0.000985
      4.29478      5.90626      8.84849         0.000110     -0.000007     -0.000851
      1.36134      5.92790      4.20837        -0.001186     -0.000553     -0.000048
      5.10230      5.86096      1.75191        -0.000709     -0.000758      0.000333
      4.47350      8.22027      0.70254         0.002083      0.000887     -0.000664
      4.90009      3.62103     12.62942        -0.000169      0.001370      0.000744
      4.30364     11.08414     11.46266         0.000441      0.000493      0.001289
      2.21485      7.43522     12.62919        -0.000708      0.002007     -0.000545
      3.26561      7.47331      2.99579         0.000184     -0.001099     -0.000855
      3.59213      8.35419      7.62940         0.001161     -0.000137      0.000707
      1.97743      3.49780      5.31928         0.000662     -0.001374      0.000448
      4.01749      9.98243      4.18814        -0.000364     -0.000133     -0.000662
      5.60314      9.81650      6.38131         0.000636     -0.000733     -0.000258
      1.79994      2.90970      0.79941         0.001351      0.001822     -0.000642
      2.44192      0.47532      1.71201         0.000359      0.000062     -0.000047
      1.60417      9.52737     11.51989         0.000114      0.000448     -0.001133
      2.24670      7.54017     10.06083        -0.001948      0.000547      0.000443
      2.61878      2.67174      9.93270         0.000299     -0.000941     -0.000737
      0.61986      3.69803      3.05267        -0.000242      0.000846      0.000967
      2.82398     10.69552      6.41676         0.001280      0.000504     -0.000805
      4.63332      2.84541      5.32906         0.000430     -0.001578     -0.000023
      2.94587      6.10062      6.40188        -0.000151      0.000647     -0.000516
      1.38488      1.14416      4.13882        -0.000143     -0.000485     -0.001150
      5.10421      1.02404      1.67616         0.000154     -0.000451      0.000556
      4.45387      3.43141      0.82174         0.000281      0.000893      0.000924
      5.12489      8.43105     10.07406        -0.000363     -0.000571     -0.000082
      5.04102      8.33806     12.61728        -0.001370      0.001839      0.000477
      5.03905      3.51942     10.08077         0.000273      0.000028      0.002237
      3.27469      2.64072      3.04586        -0.000069     -0.000354     -0.000083
      1.61482     10.03381      8.77895         0.000627     -0.000657     -0.001447
      3.75084      3.12664     11.10924        -0.002231     -0.000847      0.001354
      6.32357      7.94170     11.17521        -0.000712      0.002955     -0.002832
      5.66868      4.36651      4.81819        -0.000307      0.000788     -0.001471
      3.47167      6.74950      1.18113        -0.000114     -0.000757     -0.000419
      4.56707      6.71912      7.35790         0.000787     -0.000619     -0.001006
      3.00772      6.71188      4.66395        -0.000008     -0.000813      0.001630
      0.81964      9.14956      1.12183        -0.000335      0.000449      0.000284
      5.66084      9.19445      4.64795        -0.000141      0.000392     -0.000396
      3.44046      1.96030      1.24550        -0.000491     -0.000071      0.000567
      1.91904      9.19613      7.30826         0.000611      0.000860      0.000499
      3.01242      1.97953      4.78772        -0.000398     -0.000459      0.000685
      0.78267      4.37152      1.25520         0.000501     -0.000887     -0.000140
 -----------------------------------------------------------------------------------
    total drift:                               -0.020811     -0.010351     -0.013475
```

Strain 4 is ε₄ = 1.5%.

```
point 1
DAV:  64    -0.391963979236E+03   -0.21952E-05   -0.14051E-05 14760   0.460E-02
   1 F= -.39196398E+03 E0= -.39196398E+03  d E =-.606552E-44  mag=     0.0000
  in kB     -12.13586   -12.08894   -12.30086     1.36068    -8.52628    -0.04256
  largest force 309.3 meV/Å
point 2
DAV:  50    -0.391964697008E+03   -0.58374E-06   -0.15408E-05 14685   0.790E-02
   1 F= -.39196470E+03 E0= -.39196470E+03  d E =-.470978E-19  mag=    -0.0000
  in kB     -12.49018   -12.22863   -12.00645    -0.32536     1.15991    -0.08203
  largest force 240.9 meV/Å
point 3
DAV:  35    -0.391975775563E+03    0.15559E-06   -0.35168E-06  9945   0.739E-02
   1 F= -.39197578E+03 E0= -.39197578E+03  d E =-.532283E-16  mag=     0.0000
  in kB     -12.13744   -11.99802   -11.65307    -0.44800     0.05027    -0.12955
  largest force 159.1 meV/Å
point 4
DAV:  25    -0.391974853147E+03    0.81157E-06   -0.49304E-06 11835   0.269E-02
   1 F= -.39197485E+03 E0= -.39197485E+03  d E =-.390701E-16  mag=     0.0000
  in kB     -12.34772   -12.20385   -12.37013     0.26642    -3.56989     0.03398
  largest force 139.4 meV/Å
point 5
DAV:  35    -0.391983389264E+03   -0.13309E-05   -0.24860E-06  9030   0.414E-02
   1 F= -.39198339E+03 E0= -.39198339E+03  d E =-.203234E-13  mag=    -0.0000
  in kB     -12.05996   -11.64512   -11.86129     0.05879    -2.10235    -0.35103
  largest force 81.0 meV/Å
point 6
DAV:  25    -0.391984426856E+03   -0.10623E-05   -0.14240E-05 14760   0.384E-02
   1 F= -.39198443E+03 E0= -.39198443E+03  d E =-.326271E-15  mag=    -0.0000
  in kB     -12.00498   -12.47196   -11.62690    -0.09217    -1.75172     0.19182
  largest force 50.9 meV/Å
point 7
DAV:  15    -0.391985439313E+03   -0.96219E-06   -0.10373E-05 10755   0.445E-02
   1 F= -.39198544E+03 E0= -.39198544E+03  d E =-.101031E-13  mag=    -0.0000
  in kB     -12.19517   -12.01240   -12.04900    -0.11487    -1.62004    -0.16182
  largest force 27.8 meV/Å
point 8
DAV:  14    -0.391985002324E+03   -0.46639E-06   -0.13992E-05 12480   0.632E-02
   1 F= -.39198500E+03 E0= -.39198500E+03  d E =-.467425E-13  mag=    -0.0000
  in kB     -12.36929   -12.20976   -12.68549     0.04332    -1.79861    -0.06541
  largest force 25.7 meV/Å
point 9
DAV:  14    -0.391985625866E+03    0.23178E-06   -0.38802E-06  9900   0.283E-02
   1 F= -.39198563E+03 E0= -.39198563E+03  d E =-.140777E-13  mag=    -0.0000
  in kB     -12.26934   -12.34967   -12.50437    -0.02605    -1.82335    -0.02134
  largest force 12.9 meV/Å
point 10
DAV:  15    -0.391985522013E+03    0.46453E-06   -0.32220E-06  8550   0.243E-02
   1 F= -.39198552E+03 E0= -.39198552E+03  d E =-.530859E-14  mag=    -0.0000
  in kB     -12.21519   -12.28620   -11.92382    -0.02600    -1.85433     0.03642
  largest force 22.9 meV/Å
point 11
DAV:  14    -0.391985624766E+03   -0.10447E-05   -0.12102E-06  8160   0.209E-02
   1 F= -.39198562E+03 E0= -.39198562E+03  d E =-.406732E-14  mag=    -0.0000
  in kB     -12.22898   -12.17615   -11.54612    -0.03494    -1.75495    -0.03565
  largest force 10.0 meV/Å
point 12
DAV:  15    -0.391985455502E+03   -0.83039E-06   -0.45996E-06  9495   0.660E-02
   1 F= -.39198546E+03 E0= -.39198546E+03  d E =-.969729E-14  mag=    -0.0000
  in kB     -12.16349   -12.04774   -11.54010    -0.08934    -1.66446    -0.09253
  largest force 19.4 meV/Å
point 13
DAV:  14    -0.391985693309E+03   -0.12462E-05   -0.13044E-06  7920   0.183E-02
   1 F= -.39198569E+03 E0= -.39198569E+03  d E =-.653808E-14  mag=    -0.0000
  in kB     -12.22501   -12.13714   -11.67787    -0.02400    -1.70727    -0.05612
  largest force 8.2 meV/Å
point 14
DAV:  14    -0.391985666503E+03    0.93863E-06   -0.12249E-06  8010   0.190E-02
   1 F= -.39198567E+03 E0= -.39198567E+03  d E =-.112216E-13  mag=    -0.0000
  in kB     -12.21147   -12.15408   -11.90915    -0.04386    -1.70650    -0.06525
  largest force 14.6 meV/Å
point 15
DAV:  14    -0.391985706263E+03   -0.75680E-06   -0.66996E-07  8190   0.159E-02
   1 F= -.39198571E+03 E0= -.39198571E+03  d E =-.102339E-13  mag=    -0.0000
  in kB     -12.19852   -12.09302   -11.93837    -0.05058    -1.71312    -0.07658
  largest force 8.5 meV/Å
point 16
DAV:  14    -0.391985587815E+03   -0.59299E-06   -0.28829E-06  8670   0.356E-02
   1 F= -.39198559E+03 E0= -.39198559E+03  d E =-.539606E-14  mag=    -0.0000
  in kB     -12.21237   -12.21758   -11.73646    -0.00134    -1.73209     0.02007
  largest force 19.3 meV/Å
point 17
DAV:  14    -0.391985685953E+03    0.82831E-06   -0.13687E-06  8190   0.175E-02
   1 F= -.39198569E+03 E0= -.39198569E+03  d E =-.784132E-14  mag=    -0.0000
  in kB     -12.18195   -12.24095   -11.74034    -0.03510    -1.76782     0.00597
  largest force 11.6 meV/Å
point 18
DAV:  14    -0.391985650273E+03   -0.46173E-06   -0.18700E-06  8235   0.235E-02
   1 F= -.39198565E+03 E0= -.39198565E+03  d E =-.117783E-13  mag=    -0.0000
  in kB     -12.24445   -12.13515   -12.02978    -0.05998    -1.72780    -0.01807
  largest force 14.6 meV/Å
point 19
DAV:  14    -0.391985694538E+03   -0.10896E-05   -0.11572E-06  8085   0.175E-02
   1 F= -.39198569E+03 E0= -.39198569E+03  d E =-.685498E-14  mag=    -0.0000
  in kB     -12.20423   -12.13105   -11.62669    -0.02818    -1.69572    -0.06741
  largest force 6.3 meV/Å
point 20
DAV:  14    -0.391985694015E+03    0.14134E-06   -0.28812E-07  7920   0.786E-03
   1 F= -.39198569E+03 E0= -.39198569E+03  d E =-.693427E-14  mag=    -0.0000
  in kB     -12.19636   -12.12197   -11.63668    -0.02842    -1.69941    -0.06566
  largest force 4.7 meV/Å
```

The last point's cell, positions and forces are:

```
  volume of cell :      675.26
      direct lattice vectors                 reciprocal lattice vectors
     5.312664100  0.000539800  0.020386000     0.188303678  0.000093983 -0.019338690
     0.002468700  9.564816500  0.070521500     0.000064010  0.104693251 -0.019453531
     1.365918500  2.472759400 13.312167100    -0.000288704 -0.000554759  0.075251920

 POSITION                                       TOTAL-FORCE (eV/Angst)
 -----------------------------------------------------------------------------------
      2.03272      8.34894      5.42578        -0.000865      0.001042      0.000823
      4.04662      5.22436      4.24178         0.000759     -0.000675      0.003071
      5.46138      5.23874      6.52145        -0.001058      0.001365      0.002447
      1.81855      7.69297      0.77950        -0.000218     -0.000405      0.000375
      2.43827      5.33133      1.76256         0.000135      0.000366     -0.001946
      2.41940      2.81704     12.71653        -0.001096      0.001177      0.000250
      3.10172      4.82677     11.46084         0.001639      0.000320     -0.002470
      5.69348      6.45879     11.56630         0.001117     -0.001225     -0.000334
      0.61277      8.46405      3.05588        -0.000118     -0.001525      0.001395
      0.93454      7.58508      7.73568        -0.000441      0.001510      0.001556
      4.68826      7.59874      5.43286        -0.000905      0.000375      0.000686
      4.30119      5.93267      8.95244         0.000104      0.001202     -0.002256
      1.36758      5.95185      4.28381         0.000489      0.000371      0.001124
      5.10137      5.88190      1.81185         0.000382     -0.000018     -0.001179
      4.47624      8.24684      0.78767         0.000669      0.000265     -0.000865
      4.88852      3.75450     12.81224         0.001263      0.000925     -0.000133
      4.31154     11.19941     11.74028        -0.000224     -0.001219     -0.000200
      2.20384      7.55997     12.82745         0.000295     -0.000208      0.000499
      3.26856      7.48467      3.07278         0.000149      0.000784      0.000285
      3.59056      8.35996      7.73476        -0.001051      0.000684      0.000906
      1.97808      3.51283      5.36559        -0.003333      0.001827     -0.000003
      4.02368     10.00358      4.29034        -0.000205      0.000393      0.001530
      5.60920      9.82669      6.48804        -0.000430      0.000931      0.000799
      1.79562      2.93579      0.83522         0.000733      0.000361     -0.002388
      2.43959      0.49845      1.74312         0.001275      0.000194     -0.000257
      1.60344      9.64826     11.69590         0.001671     -0.000700     -0.002294
      2.23104      7.63491     10.25838        -0.001823     -0.000235     -0.001892
      2.62807      2.74578     10.11479         0.001181     -0.000509     -0.000853
      0.62069      3.72920      3.10611         0.001206     -0.001613     -0.000874
      2.82770     10.70382      6.51845         0.000762      0.001101     -0.000247
      4.63480      2.86417      5.37442        -0.000589      0.000324      0.001608
      2.95370      6.11433      6.48530        -0.000396      0.000116      0.000185
      1.38892      1.16368      4.17128         0.000092      0.000731      0.000959
      5.10042      1.04709      1.70628         0.000103      0.000051     -0.001896
      4.45142      3.45905      0.87013        -0.000695      0.000179     -0.001136
      5.12009      8.54562     10.25971        -0.001087     -0.000848      0.001004
      5.04186      8.48367     12.82061        -0.000473     -0.000076     -0.001365
      5.04196      3.62049     10.26768         0.000409     -0.002705      0.000510
      3.27449      2.66378      3.08444        -0.000086      0.000301      0.000397
      1.64185     10.06920      8.88940        -0.000847      0.000265      0.002172
      3.74820      3.23276     11.29106         0.001891     -0.001135     -0.001065
      6.31317      8.06211     11.37006         0.001169     -0.001329     -0.001176
      5.67249      4.39040      4.88163         0.000186     -0.000868      0.002514
      3.47099      6.77284      1.24711        -0.001545      0.001179     -0.000655
      4.57097      6.72853      7.45244        -0.001505     -0.000053      0.002080
      3.01256      6.73633      4.74875         0.000060      0.000792      0.000149
      0.81785      9.17389      1.22352        -0.002280      0.000281     -0.003355
      5.66696      9.21361      4.74972        -0.000563     -0.002593      0.000944
      3.43625      1.98656      1.28059         0.000093     -0.000435     -0.001104
      1.92070      9.21223      7.42432         0.001821     -0.002848      0.003255
      3.01658      1.99763      4.82383         0.001227     -0.000996      0.001694
      0.78091      4.39503      1.30629         0.000952      0.002808     -0.003276
 -----------------------------------------------------------------------------------
    total drift:                               -0.022502      0.001798      0.006808
```

Strain 4 reversed is ε₄ = −1.5%.

```
point 1
DAV:  70    -0.391962097535E+03   -0.19676E-05   -0.14448E-05 15015   0.131E-01
   1 F= -.39196210E+03 E0= -.39196210E+03  d E =-.385535E-37  mag=     0.0000
  in kB     -12.14493   -12.06177   -12.11023    -1.35214     8.55573     0.06994
  largest force 296.5 meV/Å
point 2
DAV:  43    -0.391965557500E+03    0.16082E-05   -0.11729E-05 12480   0.596E-02
   1 F= -.39196556E+03 E0= -.39196556E+03  d E =-.105875E-27  mag=     0.0000
  in kB     -12.38140   -11.60482   -11.84228     0.24863    -0.78042     0.09378
  largest force 222.2 meV/Å
point 3
DAV:  35    -0.391974284052E+03    0.16254E-05   -0.29141E-06  9945   0.193E-02
   1 F= -.39197428E+03 E0= -.39197428E+03  d E =-.642287E-26  mag=     0.0000
  in kB     -12.00337   -12.59990   -12.93582     0.67154     0.30057     0.74488
  largest force 181.7 meV/Å
point 4
DAV:  32    -0.391976302389E+03   -0.16186E-05   -0.15132E-05 13005   0.383E-02
   1 F= -.39197630E+03 E0= -.39197630E+03  d E =-.840917E-27  mag=     0.0000
  in kB     -12.22545   -11.96824   -12.57429     0.02239     3.12164    -0.01929
  largest force 74.3 meV/Å
point 5
DAV:  21    -0.391980556254E+03    0.41739E-06   -0.12770E-05 12945   0.877E-02
   1 F= -.39198056E+03 E0= -.39198056E+03  d E =-.348969E-26  mag=     0.0000
  in kB     -12.51663   -12.35465   -12.68642    -0.35634     2.43063     0.35531
  largest force 103.5 meV/Å
point 6
DAV:  19    -0.391982088448E+03   -0.17357E-05   -0.10668E-05 12885   0.334E-02
   1 F= -.39198209E+03 E0= -.39198209E+03  d E =-.168590E-23  mag=     0.0000
  in kB     -12.01079   -12.14461   -12.40485     0.20944     1.51952     0.30519
  largest force 56.8 meV/Å
point 7
DAV:  18    -0.391982434146E+03   -0.26853E-06   -0.67421E-07  7920   0.201E-02
   1 F= -.39198243E+03 E0= -.39198243E+03  d E =-.263625E-23  mag=     0.0000
  in kB     -12.09983   -12.08249   -12.47241     0.07282     1.86787     0.29621
  largest force 27.9 meV/Å
point 8
DAV:  14    -0.391982580541E+03   -0.13750E-05   -0.25769E-06  8610   0.376E-02
   1 F= -.39198258E+03 E0= -.39198258E+03  d E =-.238036E-22  mag=     0.0000
  in kB     -12.19561   -12.10326   -12.51369    -0.05277     2.12523     0.26155
  largest force 16.8 meV/Å
point 9
DAV:  14    -0.391982638111E+03   -0.25220E-05   -0.20607E-06  8205   0.308E-02
   1 F= -.39198264E+03 E0= -.39198264E+03  d E =-.628589E-21  mag=     0.0000
  in kB     -12.19675   -12.16045   -12.44551     0.07321     1.95537     0.26667
  largest force 8.8 meV/Å
point 10
DAV:  14    -0.391982579114E+03   -0.12701E-06   -0.14805E-06  7950   0.194E-02
   1 F= -.39198258E+03 E0= -.39198258E+03  d E =-.688164E-20  mag=     0.0000
  in kB     -12.15803   -12.13781   -12.45685     0.11209     1.78603     0.25330
  largest force 13.2 meV/Å
point 11
DAV:  14    -0.391982673709E+03   -0.98575E-07   -0.13004E-06  8010   0.207E-02
   1 F= -.39198267E+03 E0= -.39198267E+03  d E =-.924394E-19  mag=     0.0000
  in kB     -12.12590   -12.09144   -12.42881     0.04687     1.88436     0.28377
  largest force 10.2 meV/Å
point 12
DAV:  14    -0.391982692022E+03   -0.80196E-06   -0.10234E-06  7920   0.205E-02
   1 F= -.39198269E+03 E0= -.39198269E+03  d E =-.249858E-17  mag=     0.0000
  in kB     -12.18966   -12.12535   -12.50103     0.01635     2.01350     0.27461
  largest force 9.4 meV/Å
point 13
DAV:  14    -0.391982692026E+03    0.61540E-07   -0.83642E-07  7920   0.146E-02
   1 F= -.39198269E+03 E0= -.39198269E+03  d E =-.512006E-16  mag=     0.0000
  in kB     -12.11538   -12.08644   -12.43486     0.06429     1.96145     0.24910
  largest force 7.5 meV/Å
point 14
DAV:  14    -0.391982674516E+03   -0.24597E-06   -0.10571E-06  7965   0.217E-02
   1 F= -.39198267E+03 E0= -.39198267E+03  d E =-.133360E-15  mag=     0.0000
  in kB     -12.15110   -12.14863   -12.48135     0.07155     1.85698     0.33154
  largest force 9.6 meV/Å
point 15
DAV:  14    -0.391982699578E+03   -0.69448E-06   -0.94561E-07  7920   0.170E-02
   1 F= -.39198270E+03 E0= -.39198270E+03  d E =-.107460E-15  mag=     0.0000
  in kB     -12.15611   -12.09419   -12.42451     0.03060     1.93151     0.25422
  largest force 5.6 meV/Å
point 16
DAV:  14    -0.391982700105E+03    0.25066E-06   -0.96064E-07  7920   0.199E-02
   1 F= -.39198270E+03 E0= -.39198270E+03  d E =-.139670E-15  mag=     0.0000
  in kB     -12.15876   -12.12871   -12.49383     0.04871     1.98696     0.30332
  largest force 7.1 meV/Å
point 17
DAV:  14    -0.391982700008E+03   -0.24421E-06   -0.16715E-06  8550   0.221E-02
   1 F= -.39198270E+03 E0= -.39198270E+03  d E =-.126827E-15  mag=     0.0000
  in kB     -12.16110   -12.13511   -12.47586     0.06142     1.96322     0.28776
  largest force 6.3 meV/Å
point 18
DAV:  14    -0.391982677966E+03   -0.90145E-06   -0.84966E-07  7920   0.243E-02
   1 F= -.39198268E+03 E0= -.39198268E+03  d E =-.130496E-15  mag=     0.0000
  in kB     -12.15029   -12.10771   -12.45420     0.03951     1.84136     0.27086
  largest force 7.4 meV/Å
point 19
DAV:  14    -0.391982701295E+03    0.29409E-07   -0.69111E-07  7920   0.137E-02
   1 F= -.39198270E+03 E0= -.39198270E+03  d E =-.113267E-15  mag=     0.0000
  in kB     -12.16358   -12.10048   -12.43663     0.02756     1.93835     0.25256
  largest force 6.9 meV/Å
point 20
DAV:  14    -0.391982702708E+03   -0.27751E-07   -0.19530E-07  7920   0.687E-03
   1 F= -.39198270E+03 E0= -.39198270E+03  d E =-.113635E-15  mag=     0.0000
  in kB     -12.15365   -12.09357   -12.43339     0.02453     1.93936     0.24724
  largest force 3.2 meV/Å
```

The last point's cell, positions and forces are:

```
  volume of cell :      675.26
      direct lattice vectors                 reciprocal lattice vectors
     5.312664100  0.000234000  0.020380200     0.188303678 -0.000196103 -0.019339456
     0.002468700  9.564834700 -0.072950900     0.000064012  0.104413210 -0.017885232
     1.365918500  2.273343800 13.276571300    -0.000288704  0.000574021  0.075252064

 POSITION                                       TOTAL-FORCE (eV/Angst)
 -----------------------------------------------------------------------------------
      2.03361      8.31052      5.30624        -0.000006      0.000865      0.000402
      4.04742      5.17812      4.14502         0.000441      0.001025      0.000285
      5.46674      5.20200      6.42943        -0.000815      0.000802      0.000637
      1.82311      7.65443      0.65472         0.000332     -0.001427      0.000180
      2.43539      5.29831      1.66839        -0.000109     -0.000729      0.000039
      2.42410      2.57945     12.68351        -0.000264      0.000950      0.000557
      3.10088      4.61331     11.44224         0.000935     -0.001133     -0.002847
      5.70464      6.22408     11.42612         0.001337     -0.001279      0.001231
      0.61457      8.42923      2.92229         0.001056      0.000030     -0.001118
      0.93278      7.54231      7.60760        -0.000154      0.000851     -0.000223
      4.69069      7.56017      5.31155        -0.000221      0.001289      0.000283
      4.31160      5.85790      8.84266        -0.000009      0.000377      0.000469
      1.37049      5.90586      4.18816         0.000473      0.000552      0.000205
      5.09985      5.84575      1.71736        -0.001023     -0.000085      0.000158
      4.47345      8.20641      0.66640         0.000129     -0.000786     -0.000372
      4.89474      3.50792     12.75828        -0.000066     -0.000864     -0.001417
      4.30452     10.97695     11.51675        -0.001114     -0.000817      0.001517
      2.20232      7.30603     12.70932         0.000912     -0.000821      0.000682
      3.26636      7.44665      2.96555         0.000113      0.000290     -0.000664
      3.59676      8.32408      7.61999        -0.001905      0.001549      0.000390
      1.97924      3.47775      5.32173         0.000288      0.001629     -0.000272
      4.02354      9.95760      4.15427         0.000246     -0.000409      0.000270
      5.61097      9.79400      6.35488        -0.001132      0.001376     -0.000542
      1.79650      2.88607      0.80350         0.001227     -0.001068     -0.001102
      2.44422      0.45954      1.73825         0.000390      0.000766     -0.000229
      1.62227      9.40778     11.58907         0.000189     -0.001543     -0.001204
      2.24146      7.41799     10.12710        -0.001492     -0.000686     -0.000856
      2.59138      2.55737     10.08542         0.001980     -0.000543     -0.000030
      0.62339      3.68531      3.03607         0.000521      0.001575     -0.000939
      2.81535      1.10425      6.45266        -0.000207      0.001654     -0.000842
      4.63434      2.82940      5.32737         0.000931      0.002506      0.000062
      2.95562      6.08280      6.38317        -0.000228      0.001149      0.000820
      1.39060      1.11668      4.17564        -0.000995      0.001100     -0.001072
      5.10293      1.01310      1.70147         0.000110     -0.000166      0.000931
      4.44732      3.41118      0.81120         0.000968     -0.002492      0.000151
      5.13802      8.33469     10.13754        -0.000930     -0.001684      0.000831
      5.04247      8.23907     12.68739         0.000068     -0.000683     -0.000240
      5.00839      3.42223     10.19993         0.001161     -0.002060      0.000513
      3.27423      2.61626      3.06261         0.000022      0.000643      0.002602
      1.62116      9.97059      8.78082        -0.002277      0.000230      0.000047
      3.73782      3.01708     11.24618         0.001799     -0.000970      0.001087
      6.32410      7.82857     11.24482        -0.000158     -0.001496      0.000896
      5.67490      4.34707      4.80118        -0.002811      0.001086     -0.001210
      3.47018      6.73560      1.14393         0.001570     -0.000640      0.001106
      4.56871      6.68668      7.35826         0.000323     -0.000488     -0.001187
      3.01752      6.69272      4.64167        -0.000423      0.000232      0.000372
      0.81890      9.13697      1.08382         0.000549      0.000107     -0.000030
      5.66555      9.16758      4.62081        -0.001246      0.000121      0.000474
      3.43793      1.94476      1.26386        -0.000196     -0.000265     -0.001270
      1.92186      9.17048      7.28927        -0.000649     -0.001567      0.000876
      3.01576      1.95341      4.81432        -0.001096      0.001684     -0.000283
      0.77823      4.35422      1.22899         0.001456      0.000263     -0.000120
 -----------------------------------------------------------------------------------
    total drift:                               -0.025531     -0.011470      0.051360
```

Strain 5 is ε₅ = 1.5%.

```
point 1
DAV:  60    -0.391963086710E+03    0.19046E-05   -0.71230E-06 13200   0.851E-02
   1 F= -.39196309E+03 E0= -.39196309E+03  d E =-.149265E-60  mag=    -0.0001
  in kB     -13.29492   -11.53410   -10.72750     0.00618    -0.05178    -8.34159
  largest force 449.9 meV/Å
point 2
DAV:  33    -0.391977287627E+03   -0.97022E-06   -0.18345E-06  8460   0.188E-02
   1 F= -.39197729E+03 E0= -.39197729E+03  d E =-.156122E-57  mag=     0.0000
  in kB     -10.88863   -13.19255   -11.72472    -0.03608    -0.03628    -0.92802
  largest force 122.3 meV/Å
point 3
DAV:  35    -0.391974067540E+03   -0.16085E-05   -0.10490E-05 13605   0.977E-02
   1 F= -.39197407E+03 E0= -.39197407E+03  d E =-.543632E-41  mag=     0.0000
  in kB     -11.53732   -11.74897   -12.64473    -0.00496    -0.91392     0.39033
  largest force 237.9 meV/Å
point 4
DAV:  31    -0.391981935369E+03   -0.15969E-05   -0.23916E-06  8880   0.741E-02
   1 F= -.39198194E+03 E0= -.39198194E+03  d E =-.541268E-33  mag=     0.0000
  in kB     -12.00496   -11.53242   -12.66732    -0.12044     0.03510    -1.60916
  largest force 89.7 meV/Å
point 5
DAV:  18    -0.391984338279E+03   -0.28341E-06   -0.50943E-06  9930   0.273E-02
   1 F= -.39198434E+03 E0= -.39198434E+03  d E =-.106947E-32  mag=     0.0000
  in kB     -11.99538   -12.15483   -11.80462    -0.02815    -0.49559    -1.49409
  largest force 59.7 meV/Å
point 6
DAV:  14    -0.391985099464E+03   -0.10168E-05   -0.81925E-06 10920   0.699E-02
   1 F= -.39198510E+03 E0= -.39198510E+03  d E =-.258106E-28  mag=     0.0000
  in kB     -11.80110   -12.33305   -12.14130    -0.03632     0.05515    -1.10649
  largest force 24.9 meV/Å
point 7
DAV:  18    -0.391983651564E+03    0.14478E-05   -0.60634E-06 11385   0.280E-02
   1 F= -.39198365E+03 E0= -.39198365E+03  d E =-.615285E-23  mag=     0.0000
  in kB     -11.79933   -12.42087   -12.98856    -0.08679    -0.40845    -0.45884
  largest force 71.8 meV/Å
point 8
DAV:  14    -0.391985446055E+03    0.27198E-06   -0.17102E-06  9030   0.222E-02
   1 F= -.39198545E+03 E0= -.39198545E+03  d E =-.432001E-22  mag=     0.0000
  in kB     -11.86659   -12.24432   -12.36108    -0.01760    -0.19713    -1.08398
  largest force 18.9 meV/Å
point 9
DAV:  14    -0.391985491044E+03   -0.14530E-05   -0.26501E-06  9225   0.451E-02
   1 F= -.39198549E+03 E0= -.39198549E+03  d E =-.665075E-21  mag=     0.0000
  in kB     -11.94744   -12.24138   -12.17189    -0.04579    -0.29477    -1.04278
  largest force 14.9 meV/Å
point 10
DAV:  15    -0.391985465855E+03   -0.11056E-05   -0.27373E-06  8955   0.345E-02
   1 F= -.39198547E+03 E0= -.39198547E+03  d E =-.571551E-20  mag=     0.0000
  in kB     -12.03861   -12.33236   -11.90101    -0.01270    -0.20750    -0.97310
  largest force 14.0 meV/Å
point 11
DAV:  14    -0.391985408523E+03    0.22542E-06   -0.23157E-06  8640   0.417E-02
   1 F= -.39198541E+03 E0= -.39198541E+03  d E =-.578777E-19  mag=     0.0000
  in kB     -11.98353   -12.32396   -11.64539     0.03678    -0.18133    -0.98078
  largest force 15.4 meV/Å
point 12
DAV:  16    -0.391985490579E+03   -0.24087E-05   -0.86989E-06 11820   0.212E-02
   1 F= -.39198549E+03 E0= -.39198549E+03  d E =-.993205E-18  mag=     0.0000
  in kB     -11.84319   -12.20255   -11.88061     0.00677    -0.21695    -1.15168
  largest force 13.7 meV/Å
point 13
DAV:  14    -0.391985556731E+03   -0.48372E-06   -0.28492E-06  8655   0.346E-02
   1 F= -.39198556E+03 E0= -.39198556E+03  d E =-.936211E-17  mag=     0.0000
  in kB     -11.87217   -12.27125   -12.46769    -0.03040    -0.20986    -0.98983
  largest force 14.3 meV/Å
point 14
DAV:  14    -0.391985565252E+03   -0.70459E-06   -0.76197E-07  8685   0.278E-02
   1 F= -.39198557E+03 E0= -.39198557E+03  d E =-.969229E-17  mag=     0.0000
  in kB     -11.99499   -12.29529   -12.57903    -0.01240    -0.25111    -1.06177
  largest force 8.6 meV/Å
point 15
DAV:  15    -0.391985601019E+03   -0.13040E-05   -0.15937E-06  8085   0.165E-02
   1 F= -.39198560E+03 E0= -.39198560E+03  d E =-.886238E-17  mag=     0.0000
  in kB     -11.99275   -12.22721   -12.08787     0.03066    -0.20420    -1.06360
  largest force 8.3 meV/Å
point 16
DAV:  14    -0.391985506397E+03   -0.20607E-05   -0.25293E-06  8355   0.313E-02
   1 F= -.39198551E+03 E0= -.39198551E+03  d E =-.118318E-16  mag=     0.0000
  in kB     -11.83536   -12.24019   -11.62202     0.00542    -0.20963    -1.08533
  largest force 8.4 meV/Å
point 17
DAV:  14    -0.391985574128E+03    0.28628E-06   -0.13299E-06  8175   0.220E-02
   1 F= -.39198557E+03 E0= -.39198557E+03  d E =-.210608E-16  mag=     0.0000
  in kB     -11.86061   -12.19897   -11.80055    -0.00478    -0.16949    -1.02652
  largest force 10.2 meV/Å
point 18
DAV:  14    -0.391985504091E+03   -0.12953E-05   -0.31955E-06  8835   0.273E-02
   1 F= -.39198550E+03 E0= -.39198550E+03  d E =-.941455E-16  mag=     0.0000
  in kB     -11.95079   -12.19096   -12.58346    -0.01079    -0.18832    -1.03744
  largest force 15.9 meV/Å
point 19
DAV:  14    -0.391985598319E+03   -0.19589E-05   -0.23174E-06  8190   0.225E-02
   1 F= -.39198560E+03 E0= -.39198560E+03  d E =-.286331E-16  mag=     0.0000
  in kB     -12.04791   -12.28176   -12.13071     0.03326    -0.21053    -1.06610
  largest force 7.9 meV/Å
point 20
DAV:  67    -0.391985581786E+03   -0.24362E-05   -0.24011E-05 18180   0.132E-01
   1 F= -.39198558E+03 E0= -.39198558E+03  d E =-.178944E-29  mag=    -0.0000
  in kB     -12.09872   -12.33984   -12.21394     0.03049    -0.19752    -1.07577
  largest force 6.4 meV/Å
point 21
DAV:  14    -0.391985597636E+03   -0.15929E-05   -0.57396E-06 11445   0.179E-02
   1 F= -.39198560E+03 E0= -.39198560E+03  d E =-.955199E-26  mag=     0.0000
  in kB     -12.00959   -12.26661   -12.13971     0.03215    -0.20949    -1.05744
  largest force 5.9 meV/Å
```

The last point's cell, positions and forces are:

```
  volume of cell :      675.26
      direct lattice vectors                 reciprocal lattice vectors
     5.312817000  0.000386900  0.060228100     0.188459312 -0.000051058 -0.020751430
     0.002459600  9.564825600 -0.001196200     0.000204035  0.104547350 -0.018669862
     1.465626300  2.373051600 13.304613600    -0.000853110  0.000009631  0.075254157

 POSITION                                       TOTAL-FORCE (eV/Angst)
 -----------------------------------------------------------------------------------
      2.04166      8.33570      5.38490         0.001082     -0.000545      0.001375
      4.05995      5.20634      4.22578         0.002456     -0.002369      0.002147
      5.46627      5.22593      6.51396        -0.002521      0.002049      0.004940
      1.85249      7.66828      0.73424         0.000554     -0.000745     -0.000559
      2.45989      5.31302      1.74017        -0.001849     -0.000401      0.001132
      2.55810      2.68522     12.71500         0.001394      0.000286     -0.002482
      3.22912      4.70530     11.46898        -0.000385     -0.002346     -0.000820
      5.82920      6.32528     11.54497        -0.001325      0.001458     -0.000549
      0.63338      8.44824      2.99649        -0.000315      0.003063      0.001089
      0.93336      7.57641      7.68419        -0.000432      0.000177      0.000140
      4.69803      7.58443      5.41295        -0.000441     -0.000291      0.001268
      4.32492      5.89471      8.93231        -0.000617     -0.001866     -0.000849
      1.38410      5.93500      4.24943        -0.002382     -0.002890      0.000904
      5.12707      5.86322      1.80356        -0.000627     -0.001272      0.001081
      4.50629      8.22133      0.76267         0.001636      0.000562      0.000721
      5.02532      3.63251     12.81383        -0.001173      0.000917      0.000814
      4.45916     11.08470     11.66124        -0.001067     -0.000335      0.000093
      2.32682      7.42801     12.77589         0.000192      0.002109     -0.004697
      3.28750      7.46946      3.04960         0.000531     -0.001905      0.001519
      3.59199      8.34948      7.70882        -0.001771      0.000560     -0.001641
      1.98678      3.49954      5.35442        -0.002719      0.001532      0.000249
      4.03900      9.98241      4.25124        -0.000220      0.001386     -0.000678
      5.61399      9.81753      6.46646         0.000008     -0.000237      0.001524
      1.82927      2.91198      0.82760         0.000670      0.002346     -0.001505
      2.46734      0.47762      1.75335        -0.001788     -0.002600      0.002297
      1.73033      9.51830     11.64968        -0.003824      0.003348     -0.002317
      2.33740      7.53140     10.18707        -0.003003     -0.001920     -0.002557
      2.76613      2.62677     10.11521         0.000239      0.001041     -0.000986
      0.64198      3.71248      3.07392         0.001517     -0.000321     -0.000147
      2.82858     10.69431      6.46569        -0.002372      0.000654      0.003679
      4.64325      2.85017      5.38255         0.000949      0.003695      0.000697
      2.95852      6.10695      6.46581        -0.000831      0.000546     -0.002498
      1.40366      1.14254      4.18058         0.002507      0.002419      0.001282
      5.12698      1.02698      1.73548        -0.003268      0.000907      0.001349
      4.48213      3.43328      0.87357         0.001392      0.003403     -0.000070
      5.22330      8.42502     10.26481         0.000840     -0.002341     -0.000132
      5.16393      8.34710     12.80621         0.003543     -0.000812      0.001254
      5.17077      3.52277     10.26434        -0.000600      0.001865     -0.003953
      3.29446      2.63851      3.09297         0.001185     -0.003707     -0.001457
      1.63297     10.04441      8.84332         0.000594      0.001747      0.000131
      3.88531      3.11601     11.29126         0.002941     -0.002596      0.002273
      6.43007      7.93694     11.35774         0.003604     -0.001287      0.001218
      5.68378      4.37270      4.88271         0.001458      0.000387     -0.003552
      3.49842      6.75268      1.23231        -0.001544      0.001859     -0.000526
      4.57161      6.71697      7.44246         0.001984     -0.004083     -0.003744
      3.02622      6.71775      4.72500         0.002504      0.000503      0.002815
      0.84785      9.15047      1.16009         0.000562     -0.000020      0.000611
      5.67812      9.19558      4.73129         0.000009      0.000194     -0.004955
      3.46601      1.96321      1.29055         0.001451     -0.001541      0.003337
      1.92167      9.20206      7.37208         0.001861     -0.000254      0.000026
      3.02701      1.97981      4.83656        -0.000484      0.000603     -0.003841
      0.80879      4.37518      1.26803        -0.002109     -0.002930      0.004551
 -----------------------------------------------------------------------------------
    total drift:                                0.004813      0.002548      0.011289
```

Strain 5 reversed is ε₅ = −1.5%.

```
point 1
DAV:  69    -0.391963916671E+03   -0.18244E-05   -0.35393E-06  9495   0.351E-02
   1 F= -.39196392E+03 E0= -.39196392E+03  d E =-.530532E-51  mag=    -0.0000
  in kB     -11.15983   -13.04590   -13.72728    -0.04889     0.06169     8.62566
  largest force 443.6 meV/Å
point 2
DAV:  25    -0.391977007297E+03    0.10964E-05   -0.14885E-05 16020   0.449E-02
   1 F= -.39197701E+03 E0= -.39197701E+03  d E =-.212852E-25  mag=     0.0000
  in kB     -13.16376   -10.58558   -12.57027     0.01028     0.19834     0.80985
  largest force 152.6 meV/Å
point 3
DAV:  39    -0.391977178977E+03   -0.99697E-06   -0.46994E-06  9720   0.411E-02
   1 F= -.39197718E+03 E0= -.39197718E+03  d E =-.302257E-24  mag=     0.0000
  in kB     -13.25254   -12.93448   -10.76457    -0.00823     0.55747    -0.49425
  largest force 214.8 meV/Å
point 4
DAV:  31    -0.391984079644E+03    0.17025E-05   -0.94415E-06 10725   0.536E-02
   1 F= -.39198408E+03 E0= -.39198408E+03  d E =-.214379E-18  mag=     0.0000
  in kB     -12.20890   -12.63852   -11.97534     0.03857    -0.03118     1.79427
  largest force 73.5 meV/Å
point 5
DAV:  25    -0.391979124355E+03   -0.11683E-05   -0.12047E-05 15150   0.451E-02
   1 F= -.39197912E+03 E0= -.39197912E+03  d E =-.958991E-14  mag=     0.0000
  in kB     -12.07305   -11.25499   -13.16308    -0.02086     0.64114     2.51014
  largest force 138.7 meV/Å
point 6
DAV:  32    -0.391986601099E+03   -0.24714E-05   -0.13423E-05 11580   0.353E-02
   1 F= -.39198660E+03 E0= -.39198660E+03  d E =-.125697E-15  mag=     0.0000
  in kB     -12.51364   -12.04996   -12.00545    -0.06593     0.18634     1.39513
  largest force 20.1 meV/Å
point 7
DAV:  16    -0.391986430634E+03   -0.13952E-05   -0.14819E-05 10665   0.672E-02
   1 F= -.39198643E+03 E0= -.39198643E+03  d E =-.663466E-16  mag=     0.0000
  in kB     -12.40030   -12.15851   -11.85730    -0.03020     0.25722     1.37320
  largest force 23.5 meV/Å
point 8
DAV:  14    -0.391986913143E+03   -0.24064E-05   -0.17921E-06  9045   0.302E-02
   1 F= -.39198691E+03 E0= -.39198691E+03  d E =-.169492E-15  mag=     0.0000
  in kB     -12.40754   -12.09859   -11.94421    -0.02579     0.25673     1.46782
  largest force 13.8 meV/Å
point 9
DAV:  14    -0.391986814303E+03    0.17053E-05   -0.24030E-06  8340   0.300E-02
   1 F= -.39198681E+03 E0= -.39198681E+03  d E =-.260757E-15  mag=     0.0000
  in kB     -12.35962   -12.26869   -12.15962    -0.02644     0.15062     1.54421
  largest force 19.2 meV/Å
point 10
DAV:  14    -0.391986968882E+03   -0.15323E-06   -0.80265E-07  8040   0.154E-02
   1 F= -.39198697E+03 E0= -.39198697E+03  d E =-.335715E-15  mag=     0.0000
  in kB     -12.40835   -12.17046   -12.08745    -0.02201     0.24635     1.46265
  largest force 6.9 meV/Å
point 11
DAV:  14    -0.391986867300E+03   -0.13945E-05   -0.21473E-06  8505   0.232E-02
   1 F= -.39198687E+03 E0= -.39198687E+03  d E =-.192127E-15  mag=     0.0000
  in kB     -12.40670   -12.09427   -11.97686    -0.04120     0.25462     1.38684
  largest force 16.9 meV/Å
point 12
DAV:  14    -0.391986954581E+03   -0.15881E-06   -0.12825E-06  8655   0.228E-02
   1 F= -.39198695E+03 E0= -.39198695E+03  d E =-.233995E-15  mag=     0.0000
  in kB     -12.36046   -12.15311   -11.91603    -0.04845     0.14268     1.43063
  largest force 12.6 meV/Å
point 13
DAV:  14    -0.391986881030E+03   -0.27774E-06   -0.91254E-07  7920   0.181E-02
   1 F= -.39198688E+03 E0= -.39198688E+03  d E =-.397988E-15  mag=     0.0000
  in kB     -12.38252   -12.14584   -11.93266    -0.03671     0.19165     1.45786
  largest force 11.9 meV/Å
point 14
DAV:  14    -0.391986903359E+03   -0.46454E-06   -0.16331E-06  8370   0.406E-02
   1 F= -.39198690E+03 E0= -.39198690E+03  d E =-.380523E-15  mag=     0.0000
  in kB     -12.42852   -12.16600   -12.06690    -0.01492     0.34952     1.40369
  largest force 15.0 meV/Å
point 15
DAV:  14    -0.391986915058E+03   -0.13118E-05   -0.26889E-06  8925   0.333E-02
   1 F= -.39198692E+03 E0= -.39198692E+03  d E =-.366917E-15  mag=     0.0000
  in kB     -12.37882   -12.11696   -12.17325    -0.05514     0.12679     1.44921
  largest force 16.7 meV/Å
point 16
DAV:  14    -0.391986914230E+03   -0.63585E-06   -0.20253E-06  8415   0.379E-02
   1 F= -.39198691E+03 E0= -.39198691E+03  d E =-.467595E-15  mag=     0.0000
  in kB     -12.34521   -12.18833   -12.18633    -0.03590     0.24897     1.46883
  largest force 12.6 meV/Å
point 17
DAV:  14    -0.391986930685E+03   -0.55724E-06   -0.26933E-06  8445   0.418E-02
   1 F= -.39198693E+03 E0= -.39198693E+03  d E =-.296334E-15  mag=     0.0000
  in kB     -12.44192   -12.18128   -12.02012    -0.02124     0.27285     1.41034
  largest force 13.3 meV/Å
point 18
DAV:  14    -0.391986924721E+03   -0.28245E-07   -0.20544E-06  8310   0.357E-02
   1 F= -.39198692E+03 E0= -.39198692E+03  d E =-.262661E-15  mag=     0.0000
  in kB     -12.41027   -12.10622   -11.90709    -0.04314     0.25191     1.36666
  largest force 14.6 meV/Å
point 19
DAV:  14    -0.391986960885E+03   -0.60230E-07   -0.10535E-06  7920   0.207E-02
   1 F= -.39198696E+03 E0= -.39198696E+03  d E =-.450131E-15  mag=     0.0000
  in kB     -12.37843   -12.17297   -12.10843    -0.02138     0.24214     1.46340
  largest force 8.6 meV/Å
point 20
DAV:  62    -0.391986960794E+03   -0.19215E-05   -0.17128E-05 13515   0.398E-02
   1 F= -.39198696E+03 E0= -.39198696E+03  d E =-.473918E-58  mag=    -0.0000
  in kB     -12.35315   -12.15452   -12.08247    -0.03363     0.21758     1.49942
  largest force 7.3 meV/Å
point 21
DAV:  14    -0.391986971282E+03   -0.14699E-05   -0.80597E-07  8775   0.127E-02
   1 F= -.39198697E+03 E0= -.39198697E+03  d E =-.602898E-50  mag=     0.0000
  in kB     -12.39082   -12.17353   -12.07717    -0.02524     0.22893     1.46732
  largest force 5.1 meV/Å
```

The last point's cell, positions and forces are:

```
  volume of cell :      675.26
      direct lattice vectors                 reciprocal lattice vectors
     5.312511200  0.000386900 -0.019461900     0.188169228 -0.000051057 -0.017926716
     0.002477800  9.564825600 -0.001233200    -0.000076006  0.104547350 -0.018668901
     1.266210700  2.373051600 13.284124800     0.000275670  0.000009631  0.075249827

 POSITION                                       TOTAL-FORCE (eV/Angst)
 -----------------------------------------------------------------------------------
      2.01836      8.32664      5.34705        -0.000595     -0.000104     -0.000699
      4.02601      5.19651      4.16225        -0.001367      0.002532     -0.002132
      5.45436      5.21825      6.43558         0.000684     -0.001817     -0.000447
      1.79709      7.67236      0.70201         0.000110     -0.000497     -0.000708
      2.42286      5.31163      1.69541         0.000215      0.001078      0.000789
      2.28884      2.70675     12.68555         0.000355     -0.000111      0.002077
      2.97158      4.73218     11.43432        -0.000776     -0.001260      0.000448
      5.57716      6.35510     11.45042        -0.000972     -0.000986     -0.000188
      0.59473      8.44176      2.98301         0.000976      0.000251     -0.004663
      0.92938      7.56076      7.65986        -0.000370      0.000101     -0.000272
      4.67461      7.57609      5.33507        -0.000295      0.000002     -0.000225
      4.29163      5.90684      8.86029         0.000476     -0.000309     -0.000119
      1.34671      5.92506      4.22339         0.002244      0.001779     -0.001915
      5.08310      5.86128      1.72776         0.002627     -0.002623     -0.001303
      4.45028      8.22709      0.69211         0.001021     -0.000239     -0.000256
      4.76210      3.62740     12.75149         0.000286     -0.000761     -0.000348
      4.15858     11.09006     11.59177        -0.001101      0.000270      0.000723
      2.08644      7.43759     12.76214        -0.000627     -0.000368      0.000623
      3.24884      7.46122      2.99099         0.000817     -0.000324     -0.005059
      3.58944      8.34427      7.64431        -0.000832      0.000987     -0.000757
      1.96527      3.49185      5.33088         0.000048      0.001004      0.002448
      4.00106      9.97654      4.19293         0.002174     -0.002000     -0.001673
      5.60058      9.80870      6.37434         0.000671      0.000082      0.002033
      1.77262      2.90683      0.81023        -0.003234      0.002746      0.001330
      2.42473      0.47584      1.72544         0.002183      0.002783     -0.000824
      1.50039      9.53631     11.63865        -0.001526     -0.000201      0.001866
      2.13376      7.52522     10.19675         0.000621      0.000998      0.001267
      2.44850      2.67242     10.08574         0.000593     -0.000063      0.002052
      0.60220      3.70303      3.06892        -0.001074      0.002059      0.004211
      2.81114     10.68523      6.43073         0.000353      0.003123     -0.001463
      4.62126      2.84325      5.31898         0.000915      0.000300      0.001702
      2.94315      6.09537      6.40576         0.000398      0.000217      0.001053
      1.36864      1.13803      4.16142        -0.001974     -0.002951     -0.001878
      5.08446      1.02726      1.66941         0.000622      0.000082      0.000710
      4.42724      3.43158      0.80690        -0.002261     -0.003113      0.000563
      5.03290      8.45544     10.14073         0.001279      0.001034      0.001634
      4.92548      8.37174     12.70687         0.000320      0.000015     -0.000412
      4.87327      3.52018     10.19696         0.000096      0.000058     -0.000063
      3.25597      2.63644      3.05143        -0.001146     -0.002605      0.004228
      1.62467     10.00412      8.82891         0.000104      0.001221      0.001018
      3.59843      3.13135     11.24365         0.000467      0.001067     -0.001883
      6.20934      7.95334     11.26025        -0.000115     -0.000566     -0.002234
      5.65618      4.36555      4.80086         0.000647     -0.001779     -0.001056
      3.45171      6.75122      1.16427        -0.001634      0.002022      0.003779
      4.56327      6.70920      7.36386         0.000845     -0.001361      0.000037
      2.99605      6.71165      4.66720        -0.000652     -0.002060      0.000346
      0.79788      9.15318      1.14727        -0.001540     -0.000498     -0.000264
      5.64810      9.18654      4.63838        -0.000843      0.002402      0.000486
      3.41780      1.96250      1.24976        -0.000028     -0.000198     -0.000921
      1.91465      9.18996      7.34241        -0.000164     -0.001722     -0.000232
      2.99870      1.97186      4.79796         0.000682      0.000658     -0.001503
      0.76092      4.37146      1.26685         0.000296     -0.000352     -0.001925
 -----------------------------------------------------------------------------------
    total drift:                               -0.007598     -0.010074      0.026637
```

Strain 6 is ε₆ = 1.5%.

```
point 1
DAV:  72    -0.391944500027E+03    0.11087E-05   -0.17234E-06  9060   0.316E-02
   1 F= -.39194450E+03 E0= -.39194450E+03  d E =-.195149E-38  mag=     0.0000
  in kB     -11.91768   -11.96022   -12.28686   -14.72962     1.34725     0.19350
  largest force 256.3 meV/Å
point 2
DAV:  24    -0.391964949036E+03   -0.16021E-05   -0.25009E-05 17805   0.846E-02
   1 F= -.39196495E+03 E0= -.39196495E+03  d E =-.196449E-27  mag=     0.0000
  in kB     -12.21092   -12.29418   -12.64340    -7.25528    -0.26046     0.04502
  largest force 50.4 meV/Å
point 3
DAV:  18    -0.391965188482E+03   -0.71137E-06   -0.19361E-05 14790   0.366E-02
   1 F= -.39196519E+03 E0= -.39196519E+03  d E =-.435770E-25  mag=     0.0000
  in kB     -12.08476   -12.42199   -12.07333    -7.68603     0.18865     0.22473
  largest force 41.2 meV/Å
point 4
DAV:  19    -0.391965344087E+03   -0.13098E-05   -0.16748E-06  9120   0.196E-02
   1 F= -.39196534E+03 E0= -.39196534E+03  d E =-.287107E-21  mag=     0.0000
  in kB     -12.12502   -12.13708   -12.01493    -8.15215    -0.04512    -0.02659
  largest force 36.6 meV/Å
point 5
DAV:  14    -0.391965962043E+03   -0.10830E-05   -0.75001E-06 10905   0.715E-02
   1 F= -.39196596E+03 E0= -.39196596E+03  d E =-.602770E-19  mag=     0.0000
  in kB     -12.22264   -12.27897   -12.65150    -7.87646     0.11796    -0.04683
  largest force 29.0 meV/Å
point 6
DAV:  16    -0.391965219156E+03   -0.11591E-05   -0.11427E-05 11280   0.686E-02
   1 F= -.39196522E+03 E0= -.39196522E+03  d E =-.137152E-18  mag=    -0.0000
  in kB     -12.10770   -12.58290   -12.90395    -7.54680    -0.16569     0.20045
  largest force 25.3 meV/Å
point 7
DAV:  14    -0.391966296678E+03   -0.23576E-05   -0.20863E-06  9135   0.402E-02
   1 F= -.39196630E+03 E0= -.39196630E+03  d E =-.581665E-18  mag=     0.0000
  in kB     -12.11667   -12.44115   -12.59306    -7.68832     0.04333     0.15202
  largest force 14.9 meV/Å
point 8
DAV:  15    -0.391966205865E+03   -0.18764E-05   -0.31602E-06  8625   0.243E-02
   1 F= -.39196621E+03 E0= -.39196621E+03  d E =-.413176E-18  mag=     0.0000
  in kB     -12.07345   -12.39976   -12.14706    -7.67669    -0.23579     0.21383
  largest force 23.1 meV/Å
point 9
DAV:  14    -0.391966343555E+03   -0.16214E-05   -0.45249E-06  9090   0.432E-02
   1 F= -.39196634E+03 E0= -.39196634E+03  d E =-.226166E-17  mag=     0.0000
  in kB     -12.05934   -12.19069   -11.80231    -7.76307    -0.01914     0.06298
  largest force 12.0 meV/Å
point 10
DAV:  14    -0.391966283150E+03    0.29599E-07   -0.43808E-06 10335   0.380E-02
   1 F= -.39196628E+03 E0= -.39196628E+03  d E =-.295120E-16  mag=     0.0000
  in kB     -12.10269   -12.09198   -12.27358    -7.86362     0.02970     0.03190
  largest force 25.0 meV/Å
point 11
DAV:  14    -0.391966389254E+03   -0.14365E-05   -0.32054E-06  9045   0.363E-02
   1 F= -.39196639E+03 E0= -.39196639E+03  d E =-.685371E-16  mag=     0.0000
  in kB     -12.11651   -12.29851   -12.74586    -7.80042     0.03950     0.09299
  largest force 11.2 meV/Å
point 12
DAV:  14    -0.391966422190E+03   -0.93976E-07   -0.17917E-06  8535   0.226E-02
   1 F= -.39196642E+03 E0= -.39196642E+03  d E =-.174380E-16  mag=     0.0000
  in kB     -12.14661   -12.37070   -12.46988    -7.75056    -0.14641     0.18089
  largest force 13.3 meV/Å
point 13
DAV:  14    -0.391966394529E+03   -0.19225E-05   -0.32076E-06  8700   0.318E-02
   1 F= -.39196639E+03 E0= -.39196639E+03  d E =-.626993E-17  mag=     0.0000
  in kB     -12.10613   -12.28860   -11.97986    -7.74748    -0.08676     0.09413
  largest force 15.9 meV/Å
point 14
DAV:  14    -0.391966414296E+03   -0.94148E-06   -0.35451E-06  9390   0.262E-02
   1 F= -.39196641E+03 E0= -.39196641E+03  d E =-.496375E-16  mag=     0.0000
  in kB     -12.08598   -12.19164   -11.92878    -7.78592    -0.05913     0.07301
  largest force 11.4 meV/Å
point 15
DAV:  14    -0.391966397519E+03   -0.60559E-06   -0.35108E-06  9150   0.269E-02
   1 F= -.39196640E+03 E0= -.39196640E+03  d E =-.329216E-15  mag=     0.0000
  in kB     -12.09830   -12.15883   -12.50382    -7.80964     0.03876     0.02942
  largest force 15.3 meV/Å
point 16
DAV:  14    -0.391966271949E+03   -0.14463E-05   -0.36848E-06  9375   0.409E-02
   1 F= -.39196627E+03 E0= -.39196627E+03  d E =-.169977E-15  mag=     0.0000
  in kB     -12.19775   -12.45416   -13.03920    -7.77193     0.02393     0.18680
  largest force 15.4 meV/Å
point 17
DAV:  14    -0.391966403399E+03   -0.15072E-05   -0.21167E-06  8565   0.248E-02
   1 F= -.39196640E+03 E0= -.39196640E+03  d E =-.382026E-16  mag=     0.0000
  in kB     -12.17311   -12.40117   -12.51563    -7.71973    -0.14093     0.13800
  largest force 16.5 meV/Å
point 18
DAV:  15    -0.391964736816E+03   -0.96230E-06   -0.82319E-06 11985   0.311E-02
   1 F= -.39196474E+03 E0= -.39196474E+03  d E =-.949015E-18  mag=    -0.0000
  in kB     -11.93422   -11.98108   -10.20712    -7.66943    -0.30194    -0.08299
  largest force 28.9 meV/Å
point 19
DAV:  16    -0.391966390422E+03   -0.18643E-05   -0.11551E-06  8970   0.291E-02
   1 F= -.39196639E+03 E0= -.39196639E+03  d E =-.473412E-15  mag=     0.0000
  in kB     -12.10955   -12.28026   -12.74702    -7.81126     0.01377     0.08818
  largest force 9.2 meV/Å
point 20
DAV:  14    -0.391966401494E+03   -0.16946E-05   -0.61364E-07  8580   0.327E-02
   1 F= -.39196640E+03 E0= -.39196640E+03  d E =-.371174E-15  mag=     0.0000
  in kB     -12.17831   -12.35008   -12.81544    -7.81088     0.01527     0.08152
  largest force 8.8 meV/Å
```

The last point's cell, positions and forces are:

```
  volume of cell :      675.26
      direct lattice vectors                 reciprocal lattice vectors
     5.312667000  0.040231900  0.020383100     0.188314653 -0.001463417 -0.019337985
     0.074204900  9.564844100 -0.001214700    -0.000720135  0.104552751 -0.018668331
     1.383716400  2.383296000 13.294369200    -0.000288792  0.000011797  0.075247759

 POSITION                                       TOTAL-FORCE (eV/Angst)
 -----------------------------------------------------------------------------------
      2.09754      8.34623      5.37203        -0.000618     -0.000083     -0.002274
      4.08407      5.22407      4.18795        -0.002405      0.000863     -0.002965
      5.51192      5.25234      6.47744         0.002875     -0.001365     -0.000388
      1.87698      7.68348      0.69661        -0.000504     -0.000904      0.000732
      2.47532      5.33712      1.70206        -0.003447     -0.002625     -0.000038
      2.43636      2.72646     12.69775        -0.000857      0.001694     -0.001251
      3.11936      4.74310     11.43886         0.000275      0.001581      0.004225
      5.76313      6.38878     11.49505         0.000863      0.001416      0.000662
      0.69058      8.44857      2.98579        -0.000184     -0.001450     -0.003982
      0.99462      7.58331      7.66883         0.000733      0.003378     -0.000181
      4.74535      7.61486      5.37226        -0.000283      0.000540     -0.002244
      4.38986      5.94370      8.89906         0.001103      0.000872      0.000540
      1.41905      5.93081      4.25494        -0.001454     -0.001790      0.000571
      5.14575      5.90565      1.78157        -0.001784      0.002505      0.001483
      4.53750      8.25652      0.74450        -0.000817      0.000403      0.000306
      4.91732      3.67001     12.78007         0.000076     -0.001539      0.001175
      4.40231     11.11583     11.64184         0.002982     -0.000776      0.002535
      2.25822      7.44916     12.76916         0.000712     -0.002835      0.002614
      3.31104      7.48611      3.02295        -0.000433      0.001498      0.000205
      3.65176      8.38100      7.68701         0.001709      0.000718     -0.001690
      2.00935      3.50250      5.36712        -0.000084      0.000585      0.001423
      4.09226      9.99953      4.20831         0.005620     -0.005154     -0.001312
      5.66698      9.85860      6.41397         0.003270      0.001116      0.001394
      1.81654      2.92332      0.80048         0.000736     -0.002176      0.001403
      2.44301      0.50075      1.72215         0.002485      0.002938     -0.000957
      1.67476      9.53846     11.63297        -0.000529     -0.001395      0.000372
      2.29484      7.53661     10.18742         0.000636      0.001402     -0.000354
      2.63787      2.66392     10.09854         0.000096     -0.000823      0.001612
      0.66693      3.71246      3.07528        -0.003732      0.001684     -0.003522
      2.89554     10.70085      6.45179         0.000402      0.001190     -0.007906
      4.65424      2.87423      5.33163         0.003215      0.002301     -0.006544
      3.01693      6.12908      6.44454        -0.001252      0.000115     -0.002363
      1.40011      1.14331      4.18165        -0.001048     -0.003929      0.001899
      5.10932      1.07061      1.71647         0.001441      0.000068     -0.000948
      4.47709      3.46597      0.85589        -0.000740      0.000281      0.004324
      5.18377      8.48683     10.19971        -0.001727      0.001014     -0.000403
      5.10969      8.40881     12.75419        -0.001517      0.001840      0.004270
      5.04703      3.53986     10.23040        -0.001994      0.001263      0.002015
      3.27821      2.65926      3.07100         0.001891      0.002366      0.003497
      1.66674     10.05093      8.83391         0.001201     -0.002091      0.000156
      3.76560      3.14898     11.26813         0.000971     -0.001500     -0.004991
      6.37840      7.99451     11.30400        -0.002352     -0.002062      0.002844
      5.70795      4.40367      4.84449        -0.000672     -0.002591     -0.000434
      3.51982      6.78167      1.19907         0.003675      0.001009      0.000408
      4.63460      6.75510      7.40254         0.000722     -0.000918      0.002176
      3.06364      6.73353      4.70079         0.002359     -0.000833     -0.002480
      0.88784      9.16232      1.14780        -0.002826     -0.002515      0.001930
      5.73823      9.22909      4.68150        -0.001483      0.002953      0.001030
      3.45148      1.99209      1.26963        -0.001061     -0.000181     -0.000642
      1.97714      9.21847      7.36175        -0.008743     -0.000765     -0.000613
      3.03086      1.98966      4.82007        -0.001913     -0.001080      0.001184
      0.81208      4.38185      1.26852         0.004412      0.003789      0.001495
 -----------------------------------------------------------------------------------
    total drift:                               -0.008159     -0.020828     -0.004928
```

Strain 6 reversed is ε₆ = −1.5%.

```
point 1
DAV:  66    -0.391944393244E+03   -0.23277E-05   -0.14238E-06  9195   0.199E-02
   1 F= -.39194439E+03 E0= -.39194439E+03  d E =-.181655E-39  mag=     0.0000
  in kB     -11.79658   -11.91325   -12.33439    14.76809    -1.33628     0.12454
  largest force 251.6 meV/Å
point 2
DAV:  32    -0.391963811441E+03   -0.11958E-05   -0.10596E-05 12330   0.782E-02
   1 F= -.39196381E+03 E0= -.39196381E+03  d E =-.372454E-20  mag=     0.0000
  in kB     -12.22585   -11.91133   -12.27591     7.14083     0.39930     0.01977
  largest force 61.8 meV/Å
point 3
DAV:  40    -0.391955642016E+03    0.21631E-05   -0.10027E-05 14595   0.101E-01
   1 F= -.39195564E+03 E0= -.39195564E+03  d E =-.388733E-16  mag=     0.0000
  in kB     -12.18081   -11.97704   -11.80773     6.65189    -0.15884     0.06578
  largest force 120.9 meV/Å
point 4
DAV:  14    -0.391966296537E+03   -0.11572E-05   -0.12678E-06  8685   0.353E-02
   1 F= -.39196630E+03 E0= -.39196630E+03  d E =-.349124E-15  mag=     0.0000
  in kB     -11.93434   -12.19999   -12.08323     7.88923     0.11432     0.18747
  largest force 27.4 meV/Å
point 5
DAV:  18    -0.391966189839E+03   -0.23750E-05   -0.23503E-06 10050   0.582E-02
   1 F= -.39196619E+03 E0= -.39196619E+03  d E =-.470702E-14  mag=     0.0000
  in kB     -12.04923   -11.80611   -12.22510     7.86370    -0.27211    -0.16401
  largest force 31.6 meV/Å
point 6
DAV:  15    -0.391966599988E+03   -0.86280E-06   -0.52002E-06  9570   0.479E-02
   1 F= -.39196660E+03 E0= -.39196660E+03  d E =-.110135E-14  mag=     0.0000
  in kB     -12.10344   -12.08838   -12.26142     7.71434     0.26479     0.00854
  largest force 20.6 meV/Å
point 7
DAV:  14    -0.391966402055E+03   -0.22813E-05   -0.35340E-06  8955   0.308E-02
   1 F= -.39196640E+03 E0= -.39196640E+03  d E =-.247919E-15  mag=     0.0000
  in kB     -12.00962   -12.30478   -11.86263     7.64880     0.01842     0.11101
  largest force 29.4 meV/Å
point 8
DAV:  14    -0.391966662906E+03    0.89433E-06   -0.17185E-06  7965   0.199E-02
   1 F= -.39196666E+03 E0= -.39196666E+03  d E =-.999962E-15  mag=     0.0000
  in kB     -12.02699   -12.00976   -11.94810     7.70996     0.08200    -0.00462
  largest force 9.6 meV/Å
point 9
DAV:  14    -0.391966678217E+03    0.60274E-06   -0.13540E-06  8685   0.219E-02
   1 F= -.39196668E+03 E0= -.39196668E+03  d E =-.180338E-14  mag=     0.0000
  in kB     -12.01533   -12.03755   -12.13775     7.72924     0.01959    -0.01173
  largest force 9.7 meV/Å
point 10
DAV:  14    -0.391966594037E+03    0.15131E-05   -0.14930E-06  8610   0.250E-02
   1 F= -.39196659E+03 E0= -.39196659E+03  d E =-.280284E-14  mag=     0.0000
  in kB     -12.03197   -12.15987   -12.47973     7.73245     0.06872     0.03699
  largest force 12.1 meV/Å
point 11
DAV:  14    -0.391966614685E+03   -0.30974E-06   -0.22389E-06  8265   0.285E-02
   1 F= -.39196661E+03 E0= -.39196661E+03  d E =-.153463E-14  mag=     0.0000
  in kB     -12.06488   -12.08208   -12.36673     7.71679     0.22797     0.02134
  largest force 11.8 meV/Å
point 12
DAV:  15    -0.391966573834E+03   -0.16840E-05   -0.30318E-06  9225   0.409E-02
   1 F= -.39196657E+03 E0= -.39196657E+03  d E =-.593498E-15  mag=     0.0000
  in kB     -12.10355   -12.04528   -12.00231     7.71576     0.15860    -0.05850
  largest force 14.7 meV/Å
point 13
DAV:  14    -0.391966588269E+03    0.17186E-06   -0.13775E-06  8010   0.278E-02
   1 F= -.39196659E+03 E0= -.39196659E+03  d E =-.120396E-14  mag=     0.0000
  in kB     -12.01251   -12.02325   -11.82663     7.69341    -0.00907    -0.05797
  largest force 13.6 meV/Å
point 14
DAV:  14    -0.391966635490E+03   -0.15645E-05   -0.13500E-06  8505   0.325E-02
   1 F= -.39196664E+03 E0= -.39196664E+03  d E =-.180032E-14  mag=     0.0000
  in kB     -11.97521   -12.03285   -12.01834     7.71847     0.11945    -0.04356
  largest force 13.0 meV/Å
point 15
DAV:  14    -0.391966680037E+03    0.24689E-06   -0.71301E-07  8340   0.232E-02
   1 F= -.39196668E+03 E0= -.39196668E+03  d E =-.173655E-14  mag=     0.0000
  in kB     -12.04124   -12.07875   -12.31879     7.73793     0.11031     0.02673
  largest force 6.8 meV/Å
point 16
DAV:  14    -0.391966657289E+03    0.11435E-06   -0.88171E-07  8190   0.215E-02
   1 F= -.39196666E+03 E0= -.39196666E+03  d E =-.185619E-14  mag=     0.0000
  in kB     -12.03425   -12.03541   -12.17581     7.71554     0.17316    -0.09185
  largest force 12.0 meV/Å
point 17
DAV:  14    -0.391966675034E+03   -0.12291E-05   -0.88997E-07  7920   0.192E-02
   1 F= -.39196668E+03 E0= -.39196668E+03  d E =-.148761E-14  mag=     0.0000
  in kB     -12.04081   -12.05632   -12.06678     7.71094     0.06682    -0.03278
  largest force 8.0 meV/Å
point 18
DAV:  14    -0.391966692700E+03    0.10977E-06   -0.95643E-07  7920   0.141E-02
   1 F= -.39196669E+03 E0= -.39196669E+03  d E =-.143245E-14  mag=     0.0000
  in kB     -12.00664   -12.06430   -12.15520     7.72595     0.13217    -0.02067
  largest force 6.8 meV/Å
point 19
DAV:  14    -0.391966691963E+03    0.11253E-06   -0.27067E-07  7920   0.111E-02
   1 F= -.39196669E+03 E0= -.39196669E+03  d E =-.141869E-14  mag=     0.0000
  in kB     -11.99632   -12.05568   -12.14261     7.72536     0.13188    -0.01912
  largest force 6.9 meV/Å
```

The last point's cell, positions and forces are:

```
  volume of cell :      675.26
      direct lattice vectors                 reciprocal lattice vectors
     5.312661200 -0.039458100  0.020383100     0.188313887  0.001361297 -0.019337985
    -0.069267500  9.564807100 -0.001214700     0.000848164  0.104553711 -0.018668331
     1.348120600  2.362807200 13.294369200    -0.000288648  0.000007466  0.075247759

 POSITION                                       TOTAL-FORCE (eV/Angst)
 -----------------------------------------------------------------------------------
      1.97417      8.31608      5.36317        -0.001504      0.001582     -0.000131
      4.01194      5.17806      4.20239         0.000152     -0.001951     -0.000044
      5.42029      5.19063      6.47525        -0.000728      0.000576     -0.000209
      1.76232      7.65995      0.73473         0.003098     -0.001437     -0.001079
      2.39713      5.28934      1.72909         0.002695      0.002344      0.000797
      2.40036      2.67044     12.70155        -0.001055     -0.001812      0.002598
      3.07320      4.69826     11.46029        -0.000910     -0.000795      0.000910
      5.63602      6.29309     11.49566         0.000366     -0.000376     -0.002498
      0.53686      8.44269      2.99338         0.000686     -0.000089     -0.001157
      0.87942      7.54931      7.67683         0.000293     -0.000208      0.001106
      4.63727      7.54463      5.37753         0.001867      0.000006     -0.000301
      4.22970      5.85477      8.89581        -0.001206      0.001100      0.001301
      1.32118      5.92892      4.21945        -0.001004      0.000752     -0.000171
      5.05331      5.81987      1.74749         0.003569     -0.003680      0.000422
      4.40918      8.19310      0.70653         0.001048     -0.000719     -0.000698
      4.85899      3.59319     12.78591        -0.000900     -0.001861     -0.001591
      4.20282     11.06103     11.60992        -0.000170      0.000110     -0.001200
      2.14645      7.41772     12.76756        -0.001206      0.000244      0.000380
      3.22405      7.44164      3.01574         0.000606      0.000148      0.001344
      3.54136      8.30910      7.67128        -0.000894      0.001049      0.000039
      1.95257      3.48893      5.32050         0.000550     -0.000108     -0.000254
      3.95706      9.95915      4.24026        -0.002578      0.001060      0.000181
      5.55898      9.76438      6.42958        -0.000724     -0.000532     -0.000759
      1.77457      2.89607      0.83800        -0.004034      0.005449     -0.000971
      2.43804      0.45244      1.75754         0.000479      0.001129      0.000170
      1.54848      9.51791     11.64933         0.002334     -0.000018      0.000913
      2.17723      7.51702     10.19645         0.000959      0.001052     -0.000701
      2.57030      2.64135     10.09837        -0.001818      0.000999      0.000063
      0.57824      3.70367      3.06826        -0.000586     -0.000379      0.001601
      2.75718     10.67852      6.45070        -0.001404      0.000950      0.001549
      4.62008      2.82004      5.37557        -0.002047     -0.001628     -0.000012
      2.89615      6.07191      6.42805        -0.000150     -0.000300      0.000169
      1.38159      1.13714      4.16387        -0.000074      0.001493     -0.000370
      5.09069      0.98358      1.69079        -0.001271      0.000335     -0.000277
      4.42165      3.39896      0.82427        -0.004763     -0.002817     -0.000108
      5.07319      8.39143     10.19486         0.000916      0.002083      0.002425
      4.97290      8.31225     12.75197         0.000350      0.000074     -0.000825
      4.99198      3.50321     10.23186        -0.001661      0.002917     -0.000765
      3.27130      2.61285      3.07708         0.000487      0.000470      0.000615
      1.59949      9.99441      8.83687        -0.000532      0.000820      0.000849
      3.71007      3.10199     11.26560        -0.000537      0.000993      0.001045
      6.25776      7.89586     11.30874         0.002223     -0.000453      0.001710
      5.64256      4.33416      4.84117        -0.000590     -0.002663      0.001517
      3.41947      6.72308      1.19163        -0.001480      0.000280      0.001064
      4.51144      6.66721      7.40718        -0.000018     -0.000495      0.000638
      2.96893      6.69500      4.69269        -0.001793     -0.001499     -0.004712
      0.74625      9.14327      1.15784         0.001220      0.000533     -0.002819
      5.59855      9.15276      4.69000         0.001231     -0.000583      0.002804
      3.42034      1.93415      1.27325         0.005400     -0.001184      0.001310
      1.87230      9.16894      7.35298         0.001315      0.000457     -0.000659
      3.00506      1.96091      4.82074         0.001929     -0.003098     -0.003283
      0.74537      4.36569      1.26584         0.001866     -0.000319     -0.001926
 -----------------------------------------------------------------------------------
    total drift:                               -0.012134     -0.006346      0.065875
```

### From the stresses to their changes

With a finite basis, VASP's normal stresses carry an offset, which its energies don't, and which falls as one over the volume. It can be read from any strain that changes the volume, provided that both its cells settled and stayed in the same state. Between the two signs, Simpson's rule gives the work per volume as (σ₊ + 4σ₀ + σ₋)·ε/3, and the excess of that over the rise in energy per volume, divided by the change in relative volume, is the offset.

| strain | work (MPa) | rise in energy (MPa) | change in relative volume | offset (GPa) |
| --- | --- | --- | --- | --- |
| 1 | 24.25 | -1.27 | 0.020 | 1.276 |
| 2 | 24.44 | -1.16 | 0.020 | 1.280 |
| 3 | 24.43 | -1.72 | 0.020 | 1.307 |

Their median, 1.280 GPa, times the unstrained volume over the cell's own, is taken off every normal stress from here on. The values span 0.031 GPa. That leaves the unstrained cell with a stress of -0.059 -0.054 -0.031 0.000 -0.014 -0.002 GPa.

Strain 1. Less the offset, the relaxed stress is 0.675 0.232 -0.006 -0.003 -0.030 0.000 GPa, and the opposite strain's -0.844 -0.387 -0.143 -0.015 0.017 0.001. Half their difference is 0.759 0.310 0.068 0.006 -0.024 0.000 GPa. From the first points, with the atoms clamped, it is 1.977 1.041 0.690 0.001 0.070 0.001 GPa. The atoms relaxed away from where the strain put them. Taking half the difference between the two signs, the root mean square and the largest shift of each element are, in mÅ: F 17.6 and 35.2; V 14.7 and 19.0; Co 10.2 and 22.1.

Strain 2. Less the offset, the relaxed stress is 0.223 0.467 -0.019 -0.001 -0.010 0.003 GPa, and the opposite strain's -0.382 -0.598 -0.156 -0.011 -0.017 -0.006. Half their difference is 0.302 0.533 0.069 0.005 0.003 0.005 GPa. From the first points, with the atoms clamped, it is 1.063 2.135 0.723 0.000 -0.049 0.000 GPa. The atoms relaxed away from where the strain put them. Taking half the difference between the two signs, the root mean square and the largest shift of each element are, in mÅ: F 21.6 and 46.8; V 12.8 and 16.0; Co 10.9 and 24.8.

Strain 3. Less the offset, the relaxed stress is -0.007 -0.019 0.256 -0.019 -0.003 0.009 GPa, and the opposite strain's -0.162 -0.133 -0.483 0.014 -0.020 -0.007. Half their difference is 0.077 0.057 0.370 -0.017 0.008 0.008 GPa. From the first points, with the atoms clamped, it is 0.688 0.739 2.401 0.008 -0.109 0.001 GPa. The atoms relaxed away from where the strain put them. Taking half the difference between the two signs, the root mean square and the largest shift of each element are, in mÅ: F 28.8 and 72.1; V 37.1 and 47.2; Co 19.8 and 32.9.

Strain 4. Less the offset, the relaxed stress is -0.060 -0.068 -0.116 0.170 0.007 0.003 GPa, and the opposite strain's -0.065 -0.071 -0.037 -0.194 -0.025 -0.002. Half their difference is 0.002 0.001 -0.040 0.182 0.016 0.003 GPa. From the first points, with the atoms clamped, it is 0.000 0.001 0.010 0.854 0.006 -0.136 GPa. The atoms relaxed away from where the strain put them. Taking half the difference between the two signs, the root mean square and the largest shift of each element are, in mÅ: F 25.1 and 40.1; V 28.6 and 32.6; Co 19.6 and 34.8.

Strain 5. Less the offset, the relaxed stress is -0.079 -0.053 -0.066 0.021 0.106 -0.003 GPa, and the opposite strain's -0.041 -0.063 -0.072 -0.023 -0.147 0.003. Half their difference is -0.019 0.005 0.003 0.022 0.126 -0.003 GPa. From the first points, with the atoms clamped, it is 0.107 -0.076 -0.150 0.006 0.848 -0.003 GPa. The atoms relaxed away from where the strain put them. Taking half the difference between the two signs, the root mean square and the largest shift of each element are, in mÅ: F 37.1 and 86.3; V 46.2 and 59.6; Co 28.9 and 52.0.

Strain 6. Less the offset, the relaxed stress is -0.062 -0.045 0.001 -0.002 -0.008 0.781 GPa, and the opposite strain's -0.080 -0.075 -0.066 -0.013 0.002 -0.773. Half their difference is 0.009 0.015 0.034 0.006 -0.005 0.777 GPa. From the first points, with the atoms clamped, it is 0.006 0.002 -0.002 -0.134 -0.003 1.475 GPa. The atoms relaxed away from where the strain put them. Taking half the difference between the two signs, the root mean square and the largest shift of each element are, in mÅ: F 18.0 and 44.6; V 5.0 and 6.4; Co 9.6 and 20.0.

### Checks

The energies give a second estimate of each strain's stiffness, ε·Cε/|ε|², which owes nothing to the stresses. It can be much noisier, since the number of plane waves changes in steps with the cell, and so is only a check against gross errors. The sag is the work done on a cell, by the trapezoid rule, less its rise in energy, as a mean over the two signs. It is near zero if the response is linear, and large if the atoms or electrons fell into another state.

| strain | stiffness from the stresses (GPa) | from the energies (GPa) | mean sag (meV/atom) | largest shift of an atom (mÅ) | largest stress that the fit misses (GPa) |
| --- | --- | --- | --- | --- | --- |
| 1 | 75.9 | 80.9 | -0.020 | 37.5 | 0.008 |
| 2 | 53.3 | 56.2 | -0.012 | 47.9 | 0.006 |
| 3 | 37.0 | 41.1 | -0.017 | 74.1 | 0.010 |
| 4 | 12.1 | 14.5 | -0.022 | 44.1 | 0.005 |
| 5 | 8.4 | 10.1 | -0.015 | 88.4 | 0.005 |
| 6 | 51.8 | 51.7 | 0.001 | 47.6 | 0.007 |

To test the k-mesh, strain 1's relaxed cells were calculated again on a 5×3×2 mesh, without relaxing further. Less the offset, the stress came out, in GPa, as:

```
strain 1          0.6728 0.2314 -0.0044 -0.0042 -0.0322 0.0000
strain 1 reversed -0.8508 -0.3860 -0.1415 -0.0124 0.0160 0.0015
```

Divided by the strain's smallest component, 1%, the change in half their difference moves a constant by at most 0.27 GPa.

To test the strain's size, strain 6 was repeated at half of it.

For ε₆ = 0.75%, the points were:

```
point 1
DAV:  58    -0.391979044244E+03    0.16373E-05   -0.80686E-06 13350   0.642E-02
   1 F= -.39197904E+03 E0= -.39197904E+03  d E =-.514552E-41  mag=    -0.0001
  in kB     -12.05133   -12.18509   -12.51388    -7.36066     0.65271     0.19365
  largest force 126.3 meV/Å
point 2
DAV:  24    -0.391984182460E+03   -0.22051E-06   -0.99002E-06 13605   0.316E-02
   1 F= -.39198418E+03 E0= -.39198418E+03  d E =-.658702E-30  mag=     0.0000
  in kB     -12.15686   -12.24298   -12.45252    -3.62546    -0.06943     0.05560
  largest force 24.2 meV/Å
point 3
DAV:  15    -0.391984388291E+03   -0.20481E-05   -0.34463E-06  9210   0.254E-02
   1 F= -.39198439E+03 E0= -.39198439E+03  d E =-.315701E-26  mag=     0.0000
  in kB     -12.14386   -12.27338   -12.15438    -3.86501    -0.11702     0.14330
  largest force 13.3 meV/Å
point 4
DAV:   9    -0.391984341224E+03   -0.23461E-05   -0.12282E-05 15750   0.473E-02
   1 F= -.39198434E+03 E0= -.39198434E+03  d E =-.315650E-24  mag=     0.0000
  in kB     -12.11697   -12.16626   -11.90417    -4.01327     0.27327     0.04677
  largest force 23.0 meV/Å
point 5
DAV:  14    -0.391984392279E+03    0.30916E-06   -0.13980E-06  8775   0.350E-02
   1 F= -.39198439E+03 E0= -.39198439E+03  d E =-.688766E-22  mag=     0.0000
  in kB     -12.15527   -12.07457   -12.09221    -3.94482    -0.02281     0.02249
  largest force 14.7 meV/Å
point 6
DAV:  14    -0.391984296390E+03    0.96571E-06   -0.49689E-06  9735   0.418E-02
   1 F= -.39198430E+03 E0= -.39198430E+03  d E =-.642679E-20  mag=     0.0000
  in kB     -12.17670   -12.40182   -12.53800    -3.81454    -0.18055     0.15987
  largest force 26.6 meV/Å
point 7
DAV:  14    -0.391984445782E+03   -0.64654E-07   -0.20602E-06  8895   0.323E-02
   1 F= -.39198445E+03 E0= -.39198445E+03  d E =-.126167E-18  mag=     0.0000
  in kB     -12.17426   -12.30476   -12.68454    -3.86618     0.05358     0.10863
  largest force 10.8 meV/Å
point 8
DAV:  15    -0.391984209485E+03   -0.17977E-05   -0.58126E-06 10020   0.622E-02
   1 F= -.39198421E+03 E0= -.39198421E+03  d E =-.516251E-18  mag=     0.0000
  in kB     -12.24545   -12.24251   -12.64433    -3.98175     0.10418     0.08955
  largest force 27.2 meV/Å
point 9
DAV:  14    -0.391984490020E+03   -0.78938E-06   -0.16297E-06  8190   0.187E-02
   1 F= -.39198449E+03 E0= -.39198449E+03  d E =-.158154E-17  mag=     0.0000
  in kB     -12.19977   -12.24063   -12.44773    -3.93675    -0.09743     0.07787
  largest force 10.3 meV/Å
point 10
DAV:  14    -0.391984447515E+03   -0.22772E-05   -0.14157E-06  8685   0.234E-02
   1 F= -.39198445E+03 E0= -.39198445E+03  d E =-.162989E-17  mag=     0.0000
  in kB     -12.16816   -12.29271   -12.14786    -3.93282    -0.00329     0.10757
  largest force 11.4 meV/Å
point 11
DAV:  14    -0.391984511184E+03    0.83556E-06   -0.82285E-07  8040   0.189E-02
   1 F= -.39198451E+03 E0= -.39198451E+03  d E =-.578045E-17  mag=     0.0000
  in kB     -12.18022   -12.24674   -12.11670    -3.88827     0.02790     0.08594
  largest force 8.5 meV/Å
point 12
DAV:  14    -0.391984435078E+03    0.24735E-06   -0.15817E-06  8445   0.220E-02
   1 F= -.39198444E+03 E0= -.39198444E+03  d E =-.262528E-16  mag=     0.0000
  in kB     -12.14921   -12.17198   -12.30141    -3.87961    -0.10420     0.05634
  largest force 12.6 meV/Å
point 13
DAV:  14    -0.391984484167E+03   -0.66988E-06   -0.93275E-07  7920   0.167E-02
   1 F= -.39198448E+03 E0= -.39198448E+03  d E =-.360614E-16  mag=     0.0000
  in kB     -12.14652   -12.30426   -12.51791    -3.87562    -0.03903     0.13934
  largest force 8.2 meV/Å
point 14
DAV:  14    -0.391984473186E+03   -0.21427E-05   -0.16375E-06  8100   0.225E-02
   1 F= -.39198447E+03 E0= -.39198447E+03  d E =-.235317E-16  mag=     0.0000
  in kB     -12.17038   -12.30623   -12.32675    -3.91109    -0.02817     0.12080
  largest force 11.2 meV/Å
point 15
DAV:  14    -0.391984386132E+03   -0.22351E-05   -0.33519E-06  8730   0.319E-02
   1 F= -.39198439E+03 E0= -.39198439E+03  d E =-.181102E-16  mag=     0.0000
  in kB     -12.19566   -12.13813   -11.98738    -3.95442    -0.04956    -0.00964
  largest force 15.5 meV/Å
point 16
DAV:  14    -0.391984459160E+03    0.12253E-06   -0.95461E-07  7920   0.188E-02
   1 F= -.39198446E+03 E0= -.39198446E+03  d E =-.218057E-16  mag=     0.0000
  in kB     -12.12797   -12.17812   -11.87300    -3.88924    -0.04631     0.08900
  largest force 7.5 meV/Å
point 17
DAV:  14    -0.391984434605E+03    0.73404E-06   -0.18621E-06  8970   0.276E-02
   1 F= -.39198443E+03 E0= -.39198443E+03  d E =-.675491E-16  mag=     0.0000
  in kB     -12.10108   -12.35482   -12.31703    -3.83724    -0.05143     0.14557
  largest force 15.9 meV/Å
point 18
DAV:  14    -0.391984481053E+03    0.55865E-06   -0.10857E-06  7920   0.229E-02
   1 F= -.39198448E+03 E0= -.39198448E+03  d E =-.151301E-15  mag=     0.0000
  in kB     -12.17339   -12.27668   -12.60034    -3.88284    -0.08051     0.11447
  largest force 8.2 meV/Å
point 19
DAV:  14    -0.391984461730E+03   -0.22800E-05   -0.18774E-06  8010   0.205E-02
   1 F= -.39198446E+03 E0= -.39198446E+03  d E =-.263238E-16  mag=     0.0000
  in kB     -12.12963   -12.16171   -11.83094    -3.89694    -0.05092     0.09052
  largest force 6.4 meV/Å
point 20
DAV:  14    -0.391984464797E+03    0.45809E-07   -0.26572E-07  7920   0.812E-03
   1 F= -.39198446E+03 E0= -.39198446E+03  d E =-.278850E-16  mag=     0.0000
  in kB     -12.14480   -12.18006   -11.87026    -3.89679    -0.05281     0.08997
  largest force 6.5 meV/Å
```

For ε₆ = −0.75%, the points were:

```
point 1
DAV:  64    -0.391980289552E+03    0.20314E-07   -0.88926E-07  8055   0.212E-02
   1 F= -.39198029E+03 E0= -.39198029E+03  d E =-.194774E-34  mag=    -0.0000
  in kB     -12.07606   -12.23405   -12.44949     7.37955    -0.64210     0.17419
  largest force 124.6 meV/Å
point 2
DAV:  22    -0.391985217251E+03    0.10132E-06   -0.23161E-05 13410   0.133E-01
   1 F= -.39198522E+03 E0= -.39198522E+03  d E =-.440021E-25  mag=     0.0000
  in kB     -12.20258   -12.04034   -12.20262     3.54134     0.13866     0.04107
  largest force 29.7 meV/Å
point 3
DAV:  20    -0.391984399156E+03   -0.10741E-05   -0.13447E-06  8265   0.171E-02
   1 F= -.39198440E+03 E0= -.39198440E+03  d E =-.446009E-21  mag=     0.0000
  in kB     -12.10429   -12.17728   -12.14112     3.64166     0.03136     0.10482
  largest force 42.7 meV/Å
point 4
DAV:  11    -0.391985763644E+03   -0.22014E-05   -0.92377E-06 14415   0.469E-02
   1 F= -.39198576E+03 E0= -.39198576E+03  d E =-.612884E-19  mag=     0.0000
  in kB     -11.96009   -12.02691   -12.04300     4.10312    -0.00372     0.10647
  largest force 13.4 meV/Å
point 5
DAV:  17    -0.391985765889E+03   -0.19525E-05   -0.91912E-07  8130   0.227E-02
   1 F= -.39198577E+03 E0= -.39198577E+03  d E =-.549534E-16  mag=     0.0000
  in kB     -12.09098   -12.02424   -12.23260     3.99630    -0.13595     0.00729
  largest force 22.5 meV/Å
point 6
DAV:  14    -0.391985897233E+03   -0.14429E-05   -0.14905E-06  7965   0.259E-02
   1 F= -.39198590E+03 E0= -.39198590E+03  d E =-.536206E-16  mag=     0.0000
  in kB     -12.10231   -12.11259   -12.21578     3.85599     0.15227     0.06330
  largest force 14.8 meV/Å
point 7
DAV:  14    -0.391985635008E+03    0.38675E-06   -0.35229E-06  9210   0.308E-02
   1 F= -.39198564E+03 E0= -.39198564E+03  d E =-.452855E-16  mag=     0.0000
  in kB     -12.12440   -12.26062   -12.12724     3.84948     0.04487     0.16560
  largest force 18.8 meV/Å
point 8
DAV:  14    -0.391985904790E+03   -0.18463E-06   -0.15397E-06  8295   0.263E-02
   1 F= -.39198590E+03 E0= -.39198590E+03  d E =-.142383E-15  mag=     0.0000
  in kB     -12.09573   -12.09988   -12.12891     3.91226    -0.07878     0.07978
  largest force 11.0 meV/Å
point 9
DAV:  14    -0.391985870604E+03    0.36511E-06   -0.98289E-07  8025   0.168E-02
   1 F= -.39198587E+03 E0= -.39198587E+03  d E =-.289407E-15  mag=     0.0000
  in kB     -12.12732   -12.07445   -12.27137     3.91251     0.03687     0.03865
  largest force 11.4 meV/Å
point 10
DAV:  14    -0.391985884806E+03    0.66479E-06   -0.90879E-07  8130   0.160E-02
   1 F= -.39198588E+03 E0= -.39198588E+03  d E =-.245649E-15  mag=     0.0000
  in kB     -12.09839   -12.13792   -12.29996     3.89349     0.00565     0.08115
  largest force 13.0 meV/Å
point 11
DAV:  14    -0.391985864861E+03   -0.18883E-05   -0.13271E-06  8310   0.208E-02
   1 F= -.39198586E+03 E0= -.39198586E+03  d E =-.197768E-15  mag=     0.0000
  in kB     -12.10113   -12.21230   -12.30129     3.84625     0.03510     0.08787
  largest force 11.9 meV/Å
point 12
DAV:  14    -0.391985900229E+03   -0.34888E-06   -0.75646E-07  8100   0.129E-02
   1 F= -.39198590E+03 E0= -.39198590E+03  d E =-.264944E-15  mag=     0.0000
  in kB     -12.12483   -12.08325   -12.15211     3.88648     0.05576     0.04503
  largest force 10.4 meV/Å
point 13
DAV:  14    -0.391985891786E+03    0.12734E-06   -0.79682E-07  7920   0.151E-02
   1 F= -.39198589E+03 E0= -.39198589E+03  d E =-.253288E-15  mag=     0.0000
  in kB     -12.09583   -12.12923   -12.18273     3.89781     0.01645     0.05242
  largest force 8.1 meV/Å
point 14
DAV:  14    -0.391985868885E+03   -0.52160E-06   -0.12760E-06  7965   0.289E-02
   1 F= -.39198587E+03 E0= -.39198587E+03  d E =-.236011E-15  mag=     0.0000
  in kB     -12.07569   -12.16679   -12.20448     3.87631     0.02675     0.06343
  largest force 9.6 meV/Å
point 15
DAV:  14    -0.391985892251E+03    0.69573E-06   -0.97889E-07  8175   0.228E-02
   1 F= -.39198589E+03 E0= -.39198589E+03  d E =-.321341E-15  mag=     0.0000
  in kB     -12.12472   -12.14630   -12.29598     3.86548     0.08146     0.07372
  largest force 7.1 meV/Å
point 16
DAV:  14    -0.391985889004E+03    0.18372E-06   -0.10982E-06  8640   0.302E-02
   1 F= -.39198589E+03 E0= -.39198589E+03  d E =-.296853E-15  mag=     0.0000
  in kB     -12.07229   -12.02499   -12.17559     3.90929     0.00833    -0.01788
  largest force 9.3 meV/Å
point 17
DAV:  14    -0.391985896952E+03   -0.12734E-05   -0.14321E-06  7965   0.284E-02
   1 F= -.39198590E+03 E0= -.39198590E+03  d E =-.258592E-15  mag=     0.0000
  in kB     -12.09157   -12.18042   -12.24732     3.86736     0.05907     0.09589
  largest force 9.5 meV/Å
point 18
DAV:  14    -0.391985911485E+03   -0.22705E-06   -0.91253E-07  7920   0.157E-02
   1 F= -.39198591E+03 E0= -.39198591E+03  d E =-.253816E-15  mag=     0.0000
  in kB     -12.09260   -12.14235   -12.17983     3.87393     0.03824     0.03741
  largest force 5.9 meV/Å
point 19
DAV:  14    -0.391985911839E+03   -0.79963E-07   -0.26272E-07  7920   0.908E-03
   1 F= -.39198591E+03 E0= -.39198591E+03  d E =-.252816E-15  mag=     0.0000
  in kB     -12.09561   -12.14322   -12.18083     3.87783     0.04046     0.03926
  largest force 4.7 meV/Å
```

Less the offset, the relaxed stress is -0.066 -0.062 -0.093 0.005 -0.009 0.390 GPa, and the opposite strain's -0.071 -0.066 -0.062 -0.004 -0.004 -0.388. Half their difference is 0.002 0.002 -0.016 0.005 -0.003 0.389 GPa. Doubled, that is 0.005 0.004 -0.031 0.009 -0.005 0.777 GPa, against the whole strain's 0.009 0.015 0.034 0.006 -0.005 0.777. The difference has a part of 0.0266 GPa that is common to the three normal stresses, and at most 0.0381 GPa besides. The first is read as noise in the pressure, which any strain would have, and over a normal strain of 1% it is 2.66 GPa in a constant. The second holds noise as well as any curvature, and over the whole strain's smallest component, 1.5%, it is 2.54 GPa.

### The tensor

A least-squares fit of a tensor with the crystal's symmetry to all these stresses has 15 to spare. It leaves at most 0.99 GPa unexplained in a constant, and a standard deviation of 0.56 GPa. With the atoms relaxed it is, in GPa:

```
    75.9     30.6      7.3      0.3     -1.6      0.4
    30.6     53.3      6.3      0.2      0.3      0.8
     7.3      6.3     37.0     -2.4      0.4      1.8
     0.3      0.2     -2.4     12.1      1.3      0.3
    -1.6      0.3      0.4      1.3      8.4     -0.3
     0.4      0.8      1.8      0.3     -0.3     51.8
```

With the atoms clamped it is:

```
   197.7    105.2     68.9      0.0      7.1      0.3
   105.2    213.5     73.1      0.1     -5.0      0.1
    68.9     73.1    240.1      0.7    -10.3     -0.1
     0.0      0.1      0.7     56.9      0.4     -9.0
     7.1     -5.0    -10.3      0.4     56.6     -0.2
     0.3      0.1     -0.1     -9.0     -0.2     98.3
```

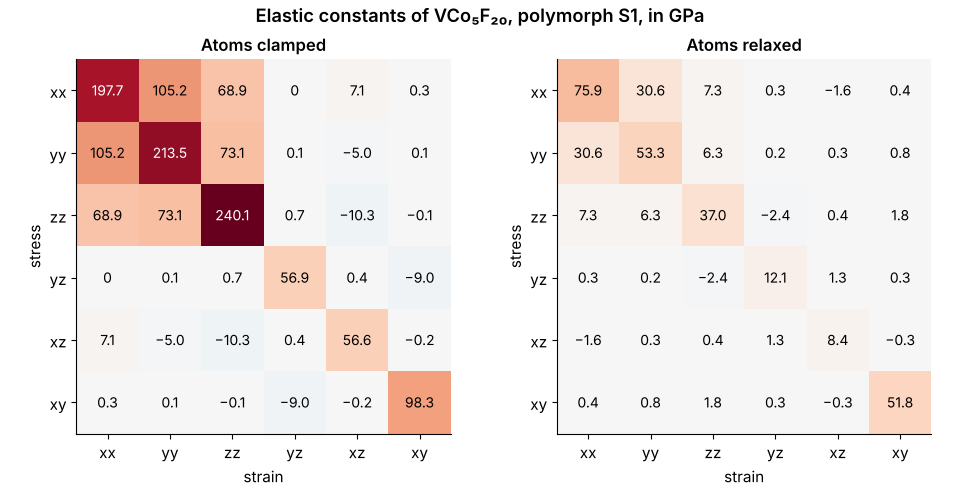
The elastic constants of polymorph S1 in GPa, with the atoms carried along by the strain (left) and after they relax (right). The atoms' own relaxation lowers the six diagonal constants by 47 to 85%.

The error bar of a constant is taken as the root of the summed squares of the fit's scatter, the change with the mesh and the change with the size of the strain, which is √(0.56² + 0.27² + 2.54²) = 2.61 GPa. A constant with an index of 1, 2 or 3 also has the noise in the pressure, which makes √(2.61² + 2.66²) = 3.73 GPa. It covers those alone, as far as the runs here test them. It leaves out the cutoff, the Fourier grids, the limit on forces, the stress left in the unstrained cell, the functional's error and the effect of temperature.

A crystal is mechanically stable if every strain costs energy, which needs all six eigenvalues to be positive in Kelvin's form, where each shear's row and column is multiplied by √2. They are 15.7, 24.2, 32.0, 36.5, 98.3 and 104.1 GPa. It is mechanically stable, since the tensor's least eigenvalue is 15.7 GPa, for a strain in the proportions ε₁ = 0.06, ε₃ = −0.06, ε₄ = −0.33, ε₅ = 1. This tests uniform strains only. The atoms relax within each strained cell's own size and symmetry, so an unstable vibration need not show.

In 6 of the 15 cells, the unstrained one among them, the relaxation stopped above the limit on forces, at up to 13 meV/Å.

### A polycrystal's moduli

The compliance is the tensor's inverse. In 1/TPa it is:

```
   17.38    -9.78    -1.87    -0.99     3.93     0.11
   -9.78    24.68    -2.25    -0.38    -2.65    -0.25
   -1.87    -2.25    28.25     5.84    -2.51    -0.98
   -0.99    -0.38     5.84    84.98   -13.12    -0.72
    3.93    -2.65    -2.51   -13.12   121.77     0.79
    0.11    -0.25    -0.98    -0.72     0.79    19.35
```

Voigt's bound gives every grain the same strain. With A = C₁₁ + C₂₂ + C₃₃ = 166.1, B = C₁₂ + C₁₃ + C₂₃ = 44.2 and D = C₄₄ + C₅₅ + C₆₆ = 72.3 GPa, the bulk modulus is (A + 2B)/9 = 28.3 GPa and the shear modulus (A − B + 3D)/15 = 22.6 GPa. Reuss's bound gives every grain the same stress. The same sums of the compliance are A′ = 70.31, B′ = -13.91 and D′ = 226.10 per TPa, so the bulk modulus is 1/(A′ + 2B′) = 23.5 GPa and the shear modulus 15/(4A′ − 4B′ + 3D′) = 14.8 GPa.

Hill's means of the two bounds are K = 25.9 GPa and G = 18.7 GPa. Young's modulus is then 9KG/(3K + G) = 45.2 GPa, and Poisson's ratio (3K − 2G)/(6K + 2G) = 0.209. The universal index of anisotropy comes from the ratios of the bounds, as 5 × 22.598/14.775 + 28.276/23.533 − 6 = 2.85, where an isotropic solid has 0. The bounds are so far apart that the means are only a rough guide.

Pugh's ratio K/G is 1.39. The larger it is, the more easily the crystal shears for its resistance to compression.

### How it depends on direction

Written with four indices, C_ijkl is the entry of Voigt's matrix, and S_ijkl is that of the compliance above, halved for each of its two pairs of indices that is a shear. Along a unit vector n, Young's modulus is 1/(S_ijkl n_i n_j n_k n_l), and the linear compressibility, by which a pressure shortens that direction, is S_ijkk n_i n_j. The shear modulus and Poisson's ratio also depend on a second direction at right angles, so the table has their ranges. The squares of the three sound speeds are the eigenvalues of C_ijkl n_j n_l over the density. The directions are those of the conventional cell.

| direction | Young's modulus (GPa) | linear compressibility (1/TPa) | shear modulus (GPa) | Poisson's ratio | sound speeds (km/s) |
| --- | --- | --- | --- | --- | --- |
| [1 0 0] | 57.4 | 5.72 | 8.2 to 51.7 | 0.11 to 0.56 | 1.53, 3.81, 4.61 |
| [0 1 0] | 40.5 | 12.64 | 11.8 to 51.7 | 0.08 to 0.41 | 1.84, 3.80, 3.88 |
| [0 0 1] | 32.8 | 24.21 | 8.0 to 13.9 | 0.05 to 0.16 | 1.54, 2.06, 3.16 |
| [1 1 0] | 65.8 | 10.54 | 12.1 to 20.0 | 0.14 to 0.17 | 1.86, 2.37, 5.06 |
| [1 −1 0] | 64.6 | 11.48 | 9.5 to 20.3 | 0.08 to 0.17 | 1.69, 2.39, 4.99 |
| [1 0 1] | 27.7 | 20.30 | 10.1 to 18.2 | 0.10 to 0.34 | 1.96, 2.58, 3.17 |
| [1 0 −1] | 27.1 | 23.44 | 10.9 to 13.8 | 0.07 to 0.30 | 1.91, 2.27, 3.07 |
| [0 1 1] | 28.3 | 21.00 | 12.4 to 18.0 | 0.14 to 0.26 | 2.27, 2.62, 3.32 |
| [0 1 −1] | 34.1 | 19.50 | 10.3 to 14.2 | 0.07 to 0.27 | 2.06, 2.36, 3.27 |
| [1 1 1] | 31.9 | 18.79 | 10.8 to 20.8 | 0.03 to 0.37 | 1.95, 2.38, 3.93 |
| [1 1 −1] | 34.3 | 18.89 | 10.0 to 17.1 | 0.00 to 0.35 | 1.82, 2.57, 3.46 |
| [1 −1 1] | 28.5 | 17.19 | 11.7 to 19.2 | 0.00 to 0.51 | 1.86, 2.66, 3.52 |
| [1 −1 −1] | 25.6 | 20.84 | 13.6 to 20.2 | 0.04 to 0.42 | 2.15, 2.63, 3.46 |

Over all directions, given as Cartesian unit vectors, Young's modulus runs from 23.1 GPa along (-0.55, 0.26, 0.80) to 99.0 GPa along (0.76, 0.65, -0.01), and the linear compressibility runs from 5.67 per TPa along (1.00, 0.07, 0.02) to 24.57 per TPa along (-0.04, 0.19, 0.98). The shear modulus runs from 7.9 to 51.7 GPa, and Poisson's ratio from -0.14 to 0.64. For some directions of pull it widens sideways, with a negative Poisson's ratio.

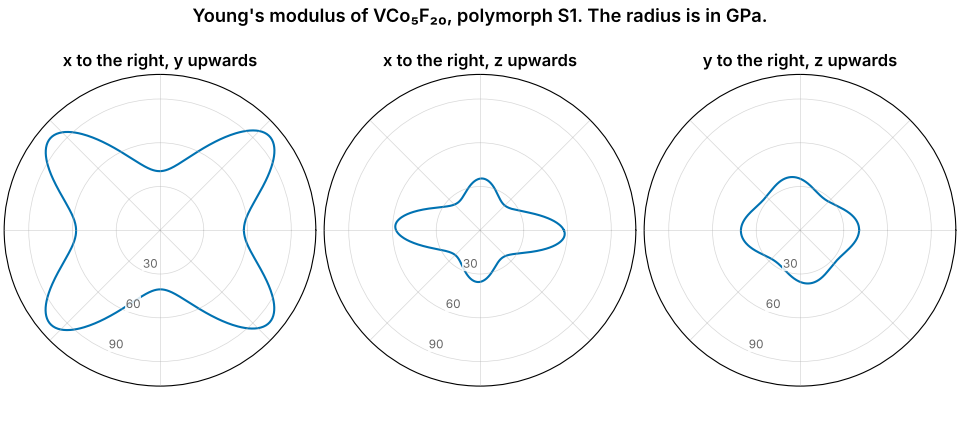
Young's modulus of polymorph S1 along each direction in the three Cartesian planes. An isotropic solid would give three equal circles. Over all directions, in these planes or not, it runs from 23.1 to 99.0 GPa.

### Sound and the Debye temperature

With the standard atomic masses, the cell's 1451.15 u in 675.30 Å³ make a density ρ of 3.568 g/cm³. In a polycrystal the longitudinal speed is √((K + 4G/3)/ρ) = 3.774 km/s and the transverse √(G/ρ) = 2.288 km/s. With these as v_l and v_t, Debye's mean speed is v = [(2/v_t³ + 1/v_l³)/3]^(−1/3) = 2.529 km/s. Averaging the single crystal's own 1/v³ over directions gives 2.359 km/s instead. With 52 atoms in the cell, Debye's wave number is k_D = (6π² N/V)^(1/3) = 1.6583 per Å, and the Debye temperature is ħ k_D v/k_B = 320 K. It governs the lattice's heat capacity at low temperatures, and ignores the optical branches.

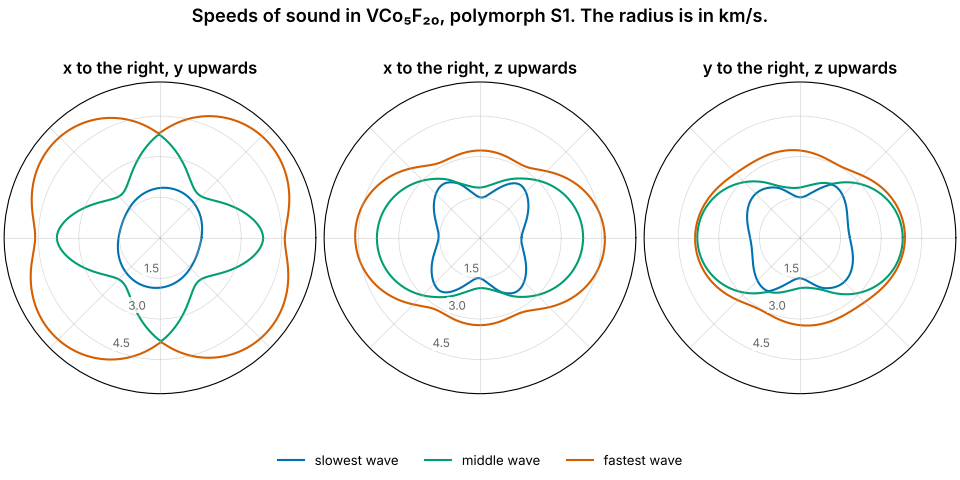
The phase speeds of the three sound waves of polymorph S1 along each direction in the three Cartesian planes. In these planes the slowest falls to 1.49 km/s, and the fastest reaches 5.33 km/s.

For error bars, the working above was repeated on 1,000 tensors. In each, every independent constant was shifted by a Gaussian draw with a standard deviation of 2.61 GPa. The noise in the pressure, 2.66 GPa, was drawn once for all the constants whose indices are both at most 3, and separately for each that has one such index. 19 of those tensors were unstable, and were left out. Half the range that holds the middle 68% of the results gives K = 25.9 ± 3.2 GPa, G = 18.7 ± 1.8 GPa, a Young's modulus of 45.2 ± 4.0 GPa, a Poisson's ratio of 0.209 ± 0.036, a longitudinal speed of 3.77 ± 0.17 km/s, a transverse speed of 2.29 ± 0.12 km/s and a Debye temperature of 320 ± 16 K. These leave out the uncertainty of Hill's mean itself, which the bounds put within ±2.4 GPa for K and ±3.9 GPa for G.

### Films

A film that is held to a substrate has an equal strain e in its plane and no stress on its faces. Its energy per volume is M e², where M is the plane's biaxial modulus, and its strain along the normal is proportional to e. The tensor gives these for the low-index planes:

| plane | biaxial modulus (GPa) | normal strain over e | energy at a misfit of 2% (meV/atom) |
| --- | --- | --- | --- |
| (1 0 0) | 42.1 | -0.50 | 1.4 |
| (0 1 0) | 49.7 | -0.74 | 1.6 |
| (0 0 1) | 92.4 | -0.38 | 3.0 |
| (1 1 0) | 54.3 | -0.29 | 1.8 |
| (1 0 1) | 38.3 | -0.71 | 1.2 |
| (1 0 −1) | 40.3 | -0.74 | 1.3 |
| (1 −1 0) | 57.6 | -0.22 | 1.9 |
| (0 1 1) | 54.6 | -0.78 | 1.8 |
| (0 1 −1) | 54.8 | -0.77 | 1.8 |
| (1 1 1) | 53.5 | -0.32 | 1.7 |
| (1 1 −1) | 51.8 | -0.52 | 1.7 |
| (1 −1 1) | 51.8 | -0.52 | 1.7 |
| (1 −1 −1) | 54.9 | -0.44 | 1.8 |

### How far to trust it

These are the constants of a perfect crystal at 0 K without vibrations. Warming usually softens a crystal, and pores soften a polycrystal much more. No error bar here covers the functional's own error. The cell has no centre of inversion, so a strain may polarise it. These constants are at zero electric field, and the sound speeds leave out the stiffening that such a polarisation would bring.

## Compression and biaxial strain of VCo5F20, polymorph S1

The elastic constants hold for small strains. These calculations go further, to see how the crystal stiffens under pressure, which of its bonds give way, and what it would cost to hold it to a substrate.

The runs' final points are from VASP's build patched-r10.

### The set-up

The settings and the unstrained structure are those of the elastic constants: VASP with plane waves up to 600 eV and r²SCAN+rVV10 with a Hubbard U of 3.3 eV on Co's d shell (fitted to HSE06's moment in polymorph S9), in a cell of 52 atoms with a 4×2×2 k-mesh. There is no spin–orbit coupling. The spins are in the lowest collinear order that was found for this structure. Normal stresses first have the finite basis's offset taken off, which the strained cells put at 1.280 GPa, with tension positive, times the unstrained volume over the cell's own. The unstrained cell keeps a stress of -0.059 -0.054 -0.031 0.000 -0.014 -0.002 GPa, with tension positive and in the order xx, yy, zz, yz, xz, xy. All pressures, stresses and energies here are counted from the unstrained cell's. A gap is the least over the k-mesh, whose points are in the calculated cell's reciprocal vectors, so the true one may be smaller, or none. A relaxation starts from a guess in the open learned potential PET-OMat, as far as that stays near the start, and DFT takes it to forces under 10 meV/Å, or 20 after eight points. One that doesn't get there may end by repeating its best geometry. For each point the listings have VASP's last cycle, its energy in eV and its stress, and then the largest force. The stress is in kbar, in the order xx, yy, zz, xy, yz, zx, and is positive in compression, so a tenth of the mean of the first three is a pressure in GPa. The unstrained cell's last point was:

```
DAV:  14    -0.391991071641E+03   -0.13244E-06   -0.15280E-07  7920   0.870E-03
   1 F= -.39199107E+03 E0= -.39199107E+03  d E =-.356285E-19  mag=     0.0000
  in kB     -12.21234   -12.25945   -12.49168     0.01561    -0.00180     0.14285
```

The levels, in eV, are:

```
on the mesh  k = 0.5000 0.0000 0.0000  spin 2  highest filled -1.7445  lowest empty 0.7530
on the mesh  k = 0.0000 0.0000 0.0000  spin 1  highest filled -1.8173  lowest empty 0.7143
```

The gap is 0.7143 − (-1.7445) = 2.4588 eV.

### Under pressure

At each pressure the cell and the atoms relax to the least enthalpy, E + PV. The cell keeps its atoms and whatever symmetry it has, so a transition that needs a larger or less symmetric one would not show. Space groups are those found within 0.01 Å.

At a target of 1.50 GPa the points were:

```
point 1
DAV:   5    -0.389520823180E+03   -0.41717E-06   -0.29648E-06  8160   0.279E-02
   1 F= -.38952082E+03 E0= -.38952082E+03  d E =-.811793E-25  mag=     0.0000
  in kB      96.45988    65.90753    84.58249    -0.04421    -0.22864     4.50656
  largest force 1479.9 meV/Å
point 2
DAV:  43    -0.390946393722E+03    0.15593E-05   -0.81773E-06 10900   0.458E-02
   1 F= -.39094639E+03 E0= -.39094639E+03  d E =-.781347E-28  mag=    -0.0000
  in kB      47.23255    26.58692    32.12449     0.10380    -0.49595     0.15368
  largest force 565.2 meV/Å
point 3
DAV:  34    -0.391473343315E+03   -0.12898E-05   -0.56004E-06 10900   0.512E-02
   1 F= -.39147334E+03 E0= -.39147334E+03  d E =-.626352E-15  mag=     0.0000
  in kB      20.34093    11.36331     7.59033    -0.23143    -0.43001    -1.19996
  largest force 203.2 meV/Å
point 4
DAV:  35    -0.391706151985E+03   -0.20768E-05   -0.25166E-05 15760   0.685E-02
   1 F= -.39170615E+03 E0= -.39170615E+03  d E =-.357196E-99  mag=     0.0000
  in kB       4.45574     2.78489    -2.39843     0.35997    -0.38290    -0.68663
  largest force 359.2 meV/Å
point 5
DAV:  38    -0.391800273053E+03   -0.67856E-06   -0.37189E-06 10010   0.500E-02
   1 F= -.39180027E+03 E0= -.39180027E+03  d E =-.770862E-91  mag=    -0.0000
  in kB      -3.02754    -1.60313    -2.94110     0.08517    -0.35647    -0.09161
  largest force 389.7 meV/Å
point 6
DAV:  39    -0.391806538372E+03    0.27091E-06   -0.62570E-06 11900   0.341E-02
   1 F= -.39180654E+03 E0= -.39180654E+03  d E =-.224221E-73  mag=    -0.0000
  in kB      -3.43766     0.02730    -0.10307     0.10982     0.57864    -0.43496
  largest force 624.2 meV/Å
point 7
DAV:  28    -0.391817577504E+03   -0.94454E-06   -0.94471E-06 12080   0.326E-02
   1 F= -.39181758E+03 E0= -.39181758E+03  d E =-.169877E-77  mag=    -0.0000
  in kB       1.18475     1.48433     1.03558     0.61019    -0.23404     0.50531
  largest force 201.8 meV/Å
point 8
DAV:  13    -0.391810284087E+03    0.19977E-05   -0.25659E-05 19070   0.902E-02
   1 F= -.39181028E+03 E0= -.39181028E+03  d E =-.122699E-81  mag=    -0.0000
  in kB       2.28482     2.70308     2.50695    -0.06191     0.34417     0.23071
  largest force 279.7 meV/Å
point 9
DAV:  20    -0.391820895670E+03   -0.12550E-05   -0.16546E-05 13760   0.365E-02
   1 F= -.39182090E+03 E0= -.39182090E+03  d E =-.400409E-75  mag=    -0.0000
  in kB       2.50349     2.84052     2.45043    -0.13336    -0.19123    -0.12175
  largest force 134.6 meV/Å
point 10
DAV:  21    -0.391824745783E+03   -0.17475E-05   -0.15617E-05 13820   0.326E-02
   1 F= -.39182475E+03 E0= -.39182475E+03  d E =-.249745E-71  mag=    -0.0000
  in kB       0.75563     0.37705     1.18185     0.29055     0.17729     0.12529
  largest force 125.6 meV/Å
point 11
DAV:  12    -0.391824100954E+03    0.20368E-05   -0.24526E-05 18260   0.787E-02
   1 F= -.39182410E+03 E0= -.39182410E+03  d E =-.431477E-72  mag=    -0.0000
  in kB       1.17504     1.51107     1.08680     0.05340    -0.02241     0.39806
  largest force 49.4 meV/Å
point 12
DAV:  21    -0.391818602008E+03   -0.26688E-07   -0.46451E-06  9950   0.331E-02
   1 F= -.39181860E+03 E0= -.39181860E+03  d E =-.109980E-71  mag=    -0.0000
  in kB       2.33948     2.41190     2.39250     0.14283     0.13419     0.37856
  largest force 82.8 meV/Å
point 13
DAV:  14    -0.391828984094E+03   -0.50160E-06   -0.38771E-06  9380   0.420E-02
   1 F= -.39182898E+03 E0= -.39182898E+03  d E =-.137093E-69  mag=    -0.0000
  in kB       1.80705     1.57249     1.84181     0.14992    -0.02206     0.17228
  largest force 66.1 meV/Å
point 14
DAV:  14    -0.391835882086E+03   -0.11953E-05   -0.47327E-06  9340   0.404E-02
   1 F= -.39183588E+03 E0= -.39183588E+03  d E =-.203552E-67  mag=    -0.0000
  in kB       2.04414     2.20295     1.71356    -0.24942     0.16625     0.05441
  largest force 95.3 meV/Å
point 15
DAV:  12    -0.391831347412E+03    0.17080E-06   -0.24945E-06  8750   0.310E-02
   1 F= -.39183135E+03 E0= -.39183135E+03  d E =-.199421E-68  mag=    -0.0000
  in kB       1.91655     1.84995     1.67335     0.05314     0.00467     0.13623
  largest force 17.3 meV/Å
```

The last point's cell, positions and forces are:

```
  volume of cell :      641.36
      direct lattice vectors                 reciprocal lattice vectors
     5.270977966  0.002158379  0.015407215     0.189775636 -0.000167349 -0.019655474
     0.005815415  9.384780004 -0.023754646     0.000011546  0.106507736 -0.018870673
     1.344687015  2.296689136 12.963538124    -0.000225528  0.000195366  0.077128216

 POSITION                                       TOTAL-FORCE (eV/Angst)
 -----------------------------------------------------------------------------------
      2.00146      8.19300      5.25945        -0.002738      0.000238     -0.000002
      3.97410      5.05986      4.08990        -0.001994      0.002250      0.001584
      5.40340      5.07346      6.42716        -0.001820      0.001097     -0.002957
      1.79852      7.47605      0.61005         0.004237     -0.000873     -0.002464
      2.45109      5.17159      1.70766         0.000606      0.000925     -0.002916
      2.41457      2.62269     12.28624         0.003729     -0.001976      0.000537
      3.16234      4.64181     11.08760         0.002151     -0.003555     -0.002796
      5.75811      6.11399     11.10909         0.000368     -0.005126     -0.002675
      0.59634      8.25990      2.87937         0.000276      0.002599      0.001028
      0.90484      7.40929      7.53659        -0.005742     -0.001086      0.001574
      4.63626      7.41320      5.27004        -0.000430      0.001855      0.000557
      4.18701      5.73888      8.77706        -0.000737      0.001521     -0.001207
      1.30272      5.81237      4.13923         0.002959      0.003740      0.001297
      5.09465      5.77744      1.73032        -0.000907     -0.001635     -0.001008
      4.41967      8.08929      0.62116        -0.000481     -0.002139      0.001382
      4.90568      3.46945     12.39881         0.000480      0.001695     -0.001661
      4.23947     10.78513     11.16568        -0.001198      0.012472     -0.004905
      2.23655      7.27553     12.40579         0.001637     -0.002964     -0.000720
      3.22331      7.34914      2.93942         0.001330     -0.001500     -0.001122
      3.54249      8.21492      7.54996        -0.006462      0.002995      0.000065
      1.97718      3.45294      5.31349        -0.002449      0.001285      0.000112
      3.94177      9.78497      4.09283         0.000798     -0.000886      0.001665
      5.52140      9.65967      6.28298        -0.002358      0.000381      0.000573
      1.77788      2.81057      0.73106         0.001214     -0.000574     -0.001873
      2.45164      0.42663      1.68224         0.000820     -0.000120     -0.001428
      1.55776      9.35369     11.32422         0.001151     -0.001063     -0.000726
      2.26497      7.41501      9.84822         0.002697      0.000485     -0.000528
      2.63791      2.66230      9.64929        -0.000170      0.000236      0.008324
      0.61845      3.59703      3.00593        -0.000954      0.000579      0.003327
      2.78543      1.14826      6.39533        -0.002406      0.001024     -0.001693
      4.60787      2.76266      5.31904        -0.004071     -0.001846      0.000031
      2.88382      5.95493      6.33183        -0.001204      0.001568      0.002403
      1.33967      1.14982      4.06619        -0.002397     -0.002091      0.000618
      5.10077      1.03291      1.65610        -0.002366     -0.000331     -0.003312
      4.41197      3.39498      0.75216         0.000591     -0.002167     -0.000446
      5.05536      8.21632      9.88565        -0.000224      0.003004     -0.001500
      5.00077      8.08209     12.40397         0.000724     -0.000057     -0.000548
      5.08550      3.39896      9.86836        -0.001017      0.003189     -0.007099
      3.25344      2.60756      2.98834         0.000221     -0.000909     -0.000032
      1.49459      9.89946      8.68775        -0.002119      0.000674     -0.001019
      3.76151      3.03782     10.86030        -0.005712     -0.011371      0.011690
      6.28644      7.75473     10.96209         0.006527      0.001695      0.002983
      5.60277      4.26382      4.76567         0.000459      0.000529      0.002222
      3.45255      6.61407      1.14102         0.002311     -0.000015      0.000283
      4.49773      6.56416      7.30258         0.001580      0.001411     -0.003687
      2.95992      6.57532      4.60087         0.000176     -0.000460      0.001539
      0.82492      8.97238      1.04155         0.001646     -0.001192      0.005228
      5.59427      9.01760      4.55951         0.002843     -0.001577     -0.001113
      3.43008      1.91545      1.19715         0.002623     -0.004936     -0.000072
      1.87003      9.05392      7.23876         0.003672      0.006507     -0.001324
      2.96714      1.95342      4.73027         0.003243     -0.000164      0.005707
      0.79398      4.27887      1.22093        -0.001112     -0.003340     -0.003900
 -----------------------------------------------------------------------------------
    total drift:                                0.007551      0.033359     -0.041292
```

The levels, in eV, are:

```
on the mesh  k = 0.5000 0.0000 0.0000  spin 2  highest filled -1.2690  lowest empty 1.2044
on the mesh  k = 0.0000 0.0000 0.5000  spin 1  highest filled -1.3322  lowest empty 1.1583
```

The gap is 1.1583 − (-1.2690) = 2.4273 eV.

At a target of 4.00 GPa the points were:

```
point 1
DAV:  62    -0.389127670129E+03   -0.59369E-06   -0.14656E-05 13080   0.832E-02
   1 F= -.38912767E+03 E0= -.38912767E+03  d E =-.169405E-92  mag=     0.0000
  in kB     119.91315    91.23871   107.94701    -0.29746     0.39815     4.23087
  largest force 1189.5 meV/Å
point 2
DAV:  41    -0.390592362629E+03   -0.67959E-06   -0.46871E-06 10730   0.273E-02
   1 F= -.39059236E+03 E0= -.39059236E+03  d E =-.548915E-48  mag=    -0.0000
  in kB      64.93116    45.99742    49.75574     0.06352    -0.68143     0.33769
  largest force 410.2 meV/Å
point 3
DAV:  33    -0.391092164397E+03   -0.14702E-05   -0.22317E-05 13140   0.143E-01
   1 F= -.39109216E+03 E0= -.39109216E+03  d E =-.425729E-21  mag=     0.0000
  in kB      39.27201    31.67651    27.27931     0.07068    -0.94372    -1.02129
  largest force 218.0 meV/Å
point 4
DAV:  38    -0.391254835483E+03   -0.40758E-06   -0.26527E-06  9030   0.209E-02
   1 F= -.39125484E+03 E0= -.39125484E+03  d E =-.147161E-25  mag=    -0.0000
  in kB      27.20263    27.05078    22.77588     0.09938    -0.52726    -0.51213
  largest force 264.9 meV/Å
point 5
DAV:  33    -0.391282647590E+03   -0.16522E-05   -0.51572E-06 11140   0.507E-02
   1 F= -.39128265E+03 E0= -.39128265E+03  d E =-.153866E-18  mag=    -0.0000
  in kB      24.06995    25.01015    23.55540     0.45902    -1.08167     0.50150
  largest force 457.7 meV/Å
point 6
DAV:  37    -0.391243880398E+03   -0.12047E-05   -0.18387E-05 13290   0.828E-02
   1 F= -.39124388E+03 E0= -.39124388E+03  d E =-.322910E-22  mag=    -0.0000
  in kB      23.88415    25.40270    26.22259     0.21357    -0.28470     0.64336
  largest force 149.1 meV/Å
point 7
DAV:  24    -0.391237811381E+03   -0.70012E-06   -0.46303E-06 10350   0.263E-02
   1 F= -.39123781E+03 E0= -.39123781E+03  d E =-.420009E-20  mag=    -0.0000
  in kB      26.05845    26.64879    26.10096     0.00665    -0.16616     0.09912
  largest force 110.4 meV/Å
point 8
DAV:  35    -0.391218774050E+03   -0.23632E-05   -0.12442E-05 10490   0.396E-02
   1 F= -.39121877E+03 E0= -.39121877E+03  d E =-.581860E-19  mag=    -0.0000
  in kB      27.54450    26.79820    26.25854     0.09654    -0.03786     0.35540
  largest force 200.5 meV/Å
point 9
DAV:  19    -0.391232336672E+03   -0.22176E-05   -0.40696E-06 10110   0.422E-02
   1 F= -.39123234E+03 E0= -.39123234E+03  d E =-.367515E-18  mag=    -0.0000
  in kB      26.29528    26.45201    26.09053     0.10477    -0.19338     0.27546
  largest force 16.4 meV/Å
point 10
DAV:  19    -0.391223814426E+03   -0.31784E-06   -0.54155E-06 10270   0.255E-02
   1 F= -.39122381E+03 E0= -.39122381E+03  d E =-.740089E-17  mag=    -0.0000
  in kB      26.37409    26.12298    26.11662     0.00729     0.02108     0.24438
  largest force 50.1 meV/Å
point 11
DAV:  19    -0.391216035342E+03   -0.53461E-06   -0.56919E-06 11480   0.339E-02
   1 F= -.39121604E+03 E0= -.39121604E+03  d E =-.473050E-17  mag=    -0.0000
  in kB      26.61153    26.26150    26.28240     0.07960    -0.05215     0.41358
  largest force 56.5 meV/Å
point 12
DAV:  11    -0.391217097850E+03   -0.10174E-05   -0.58136E-06 12470   0.382E-02
   1 F= -.39121710E+03 E0= -.39121710E+03  d E =-.105063E-16  mag=    -0.0000
  in kB      26.88487    26.71451    26.53348     0.09161    -0.06575     0.07145
  largest force 16.2 meV/Å
```

The last point's cell, positions and forces are:

```
  volume of cell :      604.87
      direct lattice vectors                 reciprocal lattice vectors
     5.213490011  0.005438980  0.018311055     0.191882110 -0.000489462 -0.020359458
     0.011807575  9.213532114 -0.110219498    -0.000048459  0.108316241 -0.018376160
     1.339337382  2.133404603 12.571585586    -0.000279909  0.000950359  0.079413005

 POSITION                                       TOTAL-FORCE (eV/Angst)
 -----------------------------------------------------------------------------------
      1.97944      8.07219      5.08810        -0.002715      0.002470      0.000127
      3.89793      4.92273      3.95897        -0.002560     -0.001292      0.000744
      5.33975      4.95192      6.31455         0.000909     -0.006538     -0.010900
      1.78396      7.25330      0.44971         0.006235     -0.001766     -0.005967
      2.45461      5.01295      1.66572        -0.000813     -0.002851      0.003213
      2.43228      2.39642     11.78745         0.000432     -0.004296     -0.000867
      3.19631      4.42399     10.66999        -0.005957      0.001656      0.006526
      5.81393      5.77515     10.62423        -0.003305     -0.004449      0.010904
      0.58838      8.06850      2.69912         0.000399      0.000853     -0.003526
      0.88022      7.27014      7.30024         0.001141      0.002261     -0.000269
      4.57926      7.25499      5.11329        -0.002542     -0.000656     -0.000235
      4.07863      5.53322      8.55447         0.004734      0.004212      0.000719
      1.24303      5.70936      3.98898        -0.000551      0.002783     -0.000644
      5.07428      5.66781      1.66134         0.002889     -0.003483      0.004791
      4.34881      7.92818      0.47036        -0.003297     -0.003114     -0.001253
      4.92957      3.20184     11.93897        -0.000970     -0.002769      0.000547
      4.21696     10.39115     10.54476         0.001870      0.008435     -0.004178
      2.28679      6.97836     11.94709         0.001710     -0.002758      0.004684
      3.18171      7.22922      2.81462         0.000282      0.001714     -0.003478
      3.48822      8.11849      7.34684         0.006617     -0.001563     -0.001546
      1.97216      3.41406      5.21981         0.002895     -0.004213     -0.001555
      3.86106      9.58515      3.89981        -0.008121      0.006594     -0.001261
      5.41907      9.52268      6.07382        -0.002870      0.001387     -0.001075
      1.75728      2.67987      0.62348         0.000939      0.002089     -0.002517
      2.44881      0.34917      1.61447         0.003357      0.004133     -0.001323
      1.53908      9.04995     10.93137         0.001103     -0.000364     -0.005040
      2.29016      7.20544      9.41384         0.008735     -0.003951      0.005407
      2.74418      2.56191      9.08956         0.007442      0.007160      0.006536
      0.60454      3.46312      2.90805        -0.002536      0.002222      0.003794
      2.73687      1.18100      6.33687        -0.003935     -0.003020      0.003830
      4.56940      2.67494      5.24005        -0.004928     -0.007804      0.000975
      2.80263      5.82798      6.18716        -0.006826     -0.000886      0.002861
      1.30062      1.14171      3.95177        -0.001077      0.002259     -0.002233
      5.08419      1.00545      1.59854        -0.002270      0.001267      0.002333
      4.36852      3.31548      0.63723         0.003389      0.003194      0.002110
      4.97431      7.90489      9.52517         0.009901     -0.009905     -0.002982
      4.96883      7.68225     11.97640         0.001655     -0.004870     -0.001984
      5.17848      3.21370      9.44510         0.008235      0.010956     -0.004563
      3.21876      2.56390      2.87980         0.003076      0.001865     -0.010245
      1.29411      9.77033      8.47509         0.000143     -0.001228      0.004969
      3.81391      2.84225     10.37394        -0.009107     -0.010629     -0.008206
      6.25183      7.44701     10.54958        -0.009888      0.004727      0.002913
      5.52665      4.16933      4.65138        -0.007160      0.002446      0.001738
      3.42763      6.45443      1.05622         0.002651      0.005188      0.005285
      4.41557      6.44479      7.14023        -0.005846      0.011269     -0.002699
      2.90188      6.44353      4.46330        -0.000585      0.002076      0.001149
      0.83166      8.76650      0.84811         0.004256     -0.004645     -0.007861
      5.52087      8.84137      4.36858         0.003473     -0.006605      0.000085
      3.41164      1.83560      1.11591        -0.005605     -0.006069      0.008737
      1.80782      8.94167      7.05932         0.005226      0.006411     -0.006642
      2.92247      1.91810      4.63108        -0.001324     -0.001944      0.005083
      0.80522      4.15135      1.14607         0.001093      0.002042      0.002987
 -----------------------------------------------------------------------------------
    total drift:                               -0.006274     -0.046681     -0.029989
```

The levels, in eV, are:

```
on the mesh  k = 0.5000 0.0000 0.0000  spin 2  highest filled -0.7098  lowest empty 1.7625
on the mesh  k = 0.0000 0.0000 0.5000  spin 1  highest filled -0.7607  lowest empty 1.7126
```

The gap is 1.7126 − (-0.7098) = 2.4224 eV.

At a target of 7.00 GPa the points were:

```
point 1
DAV:  75    -0.387634787030E+03   -0.35901E-05   -0.35538E-05 10950   0.680E-02
   1 F= -.38763479E+03 E0= -.38763479E+03  d E =-.287924E-19  mag=     0.0004
  in kB     148.56923   130.73271   139.91789     3.34232    -3.49184     0.93675
  largest force 1444.0 meV/Å
point 2
DAV:   5    -0.389592534309E+03   -0.17314E-06   -0.33629E-06  8250   0.258E-02
   1 F= -.38959253E+03 E0= -.38959253E+03  d E =-.979714E-56  mag=    -0.0000
  in kB     100.53010    73.15865    79.52219    -0.71128    -0.26974     2.47670
  largest force 855.4 meV/Å
point 3
DAV:  40    -0.390335106985E+03    0.19870E-05   -0.19614E-06  8010   0.442E-02
   1 F= -.39033511E+03 E0= -.39033511E+03  d E =-.827115E-16  mag=     0.0000
  in kB      62.99577    52.81657    48.35116     0.14175    -1.24379    -1.33121
  largest force 212.2 meV/Å
point 4
DAV:  34    -0.390374576694E+03   -0.21792E-05   -0.74914E-06 11900   0.742E-02
   1 F= -.39037458E+03 E0= -.39037458E+03  d E =-.178611E-32  mag=     0.0000
  in kB      59.02208    55.86498    50.45374     0.00832    -1.37875    -0.71845
  largest force 204.9 meV/Å
point 5
DAV:  32    -0.390328668057E+03   -0.22314E-05   -0.90782E-06 11330   0.526E-02
   1 F= -.39032867E+03 E0= -.39032867E+03  d E =-.155025E-30  mag=     0.0000
  in kB      56.86014    56.59893    54.37753     0.38177    -1.62981     0.06193
  largest force 153.6 meV/Å
point 6
DAV:  34    -0.390234936074E+03   -0.25585E-05   -0.40624E-06  9690   0.389E-02
   1 F= -.39023494E+03 E0= -.39023494E+03  d E =-.146525E-26  mag=     0.0000
  in kB      54.67520    55.96978    56.28438    -0.35571    -0.16040     0.65208
  largest force 180.0 meV/Å
point 7
DAV:  31    -0.390173526175E+03   -0.16140E-05   -0.11639E-05 11170   0.840E-02
   1 F= -.39017353E+03 E0= -.39017353E+03  d E =-.505522E-22  mag=     0.0000
  in kB      54.51670    55.65074    56.55594    -0.07436    -0.18794     0.33256
  largest force 177.1 meV/Å
point 8
DAV:  30    -0.390243263381E+03    0.35171E-06   -0.71940E-06 11230   0.431E-02
   1 F= -.39024326E+03 E0= -.39024326E+03  d E =-.101435E-21  mag=     0.0000
  in kB      55.94500    56.28863    55.90950     0.09543    -0.49505     0.10472
  largest force 81.0 meV/Å
point 9
DAV:  24    -0.390214343862E+03   -0.18756E-05   -0.65272E-06 12050   0.377E-02
   1 F= -.39021434E+03 E0= -.39021434E+03  d E =-.888874E-22  mag=    -0.0000
  in kB      56.54912    55.85619    55.60142    -0.15570    -0.20872     0.15369
  largest force 70.8 meV/Å
point 10
DAV:  31    -0.390208160629E+03   -0.73720E-07   -0.34052E-06  9330   0.235E-02
   1 F= -.39020816E+03 E0= -.39020816E+03  d E =-.783235E-20  mag=    -0.0000
  in kB      55.33035    55.97520    54.91138     0.05126     0.03865     0.25564
  largest force 115.6 meV/Å
point 11
DAV:  19    -0.390209767168E+03   -0.17579E-05   -0.15148E-05 12530   0.258E-02
   1 F= -.39020977E+03 E0= -.39020977E+03  d E =-.117999E-19  mag=    -0.0000
  in kB      55.73652    55.70137    55.59236     0.02816    -0.01718     0.40099
  largest force 67.1 meV/Å
point 12
DAV:  13    -0.390226127178E+03   -0.14911E-05   -0.12507E-05 12450   0.595E-02
   1 F= -.39022613E+03 E0= -.39022613E+03  d E =-.195257E-19  mag=    -0.0000
  in kB      55.99162    55.78416    55.64075     0.01512    -0.14885     0.09450
  largest force 75.0 meV/Å
point 13
DAV:  19    -0.390220819142E+03   -0.42700E-06   -0.93138E-06 13510   0.435E-02
   1 F= -.39022082E+03 E0= -.39022082E+03  d E =-.908191E-20  mag=    -0.0000
  in kB      55.76110    55.61300    55.40427     0.01656    -0.02928     0.20106
  largest force 34.9 meV/Å
point 14
DAV:  10    -0.390213707537E+03    0.17713E-05   -0.10242E-05 14150   0.526E-02
   1 F= -.39021371E+03 E0= -.39021371E+03  d E =-.233051E-19  mag=    -0.0000
  in kB      55.54729    55.50339    55.25523     0.02806     0.05303     0.23024
  largest force 16.8 meV/Å
```

The last point's cell, positions and forces are:

```
  volume of cell :      575.47
      direct lattice vectors                 reciprocal lattice vectors
     5.160929318  0.003222494  0.006559570     0.193789845 -0.000617136 -0.020382709
     0.007808568  9.068057168 -0.200317046    -0.000046148  0.109886782 -0.017675684
     1.295220248  1.971754119 12.254685294    -0.000104484  0.001796557  0.081323423

 POSITION                                       TOTAL-FORCE (eV/Angst)
 -----------------------------------------------------------------------------------
      1.96062      7.96475      4.92363         0.000739      0.000062     -0.002043
      3.83352      4.80271      3.83029        -0.000032      0.001155      0.000097
      5.29520      4.84479      6.19593        -0.000232      0.001147      0.006244
      1.75630      7.06852      0.30266         0.000691      0.000688     -0.003819
      2.44192      4.87352      1.60801        -0.000871     -0.001922      0.001812
      2.36648      2.19897     11.39920        -0.000028     -0.000614     -0.003246
      3.16456      4.24228     10.36399         0.003320      0.003493      0.002019
      5.78770      5.45548     10.21852        -0.001564      0.009920      0.004384
      0.57068      7.89825      2.53804         0.001615     -0.000397     -0.003659
      0.85711      7.14821      7.06642         0.000908     -0.000563      0.003675
      4.52548      7.11438      4.95388         0.000589      0.000389     -0.002019
      3.97162      5.31356      8.32153         0.000242     -0.001029     -0.003112
      1.19287      5.61591      3.84322        -0.000726      0.000896      0.000519
      5.03404      5.56131      1.57213         0.002147     -0.002267     -0.001320
      4.26468      7.78375      0.32340        -0.004396     -0.004282     -0.003921
      4.87081      2.93330     11.55742        -0.000509     -0.002004      0.003939
      4.06626     10.04714      9.98633        -0.003892      0.002094     -0.005488
      2.27687      6.68363     11.57040        -0.002582      0.002658      0.000068
      3.13566      7.11999      2.68356         0.001013     -0.004395     -0.003538
      3.44738      8.02307      7.15289         0.005716     -0.001174     -0.001954
      1.96831      3.37608      5.12422         0.000351      0.000339      0.001904
      3.79027      9.40873      3.70982        -0.001222     -0.001452     -0.001091
      5.33243      9.39609      5.87619        -0.000009     -0.001788     -0.001745
      1.72040      2.55623      0.54757        -0.001903     -0.001270      0.003784
      2.42873      0.27874      1.56730         0.000523     -0.001353     -0.001213
      1.48193      8.75076     10.60027        -0.002093      0.001077     -0.004985
      2.26981      6.96868      9.06868        -0.005986     -0.007180      0.014012
      2.69336      2.52110      8.67091        -0.003449      0.005582      0.000036
      0.57898      3.34735      2.82176         0.001346     -0.002091      0.004833
      2.70068      1.19413      6.26582         0.001059     -0.002712     -0.002888
      4.53452      2.59945      5.16106         0.002639      0.001223      0.001344
      2.73488      5.71437      6.03965         0.000256      0.002531     -0.001922
      1.26847      1.12550      3.85479         0.000421     -0.000085     -0.001551
      5.04675      0.96746      1.55177        -0.002373     -0.001479     -0.000944
      4.31812      3.22427      0.52247        -0.001805     -0.003444      0.001826
      4.87690      7.60772      9.20332         0.010438     -0.001994     -0.002123
      4.88784      7.32114     11.60315         0.001326      0.003841     -0.006686
      5.13969      3.03095      9.08261        -0.005499      0.005872      0.003128
      3.18026      2.51927      2.77870         0.001493     -0.000346     -0.001812
      1.17934      9.61858      8.29906         0.010064     -0.008752     -0.006456
      3.75505      2.67058      9.98284        -0.005073      0.011042     -0.002336
      6.17739      7.13981     10.19848         0.012329      0.002784     -0.001514
      5.46088      4.08460      4.53563         0.001478     -0.010411     -0.006263
      3.38627      6.31256      0.95980         0.000430      0.008983      0.001507
      4.34141      6.32688      6.98680        -0.003157      0.003070     -0.004439
      2.85159      6.32812      4.32208        -0.000211     -0.002404      0.003289
      0.81301      8.58889      0.68053         0.000007      0.000868      0.009450
      5.45031      8.68127      4.18523        -0.000003     -0.001743      0.001800
      3.37884      1.75411      1.04159        -0.000407      0.000149      0.004908
      1.76076      8.83293      6.88619        -0.009502     -0.000470      0.008230
      2.88836      1.88113      4.53604        -0.000276     -0.004715      0.000212
      0.79713      4.03458      1.08102        -0.003339      0.002472     -0.000930
 -----------------------------------------------------------------------------------
    total drift:                                0.009362     -0.029915     -0.023238
```

The levels, in eV, are:

```
on the mesh  k = 0.5000 0.0000 0.0000  spin 2  highest filled -0.1871  lowest empty 2.2589
on the mesh  k = 0.0000 0.0000 0.0000  spin 1  highest filled -0.2412  lowest empty 2.2120
```

The gap is 2.2120 − (-0.1871) = 2.3991 eV.

Together, the points are:

| pressure (GPa) | volume (Å³/atom) | energy (meV/atom) | a, b, c (Å) | space group | gap (eV) | cell's moment (μB) | largest atom's moment (μB) | Co–F (Å) | V–F (Å) |
| --- | --- | --- | --- | --- | --- | --- | --- | --- | --- |
| 0.000 | 12.987 | 0.00 | 5.3127, 9.5648, 13.5734 | P1 | 2.459 | 0.00 | 3.10 | 1.9087 | 1.8021 |
| 1.481 | 12.334 | 3.07 | 5.2710, 9.3848, 13.2339 | P1 | 2.427 | 0.00 | 3.09 | 1.9028 | 1.8000 |
| 4.052 | 11.632 | 14.88 | 5.2135, 9.2142, 12.8215 | P1 | 2.422 | 0.00 | 3.09 | 1.8945 | 1.7965 |
| 6.998 | 11.067 | 34.18 | 5.1609, 9.0703, 12.4797 | P1 | 2.399 | 0.00 | 3.09 | 1.8863 | 1.7928 |

By 7.00 GPa the crystal's lengths have changed by -5.19% on average, and its mean bond lengths by -1.17% for Co–F and -0.52% for V–F. The columns of bonds follow the same pairs of atoms at every pressure, those that at rest are within 1.2 times an atom's nearest distance and under 1 Å longer than the sum of the covalent radii, or else under 1.1 times that sum, counting only a cation's distances to anions. No kind of bond shortens nearly as much as the cell, so the volume is lost largely by bending or from the spaces between the polyhedra.

The Birch–Murnaghan equation of third order is P = (3K/2)(x⁷ − x⁵)[1 + (3/4)(K′ − 4)(x² − 1)], with x = (V₀/V)^(1/3). With V₀ held at 12.987 Å³/atom, a fit to 4 points gives K = 24.1 ± 0.8 GPa and K′ = 7.80 ± 0.55, where the error bars are the standard errors of the fit. It returns the pressures 0.000 1.513 4.024 7.007 GPa, and misses none by more than 0.032. A single crystal under pressure has the same stress everywhere, so K should equal Reuss's bound from the elastic tensor, which is 23.5 GPa.

The parabola through the three points nearest to zero pressure gives the gap a slope of -28.3 ± 16.3 meV/GPa. Against the logarithm of the volume the slope, which is the gap's deformation potential, is +0.86 ± 0.40 eV. The error bar is the largest change as further points join the fit.

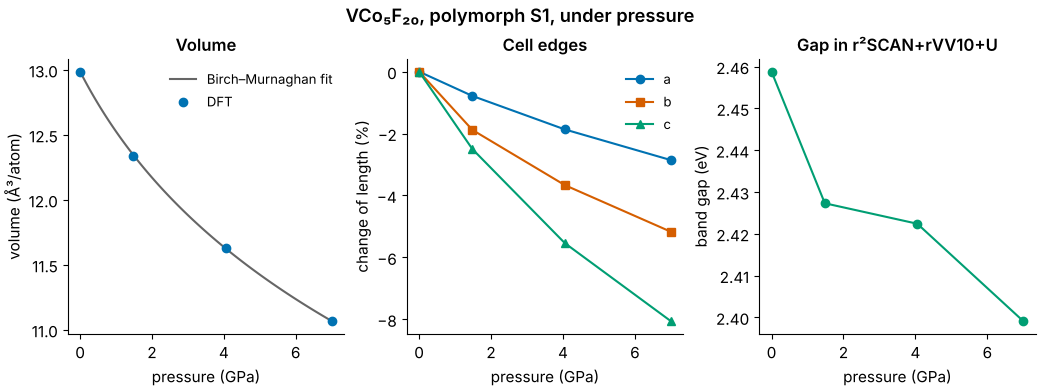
The volume of polymorph S1 against pressure (left), and the change in its cell's edges (middle) and its gap in DFT (right). That is the conventional P1 cell of these runs, whose a, b and c at rest are 5.31, 9.56 and 13.57 Å. At 7.00 GPa the volume is 14.8% smaller than at rest.

### As a strained film

The (0 0 1) planes are the lattice's most widely spaced, with the normal (0.00, 0.00, 1.00), and are the one orientation tried for a film. That plane is stretched or squeezed equally in all directions, as a substrate would hold it, with a positive misfit for a stretch, while the atoms, the thickness and the tilt of the cell's third axis relax. The cell is bulk crystal, with no surface or interface.

At a misfit of -2.0% the points were:

```
point 1
DAV:  74    -0.391430837923E+03    0.23393E-05   -0.13576E-05 14020   0.103E-01
   1 F= -.39143084E+03 E0= -.39143084E+03  d E =-.862250E-86  mag=    -0.0000
  in kB      54.97060    57.58486    18.88815     0.01603    -0.10861     1.11809
  largest force 1265.8 meV/Å
point 2
DAV:  43    -0.391687290215E+03   -0.20928E-05   -0.19820E-05 15120   0.122E-01
   1 F= -.39168729E+03 E0= -.39168729E+03  d E =-.731352E-30  mag=    -0.0000
  in kB       8.18243     6.01602   -28.53832    -0.02209    -0.09507    -1.20457
  largest force 509.8 meV/Å
point 3
DAV:  71    -0.391189881092E+03   -0.24340E-05   -0.15312E-05 15730   0.153E-01
   1 F= -.39118988E+03 E0= -.39118988E+03  d E =-.356598E-85  mag=    -0.0000
  in kB      -5.17085   -20.88944   -10.36692     0.39582     0.32894    -1.78884
  largest force 1591.2 meV/Å
point 4
DAV:  45    -0.391794982089E+03   -0.24565E-05   -0.90540E-06 11770   0.709E-02
   1 F= -.39179498E+03 E0= -.39179498E+03  d E =-.277574E-45  mag=    -0.0000
  in kB       8.53678     4.49812   -13.53703     0.14670    -0.05949    -0.37409
  largest force 384.0 meV/Å
point 5
DAV:  40    -0.391773370749E+03   -0.60415E-06   -0.17514E-05 13580   0.369E-02
   1 F= -.39177337E+03 E0= -.39177337E+03  d E =-.519904E-24  mag=     0.0000
  in kB      10.70100     6.59018   -10.64434     0.03272     0.32250    -0.17326
  largest force 544.8 meV/Å
point 6
DAV:  36    -0.391820781657E+03   -0.52640E-06   -0.14559E-06  8800   0.442E-02
   1 F= -.39182078E+03 E0= -.39182078E+03  d E =-.112311E-29  mag=    -0.0000
  in kB       9.16404     5.08570   -13.25819     0.16897    -0.01298    -0.27846
  largest force 98.7 meV/Å
point 7
DAV:  33    -0.391824327207E+03   -0.19614E-05   -0.12326E-05 12540   0.390E-02
   1 F= -.39182433E+03 E0= -.39182433E+03  d E =-.888817E-29  mag=    -0.0000
  in kB       8.67900     4.64144   -13.19809    -0.00056     0.01199    -0.24101
  largest force 248.3 meV/Å
point 8
DAV:  37    -0.391806859053E+03   -0.44153E-06   -0.26531E-06  9840   0.201E-02
   1 F= -.39180686E+03 E0= -.39180686E+03  d E =-.117779E-34  mag=    -0.0000
  in kB       8.75541     2.77150   -10.59152    -0.02259     0.85434     0.74956
  largest force 320.5 meV/Å
point 9
DAV:  34    -0.391831071420E+03   -0.24368E-05   -0.19103E-05 14100   0.154E-01
   1 F= -.39183107E+03 E0= -.39183107E+03  d E =-.214440E-27  mag=    -0.0000
  in kB       8.73209     4.25535   -12.75199     0.17185    -0.15648    -0.17342
  largest force 54.2 meV/Å
point 10
DAV:  33    -0.391831777531E+03   -0.14732E-05   -0.33836E-06 10160   0.568E-02
   1 F= -.39183178E+03 E0= -.39183178E+03  d E =-.962960E-28  mag=    -0.0000
  in kB       9.03391     4.16699   -12.32696    -0.00402     0.32926     0.24153
  largest force 113.0 meV/Å
point 11
DAV:  35    -0.391831311793E+03   -0.13827E-05   -0.69059E-06 10870   0.250E-02
   1 F= -.39183131E+03 E0= -.39183131E+03  d E =-.156217E-26  mag=    -0.0000
  in kB       8.48130     3.15664   -12.71614     0.02040     0.20480     0.52986
  largest force 109.2 meV/Å
point 12
DAV:  31    -0.391833927742E+03   -0.79809E-06   -0.47575E-06 10360   0.784E-02
   1 F= -.39183393E+03 E0= -.39183393E+03  d E =-.272618E-26  mag=     0.0000
  in kB       8.81118     4.06259   -12.63608     0.03811     0.23517     0.15176
  largest force 57.9 meV/Å
point 13
DAV:  21    -0.391834139616E+03   -0.13459E-06   -0.14265E-05 13660   0.301E-02
   1 F= -.39183414E+03 E0= -.39183414E+03  d E =-.102783E-25  mag=    -0.0000
  in kB       8.67788     3.83300   -12.67467     0.11276    -0.08769     0.10927
  largest force 78.6 meV/Å
point 14
DAV:  14    -0.391835178451E+03   -0.20252E-05   -0.47003E-06 10340   0.486E-02
   1 F= -.39183518E+03 E0= -.39183518E+03  d E =-.741708E-26  mag=    -0.0000
  in kB       8.41749     3.77579   -13.27896     0.15118     0.03529     0.12519
  largest force 59.6 meV/Å
point 15
DAV:  16    -0.391831436859E+03   -0.18336E-05   -0.16251E-05 15350   0.466E-02
   1 F= -.39183144E+03 E0= -.39183144E+03  d E =-.141658E-33  mag=    -0.0000
  in kB       9.02949     3.44498   -11.84721     0.12778     0.02832     0.62621
  largest force 131.6 meV/Å
point 16
DAV:  11    -0.391835557938E+03   -0.23787E-05   -0.69935E-06 12290   0.508E-02
   1 F= -.39183556E+03 E0= -.39183556E+03  d E =-.231468E-27  mag=    -0.0000
  in kB       8.51240     3.62838   -13.02641     0.09025     0.12596     0.15064
  largest force 26.8 meV/Å
point 17
DAV:   9    -0.391834797402E+03   -0.18535E-05   -0.16025E-05 16670   0.580E-02
   1 F= -.39183480E+03 E0= -.39183480E+03  d E =-.224197E-27  mag=    -0.0000
  in kB       8.71258     3.69490   -12.54230     0.09902    -0.02923     0.27085
  largest force 64.1 meV/Å
point 18
DAV:  11    -0.391835628684E+03   -0.21041E-05   -0.27726E-06  9090   0.269E-02
   1 F= -.39183563E+03 E0= -.39183563E+03  d E =-.702188E-27  mag=    -0.0000
  in kB       8.61938     3.78296   -12.83488     0.10664     0.03975     0.19760
  largest force 11.9 meV/Å
```

The last point's cell, positions and forces are:

```
  volume of cell :      654.85
      direct lattice vectors                 reciprocal lattice vectors
     5.206469530  0.000377241  0.004667931     0.192085384 -0.000028505 -0.018571300
     0.002375659  9.373530556  0.010184152     0.000008961  0.106703614 -0.018617824
     1.298016774  2.341777434 13.421963025    -0.000066811 -0.000080953  0.074525335

 POSITION                                       TOTAL-FORCE (eV/Angst)
 -----------------------------------------------------------------------------------
      1.98368      8.17559      5.41318        -0.004090      0.005347      0.000012
      3.91147      5.06135      4.18810        -0.000024     -0.000198     -0.001185
      5.33650      5.07821      6.54567         0.000889     -0.000367     -0.003372
      1.74128      7.47521      0.70273        -0.000920      0.003767     -0.003958
      2.42851      5.16040      1.76345        -0.002096     -0.000100      0.000329
      2.34068      2.68395     12.83734        -0.003589     -0.001464      0.007576
      3.03695      4.68761     11.56544        -0.003758     -0.001837     -0.001134
      5.57588      6.19383     11.60298        -0.002523     -0.001052     -0.001512
      0.57985      8.27626      3.01130         0.003628      0.004552     -0.010427
      0.89374      7.40614      7.75914         0.001098     -0.002651      0.001762
      4.58857      7.41337      5.40676         0.004716      0.004635      0.000656
      4.14952      5.72467      8.98904        -0.000155     -0.002339      0.001952
      1.27534      5.81771      4.25112         0.001174      0.008416     -0.003000
      5.03835      5.80019      1.79600         0.003703     -0.004821     -0.001787
      4.34335      8.11816      0.70352         0.006784      0.002993     -0.001038
      4.79894      3.56401     12.91849        -0.001572     -0.000538     -0.003290
      4.18668     10.84127     11.75402        -0.001397     -0.003797      0.003367
      2.15912      7.31854     12.90556        -0.000619     -0.001700      0.000675
      3.17737      7.31818      3.03464         0.002406      0.004083     -0.001147
      3.50064      8.18119      7.74646         0.001593      0.000857      0.001920
      1.96704      3.45684      5.42428         0.003161      0.004070     -0.000228
      3.87731      9.77037      4.23129         0.003263     -0.005755      0.000277
      5.45356      9.64077      6.44071        -0.000907     -0.002650      0.001129
      1.72153      2.80517      0.78787        -0.003554      0.003744      0.000335
      2.43261      0.42583      1.77603        -0.006847     -0.002381     -0.001062
      1.55225      9.40247     11.75668        -0.002085      0.000619      0.001761
      2.19414      7.40701     10.31715         0.004668     -0.000113      0.001101
      2.52023      2.63004     10.22138        -0.000577     -0.002609     -0.001095
      0.61327      3.62694      3.08117        -0.000701      0.002099      0.002877
      2.74520      1.14018      6.51047        -0.000971      0.002769     -0.003449
      4.56925      2.76879      5.41912        -0.003747     -0.007174      0.001345
      2.85233      5.94994      6.46446        -0.000085      0.000983      0.003343
      1.30532      1.15920      4.17076        -0.002471     -0.001138      0.001217
      5.03974      1.06578      1.74521         0.001654     -0.002745      0.001805
      4.31917      3.42435      0.80645         0.002116      0.000236     -0.000027
      4.96504      8.28582     10.32497         0.003619      0.001055     -0.002943
      4.91070      8.20359     12.88946         0.000152     -0.002807     -0.002781
      4.95619      3.45837     10.36904        -0.000895     -0.002392      0.002979
      3.21187      2.60216      3.08076        -0.000623     -0.001207      0.005203
      1.52042      9.87990      8.92196         0.001229     -0.000786      0.000724
      3.65914      3.08390     11.39198        -0.002581     -0.004605     -0.003009
      6.17145      7.80837     11.42360         0.001073      0.000925     -0.007921
      5.53521      4.26980      4.85565         0.001425      0.002649      0.002408
      3.39876      6.62326      1.20628         0.001880      0.002214     -0.000843
      4.43899      6.52049      7.49388        -0.000792      0.000650      0.001727
      2.93251      6.58332      4.72717        -0.000809      0.001315     -0.001186
      0.79907      8.98112      1.17234         0.000024     -0.001188      0.002828
      5.52949      9.00196      4.70558         0.001042      0.000231      0.003486
      3.37116      1.93196      1.27754        -0.000536     -0.001625     -0.000040
      1.84190      9.05619      7.44821        -0.003027     -0.000551      0.001029
      2.92907      1.95046      4.83379         0.001346      0.000666      0.004131
      0.76638      4.29063      1.28156        -0.000693      0.001720     -0.001518
 -----------------------------------------------------------------------------------
    total drift:                               -0.067681      0.003322     -0.007108
```

The levels, in eV, are:

```
on the mesh  k = 0.5000 0.0000 0.5000  spin 1  highest filled -1.4516  lowest empty 1.0255
on the mesh  k = 0.0000 0.0000 0.0000  spin 1  highest filled -1.5145  lowest empty 1.0004
```

The gap is 1.0004 − (-1.4516) = 2.4520 eV.

The stress that the unstrained cell keeps does work on any strain, which would favour one sign. So the strain energy is the energy less V₀ σ₀:ε, where ε is the whole strain of the relaxed cell. Together, the points are:

| misfit (%) | energy (meV/atom) | strain energy (meV/atom) | from the elastic tensor (meV/atom) | mean tension in the plane (GPa) | strain along the normal (%) | space group | gap (eV) | cell's moment (μB) | largest atom's moment (μB) |
| --- | --- | --- | --- | --- | --- | --- | --- | --- | --- |
| -2.0 | 2.99 | 2.82 | 3.00 | -1.884 | 0.97 | P1 | 2.452 | 0.00 | 3.09 |
| 0.0 | 0.00 | 0.00 | 0.00 | 0.000 | 0.00 | P1 | 2.459 | 0.00 | 3.10 |

The elastic tensor gives this plane a biaxial modulus M of 92.4 GPa, an energy of M e² per volume, and a strain along the normal of -0.38 e. The strain energies depart from that as the response stops being linear.

A strain can split a band edge or change which band it is, so the gap's slope is given for each side that is shown, from the unstrained point and the nearest other. For each 1% by which the misfit rises it is +3 meV when squeezed.

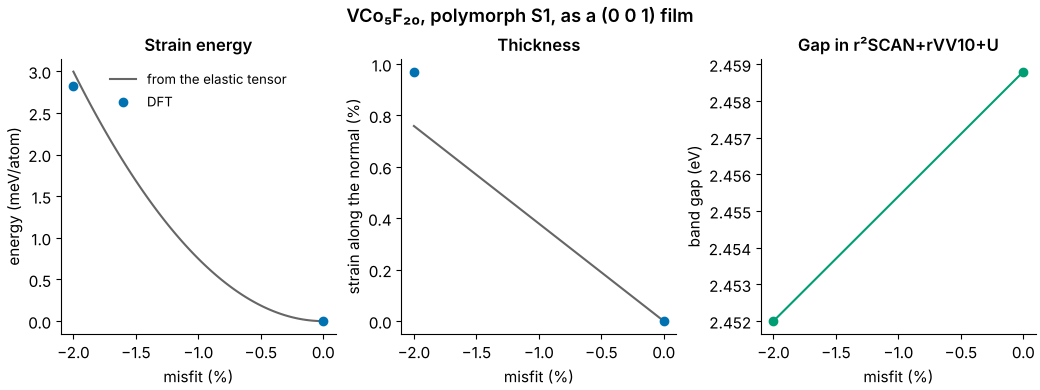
The strain energy of polymorph S1 when its (0 0 1) plane is stretched or squeezed equally in all directions (left), and its strain along the normal (middle) and its gap in DFT (right). The grey lines are what the elastic tensor predicts.

### Runs that are left out

The relaxation at a misfit of +2% did not finish, and is left out. Its last point was:

```
DAV: 105    -0.391732896463E+03   -0.14837E-04   -0.97480E-06  9195   0.621E-02
   1 F= -.39173290E+03 E0= -.39173290E+03  d E =-.425919E-19  mag=    -0.0002
  in kB     -37.66106   -27.85898   -16.96001     0.29022     1.62065    -1.93976
```

The last point's cell, positions and forces are:

```
  volume of cell :      700.54
      direct lattice vectors                 reciprocal lattice vectors
     5.418927468  0.000392442  0.018232427     0.184603382 -0.000065564 -0.019323238
     0.002554324  9.756071479 -0.008699736     0.000055304  0.102483635 -0.018643089
     1.388150139  2.410220054 13.253430382    -0.000253918  0.000067362  0.075466509

 POSITION                                       TOTAL-FORCE (eV/Angst)
 -----------------------------------------------------------------------------------
      2.08139      8.48342      5.32032        -0.025642      0.001915      0.018439
      4.16544      5.33796      4.21243        -0.049568      0.049813     -0.013187
      5.57795      5.32978      6.46080         0.018265      0.018245     -0.047970
      1.99887      7.86512      0.71715         0.134817     -0.102142      0.054980
      2.30648      5.44353      1.67231        -0.183783     -0.195271     -0.062292
      2.46873      2.78729     12.66584         0.010569     -0.015046      0.011681
      3.13303      4.77902     11.35862         0.059839     -0.230322     -0.008293
      5.78345      6.45612     11.46318         0.033944      0.132975     -0.019992
      0.62122      8.64658      2.98147         0.026389      0.008417     -0.091625
      0.97286      7.72172      7.58449         0.012266      0.023202      0.026829
      4.78024      7.75062      5.32734         0.013507      0.006652      0.011675
      4.46605      6.09385      8.86217        -0.006257     -0.003817      0.001097
      1.44909      6.00305      4.27188        -0.021628     -0.034175      0.000294
      5.03964      5.96947      1.75533        -0.128572      0.092481     -0.086722
      4.72306      8.35400      0.72267         0.173379      0.258810      0.048129
      4.94160      3.78051     12.74096        -0.073663     -0.102698     -0.173394
      4.42017     11.37501     11.66040        -0.070891      0.056497     -0.059712
      2.19858      7.51564     12.70455        -0.031664     -0.000744      0.013646
      3.32205      7.60169      3.00849         0.022534     -0.038350      0.018874
      3.68894      8.50314      7.61854         0.017452     -0.002530      0.004036
      1.95885      3.50594      5.30531         0.067357     -0.054545      0.023293
      4.15625     10.23460      4.23826         0.080042     -0.046289      0.012733
      5.77396      9.98822      6.40208         0.041030     -0.019295      0.033976
      1.90093      2.96701      0.81416         0.330187     -0.229735      0.109194
      2.37719      0.48649      1.71540        -0.301926     -0.166303     -0.054976
      1.65990      9.62256     11.59051        -0.039728     -0.056086      0.015160
      2.17965      7.62250     10.10282         0.002869     -0.006243      0.038407
      2.70246      2.63827     10.05804         0.012999     -0.005219      0.053969
      0.60994      3.78930      3.06439         0.005508      0.042940      0.005599
      2.89564     10.87247      6.44192         0.025469      0.091823     -0.161148
      4.65960      2.94849      5.31059         0.117328      0.099031     -0.015864
      3.06784      6.24616      6.42976        -0.014915      0.047624     -0.059748
      1.47146      1.12882      4.18698        -0.115045     -0.103723      0.014008
      5.07377      1.05080      1.67393        -0.393333      0.320689     -0.059326
      4.62709      3.49967      0.85216         0.222681      0.149278      0.056627
      5.19959      8.58826     10.19950         0.078473     -0.018199     -0.006601
      5.14730      8.49094     12.72343         0.006715      0.021632      0.059802
      5.09578      3.58210     10.21291        -0.167182     -0.050221      0.030125
      3.31473      2.69439      3.03856        -0.039556     -0.071957      0.355306
      1.70710     10.12261      8.80529        -0.009915      0.024996      0.005683
      3.79602      3.18126     11.23328         0.228764      0.232595      0.055693
      6.41793      8.05672     11.26362        -0.055696     -0.041058     -0.009572
      5.78496      4.45753      4.83604        -0.086492     -0.011180      0.053037
      3.51528      6.88960      1.17758        -0.025175     -0.009033     -0.017771
      4.70274      6.88190      7.35177         0.017628     -0.066553     -0.062701
      3.08714      6.84423      4.68308         0.039977     -0.050557     -0.029292
      0.80722      9.37123      1.13861         0.227935     -0.321232     -0.041967
      5.79296      9.37896      4.67213        -0.005601      0.125416     -0.007069
      3.47337      2.01512      1.27057         0.025179      0.055150      0.001881
      2.00819      9.33918      7.30428        -0.086650     -0.042940     -0.064011
      3.07551      2.00450      4.81790        -0.054140      0.069798     -0.042202
      0.76354      4.45187      1.26099        -0.066080      0.165485      0.061262
 -----------------------------------------------------------------------------------
    total drift:                               -0.046106      0.010631     -0.081092
```

### How far to trust it

The error bars are those of the fits, and leave out the functional's error and the effect of temperature. These runs follow this polymorph alone, in its own cell and symmetry, so they would miss most transitions. These gaps are those of r²SCAN+rVV10+U, which are usually too small, so their changes mean more than their sizes.

## The polymorphs of VCo5F20 under pressure

Pressure favours the denser polymorph, since its free energy rises at a rate equal to its volume. All are counted from S9, which has the lowest free energy at 300 K in the polymorphs' ranking, though it need not have the lowest static energy. To first order, one that lies ΔF above it and differs in volume by ΔV overtakes it at P = −ΔF/ΔV, where one GPa times one Å³ is 6.2415 meV. The static energy ΔE gives a second estimate, without vibrations or the orderings' entropy.

No new runs are needed for this. A static energy is that of the polymorph's lowest state, as it was relaxed for the ranking in r²SCAN+rVV10 without a U and with spins started parallel, with no spin–orbit coupling, and a volume is the mean over its states by their shares at 300 K. The free energies are those of the polymorphs' ranking, which adds the learned potential's harmonic vibrations and the orderings' entropy to DFT's energies. A relaxation settles a volume only roughly, so a ΔV within a chosen 0.5%, here 0.058 Å³/atom, is taken to leave the crossing unresolved.

| polymorph | volume (Å³/atom) | ΔV (Å³/atom) | ΔF at 300 K (meV/atom) | static ΔE (meV/atom) | crossing at 300 K (GPa) | static crossing (GPa) |
| --- | --- | --- | --- | --- | --- | --- |
| S9 | 11.622 | 0.000 | 0.00 | 0.00 | — | — |
| S2 | 12.961 | +1.339 | +3.91 | +5.08 | none | none |
| S1 | 12.972 | +1.350 | +4.37 | +5.57 | none | none |
| S3 | 13.113 | +1.491 | +5.26 | +6.61 | none | none |
| S4 | 13.106 | +1.484 | +5.90 | +7.68 | none | none |
| S5 | 13.074 | +1.452 | +8.12 | +9.61 | none | none |
| S6 | 13.083 | +1.461 | +8.31 | +9.89 | none | none |
| S10 | 13.042 | +1.420 | +9.04 | +11.74 | none | none |
| S8 | 13.325 | +1.703 | +10.26 | +12.44 | none | none |
| S80 | 12.517 | +0.895 | +12.13 | +18.60 | none | none |
| S58 | 13.122 | +1.500 | +15.09 | +21.87 | none | none |
| S50 | 12.868 | +1.246 | +15.84 | +23.43 | none | none |
| S46 | 12.826 | +1.204 | +16.05 | +22.71 | none | none |
| S63 | 13.143 | +1.521 | +16.25 | +23.43 | none | none |
| S108 | 12.998 | +1.376 | +17.65 | +24.70 | none | none |
| S85 | 13.211 | +1.589 | +18.76 | +25.85 | none | none |
| S65 | 13.166 | +1.544 | +19.85 | +27.05 | none | none |
| S95 | 13.556 | +1.934 | +20.24 | +27.28 | none | none |
| S502 | 12.208 | +0.586 | +22.61 | +25.86 | none | none |
| S259 | 12.898 | +1.276 | +24.93 | +33.07 | none | none |
| S591 | 12.287 | +0.665 | +27.12 | +30.09 | none | none |

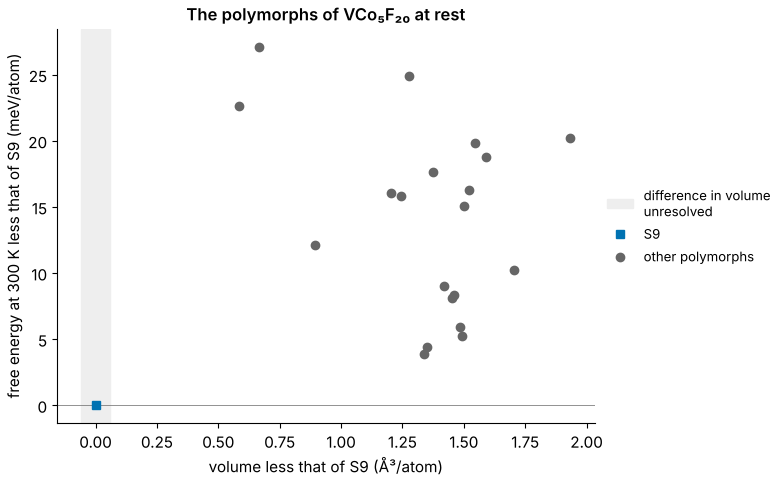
Each polymorph's free energy at 300 K against its static volume, both counted from those of S9. Pressure favours the points to the left.

First order neglects that two polymorphs may compress differently, so it holds only at a pressure that is small beside the bulk modulus. That of S9 is 41.2 GPa, and the order is followed to a fifth of it, 8.2 GPa. No polymorph that is more than 0.5% denser overtakes S9 at 300 K up to 8.2 GPa.

### Beyond first order

S9 and S1 have equations of state, so each one's static enthalpy is its energy at rest plus the integral of V over P along its fitted Birch–Murnaghan curve. Their energies were calculated again for those runs, for their main orderings, with their own k-meshes and spin orders and in r²SCAN+rVV10 with a Hubbard U of 3.3 eV on Co's d shell (fitted to HSE06's moment in polymorph S9), so the differences need not be those of the first table. VASP's energies of the unstrained cells, in eV, are:

```
S9, 26 atoms, spins in the lowest collinear order
  of the magnetic study's first comparison, 4 μB in the cell
   1 F= -.19596798E+03 E0= -.19596798E+03  d E =-.180165E-44  mag=    -4.0000
S1, 52 atoms, spins in the lowest collinear order
  of the magnetic study's first comparison, 0 μB in the cell
   1 F= -.39199107E+03 E0= -.39199107E+03  d E =-.356285E-19  mag=     0.0000
```

With the fits, they give:

| polymorph | energy relative to S9 (meV/atom) | volume (Å³/atom) | K (GPa) | K′ | fitted up to (GPa) |
| --- | --- | --- | --- | --- | --- |
| S9 | 0.00 | 11.715 | 41.2 ± 0.3 | 7.20 | 15.03 |
| S1 | -1.06 | 12.987 | 24.1 ± 0.8 | 7.80 | 7.00 |

In meV per atom, the integrals and the enthalpies are:

|  | 0 GPa | 0.25 GPa | 0.5 GPa | 1 GPa | 2 GPa | 3 GPa | 5 GPa |
| --- | --- | --- | --- | --- | --- | --- | --- |
| integral for S9 | 0.0 | 18.2 | 36.3 | 72.3 | 143.1 | 212.6 | 348.3 |
| integral for S1 | 0.0 | 20.2 | 40.1 | 79.5 | 156.6 | 231.6 | 377.0 |
| enthalpy of S1 relative to S9 | -1.1 | 0.9 | 2.7 | 6.2 | 12.4 | 18.0 | 27.5 |

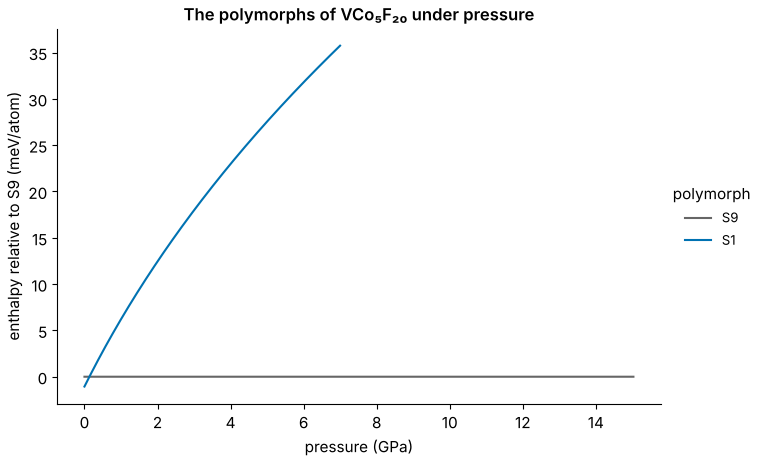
The static enthalpy of each polymorph that has an equation of state, relative to that of S9, up to the highest pressure that was fitted for both.

Without vibrations, S1 rises above S9 at 0.14 GPa (± 0.13 for each meV/atom of error). Its thermal term is its ΔF less the static difference between the two main orderings in the polymorphs' ranking, 4.37 − 5.57 = -1.20 meV per atom, which puts it at -2.26 at 300 K and zero pressure. With that term held fixed, S1 rises above S9 at 0.29 GPa (± 0.13 for each meV/atom of error). That overturns the first table's order at rest, and with it any takeover between these two that first order gave.

HSE06+D4 puts S1's static energy below S9's at zero pressure. Their order depends on the method, whose error no bar here covers, so these runs say more about how the difference changes with pressure than about its sign.

The warnings on the compression of S1 hold for this comparison too.

### How far to trust it

The thermal terms are the learned potential's and harmonic, which is poor for a polymorph with soft modes, and nothing here measures their error. The volumes are static ones at rest, so thermal expansion is left out. Only polymorphs that were calculated in DFT are compared, so a denser one that is high at rest would be missed, and so would decomposition into other compounds. A U can change the order of a magnet's polymorphs by more than these differences, and the first-order comparison has none. The spin order of S9 and S1 also differs between the first-order comparison and the runs with a U, so they don't show whether the U or the spins change which polymorph is lower.

## Vibrations at the zone centre, in DFT: polymorph S1 of VCo5F20

### The relaxed cell

A calculation with spin can converge on a state that isn't the lowest. With a U, here 4.76 eV on Co, several fillings of a partly filled shell can each be self-consistent too. So a single point in r²SCAN+rVV10+U came before the relaxation, on a coarse k-mesh and with scf.lower_state_search set to standard. At that setting our DFT code can try other magnetic orders of the same cell and keep a lower one. It doesn't always try any, and no setting proves that a state is the lowest.

That run ended at an energy of -89503.8431 eV, with a net moment of 0.00 μB in its cell. The relaxed cell has a net moment of 0.00 μB, with opposed moments (5 Co up, 1 F and 5 Co down). The table has each atom that was given a starting moment or ended either run with at least 0.3 μB. These moments needn't add up to the cell's.

| Atom | Start (μB) | After the single point (μB) | Relaxed (μB) |
|---|---:|---:|---:|
| F12 | 0.00 | -0.30 | -0.30 |
| Co1 | 3.14 | 3.18 | 3.18 |
| Co2 | 3.14 | 3.17 | 3.17 |
| Co3 | -3.14 | -3.01 | -3.00 |
| Co4 | -3.14 | -3.16 | -3.16 |
| Co5 | -3.14 | -3.17 | -3.17 |
| Co6 | 3.14 | 3.16 | 3.16 |
| Co7 | 3.14 | 3.17 | 3.17 |
| Co8 | 3.14 | 3.01 | 3.01 |
| Co9 | -3.14 | -3.18 | -3.18 |
| Co10 | -3.14 | -3.17 | -3.17 |

Frequencies are curvatures of the energy at its minimum, and a low one moves a lot with a small error in the structure. So the cell and the atoms were relaxed again with the settings that give the forces: r²SCAN+rVV10 with a Hubbard U of 4.76 eV on Co in our DFT code, with projector-augmented waves up to 500 eV and a mesh of 5×3×2 k-points through Γ. All the runs here are without spin–orbit coupling. Our DFT code's steps follow, between which the energy can also shift slightly as the basis follows the cell. The aim was forces under 0.004 eV/Å and stresses under 0.01 GPa.

| Step | Energy above the lowest (meV/atom) | Largest force component (eV/Å) | Pressure (GPa) |
| --- | --- | --- | --- |
| 1 | 0.418 | 0.0294 | -0.450 |
| 2 | 0.077 | 0.0211 | -0.067 |
| 3 | 0.007 | 0.0291 | -0.009 |
| 4 | 0.002 | 0.0073 | -0.001 |
| 5 | 0.000 | 0.0022 | 0.000 |

The volume went from 13.324 to 13.058 Å³ per atom. The total energy at rest is -1721.2280 eV per atom, which compares only with runs of the same build and settings and the same U. The space group is P1 and the point group 1. The gap on this mesh is 2.98 eV. The primitive cell that it returned, averaged over that symmetry, has these vectors, as rows in Å. They fix the Cartesian axes x, y and z of every tensor below:

```
 5.3226   0.0003  -0.0027
 0.0016   9.5724  -0.0029
 1.4147   2.3922  13.3256
```

| Atom | Fractional coordinates in the primitive cell | Moment (μB) |
| --- | --- | --- |
| F1 | 0.27911 0.77104 0.40298 | 0.03 |
| F2 | 0.68062 0.46570 0.31401 | -0.02 |
| F3 | 0.90475 0.42519 0.48526 | 0.07 |
| F4 | 0.32876 0.78894 0.05331 | -0.07 |
| F5 | 0.42674 0.52368 0.12845 | 0.07 |
| F6 | 0.21021 0.04629 0.95533 | -0.08 |
| F7 | 0.36268 0.28031 0.86108 | 0.00 |
| F8 | 0.85165 0.44929 0.86386 | 0.00 |
| F9 | 0.05746 0.82734 0.22458 | 0.06 |
| F10 | 0.02864 0.64747 0.57685 | 0.00 |
| F11 | 0.77918 0.69237 0.40276 | -0.03 |
| F12 | 0.63991 0.45064 0.66762 | -0.30 |
| F13 | 0.17534 0.54145 0.31779 | -0.03 |
| F14 | 0.92734 0.58115 0.13139 | -0.06 |
| F15 | 0.82847 0.84770 0.05320 | 0.07 |
| F16 | 0.67338 0.14157 0.96070 | 0.07 |
| F17 | 0.58417 0.94275 0.87468 | 0.00 |
| F18 | 0.16777 0.53967 0.96028 | -0.07 |
| F19 | 0.55684 0.72490 0.22590 | -0.06 |
| F20 | 0.52941 0.72932 0.57634 | 0.00 |
| F21 | 0.27066 0.26636 0.40129 | 0.00 |
| F22 | 0.67525 0.96479 0.31625 | 0.03 |
| F23 | 0.93297 0.90617 0.48123 | 0.19 |
| F24 | 0.32240 0.28916 0.06105 | -0.06 |
| F25 | 0.42739 0.01748 0.13039 | 0.06 |
| F26 | 0.07752 0.77944 0.87592 | 0.00 |
| F27 | 0.22334 0.59766 0.76692 | 0.00 |
| F28 | 0.29445 0.08884 0.76034 | 0.00 |
| F29 | 0.05832 0.33046 0.23079 | 0.03 |
| F30 | 0.40765 0.99738 0.48424 | -0.07 |
| F31 | 0.77072 0.19764 0.40115 | 0.00 |
| F32 | 0.43270 0.51785 0.48280 | -0.19 |
| F33 | 0.18085 0.04191 0.31325 | 0.02 |
| F34 | 0.92872 0.07675 0.12690 | -0.07 |
| F35 | 0.82160 0.34446 0.06192 | 0.06 |
| F36 | 0.76858 0.69258 0.76645 | 0.00 |
| F37 | 0.70320 0.63645 0.95841 | 0.08 |
| F38 | 0.74637 0.17720 0.76910 | 0.00 |
| F39 | 0.55782 0.21902 0.23020 | -0.03 |
| F40 | 0.13716 0.88294 0.66392 | 0.30 |
| V1 | 0.48579 0.11685 0.84737 | 0.00 |
| V2 | 0.97102 0.62056 0.84937 | 0.00 |
| Co1 | 0.97504 0.36679 0.36234 | 3.18 |
| Co2 | 0.63095 0.68444 0.08888 | 3.17 |
| Co3 | 0.71844 0.56353 0.55540 | -3.00 |
| Co4 | 0.47685 0.61455 0.35198 | -3.16 |
| Co5 | 0.13207 0.93593 0.08666 | -3.17 |
| Co6 | 0.97622 0.87416 0.35064 | 3.16 |
| Co7 | 0.62326 0.18218 0.09464 | 3.17 |
| Co8 | 0.22050 0.82376 0.55283 | 3.01 |
| Co9 | 0.47521 0.11704 0.36145 | -3.18 |
| Co10 | 0.12289 0.43420 0.09509 | -3.17 |

The spins are collinear and not all parallel, with 0.0 μB in the cell: opposed moments (5 Co up, 1 F and 5 Co down); started from the lowest order of the magnetic calculations.

The U is the same as in the magnetic calculations, where it is calculated by linear response. A U belongs to its program's projectors, so this one is our DFT code's alone.

The tensors are averaged over the crystal's symmetry without its spins, which this order may break slightly.

### Displaced cells and force constants

Each atom that symmetry doesn't relate to an earlier one was moved by 0.015 Å, in as many directions as its site's symmetry needs, and in both senses unless symmetry turns one into the other. That takes 312 cells, where there would be 312 without symmetry. Our DFT code returned these energies in eV (at zero smearing) and forces along x, y and z in eV/Å, with the shifts in Å:

```
at rest; energy -89503.858073
F1 -0.00009 -0.00004 0.00066
F2 -0.00018 0.00003 0.00026
F3 -0.00030 -0.00038 -0.00103
F4 0.00071 -0.00070 -0.00016
F5 -0.00031 0.00002 0.00024
F6 0.00068 -0.00004 -0.00026
F7 -0.00057 0.00009 -0.00035
F8 0.00025 -0.00029 0.00028
F9 -0.00005 -0.00042 -0.00136
F10 -0.00040 -0.00060 0.00059
F11 -0.00006 0.00002 0.00042
F12 -0.00014 0.00018 0.00008
F13 -0.00012 -0.00007 -0.00028
F14 0.00019 -0.00030 -0.00023
F15 -0.00023 0.00009 0.00003
F16 0.00015 0.00009 0.00058
F17 0.00023 0.00026 0.00050
F18 0.00028 -0.00020 0.00092
F19 -0.00009 -0.00037 0.00016
F20 -0.00025 -0.00049 -0.00025
F21 -0.00046 0.00065 -0.00005
F22 -0.00010 -0.00014 -0.00072
F23 -0.00049 0.00039 -0.00094
F24 0.00011 0.00001 0.00036
F25 -0.00016 0.00015 -0.00012
F26 -0.00016 -0.00005 0.00004
F27 -0.00093 0.00033 0.00092
F28 0.00038 0.00043 0.00073
F29 0.00010 0.00009 0.00034
F30 0.00082 0.00217 -0.00158
F31 0.00044 0.00065 0.00041
F32 0.00069 -0.00012 -0.00042
F33 0.00010 0.00053 -0.00006
F34 -0.00037 0.00000 0.00000
F35 0.00003 0.00002 0.00011
F36 -0.00046 0.00039 -0.00040
F37 0.00003 -0.00011 0.00042
F38 0.00007 0.00021 -0.00001
F39 -0.00029 0.00005 0.00006
F40 -0.00011 0.00008 0.00007
V1 -0.00006 -0.00118 -0.00075
V2 0.00047 -0.00054 -0.00172
Co1 0.00007 -0.00025 0.00028
Co2 0.00000 0.00054 -0.00079
Co3 0.00109 -0.00073 0.00011
Co4 -0.00004 0.00052 0.00017
Co5 -0.00085 0.00069 0.00073
Co6 0.00029 0.00049 0.00215
Co7 0.00028 0.00007 -0.00025
Co8 0.00013 -0.00075 -0.00023
Co9 -0.00063 -0.00162 0.00052
Co10 0.00031 0.00018 -0.00019

F1 moved by 0.01500 0.00000 -0.00001; energy -89503.857094
F1 -0.12975 0.05928 -0.00182
F2 0.00157 -0.00555 -0.00247
F3 0.00005 -0.00073 -0.00098
F4 -0.00068 0.00058 0.00012
F5 -0.00080 -0.00053 -0.00015
F6 0.00031 -0.00024 0.00060
F7 -0.00052 -0.00015 -0.00027
F8 0.00026 -0.00033 0.00030
F9 0.00168 -0.00008 0.01436
F10 0.00264 0.00342 -0.00577
F11 0.02835 0.00607 -0.00006
F12 0.00053 0.00017 0.00077
F13 -0.00454 0.00144 -0.00006
F14 0.00065 -0.00057 -0.00064
F15 0.00119 0.00137 -0.00011
F16 0.00023 0.00010 0.00097
F17 0.00019 0.00027 0.00057
F18 0.00028 -0.00023 0.00082
F19 0.00308 -0.00240 -0.01357
F20 0.00316 0.00039 0.00676
F21 0.00048 -0.00155 -0.00042
F22 0.01169 -0.00190 -0.00129
F23 0.01411 -0.01608 -0.01826
F24 0.00054 -0.00065 0.00034
F25 -0.00059 -0.00013 0.00036
F26 -0.00007 0.00016 0.00004
F27 -0.00103 0.00039 0.00100
F28 0.00041 0.00041 0.00082
F29 0.00050 -0.00078 -0.00049
F30 0.00102 0.00735 -0.00124
F31 -0.00041 -0.00167 0.00061
F32 0.00509 -0.00805 0.00883
F33 -0.00389 -0.00584 0.00213
F34 0.00014 -0.00060 0.00045
F35 -0.00041 -0.00066 0.00020
F36 -0.00046 0.00047 -0.00047
F37 0.00024 -0.00021 -0.00018
F38 -0.00009 0.00011 0.00017
F39 -0.00068 -0.00101 0.00098
F40 -0.00085 0.00055 -0.00039
V1 0.00019 -0.00072 -0.00158
V2 0.00035 -0.00088 -0.00157
Co1 -0.00178 0.00460 -0.00017
Co2 -0.00035 0.00057 0.00375
Co3 -0.00643 -0.00280 -0.00236
Co4 0.01998 -0.01295 -0.00124
Co5 -0.00013 0.00098 -0.00420
Co6 0.03713 -0.01819 0.01281
Co7 0.00017 0.00144 -0.00162
Co8 0.01594 -0.00859 -0.00063
Co9 0.00093 0.00248 0.00347
Co10 0.00038 0.00151 0.00072

F1 moved by -0.01500 0.00000 0.00001; energy -89503.857077
F1 0.13364 -0.06105 0.00550
F2 -0.00203 0.00569 0.00290
F3 -0.00063 -0.00003 -0.00109
F4 0.00210 -0.00198 -0.00045
F5 0.00017 0.00055 0.00062
F6 0.00106 0.00018 -0.00115
F7 -0.00063 0.00034 -0.00044
F8 0.00024 -0.00026 0.00026
F9 -0.00176 -0.00071 -0.01746
F10 -0.00329 -0.00457 0.00695
F11 -0.02842 -0.00637 0.00097
F12 -0.00081 0.00021 -0.00060
F13 0.00432 -0.00147 -0.00050
F14 -0.00026 -0.00005 0.00018
F15 -0.00165 -0.00120 0.00015
F16 0.00007 0.00008 0.00018
F17 0.00026 0.00024 0.00042
F18 0.00028 -0.00017 0.00101
F19 -0.00324 0.00156 0.01357
F20 -0.00369 -0.00133 -0.00713
F21 -0.00139 0.00285 0.00032
F22 -0.01194 0.00183 -0.00028
F23 -0.01530 0.01735 0.01703
F24 -0.00033 0.00068 0.00039
F25 0.00028 0.00045 -0.00059
F26 -0.00025 -0.00027 0.00003
F27 -0.00082 0.00026 0.00083
F28 0.00035 0.00045 0.00062
F29 -0.00029 0.00097 0.00120
F30 0.00055 -0.00314 -0.00189
F31 0.00128 0.00299 0.00022
F32 -0.00379 0.00782 -0.00942
F33 0.00418 0.00678 -0.00225
F34 -0.00090 0.00063 -0.00046
F35 0.00046 0.00070 0.00001
F36 -0.00047 0.00033 -0.00035
F37 -0.00017 -0.00003 0.00099
F38 0.00024 0.00032 -0.00020
F39 0.00010 0.00111 -0.00084
F40 0.00065 -0.00041 0.00049
V1 -0.00031 -0.00164 0.00013
V2 0.00058 -0.00021 -0.00181
Co1 0.00194 -0.00515 0.00076
Co2 0.00034 0.00059 -0.00526
Co3 0.00850 0.00129 0.00248
Co4 -0.01931 0.01260 0.00102
Co5 -0.00159 0.00033 0.00573
Co6 -0.04109 0.02173 -0.01069
Co7 0.00038 -0.00134 0.00111
Co8 -0.01576 0.00728 0.00040
Co9 -0.00211 -0.00570 -0.00253
Co10 0.00024 -0.00112 -0.00112

F1 moved by 0.00000 0.01500 0.00000; energy -89503.857100
F1 0.05946 -0.12932 -0.01115
F2 -0.00627 0.00546 0.00229
F3 -0.00044 0.00035 -0.00200
F4 0.00212 -0.00217 0.00000
F5 0.00024 0.00083 0.00118
F6 0.00067 -0.00016 -0.00024
F7 -0.00072 0.00057 -0.00029
F8 0.00014 -0.00047 0.00042
F9 -0.00019 -0.00429 -0.00867
F10 -0.00146 -0.00603 -0.00392
F11 -0.00629 -0.00815 -0.00001
F12 -0.00062 -0.00022 -0.00120
F13 0.00757 0.01435 0.00489
F14 -0.00039 0.00040 0.00072
F15 -0.00175 -0.00147 0.00065
F16 0.00021 0.00020 0.00057
F17 0.00024 0.00029 0.00066
F18 0.00052 -0.00034 0.00188
F19 -0.00460 -0.00023 0.01590
F20 0.00417 -0.00688 -0.00025
F21 -0.00335 0.00614 -0.00034
F22 -0.00148 0.00117 -0.00409
F23 -0.01914 0.01188 0.01008
F24 -0.00065 0.00113 0.00052
F25 -0.00010 -0.00003 -0.00082
F26 -0.00035 -0.00054 0.00037
F27 -0.00108 0.00015 0.00121
F28 0.00085 0.00080 0.00130
F29 -0.00026 0.00221 0.00204
F30 0.00601 0.01773 0.00053
F31 0.00349 0.00599 -0.00006
F32 -0.01050 0.01363 -0.01791
F33 -0.00140 0.01309 -0.00590
F34 -0.00040 -0.00012 -0.00070
F35 0.00079 0.00109 0.00005
F36 -0.00006 -0.00001 0.00027
F37 -0.00059 0.00028 0.00210
F38 0.00011 0.00037 -0.00001
F39 0.00019 0.00179 -0.00260
F40 -0.00024 0.00037 0.00328
V1 -0.00042 -0.00238 -0.00173
V2 0.00076 0.00087 -0.00419
Co1 0.00060 -0.01374 0.00309
Co2 0.00056 0.00022 -0.00778
Co3 0.00634 0.00683 0.00755
Co4 -0.01246 0.03899 0.01179
Co5 -0.00103 0.00286 0.00353
Co6 -0.01120 0.03390 0.00228
Co7 0.00021 -0.00151 0.00194
Co8 -0.00378 0.01309 -0.00971
Co9 -0.00430 -0.01646 0.00527
Co10 0.00026 -0.00247 -0.00283

F1 moved by 0.00000 -0.01500 0.00000; energy -89503.857088
F1 -0.06081 0.13181 0.01421
F2 0.00583 -0.00509 -0.00188
F3 -0.00014 -0.00111 -0.00008
F4 -0.00074 0.00080 -0.00031
F5 -0.00088 -0.00082 -0.00072
F6 0.00069 0.00008 -0.00028
F7 -0.00043 -0.00039 -0.00041
F8 0.00036 -0.00011 0.00013
F9 0.00009 0.00341 0.00614
F10 0.00079 0.00498 0.00499
F11 0.00621 0.00835 0.00087
F12 0.00036 0.00061 0.00138
F13 -0.00801 -0.01478 -0.00570
F14 0.00079 -0.00102 -0.00118
F15 0.00132 0.00167 -0.00060
F16 0.00009 -0.00001 0.00058
F17 0.00021 0.00023 0.00034
F18 0.00004 -0.00006 -0.00005
F19 0.00456 -0.00056 -0.01616
F20 -0.00477 0.00598 -0.00035
F21 0.00245 -0.00488 0.00024
F22 0.00136 -0.00155 0.00259
F23 0.01780 -0.01100 -0.01174
F24 0.00087 -0.00111 0.00021
F25 -0.00022 0.00033 0.00059
F26 0.00004 0.00043 -0.00030
F27 -0.00077 0.00051 0.00062
F28 -0.00008 0.00006 0.00015
F29 0.00046 -0.00202 -0.00135
F30 -0.00419 -0.01300 -0.00347
F31 -0.00263 -0.00470 0.00089
F32 0.01222 -0.01429 0.01795
F33 0.00147 -0.01169 0.00561
F34 -0.00034 0.00011 0.00070
F35 -0.00075 -0.00106 0.00016
F36 -0.00087 0.00081 -0.00109
F37 0.00067 -0.00052 -0.00129
F38 0.00003 0.00005 -0.00001
F39 -0.00076 -0.00170 0.00273
F40 0.00002 -0.00020 -0.00315
V1 0.00031 0.00004 0.00025
V2 0.00017 -0.00197 0.00081
Co1 -0.00035 0.01326 -0.00248
Co2 -0.00058 0.00094 0.00634
Co3 -0.00441 -0.00857 -0.00741
Co4 0.01500 -0.04186 -0.01342
Co5 -0.00066 -0.00151 -0.00214
Co6 0.01048 -0.03238 0.00138
Co7 0.00034 0.00165 -0.00247
Co8 0.00399 -0.01428 0.00990
Co9 0.00298 0.01332 -0.00421
Co10 0.00037 0.00286 0.00245

F1 moved by 0.00156 0.00264 0.01468; energy -89503.857397
F1 -0.00664 -0.02930 -0.08716
F2 -0.00508 0.00436 -0.00060
F3 0.00092 -0.00308 -0.00556
F4 0.00071 -0.00067 0.00103
F5 0.00021 0.00086 0.00119
F6 -0.00047 -0.00090 0.00266
F7 -0.00063 0.00014 0.00026
F8 0.00002 -0.00082 0.00108
F9 0.00610 -0.00299 0.00996
F10 -0.01400 -0.01175 0.01233
F11 0.00136 -0.00037 -0.00612
F12 -0.00068 -0.00152 0.00040
F13 0.00430 0.01211 -0.00045
F14 -0.00047 0.00078 0.00077
F15 -0.00037 -0.00009 0.00140
F16 0.00082 0.00063 0.00301
F17 0.00018 0.00037 0.00126
F18 0.00126 -0.00098 0.00409
F19 -0.00614 0.00351 0.01185
F20 0.01287 -0.00676 0.00857
F21 -0.00123 0.00211 -0.00135
F22 0.00160 -0.00585 -0.00315
F23 -0.01861 0.01014 -0.00851
F24 0.00000 0.00017 0.00095
F25 -0.00074 -0.00094 0.00057
F26 -0.00019 -0.00008 0.00120
F27 -0.00224 0.00048 0.00289
F28 0.00161 0.00116 0.00242
F29 -0.00007 0.00090 0.00091
F30 0.00669 0.01926 -0.00854
F31 0.00223 0.00269 -0.00060
F32 0.00149 -0.00429 -0.00782
F33 -0.00111 -0.00609 -0.00176
F34 0.00019 -0.00090 0.00063
F35 0.00009 0.00000 0.00070
F36 0.00100 -0.00040 0.00199
F37 -0.00144 0.00103 0.00427
F38 -0.00065 0.00008 0.00095
F39 -0.00048 -0.00016 -0.00080
F40 -0.00148 0.00332 0.00557
V1 -0.00026 -0.00200 -0.00724
V2 0.00089 0.00095 -0.01146
Co1 -0.00027 -0.00583 0.00750
Co2 0.00049 -0.00211 -0.00881
Co3 0.00457 0.01055 0.00912
Co4 -0.00200 0.01421 0.02596
Co5 -0.00008 0.00348 -0.00608
Co6 0.01230 0.00469 0.03211
Co7 0.00039 0.00121 -0.00280
Co8 0.00383 -0.00676 0.00214
Co9 -0.00115 -0.00352 0.01305
Co10 0.00033 -0.00095 -0.00403

F1 moved by -0.00156 -0.00264 -0.01468; energy -89503.857391
F1 0.00677 0.02896 0.08588
F2 0.00477 -0.00431 0.00122
F3 -0.00150 0.00231 0.00346
F4 0.00071 -0.00072 -0.00133
F5 -0.00083 -0.00081 -0.00071
F6 0.00182 0.00082 -0.00315
F7 -0.00052 0.00005 -0.00095
F8 0.00047 0.00023 -0.00051
F9 -0.00641 0.00210 -0.01292
F10 0.01282 0.01021 -0.01083
F11 -0.00148 0.00043 0.00686
F12 0.00038 0.00187 -0.00026
F13 -0.00450 -0.01235 -0.00008
F14 0.00085 -0.00138 -0.00122
F15 -0.00009 0.00026 -0.00133
F16 -0.00051 -0.00044 -0.00182
F17 0.00027 0.00015 -0.00026
F18 -0.00068 0.00057 -0.00221
F19 0.00609 -0.00430 -0.01165
F20 -0.01295 0.00562 -0.00878
F21 0.00030 -0.00078 0.00123
F22 -0.00173 0.00552 0.00182
F23 0.01727 -0.00916 0.00640
F24 0.00021 -0.00015 -0.00022
F25 0.00042 0.00124 -0.00079
F26 -0.00013 -0.00003 -0.00111
F27 0.00036 0.00017 -0.00103
F28 -0.00083 -0.00028 -0.00095
F29 0.00027 -0.00071 -0.00020
F30 -0.00492 -0.01462 0.00524
F31 -0.00135 -0.00139 0.00142
F32 -0.00017 0.00404 0.00674
F33 0.00130 0.00711 0.00169
F34 -0.00094 0.00090 -0.00063
F35 -0.00003 0.00004 -0.00048
F36 -0.00191 0.00118 -0.00277
F37 0.00148 -0.00124 -0.00339
F38 0.00079 0.00035 -0.00097
F39 -0.00010 0.00026 0.00092
F40 0.00122 -0.00307 -0.00527
V1 0.00014 -0.00038 0.00569
V2 0.00005 -0.00199 0.00792
Co1 0.00040 0.00527 -0.00694
Co2 -0.00048 0.00318 0.00717
Co3 -0.00229 -0.01184 -0.00867
Co4 0.00248 -0.01436 -0.02580
Co5 -0.00163 -0.00210 0.00750
Co6 -0.01234 -0.00325 -0.02773
Co7 0.00017 -0.00106 0.00224
Co8 -0.00365 0.00628 -0.00020
Co9 -0.00014 0.00034 -0.01190
Co10 0.00030 0.00132 0.00359

F2 moved by 0.01500 0.00000 -0.00001; energy -89503.856887
F1 0.00180 -0.00616 -0.00347
F2 -0.15859 0.09577 -0.00339
F3 -0.00333 0.01309 0.02196
F4 0.00138 -0.00125 0.00042
F5 0.00310 0.00206 0.00314
F6 0.00045 -0.00041 0.00021
F7 -0.00055 -0.00011 -0.00040
F8 0.00025 0.00001 0.00021
F9 0.00008 -0.00123 -0.00075
F10 0.00057 0.00027 0.00022
F11 -0.00422 0.00141 -0.00039
F12 -0.00117 0.00074 0.00036
F13 0.03531 0.00923 -0.00121
F14 -0.00125 0.00303 -0.00403
F15 -0.00109 -0.00045 0.00086
F16 0.00007 -0.00023 0.00033
F17 0.00029 -0.00006 0.00061
F18 -0.00004 0.00053 -0.00069
F19 -0.00123 -0.00876 0.01456
F20 -0.00108 -0.00040 -0.00090
F21 0.00341 0.00065 -0.00423
F22 0.00068 -0.00225 -0.00095
F23 -0.00018 -0.00050 -0.00158
F24 0.00136 -0.00078 -0.00074
F25 -0.00067 -0.00113 0.00012
F26 -0.00020 0.00020 0.00008
F27 -0.00098 0.00040 0.00079
F28 0.00036 0.00037 0.00078
F29 0.01487 -0.01262 -0.02213
F30 -0.00006 0.00043 -0.00069
F31 -0.00539 -0.00756 0.00316
F32 0.00099 -0.00453 -0.02074
F33 -0.00067 -0.00135 0.00032
F34 0.00016 -0.00127 -0.00013
F35 -0.00090 -0.00060 -0.00044
F36 -0.00065 0.00051 -0.00051
F37 -0.00062 0.00044 0.00155
F38 -0.00012 0.00012 0.00016
F39 -0.00046 0.00106 0.00001
F40 -0.00007 -0.00025 -0.00035
V1 0.00034 -0.00033 -0.00115
V2 0.00155 -0.00163 -0.00124
Co1 0.06880 -0.03672 0.02380
Co2 0.00268 -0.00240 -0.00851
Co3 0.01085 -0.00706 0.00124
Co4 0.03405 -0.03801 -0.01053
Co5 -0.00098 0.00337 -0.00026
Co6 -0.00134 0.00478 0.00166
Co7 0.00040 0.00286 -0.00004
Co8 0.00015 0.00147 0.00249
Co9 0.00415 0.00062 0.00100
Co10 -0.00225 -0.00533 0.00936

F2 moved by -0.01500 0.00000 0.00001; energy -89503.856913
F1 -0.00179 0.00595 0.00481
F2 0.15418 -0.09538 0.00067
F3 0.00181 -0.01260 -0.02257
F4 0.00002 -0.00013 -0.00072
F5 -0.00364 -0.00195 -0.00268
F6 0.00090 0.00032 -0.00070
F7 -0.00060 0.00028 -0.00030
F8 0.00025 -0.00059 0.00035
F9 -0.00019 0.00038 -0.00187
F10 -0.00126 -0.00132 0.00093
F11 0.00394 -0.00148 0.00106
F12 0.00084 -0.00035 -0.00013
F13 -0.03546 -0.00906 0.00072
F14 0.00148 -0.00349 0.00362
F15 0.00065 0.00063 -0.00078
F16 0.00024 0.00042 0.00085
F17 0.00017 0.00057 0.00039
F18 0.00058 -0.00090 0.00247
F19 0.00129 0.00783 -0.01453
F20 0.00051 -0.00046 0.00037
F21 -0.00560 0.00125 0.00364
F22 -0.00092 0.00202 -0.00047
F23 -0.00081 0.00129 -0.00036
F24 -0.00105 0.00073 0.00142
F25 0.00035 0.00142 -0.00032
F26 -0.00012 -0.00029 0.00000
F27 -0.00089 0.00026 0.00105
F28 0.00040 0.00049 0.00067
F29 -0.01406 0.01182 0.02113
F30 0.00174 0.00406 -0.00259
F31 0.00597 0.00892 -0.00227
F32 0.00041 0.00437 0.02001
F33 0.00091 0.00247 -0.00039
F34 -0.00090 0.00124 0.00014
F35 0.00087 0.00059 0.00065
F36 -0.00028 0.00029 -0.00030
F37 0.00067 -0.00066 -0.00070
F38 0.00025 0.00029 -0.00017
F39 -0.00014 -0.00091 0.00034
F40 -0.00015 0.00043 0.00045
V1 -0.00045 -0.00198 -0.00036
V2 -0.00058 0.00048 -0.00219
Co1 -0.06156 0.03219 -0.02088
Co2 -0.00271 0.00353 0.00678
Co3 -0.00837 0.00502 -0.00099
Co4 -0.03616 0.04275 0.01244
Co5 -0.00072 -0.00196 0.00162
Co6 0.00189 -0.00380 0.00255
Co7 0.00016 -0.00265 -0.00065
Co8 0.00009 -0.00314 -0.00274
Co9 -0.00505 -0.00449 -0.00026
Co10 0.00291 0.00536 -0.00925

F2 moved by 0.00000 0.01500 0.00000; energy -89503.856864
F1 -0.00552 0.00497 0.00479
F2 0.09719 -0.16201 -0.02822
F3 0.00328 -0.01255 -0.01164
F4 -0.00018 -0.00001 -0.00097
F5 -0.00272 -0.00388 0.00030
F6 0.00095 0.00043 -0.00070
F7 -0.00056 0.00022 -0.00022
F8 0.00024 -0.00070 0.00046
F9 -0.00002 0.00130 -0.00246
F10 -0.00047 -0.00054 0.00132
F11 0.00623 0.01277 0.00895
F12 0.00063 -0.00049 0.00065
F13 -0.01056 -0.00996 0.00076
F14 0.00331 -0.00437 -0.00202
F15 0.00093 0.00089 -0.00115
F16 0.00046 0.00075 0.00163
F17 0.00016 0.00069 0.00041
F18 0.00084 -0.00112 0.00269
F19 -0.00340 0.01292 -0.02491
F20 -0.00035 0.00039 0.00064
F21 -0.00072 0.00250 0.00024
F22 -0.00211 0.00434 -0.00056
F23 -0.00057 0.00251 0.00013
F24 -0.00044 0.00025 0.00157
F25 0.00099 0.00257 -0.00014
F26 -0.00010 -0.00028 0.00003
F27 -0.00102 0.00031 0.00124
F28 0.00045 0.00050 0.00070
F29 -0.01283 0.00711 0.01696
F30 0.00238 0.00608 -0.00409
F31 0.00063 0.01748 -0.00604
F32 -0.00171 0.00063 0.01988
F33 0.00208 0.00445 -0.00044
F34 -0.00150 0.00207 0.00030
F35 0.00031 0.00022 0.00104
F36 -0.00016 0.00027 -0.00016
F37 0.00060 -0.00079 -0.00076
F38 0.00018 0.00025 -0.00004
F39 0.00084 0.00583 0.00440
F40 -0.00012 0.00075 0.00047
V1 -0.00068 -0.00208 -0.00092
V2 -0.00067 0.00060 -0.00286
Co1 -0.01457 0.03378 -0.00663
Co2 -0.00104 0.00734 0.00897
Co3 -0.00666 0.00410 -0.00487
Co4 -0.04773 0.09217 0.03031
Co5 -0.00092 -0.00380 0.00219
Co6 -0.00007 -0.01018 0.00378
Co7 0.00028 -0.00487 -0.00451
Co8 -0.00052 -0.00557 -0.00243
Co9 -0.00648 -0.01553 0.00132
Co10 0.00142 0.00733 -0.00942

F2 moved by 0.00000 -0.01500 0.00000; energy -89503.856887
F1 0.00568 -0.00555 -0.00336
F2 -0.09389 0.15729 0.02525
F3 -0.00418 0.01203 0.00954
F4 0.00154 -0.00135 0.00063
F5 0.00206 0.00379 0.00025
F6 0.00042 -0.00050 0.00017
F7 -0.00059 -0.00003 -0.00048
F8 0.00026 0.00011 0.00010
F9 -0.00008 -0.00212 -0.00014
F10 -0.00027 -0.00060 -0.00017
F11 -0.00641 -0.01244 -0.00777
F12 -0.00090 0.00086 -0.00047
F13 0.01007 0.00982 -0.00133
F14 -0.00293 0.00371 0.00167
F15 -0.00132 -0.00068 0.00116
F16 -0.00016 -0.00056 -0.00047
F17 0.00029 -0.00017 0.00058
F18 -0.00027 0.00072 -0.00084
F19 0.00332 -0.01352 0.02334
F20 -0.00018 -0.00129 -0.00116
F21 -0.00061 -0.00094 -0.00052
F22 0.00191 -0.00456 -0.00085
F23 -0.00039 -0.00175 -0.00203
F24 0.00067 -0.00023 -0.00084
F25 -0.00130 -0.00223 -0.00009
F26 -0.00022 0.00016 0.00004
F27 -0.00084 0.00034 0.00060
F28 0.00031 0.00036 0.00075
F29 0.01332 -0.00713 -0.01666
F30 -0.00073 -0.00172 0.00090
F31 0.00036 -0.01659 0.00712
F32 0.00295 -0.00076 -0.01978
F33 -0.00185 -0.00336 0.00035
F34 0.00074 -0.00204 -0.00030
F35 -0.00026 -0.00018 -0.00082
F36 -0.00076 0.00052 -0.00066
F37 -0.00051 0.00054 0.00154
F38 -0.00003 0.00017 0.00001
F39 -0.00148 -0.00584 -0.00428
F40 -0.00010 -0.00059 -0.00037
V1 0.00055 -0.00028 -0.00054
V2 0.00158 -0.00168 -0.00054
Co1 0.01680 -0.03510 0.00797
Co2 0.00096 -0.00584 -0.01025
Co3 0.00860 -0.00572 0.00512
Co4 0.04259 -0.08530 -0.02666
Co5 -0.00078 0.00508 -0.00075
Co6 0.00044 0.01117 0.00029
Co7 0.00026 0.00492 0.00393
Co8 0.00076 0.00406 0.00218
Co9 0.00538 0.01203 -0.00041
Co10 -0.00076 -0.00704 0.00901

F2 moved by 0.00156 0.00264 0.01468; energy -89503.857430
F1 -0.00353 0.00232 -0.00007
F2 -0.00149 -0.04472 -0.07957
F3 0.00552 0.00493 0.01637
F4 0.00140 -0.00170 0.00000
F5 0.00234 -0.00065 0.00406
F6 0.00030 -0.00040 0.00075
F7 -0.00057 0.00006 0.00001
F8 0.00031 -0.00012 0.00075
F9 0.00019 -0.00083 -0.00385
F10 0.00046 0.00094 0.00119
F11 0.00285 0.00813 0.00067
F12 -0.00042 0.00016 0.00188
F13 0.00309 -0.00110 -0.00549
F14 -0.00429 -0.00110 0.00815
F15 -0.00088 -0.00101 0.00041
F16 0.00054 0.00050 0.00184
F17 0.00032 -0.00002 0.00088
F18 0.00082 -0.00041 0.00303
F19 0.00163 -0.00690 -0.00011
F20 -0.00107 0.00103 0.00017
F21 -0.00419 0.00118 -0.00398
F22 -0.00066 0.00040 -0.00158
F23 -0.00072 0.00092 -0.00150
F24 -0.00019 0.00079 0.00056
F25 0.00002 0.00039 -0.00016
F26 -0.00013 0.00005 0.00055
F27 -0.00173 0.00062 0.00205
F28 0.00085 0.00059 0.00146
F29 -0.00473 0.00097 -0.00622
F30 0.00083 0.00305 -0.00271
F31 -0.00073 -0.00440 -0.00098
F32 -0.00512 0.00722 0.01111
F33 0.00067 0.00139 -0.00066
F34 -0.00058 0.00013 -0.00011
F35 0.00033 0.00097 0.00034
F36 0.00023 0.00018 0.00064
F37 -0.00069 0.00027 0.00251
F38 -0.00054 -0.00002 0.00079
F39 0.00064 0.00451 -0.00095
F40 -0.00023 0.00056 0.00077
V1 -0.00004 -0.00077 -0.00427
V2 0.00051 -0.00089 -0.00693
Co1 0.03390 -0.01263 0.02762
Co2 -0.00081 0.00558 -0.00655
Co3 0.00208 -0.00639 -0.00490
Co4 -0.02916 0.05180 0.03196
Co5 -0.00086 0.00178 0.00110
Co6 0.00001 -0.00186 0.00756
Co7 0.00025 -0.00203 -0.00138
Co8 0.00035 -0.00366 -0.00088
Co9 0.00117 -0.00488 0.00553
Co10 0.00177 -0.00488 -0.00192

F2 moved by -0.00156 -0.00264 -0.01468; energy -89503.857419
F1 0.00333 -0.00236 0.00135
F2 0.00151 0.04383 0.08084
F3 -0.00570 -0.00570 -0.01761
F4 0.00002 0.00032 -0.00031
F5 -0.00304 0.00074 -0.00373
F6 0.00106 0.00032 -0.00125
F7 -0.00058 0.00012 -0.00071
F8 0.00019 -0.00047 -0.00020
F9 -0.00028 -0.00003 0.00115
F10 -0.00124 -0.00211 -0.00002
F11 -0.00294 -0.00799 0.00013
F12 0.00012 0.00021 -0.00171
F13 -0.00329 0.00090 0.00474
F14 0.00484 0.00061 -0.00890
F15 0.00042 0.00119 -0.00033
F16 -0.00024 -0.00031 -0.00069
F17 0.00013 0.00053 0.00012
F18 -0.00026 0.00001 -0.00121
F19 -0.00196 0.00627 0.00062
F20 0.00057 -0.00200 -0.00067
F21 0.00322 0.00035 0.00400
F22 0.00045 -0.00067 0.00014
F23 -0.00026 -0.00015 -0.00038
F24 0.00041 -0.00078 0.00017
F25 -0.00034 -0.00010 -0.00007
F26 -0.00019 -0.00016 -0.00047
F27 -0.00013 0.00004 -0.00021
F28 -0.00008 0.00028 0.00000
F29 0.00498 -0.00077 0.00684
F30 0.00083 0.00132 -0.00048
F31 0.00160 0.00576 0.00184
F32 0.00634 -0.00726 -0.01163
F33 -0.00047 -0.00033 0.00053
F34 -0.00016 -0.00013 0.00011
F35 -0.00030 -0.00095 -0.00013
F36 -0.00116 0.00062 -0.00145
F37 0.00075 -0.00050 -0.00166
F38 0.00068 0.00044 -0.00081
F39 -0.00124 -0.00449 0.00112
F40 0.00001 -0.00039 -0.00064
V1 -0.00007 -0.00157 0.00277
V2 0.00043 -0.00021 0.00350
Co1 -0.03365 0.01175 -0.02776
Co2 0.00083 -0.00460 0.00495
Co3 0.00021 0.00480 0.00513
Co4 0.02832 -0.04997 -0.03238
Co5 -0.00083 -0.00040 0.00032
Co6 0.00058 0.00286 -0.00325
Co7 0.00031 0.00219 0.00084
Co8 -0.00010 0.00212 0.00044
Co9 -0.00245 0.00155 -0.00456
Co10 -0.00116 0.00529 0.00153

F3 moved by 0.01500 0.00000 -0.00001; energy -89503.857593
F1 0.00026 -0.00019 0.00188
F2 -0.00254 0.00360 0.00549
F3 -0.06354 0.03544 0.02583
F4 0.00070 -0.00070 -0.00036
F5 -0.00029 0.00003 -0.00029
F6 0.00091 0.00015 -0.00088
F7 -0.00065 0.00044 -0.00054
F8 0.00017 -0.00044 -0.00001
F9 -0.00013 -0.00035 -0.00138
F10 -0.00503 0.00001 0.00147
F11 0.00016 -0.00496 0.00546
F12 -0.00064 -0.00202 -0.00848
F13 0.00760 0.00790 -0.01010
F14 0.00023 -0.00047 -0.00055
F15 -0.00021 0.00009 -0.00018
F16 -0.00006 -0.00009 -0.00021
F17 0.00021 0.00033 0.00032
F18 0.00002 0.00002 -0.00002
F19 0.00039 -0.00004 -0.00008
F20 0.00152 -0.00656 -0.00007
F21 0.01590 -0.01376 -0.00027
F22 0.00087 -0.00150 -0.00079
F23 -0.00022 -0.00020 0.00012
F24 -0.00007 0.00013 0.00020
F25 -0.00024 0.00004 -0.00038
F26 -0.00026 -0.00035 -0.00023
F27 -0.00042 0.00010 0.00026
F28 0.00038 0.00046 0.00065
F29 -0.00311 0.00175 0.00285
F30 0.00043 -0.00054 0.00065
F31 -0.00028 0.00155 -0.00013
F32 0.02141 -0.00550 0.00637
F33 -0.00086 -0.00108 -0.00029
F34 -0.00028 -0.00009 -0.00023
F35 0.00016 0.00017 -0.00018
F36 -0.00084 0.00040 -0.00092
F37 0.00041 -0.00040 -0.00055
F38 0.00037 0.00044 -0.00041
F39 0.00031 -0.00023 -0.00195
F40 0.00011 -0.00057 0.00006
V1 -0.00029 -0.00194 0.00073
V2 0.00051 0.00016 0.00090
Co1 0.00778 -0.00305 -0.00335
Co2 -0.00029 0.00044 0.00079
Co3 0.03097 -0.01961 -0.01721
Co4 -0.00572 -0.00301 -0.00781
Co5 -0.00085 0.00071 0.00177
Co6 0.00126 0.00274 0.00005
Co7 0.00015 0.00030 0.00155
Co8 -0.00114 0.00346 -0.00296
Co9 -0.00555 0.00637 0.00292
Co10 0.00032 0.00048 0.00044

F3 moved by -0.01500 0.00000 0.00001; energy -89503.857597
F1 -0.00043 0.00011 -0.00058
F2 0.00254 -0.00386 -0.00515
F3 0.06390 -0.03812 -0.02945
F4 0.00071 -0.00069 0.00006
F5 -0.00030 0.00004 0.00076
F6 0.00045 -0.00023 0.00038
F7 -0.00050 -0.00025 -0.00016
F8 0.00033 -0.00015 0.00056
F9 0.00003 -0.00050 -0.00132
F10 0.00422 -0.00121 -0.00028
F11 -0.00024 0.00499 -0.00466
F12 0.00042 0.00240 0.00876
F13 -0.00789 -0.00792 0.00949
F14 0.00013 -0.00010 0.00010
F15 -0.00025 0.00008 0.00025
F16 0.00036 0.00028 0.00137
F17 0.00024 0.00018 0.00067
F18 0.00054 -0.00041 0.00184
F19 -0.00057 -0.00072 0.00044
F20 -0.00202 0.00565 -0.00045
F21 -0.01700 0.01505 0.00018
F22 -0.00109 0.00123 -0.00066
F23 -0.00077 0.00098 -0.00199
F24 0.00030 -0.00012 0.00051
F25 -0.00008 0.00025 0.00015
F26 -0.00006 0.00025 0.00031
F27 -0.00145 0.00055 0.00158
F28 0.00039 0.00040 0.00080
F29 0.00321 -0.00174 -0.00261
F30 0.00125 0.00492 -0.00385
F31 0.00124 -0.00021 0.00072
F32 -0.02050 0.00567 -0.00734
F33 0.00107 0.00215 0.00017
F34 -0.00047 0.00008 0.00023
F35 -0.00014 -0.00015 0.00039
F36 -0.00009 0.00039 0.00011
F37 -0.00035 0.00018 0.00140
F38 -0.00023 -0.00002 0.00039
F39 -0.00089 0.00032 0.00215
F40 -0.00033 0.00073 0.00006
V1 0.00018 -0.00040 -0.00222
V2 0.00044 -0.00126 -0.00433
Co1 -0.00800 0.00324 0.00538
Co2 0.00029 0.00061 -0.00240
Co3 -0.02899 0.01929 0.01821
Co4 0.00551 0.00417 0.00831
Co5 -0.00085 0.00067 -0.00033
Co6 -0.00068 -0.00176 0.00422
Co7 0.00041 -0.00014 -0.00211
Co8 0.00141 -0.00498 0.00252
Co9 0.00426 -0.00973 -0.00197
Co10 0.00029 -0.00018 -0.00067

F3 moved by 0.00000 0.01500 0.00000; energy -89503.857205
F1 -0.00042 0.00065 -0.00222
F2 0.01303 -0.01250 0.00666
F3 0.03750 -0.11584 -0.08731
F4 0.00074 -0.00062 0.00016
F5 -0.00069 -0.00087 0.00110
F6 0.00026 -0.00033 0.00102
F7 -0.00037 -0.00068 0.00015
F8 0.00035 -0.00022 0.00107
F9 0.00016 0.00001 -0.00248
F10 0.00973 0.01398 0.00542
F11 -0.00525 0.01531 -0.01384
F12 -0.00408 -0.00104 0.01076
F13 -0.00233 -0.00837 -0.00355
F14 0.00057 -0.00109 0.00055
F15 -0.00023 0.00008 0.00038
F16 0.00070 0.00070 0.00261
F17 0.00023 0.00030 0.00087
F18 0.00127 -0.00118 0.00413
F19 -0.00024 -0.00116 -0.00021
F20 -0.00691 0.00791 -0.00093
F21 -0.02197 0.01532 -0.00037
F22 -0.00243 0.00409 -0.00083
F23 -0.00149 0.00257 -0.00343
F24 -0.00004 0.00016 0.00120
F25 0.00035 0.00096 0.00039
F26 0.00011 0.00062 0.00078
F27 -0.00230 0.00090 0.00286
F28 0.00055 0.00045 0.00095
F29 0.00181 -0.00533 0.00448
F30 0.00345 0.00957 -0.00755
F31 0.01110 0.01830 0.00807
F32 -0.00854 -0.00168 -0.01049
F33 0.00218 0.00460 -0.00028
F34 -0.00093 0.00085 0.00054
F35 0.00007 -0.00007 0.00108
F36 0.00068 0.00022 0.00124
F37 -0.00086 0.00053 0.00280
F38 -0.00041 -0.00021 0.00067
F39 -0.00103 0.00077 0.00481
F40 -0.00042 0.00237 0.00069
V1 -0.00009 0.00006 -0.00386
V2 0.00008 -0.00168 -0.00958
Co1 -0.00322 0.04088 0.04071
Co2 0.00015 0.00163 -0.00354
Co3 -0.01884 0.04010 0.02917
Co4 0.00070 0.01112 0.01494
Co5 -0.00085 -0.00053 -0.00072
Co6 -0.00143 -0.00856 0.00829
Co7 0.00056 -0.00198 -0.00495
Co8 0.00002 -0.01474 0.00582
Co9 -0.00154 -0.01870 -0.00341
Co10 0.00060 0.00240 -0.00488

F3 moved by 0.00000 -0.01500 0.00000; energy -89503.857231
F1 0.00028 -0.00081 0.00347
F2 -0.01256 0.01205 -0.00587
F3 -0.03599 0.11221 0.08595
F4 0.00068 -0.00077 -0.00046
F5 0.00013 0.00097 -0.00060
F6 0.00110 0.00024 -0.00152
F7 -0.00078 0.00085 -0.00085
F8 0.00015 -0.00036 -0.00051
F9 -0.00026 -0.00089 -0.00022
F10 -0.01030 -0.01492 -0.00409
F11 0.00490 -0.01486 0.01424
F12 0.00365 0.00138 -0.01043
F13 0.00191 0.00789 0.00300
F14 -0.00025 0.00058 -0.00098
F15 -0.00024 0.00008 -0.00030
F16 -0.00040 -0.00052 -0.00145
F17 0.00022 0.00021 0.00012
F18 -0.00071 0.00080 -0.00231
F19 0.00005 0.00034 0.00065
F20 0.00625 -0.00879 0.00044
F21 0.02062 -0.01347 0.00016
F22 0.00220 -0.00434 -0.00061
F23 0.00050 -0.00178 0.00153
F24 0.00030 -0.00017 -0.00050
F25 -0.00068 -0.00068 -0.00061
F26 -0.00042 -0.00071 -0.00070
F27 0.00043 -0.00024 -0.00101
F28 0.00021 0.00041 0.00049
F29 -0.00147 0.00529 -0.00472
F30 -0.00180 -0.00516 0.00435
F31 -0.01066 -0.01726 -0.00731
F32 0.00985 0.00122 0.00943
F33 -0.00194 -0.00351 0.00018
F34 0.00020 -0.00088 -0.00054
F35 -0.00005 0.00009 -0.00087
F36 -0.00160 0.00058 -0.00204
F37 0.00090 -0.00074 -0.00192
F38 0.00056 0.00063 -0.00069
F39 0.00044 -0.00065 -0.00461
F40 0.00019 -0.00218 -0.00056
V1 -0.00002 -0.00239 0.00237
V2 0.00088 0.00055 0.00610
Co1 0.00380 -0.04167 -0.04306
Co2 -0.00014 -0.00057 0.00182
Co3 0.01880 -0.03818 -0.02601
Co4 -0.00084 -0.00948 -0.01437
Co5 -0.00085 0.00195 0.00213
Co6 0.00195 0.00954 -0.00395
Co7 0.00000 0.00217 0.00438
Co8 0.00026 0.01312 -0.00617
Co9 0.00050 0.01511 0.00426
Co10 0.00002 -0.00225 0.00472

F3 moved by 0.00156 0.00264 0.01468; energy -89503.856521
F1 -0.00005 -0.00090 -0.00407
F2 0.02378 -0.01228 0.01853
F3 0.02610 -0.09875 -0.19315
F4 0.00110 -0.00115 0.00065
F5 -0.00101 -0.00120 0.00222
F6 -0.00056 -0.00099 0.00305
F7 -0.00041 -0.00063 0.00076
F8 0.00051 0.00032 0.00156
F9 0.00002 -0.00084 -0.00197
F10 0.00862 0.01538 0.00207
F11 -0.00062 -0.00018 -0.00859
F12 -0.00993 0.00320 0.01658
F13 -0.01749 -0.01577 0.01096
F14 0.00077 -0.00131 0.00157
F15 -0.00061 -0.00052 0.00096
F16 0.00131 0.00127 0.00469
F17 0.00043 -0.00042 0.00150
F18 0.00188 -0.00168 0.00640
F19 -0.00062 -0.00178 0.00163
F20 -0.00750 0.00909 -0.00189
F21 -0.01929 0.01543 -0.00477
F22 -0.00178 0.00277 -0.00113
F23 -0.00202 0.00169 -0.00540
F24 -0.00080 0.00105 0.00198
F25 0.00026 0.00082 0.00064
F26 0.00018 0.00077 0.00125
F27 -0.00301 0.00130 0.00380
F28 0.00122 0.00055 0.00214
F29 0.00217 -0.00125 0.00908
F30 0.00339 0.00920 -0.00856
F31 0.01006 0.01765 0.00418
F32 -0.00560 -0.00065 -0.01751
F33 0.00151 0.00375 -0.00071
F34 -0.00091 0.00090 0.00087
F35 0.00077 0.00069 0.00164
F36 0.00124 0.00013 0.00200
F37 -0.00154 0.00102 0.00473
F38 -0.00188 -0.00071 0.00238
F39 -0.00090 0.00127 0.00368
F40 -0.00041 0.00193 0.00024
V1 0.00067 0.00131 -0.01040
V2 -0.00014 -0.00277 -0.01414
Co1 -0.01014 0.05886 0.11879
Co2 0.00031 0.00275 -0.00750
Co3 -0.00014 0.00934 0.02948
Co4 0.00069 0.01565 0.02087
Co5 -0.00060 0.00070 -0.00298
Co6 0.00019 -0.00333 0.00916
Co7 0.00062 -0.00321 -0.00638
Co8 0.00063 -0.01381 0.00894
Co9 -0.00146 -0.01663 0.00082
Co10 0.00099 0.00202 -0.01068

F3 moved by -0.00156 -0.00264 -0.01468; energy -89503.856491
F1 -0.00010 0.00077 0.00537
F2 -0.02376 0.01200 -0.01791
F3 -0.02759 0.10353 0.20322
F4 0.00031 -0.00022 -0.00094
F5 0.00050 0.00134 -0.00174
F6 0.00191 0.00090 -0.00356
F7 -0.00074 0.00079 -0.00147
F8 -0.00001 -0.00090 -0.00101
F9 -0.00013 -0.00001 -0.00063
F10 -0.00935 -0.01636 -0.00094
F11 0.00054 0.00003 0.00947
F12 0.00928 -0.00281 -0.01597
F13 0.01762 0.01597 -0.01167
F14 -0.00049 0.00085 -0.00202
F15 0.00016 0.00071 -0.00088
F16 -0.00101 -0.00110 -0.00355
F17 0.00002 0.00093 -0.00051
F18 -0.00135 0.00132 -0.00466
F19 0.00046 0.00099 -0.00114
F20 0.00690 -0.00999 0.00134
F21 0.01740 -0.01359 0.00435
F22 0.00156 -0.00304 -0.00027
F23 0.00102 -0.00091 0.00349
F24 0.00111 -0.00111 -0.00132
F25 -0.00060 -0.00056 -0.00085
F26 -0.00050 -0.00086 -0.00118
F27 0.00115 -0.00064 -0.00198
F28 -0.00047 0.00031 -0.00071
F29 -0.00161 0.00081 -0.00986
F30 -0.00173 -0.00477 0.00535
F31 -0.00947 -0.01657 -0.00329
F32 0.00708 0.00021 0.01660
F33 -0.00128 -0.00265 0.00066
F34 0.00019 -0.00095 -0.00086
F35 -0.00080 -0.00072 -0.00145
F36 -0.00218 0.00067 -0.00282
F37 0.00159 -0.00123 -0.00389
F38 0.00203 0.00113 -0.00242
F39 0.00029 -0.00117 -0.00337
F40 0.00019 -0.00176 -0.00014
V1 -0.00077 -0.00361 0.00897
V2 0.00111 0.00162 0.01079
Co1 0.01259 -0.06667 -0.13047
Co2 -0.00028 -0.00180 0.00580
Co3 0.00132 -0.00852 -0.02788
Co4 -0.00116 -0.01416 -0.02068
Co5 -0.00110 0.00072 0.00434
Co6 0.00041 0.00437 -0.00498
Co7 -0.00006 0.00350 0.00577
Co8 -0.00036 0.01225 -0.00926
Co9 0.00059 0.01294 -0.00016
Co10 -0.00040 -0.00193 0.01088

F4 moved by 0.01500 0.00000 -0.00001; energy -89503.856894
F1 -0.00148 0.00139 0.00055
F2 0.00049 -0.00083 0.00105
F3 -0.00030 -0.00035 -0.00062
F4 -0.15872 0.10714 -0.00787
F5 -0.00455 -0.01270 0.00421
F6 -0.00152 -0.01203 0.01279
F7 -0.00100 -0.00099 0.00033
F8 0.00052 -0.00128 -0.00031
F9 0.00324 -0.00132 -0.01893
F10 -0.00027 -0.00026 0.00041
F11 0.00140 0.00157 0.00032
F12 -0.00011 0.00005 0.00014
F13 -0.00075 -0.00032 0.00044
F14 0.01075 -0.00368 -0.00050
F15 0.05064 0.01964 -0.00025
F16 0.00004 -0.00027 0.00117
F17 -0.00062 0.00425 -0.00187
F18 0.00016 0.00002 0.00003
F19 0.00213 -0.00042 0.01439
F20 -0.00044 -0.00013 -0.00040
F21 0.00020 -0.00028 0.00004
F22 0.00079 -0.00066 -0.00143
F23 -0.00096 0.00027 -0.00221
F24 0.00215 -0.00386 0.00002
F25 -0.00457 0.00030 0.00023
F26 0.00218 0.00277 0.00193
F27 0.00017 -0.00002 0.00004
F28 0.00027 0.00060 0.00161
F29 -0.00023 -0.00110 0.00182
F30 0.00088 0.00228 -0.00199
F31 -0.00016 -0.00027 0.00044
F32 0.00106 -0.00023 0.00062
F33 -0.00075 -0.00058 -0.00084
F34 0.00582 -0.00854 0.00014
F35 -0.00199 -0.00404 0.00037
F36 -0.00053 0.00060 -0.00129
F37 0.00797 -0.00627 -0.00946
F38 -0.00106 -0.00001 0.00069
F39 0.00012 -0.00109 -0.00086
F40 -0.00013 0.00032 -0.00013
V1 0.00725 -0.00208 -0.00723
V2 -0.00533 -0.00121 0.00444
Co1 -0.00027 0.00147 -0.00169
Co2 0.05212 -0.03901 0.01901
Co3 0.00071 -0.00130 -0.00002
Co4 0.00059 0.00094 -0.00592
Co5 0.03428 -0.05543 -0.01535
Co6 -0.00018 0.00146 0.00924
Co7 -0.00357 0.00802 -0.00197
Co8 0.00062 -0.00187 0.00057
Co9 -0.00033 0.00036 0.00203
Co10 0.00327 0.00898 0.00205

F4 moved by -0.01500 0.00000 0.00001; energy -89503.856895
F1 0.00129 -0.00147 0.00076
F2 -0.00086 0.00089 -0.00052
F3 -0.00029 -0.00040 -0.00143
F4 0.15570 -0.10860 0.00415
F5 0.00380 0.01265 -0.00372
F6 0.00301 0.01174 -0.01310
F7 -0.00015 0.00114 -0.00102
F8 -0.00001 0.00068 0.00086
F9 -0.00328 0.00057 0.01615
F10 -0.00053 -0.00094 0.00076
F11 -0.00150 -0.00153 0.00052
F12 -0.00018 0.00031 0.00002
F13 0.00051 0.00018 -0.00100
F14 -0.01026 0.00289 0.00012
F15 -0.05103 -0.01893 0.00035
F16 0.00021 0.00043 -0.00007
F17 0.00105 -0.00376 0.00287
F18 0.00042 -0.00040 0.00178
F19 -0.00236 -0.00029 -0.01387
F20 -0.00006 -0.00085 -0.00009
F21 -0.00111 0.00158 -0.00014
F22 -0.00098 0.00037 -0.00001
F23 -0.00002 0.00050 0.00034
F24 -0.00191 0.00385 0.00069
F25 0.00404 -0.00027 -0.00053
F26 -0.00248 -0.00284 -0.00189
F27 -0.00202 0.00067 0.00179
F28 0.00049 0.00026 -0.00013
F29 0.00043 0.00128 -0.00110
F30 0.00077 0.00204 -0.00117
F31 0.00103 0.00157 0.00039
F32 0.00033 0.00000 -0.00145
F33 0.00095 0.00161 0.00070
F34 -0.00696 0.00880 0.00006
F35 0.00202 0.00406 -0.00017
F36 -0.00040 0.00019 0.00048
F37 -0.00783 0.00588 0.01010
F38 0.00119 0.00042 -0.00070
F39 -0.00070 0.00118 0.00099
F40 -0.00009 -0.00015 0.00028
V1 -0.00724 -0.00016 0.00562
V2 0.00617 0.00009 -0.00780
Co1 0.00041 -0.00198 0.00220
Co2 -0.04591 0.03597 -0.01858
Co3 0.00147 -0.00017 0.00023
Co4 -0.00067 0.00011 0.00622
Co5 -0.03755 0.06088 0.01778
Co6 0.00073 -0.00043 -0.00487
Co7 0.00432 -0.00781 0.00151
Co8 -0.00036 0.00037 -0.00105
Co9 -0.00092 -0.00357 -0.00101
Co10 -0.00268 -0.00857 -0.00235

F4 moved by 0.00000 0.01500 0.00000; energy -89503.856683
F1 0.00119 -0.00153 0.00081
F2 -0.00075 0.00072 -0.00083
F3 -0.00030 -0.00030 -0.00151
F4 0.11115 -0.18597 -0.02335
F5 -0.00058 0.02368 -0.00907
F6 0.00026 0.01710 -0.01992
F7 -0.00029 0.00258 -0.00146
F8 0.00093 0.00215 0.00103
F9 -0.00316 -0.00334 0.01227
F10 -0.00052 -0.00097 0.00094
F11 -0.00137 -0.00157 0.00062
F12 -0.00015 0.00049 0.00009
F13 0.00031 0.00012 -0.00149
F14 -0.00264 0.00599 -0.00286
F15 -0.01934 -0.01615 0.00117
F16 0.00026 0.00080 -0.00128
F17 0.00215 -0.00201 -0.00130
F18 0.00220 0.00306 0.00345
F19 -0.00086 -0.00298 -0.00819
F20 -0.00001 -0.00090 0.00006
F21 -0.00144 0.00195 -0.00016
F22 -0.00055 0.00002 0.00040
F23 -0.00004 0.00033 0.00041
F24 -0.00360 0.00713 0.00061
F25 0.01227 0.02312 0.00718
F26 0.00014 -0.00098 0.00174
F27 -0.00240 0.00093 0.00247
F28 0.00008 0.00014 -0.00090
F29 0.00053 0.00196 -0.00186
F30 0.00073 0.00187 -0.00085
F31 0.00139 0.00193 0.00050
F32 0.00035 -0.00010 -0.00135
F33 0.00060 0.00125 0.00116
F34 -0.00930 0.00933 0.00034
F35 0.00393 0.00730 -0.00056
F36 0.00045 0.00015 0.00125
F37 -0.00892 0.00396 0.00942
F38 0.00178 0.00078 -0.00138
F39 -0.00076 0.00207 0.00269
F40 -0.00013 -0.00033 0.00048
V1 -0.00816 -0.00282 0.01040
V2 0.00241 -0.00337 -0.01198
Co1 0.00028 -0.00284 0.00311
Co2 -0.01013 0.02756 -0.00410
Co3 0.00138 -0.00039 -0.00006
Co4 -0.00003 0.00147 0.00581
Co5 -0.06535 0.11546 0.03215
Co6 0.00065 0.00116 -0.00442
Co7 0.00096 -0.01767 0.00385
Co8 -0.00030 0.00081 -0.00161
Co9 -0.00096 -0.00388 -0.00260
Co10 -0.00433 -0.01923 -0.00137

F4 moved by 0.00000 -0.01500 0.00000; energy -89503.856742
F1 -0.00137 0.00144 0.00049
F2 0.00037 -0.00062 0.00135
F3 -0.00029 -0.00045 -0.00054
F4 -0.10456 0.17688 0.01939
F5 -0.00004 -0.02440 0.00987
F6 0.00104 -0.01696 0.01907
F7 -0.00085 -0.00241 0.00075
F8 -0.00042 -0.00271 -0.00049
F9 0.00306 0.00247 -0.01509
F10 -0.00027 -0.00023 0.00023
F11 0.00125 0.00161 0.00020
F12 -0.00013 -0.00012 0.00007
F13 -0.00053 -0.00023 0.00092
F14 0.00295 -0.00645 0.00249
F15 0.01892 0.01623 -0.00109
F16 0.00001 -0.00065 0.00235
F17 -0.00168 0.00240 0.00234
F18 -0.00170 -0.00351 -0.00171
F19 0.00063 0.00236 0.00834
F20 -0.00048 -0.00008 -0.00056
F21 0.00052 -0.00065 0.00006
F22 0.00036 -0.00032 -0.00183
F23 -0.00094 0.00044 -0.00229
F24 0.00379 -0.00708 0.00010
F25 -0.01231 -0.02220 -0.00711
F26 -0.00041 0.00097 -0.00161
F27 0.00054 -0.00027 -0.00063
F28 0.00068 0.00072 0.00235
F29 -0.00034 -0.00176 0.00258
F30 0.00092 0.00245 -0.00230
F31 -0.00051 -0.00062 0.00034
F32 0.00103 -0.00013 0.00051
F33 -0.00042 -0.00022 -0.00128
F34 0.00833 -0.00907 -0.00010
F35 -0.00385 -0.00722 0.00075
F36 -0.00138 0.00064 -0.00206
F37 0.00912 -0.00421 -0.00870
F38 -0.00163 -0.00036 0.00135
F39 0.00017 -0.00197 -0.00250
F40 -0.00009 0.00050 -0.00034
V1 0.00801 0.00063 -0.01185
V2 -0.00151 0.00213 0.00858
Co1 -0.00013 0.00229 -0.00259
Co2 0.01196 -0.02728 0.00287
Co3 0.00081 -0.00109 0.00028
Co4 -0.00006 -0.00050 -0.00541
Co5 0.05654 -0.10589 -0.02783
Co6 -0.00010 -0.00010 0.00879
Co7 -0.00035 0.01771 -0.00426
Co8 0.00057 -0.00230 0.00113
Co9 -0.00030 0.00067 0.00357
Co10 0.00506 0.01952 0.00101

F4 moved by 0.00156 0.00264 0.01468; energy -89503.857508
F1 0.00027 0.00000 0.00179
F2 0.00035 -0.00072 0.00039
F3 -0.00050 -0.00006 -0.00032
F4 -0.00227 -0.04259 -0.06870
F5 -0.00011 -0.00369 -0.00136
F6 0.00244 -0.00427 -0.00193
F7 -0.00040 -0.00093 -0.00059
F8 0.00092 0.00115 0.00035
F9 -0.00664 0.00275 0.01446
F10 -0.00038 -0.00069 0.00129
F11 -0.00024 -0.00066 0.00166
F12 -0.00021 -0.00009 0.00118
F13 -0.00052 -0.00085 -0.00010
F14 0.00063 -0.00237 -0.00406
F15 0.00196 -0.00162 -0.00423
F16 -0.00040 -0.00071 -0.00218
F17 -0.00064 -0.00504 0.00473
F18 0.00071 0.00246 -0.00034
F19 0.00589 -0.00352 0.00880
F20 -0.00020 -0.00050 0.00042
F21 -0.00074 0.00093 0.00002
F22 -0.00087 0.00083 -0.00026
F23 0.00006 0.00070 0.00084
F24 -0.00050 0.00090 -0.00042
F25 0.00540 0.01206 0.00060
F26 0.00320 0.00309 0.00383
F27 -0.00180 0.00081 0.00185
F28 0.00070 0.00035 0.00104
F29 0.00021 0.00024 -0.00088
F30 0.00061 0.00181 -0.00065
F31 0.00051 0.00085 0.00052
F32 0.00102 -0.00042 0.00075
F33 0.00087 0.00165 0.00051
F34 -0.00083 0.00063 -0.00322
F35 0.00079 0.00130 -0.00079
F36 0.00025 0.00045 0.00057
F37 -0.00412 0.00274 0.00060
F38 -0.00045 -0.00036 0.00046
F39 -0.00016 0.00051 -0.00038
F40 -0.00020 0.00035 0.00138
V1 -0.00050 0.00544 -0.00130
V2 -0.00072 -0.00595 -0.00573
Co1 0.00014 0.00017 0.00011
Co2 0.02986 -0.00987 0.02648
Co3 0.00089 -0.00058 -0.00287
Co4 0.00032 0.00296 -0.00318
Co5 -0.03324 0.05219 0.02816
Co6 0.00071 -0.00191 -0.00423
Co7 -0.00117 -0.00362 0.00461
Co8 -0.00022 -0.00064 -0.00358
Co9 -0.00083 -0.00295 -0.00070
Co10 0.00015 -0.00267 0.00452

F4 moved by -0.00156 -0.00264 -0.01468; energy -89503.857509
F1 -0.00045 -0.00008 -0.00049
F2 -0.00071 0.00079 0.00013
F3 -0.00009 -0.00070 -0.00175
F4 0.00429 0.04056 0.06951
F5 -0.00052 0.00380 0.00179
F6 -0.00119 0.00414 0.00176
F7 -0.00076 0.00111 -0.00010
F8 -0.00044 -0.00176 0.00020
F9 0.00632 -0.00340 -0.01700
F10 -0.00042 -0.00051 -0.00012
F11 0.00014 0.00070 -0.00083
F12 -0.00008 0.00046 -0.00103
F13 0.00028 0.00071 -0.00047
F14 -0.00022 0.00177 0.00359
F15 -0.00241 0.00179 0.00431
F16 0.00068 0.00088 0.00330
F17 0.00115 0.00569 -0.00386
F18 -0.00016 -0.00290 0.00218
F19 -0.00581 0.00269 -0.00818
F20 -0.00029 -0.00048 -0.00091
F21 -0.00018 0.00037 -0.00013
F22 0.00066 -0.00111 -0.00119
F23 -0.00104 0.00007 -0.00271
F24 0.00070 -0.00086 0.00115
F25 -0.00571 -0.01160 -0.00085
F26 -0.00365 -0.00326 -0.00390
F27 -0.00006 -0.00016 -0.00001
F28 0.00006 0.00051 0.00043
F29 0.00000 -0.00004 0.00156
F30 0.00104 0.00253 -0.00251
F31 0.00037 0.00046 0.00032
F32 0.00037 0.00018 -0.00159
F33 -0.00068 -0.00061 -0.00064
F34 -0.00010 -0.00039 0.00330
F35 -0.00073 -0.00125 0.00100
F36 -0.00118 0.00034 -0.00139
F37 0.00424 -0.00300 0.00027
F38 0.00057 0.00078 -0.00048
F39 -0.00042 -0.00040 0.00050
F40 -0.00002 -0.00018 -0.00125
V1 0.00055 -0.00784 -0.00030
V2 0.00170 0.00493 0.00231
Co1 0.00001 -0.00068 0.00045
Co2 -0.02998 0.01083 -0.02864
Co3 0.00130 -0.00088 0.00310
Co4 -0.00039 -0.00190 0.00351
Co5 0.03111 -0.05055 -0.02780
Co6 -0.00016 0.00293 0.00856
Co7 0.00181 0.00373 -0.00507
Co8 0.00048 -0.00086 0.00312
Co9 -0.00043 -0.00030 0.00172
Co10 0.00046 0.00300 -0.00495

F5 moved by 0.01500 0.00000 -0.00001; energy -89503.856897
F1 -0.00057 0.00051 0.00113
F2 0.00317 -0.00234 0.00309
F3 -0.00029 -0.00079 -0.00173
F4 -0.00339 -0.00110 0.00058
F5 -0.15585 -0.10551 0.00694
F6 0.00161 0.00125 -0.00135
F7 -0.00082 0.00112 0.00002
F8 0.00094 -0.00152 0.00044
F9 0.00005 0.00002 0.00011
F10 -0.00042 -0.00063 0.00060
F11 0.00046 0.00004 0.00093
F12 -0.00010 0.00011 0.00006
F13 -0.00117 -0.00274 -0.00380
F14 0.04983 -0.01727 0.00028
F15 0.00648 0.00918 0.00000
F16 0.00040 0.00157 0.00224
F17 -0.00009 0.00149 0.00015
F18 0.00787 -0.00332 0.01495
F19 0.00027 0.00738 0.01462
F20 -0.00026 -0.00044 -0.00022
F21 -0.00165 0.00128 -0.00105
F22 -0.00051 0.00096 -0.00050
F23 -0.00047 0.00068 -0.00083
F24 -0.00367 0.01280 0.00375
F25 0.00163 0.00350 -0.00027
F26 0.00074 -0.00116 -0.00051
F27 0.00047 -0.00028 0.00074
F28 0.00053 0.00064 0.00074
F29 0.00584 0.00333 -0.01098
F30 0.00094 0.00280 -0.00211
F31 0.00092 0.00104 -0.00011
F32 0.00078 -0.00065 0.00019
F33 0.00062 0.00166 -0.00013
F34 -0.00213 0.00355 0.00042
F35 0.01014 0.00248 0.00002
F36 0.00072 -0.00009 -0.00060
F37 0.00765 -0.00285 -0.01836
F38 0.00022 0.00038 0.00002
F39 -0.00039 0.00049 -0.00127
F40 -0.00008 0.00014 -0.00005
V1 -0.00082 -0.00445 -0.00106
V2 -0.01146 0.00649 -0.00063
Co1 -0.00212 0.00297 0.00620
Co2 0.04000 0.05930 -0.02276
Co3 0.00070 -0.00017 -0.00002
Co4 0.00253 0.00506 -0.00631
Co5 -0.00508 -0.00633 -0.00163
Co6 0.00012 -0.00147 0.00119
Co7 0.00337 -0.00786 0.00155
Co8 0.00000 -0.00138 -0.00023
Co9 -0.00035 -0.00412 0.00162
Co10 0.04268 0.03430 0.01390

F5 moved by -0.01500 0.00000 0.00001; energy -89503.856885
F1 0.00040 -0.00061 0.00017
F2 -0.00356 0.00243 -0.00255
F3 -0.00030 0.00004 -0.00033
F4 0.00497 -0.00057 -0.00082
F5 0.15934 0.10542 -0.00309
F6 -0.00025 -0.00134 0.00084
F7 -0.00033 -0.00093 -0.00072
F8 -0.00045 0.00094 0.00011
F9 -0.00014 -0.00088 -0.00282
F10 -0.00037 -0.00057 0.00057
F11 -0.00058 -0.00002 -0.00010
F12 -0.00019 0.00027 0.00009
F13 0.00098 0.00262 0.00321
F14 -0.04955 0.01714 -0.00071
F15 -0.00666 -0.00883 -0.00004
F16 -0.00010 -0.00139 -0.00111
F17 0.00054 -0.00098 0.00085
F18 -0.00728 0.00294 -0.01329
F19 -0.00059 -0.00820 -0.01434
F20 -0.00024 -0.00054 -0.00028
F21 0.00074 0.00003 0.00095
F22 0.00031 -0.00124 -0.00094
F23 -0.00051 0.00009 -0.00104
F24 0.00402 -0.01288 -0.00306
F25 -0.00197 -0.00323 0.00004
F26 -0.00105 0.00105 0.00059
F27 -0.00233 0.00093 0.00109
F28 0.00023 0.00023 0.00071
F29 -0.00567 -0.00324 0.01191
F30 0.00071 0.00153 -0.00105
F31 -0.00005 0.00027 0.00095
F32 0.00060 0.00042 -0.00104
F33 -0.00043 -0.00061 0.00001
F34 0.00141 -0.00357 -0.00042
F35 -0.01018 -0.00262 0.00014
F36 -0.00166 0.00088 -0.00021
F37 -0.00764 0.00269 0.01909
F38 -0.00007 0.00004 -0.00004
F39 -0.00019 -0.00036 0.00141
F40 -0.00014 0.00002 0.00018
V1 0.00072 0.00211 -0.00040
V2 0.01244 -0.00758 -0.00279
Co1 0.00226 -0.00356 -0.00568
Co2 -0.03824 -0.05409 0.01979
Co3 0.00149 -0.00130 0.00026
Co4 -0.00259 -0.00398 0.00678
Co5 0.00324 0.00778 0.00308
Co6 0.00045 0.00248 0.00310
Co7 -0.00280 0.00801 -0.00213
Co8 0.00026 -0.00011 -0.00022
Co9 -0.00092 0.00088 -0.00059
Co10 -0.04808 -0.03798 -0.01612

F5 moved by 0.00000 0.01500 0.00000; energy -89503.856767
F1 -0.00063 0.00078 0.00142
F2 0.00180 -0.00380 -0.00001
F3 -0.00030 -0.00130 -0.00217
F4 -0.01214 0.02367 -0.00710
F5 -0.10805 -0.17521 0.02920
F6 0.00208 0.00280 -0.00290
F7 -0.00095 0.00192 0.00016
F8 0.00055 -0.00212 0.00055
F9 -0.00022 0.00059 0.00201
F10 -0.00045 -0.00067 0.00066
F11 0.00056 -0.00011 0.00125
F12 -0.00008 0.00008 0.00007
F13 -0.00236 -0.00361 0.00054
F14 0.01711 -0.01430 -0.00036
F15 0.00872 0.00949 -0.00039
F16 0.00070 0.00247 0.00306
F17 -0.00013 0.00220 -0.00024
F18 0.00516 -0.00500 0.01057
F19 0.00498 0.01257 0.02200
F20 -0.00025 -0.00044 -0.00016
F21 -0.00145 0.00124 -0.00128
F22 -0.00101 0.00193 -0.00035
F23 -0.00041 0.00089 -0.00062
F24 0.00078 0.02333 0.00795
F25 0.00321 0.00642 -0.00005
F26 0.00015 -0.00206 -0.00058
F27 0.00015 -0.00029 0.00079
F28 0.00058 0.00074 0.00063
F29 0.00729 0.00178 -0.01071
F30 0.00095 0.00313 -0.00249
F31 0.00058 0.00101 -0.00051
F32 0.00102 -0.00104 0.00046
F33 0.00131 0.00256 0.00002
F34 -0.00393 0.00654 0.00068
F35 0.00275 0.00698 0.00252
F36 0.00050 -0.00014 -0.00056
F37 0.00701 -0.00591 -0.01339
F38 0.00045 0.00054 -0.00009
F39 -0.00069 0.00380 -0.00363
F40 -0.00006 0.00015 -0.00007
V1 -0.00178 -0.00688 -0.00041
V2 -0.00850 0.00720 -0.00136
Co1 -0.00091 0.00442 0.00742
Co2 0.06153 0.10341 -0.03503
Co3 0.00052 0.00022 -0.00018
Co4 0.00111 0.00862 -0.00863
Co5 -0.00145 -0.01581 -0.00432
Co6 0.00028 -0.00313 -0.00034
Co7 0.00462 -0.01812 0.00135
Co8 -0.00014 -0.00170 -0.00040
Co9 -0.00062 -0.00619 0.00400
Co10 0.01006 0.02637 0.00098

F5 moved by 0.00000 -0.01500 0.00000; energy -89503.856799
F1 0.00045 -0.00087 -0.00010
F2 -0.00220 0.00386 0.00046
F3 -0.00029 0.00054 0.00009
F4 0.01323 -0.02441 0.00649
F5 0.10290 0.16873 -0.02501
F6 -0.00071 -0.00286 0.00234
F7 -0.00020 -0.00172 -0.00087
F8 -0.00005 0.00155 0.00002
F9 0.00013 -0.00145 -0.00468
F10 -0.00035 -0.00054 0.00051
F11 -0.00068 0.00012 -0.00041
F12 -0.00021 0.00029 0.00008
F13 0.00214 0.00344 -0.00121
F14 -0.01677 0.01354 -0.00008
F15 -0.00906 -0.00911 0.00036
F16 -0.00040 -0.00228 -0.00193
F17 0.00058 -0.00169 0.00122
F18 -0.00454 0.00466 -0.00863
F19 -0.00499 -0.01301 -0.02118
F20 -0.00024 -0.00054 -0.00033
F21 0.00052 0.00008 0.00117
F22 0.00081 -0.00220 -0.00108
F23 -0.00056 -0.00012 -0.00125
F24 -0.00057 -0.02403 -0.00753
F25 -0.00351 -0.00611 -0.00017
F26 -0.00048 0.00192 0.00066
F27 -0.00201 0.00095 0.00106
F28 0.00018 0.00012 0.00082
F29 -0.00724 -0.00160 0.01147
F30 0.00071 0.00121 -0.00066
F31 0.00030 0.00032 0.00134
F32 0.00036 0.00080 -0.00130
F33 -0.00112 -0.00150 -0.00014
F34 0.00316 -0.00651 -0.00067
F35 -0.00262 -0.00683 -0.00238
F36 -0.00141 0.00092 -0.00023
F37 -0.00698 0.00559 0.01427
F38 -0.00029 -0.00012 0.00005
F39 0.00013 -0.00374 0.00382
F40 -0.00016 0.00001 0.00021
V1 0.00165 0.00452 -0.00101
V2 0.00943 -0.00825 -0.00218
Co1 0.00105 -0.00500 -0.00682
Co2 -0.05494 -0.09525 0.03022
Co3 0.00167 -0.00168 0.00041
Co4 -0.00114 -0.00740 0.00900
Co5 -0.00026 0.01711 0.00570
Co6 0.00029 0.00413 0.00459
Co7 -0.00416 0.01818 -0.00189
Co8 0.00040 0.00021 -0.00008
Co9 -0.00065 0.00291 -0.00301
Co10 -0.01129 -0.02685 -0.00162

F5 moved by 0.00156 0.00264 0.01468; energy -89503.857563
F1 -0.00061 0.00109 0.00167
F2 0.00342 -0.00087 0.00417
F3 -0.00082 0.00025 0.00059
F4 0.00197 -0.00583 -0.00156
F5 -0.02957 -0.01411 -0.06417
F6 0.00108 0.00034 -0.00103
F7 -0.00077 0.00079 -0.00018
F8 0.00051 0.00044 0.00097
F9 0.00013 0.00032 -0.00256
F10 -0.00020 -0.00035 0.00135
F11 0.00058 0.00072 0.00136
F12 -0.00020 0.00001 0.00138
F13 -0.00345 0.00066 0.00727
F14 0.00725 -0.00403 -0.00422
F15 0.00186 0.00221 -0.00326
F16 0.00011 0.00046 0.00049
F17 0.00035 -0.00014 0.00050
F18 0.00789 -0.00018 0.00874
F19 0.00448 0.01014 0.00636
F20 -0.00034 -0.00019 0.00043
F21 -0.00038 -0.00008 -0.00009
F22 -0.00013 0.00022 -0.00073
F23 -0.00033 0.00056 -0.00028
F24 0.00054 0.01106 0.00083
F25 0.00026 0.00135 -0.00092
F26 -0.00087 -0.00124 0.00053
F27 -0.00218 0.00062 0.00243
F28 0.00067 0.00057 0.00112
F29 -0.00194 -0.00243 -0.00321
F30 0.00061 0.00179 -0.00100
F31 -0.00014 -0.00017 0.00048
F32 0.00136 -0.00006 0.00151
F33 0.00021 0.00069 -0.00021
F34 -0.00078 0.00086 -0.00059
F35 0.00141 0.00371 -0.00311
F36 0.00078 -0.00008 0.00121
F37 -0.00791 -0.00195 0.01262
F38 -0.00015 0.00016 0.00034
F39 0.00004 -0.00103 -0.00199
F40 -0.00025 0.00029 0.00120
V1 -0.00033 -0.00177 -0.00165
V2 0.00125 0.00011 -0.01003
Co1 0.00038 0.00388 -0.00146
Co2 -0.01421 -0.01650 0.01927
Co3 0.00072 -0.00173 -0.00348
Co4 -0.00153 -0.00195 -0.00746
Co5 -0.00240 -0.00091 0.00371
Co6 0.00016 -0.00107 0.00194
Co7 0.00147 -0.00327 0.00447
Co8 0.00019 -0.00114 -0.00303
Co9 -0.00035 -0.00077 0.00080
Co10 0.03014 0.01855 0.02844

F5 moved by -0.00156 -0.00264 -0.01468; energy -89503.857561
F1 0.00043 -0.00118 -0.00035
F2 -0.00368 0.00093 -0.00351
F3 0.00022 -0.00100 -0.00263
F4 -0.00046 0.00432 0.00133
F5 0.03043 0.01526 0.06342
F6 0.00028 -0.00042 0.00053
F7 -0.00038 -0.00061 -0.00052
F8 -0.00003 -0.00102 -0.00041
F9 -0.00022 -0.00118 -0.00016
F10 -0.00059 -0.00085 -0.00017
F11 -0.00070 -0.00068 -0.00053
F12 -0.00009 0.00036 -0.00122
F13 0.00308 -0.00073 -0.00755
F14 -0.00690 0.00344 0.00375
F15 -0.00220 -0.00187 0.00332
F16 0.00019 -0.00027 0.00066
F17 0.00010 0.00065 0.00049
F18 -0.00761 -0.00024 -0.00718
F19 -0.00447 -0.01054 -0.00614
F20 -0.00015 -0.00079 -0.00092
F21 -0.00054 0.00138 -0.00002
F22 -0.00007 -0.00050 -0.00072
F23 -0.00065 0.00021 -0.00160
F24 -0.00032 -0.01120 -0.00011
F25 -0.00059 -0.00106 0.00068
F26 0.00056 0.00114 -0.00045
F27 0.00031 0.00004 -0.00059
F28 0.00009 0.00030 0.00034
F29 0.00212 0.00261 0.00384
F30 0.00104 0.00254 -0.00216
F31 0.00101 0.00146 0.00035
F32 0.00003 -0.00017 -0.00235
F33 -0.00002 0.00037 0.00008
F34 0.00004 -0.00087 0.00058
F35 -0.00138 -0.00368 0.00337
F36 -0.00172 0.00087 -0.00200
F37 0.00812 0.00191 -0.01180
F38 0.00029 0.00026 -0.00036
F39 -0.00061 0.00113 0.00209
F40 0.00003 -0.00013 -0.00106
V1 0.00021 -0.00058 0.00015
V2 -0.00018 -0.00123 0.00654
Co1 -0.00024 -0.00433 0.00202
Co2 0.01343 0.01647 -0.02005
Co3 0.00147 0.00025 0.00369
Co4 0.00141 0.00292 0.00780
Co5 0.00063 0.00232 -0.00224
Co6 0.00041 0.00206 0.00236
Co7 -0.00094 0.00339 -0.00498
Co8 0.00008 -0.00036 0.00255
Co9 -0.00091 -0.00246 0.00023
Co10 -0.03038 -0.01862 -0.02846

F6 moved by 0.01500 0.00000 -0.00001; energy -89503.857382
F1 -0.00047 -0.00006 -0.00048
F2 -0.00041 0.00030 -0.00016
F3 -0.00007 -0.00080 -0.00225
F4 -0.00165 -0.00098 0.00204
F5 0.00062 0.00142 0.00029
F6 -0.09323 -0.00548 0.05038
F7 -0.00275 0.01124 -0.00448
F8 0.00073 0.00151 0.00055
F9 -0.00144 -0.00078 -0.00867
F10 -0.00028 -0.00042 0.00018
F11 0.00018 0.00065 -0.00070
F12 0.00001 0.00118 -0.00131
F13 0.00001 0.00030 -0.00075
F14 -0.00071 0.00104 -0.00015
F15 0.00738 0.00852 -0.00318
F16 0.02977 0.01118 0.01110
F17 0.02286 -0.01563 -0.01522
F18 0.00059 -0.00016 0.00248
F19 0.00009 0.00002 -0.00168
F20 -0.00031 -0.00043 -0.00068
F21 -0.00036 0.00047 -0.00050
F22 0.00048 -0.00069 -0.00159
F23 -0.00095 0.00010 -0.00260
F24 -0.00045 0.00047 0.00135
F25 -0.00135 -0.00225 0.00584
F26 0.00039 0.00189 0.00116
F27 -0.00155 0.00077 0.00158
F28 -0.00419 -0.00065 -0.00394
F29 0.00010 -0.00003 -0.00013
F30 0.00105 0.00258 -0.00288
F31 0.00040 0.00051 -0.00003
F32 0.00036 0.00014 -0.00171
F33 -0.00059 -0.00013 -0.00077
F34 0.00711 -0.00697 -0.00950
F35 0.00066 0.00015 0.00116
F36 0.00024 0.00014 0.00033
F37 -0.00067 0.00110 0.00315
F38 0.01367 0.00377 -0.00452
F39 0.00000 0.00000 -0.00005
F40 -0.00007 -0.00074 -0.00111
V1 0.01746 -0.00398 -0.02267
V2 -0.00014 -0.00386 -0.00587
Co1 -0.00004 -0.00017 0.00242
Co2 -0.00168 -0.00507 -0.00109
Co3 0.00111 -0.00168 0.00316
Co4 -0.00008 -0.00060 0.00292
Co5 0.01263 0.00140 0.00763
Co6 0.00010 0.00171 0.00740
Co7 -0.00486 0.00105 -0.01017
Co8 0.00040 -0.00028 0.00280
Co9 -0.00064 -0.00080 0.00291
Co10 0.00051 -0.00091 -0.00203

F6 moved by -0.01500 0.00000 0.00001; energy -89503.857376
F1 0.00029 -0.00003 0.00178
F2 0.00003 -0.00023 0.00067
F3 -0.00052 0.00004 0.00017
F4 0.00289 -0.00023 -0.00227
F5 -0.00124 -0.00137 0.00018
F6 0.09181 0.00477 -0.04753
F7 0.00143 -0.01098 0.00385
F8 -0.00023 -0.00208 0.00001
F9 0.00142 -0.00010 0.00592
F10 -0.00051 -0.00078 0.00099
F11 -0.00029 -0.00061 0.00152
F12 -0.00030 -0.00080 0.00145
F13 -0.00024 -0.00044 0.00018
F14 0.00109 -0.00162 -0.00030
F15 -0.00789 -0.00847 0.00334
F16 -0.02878 -0.01052 -0.00974
F17 -0.02175 0.01551 0.01563
F18 -0.00002 -0.00024 -0.00061
F19 -0.00028 -0.00076 0.00197
F20 -0.00018 -0.00055 0.00018
F21 -0.00056 0.00083 0.00039
F22 -0.00067 0.00041 0.00013
F23 -0.00004 0.00067 0.00071
F24 0.00065 -0.00047 -0.00063
F25 0.00095 0.00246 -0.00602
F26 -0.00069 -0.00199 -0.00106
F27 -0.00032 -0.00011 0.00027
F28 0.00482 0.00148 0.00548
F29 0.00011 0.00021 0.00080
F30 0.00060 0.00176 -0.00030
F31 0.00047 0.00079 0.00085
F32 0.00102 -0.00036 0.00085
F33 0.00078 0.00118 0.00063
F34 -0.00777 0.00695 0.00952
F35 -0.00060 -0.00010 -0.00092
F36 -0.00115 0.00065 -0.00112
F37 0.00071 -0.00131 -0.00227
F38 -0.01326 -0.00331 0.00446
F39 -0.00057 0.00010 0.00016
F40 -0.00015 0.00090 0.00123
V1 -0.01599 0.00230 0.01849
V2 0.00106 0.00276 0.00236
Co1 0.00018 -0.00033 -0.00183
Co2 0.00178 0.00610 -0.00049
Co3 0.00108 0.00020 -0.00290
Co4 -0.00001 0.00164 -0.00254
Co5 -0.01447 0.00007 -0.00665
Co6 0.00047 -0.00071 -0.00306
Co7 0.00549 -0.00087 0.00946
Co8 -0.00014 -0.00121 -0.00323
Co9 -0.00063 -0.00244 -0.00184
Co10 0.00009 0.00126 0.00163

F6 moved by 0.00000 0.01500 0.00000; energy -89503.857471
F1 -0.00031 -0.00016 -0.00017
F2 -0.00055 0.00050 -0.00015
F3 -0.00011 -0.00066 -0.00196
F4 -0.01092 0.01597 -0.00618
F5 0.00098 0.00282 -0.00001
F6 -0.00467 -0.08039 0.05573
F7 0.01262 0.01952 -0.02075
F8 0.00112 0.00283 0.00028
F9 0.00013 -0.00210 -0.00632
F10 -0.00022 -0.00036 0.00031
F11 0.00006 0.00047 -0.00050
F12 0.00003 0.00112 -0.00122
F13 0.00011 0.00042 -0.00076
F14 -0.00130 0.00210 -0.00019
F15 0.00530 0.00346 -0.00266
F16 0.01078 0.00255 0.00670
F17 -0.01419 -0.00297 0.01348
F18 0.00029 0.00074 0.00162
F19 -0.00014 0.00001 -0.00228
F20 -0.00036 -0.00034 -0.00052
F21 -0.00039 0.00058 -0.00030
F22 0.00035 -0.00075 -0.00116
F23 -0.00081 0.00011 -0.00209
F24 0.00014 0.00384 0.00291
F25 -0.00280 -0.00523 0.00089
F26 0.00113 0.00395 0.00160
F27 -0.00171 0.00101 0.00165
F28 -0.00056 -0.00365 -0.00188
F29 0.00002 0.00036 0.00046
F30 0.00095 0.00232 -0.00231
F31 0.00047 0.00062 0.00017
F32 0.00038 0.00014 -0.00156
F33 -0.00045 -0.00016 -0.00042
F34 0.00253 -0.00557 0.00032
F35 0.00040 0.00073 0.00123
F36 -0.00015 0.00055 0.00010
F37 -0.00117 0.00143 0.00298
F38 0.00713 0.00315 -0.00312
F39 -0.00016 -0.00005 0.00048
F40 -0.00012 -0.00047 -0.00057
V1 -0.01507 0.02741 -0.00030
V2 0.00017 -0.00795 -0.00524
Co1 0.00002 -0.00072 0.00170
Co2 0.00397 -0.00678 0.00095
Co3 0.00112 -0.00176 0.00265
Co4 -0.00008 -0.00068 0.00306
Co5 0.00675 0.02576 -0.03245
Co6 0.00012 0.00204 0.00556
Co7 -0.00166 0.00152 -0.01025
Co8 0.00037 -0.00044 0.00164
Co9 -0.00062 -0.00089 0.00166
Co10 0.00104 -0.00589 -0.00286

F6 moved by 0.00000 -0.01500 0.00000; energy -89503.857476
F1 0.00012 0.00009 0.00149
F2 0.00018 -0.00043 0.00068
F3 -0.00048 -0.00009 -0.00009
F4 0.01288 -0.01811 0.00601
F5 -0.00161 -0.00283 0.00050
F6 0.00555 0.07949 -0.05641
F7 -0.01336 -0.01866 0.01931
F8 -0.00063 -0.00344 0.00027
F9 -0.00020 0.00137 0.00346
F10 -0.00057 -0.00083 0.00087
F11 -0.00016 -0.00043 0.00134
F12 -0.00032 -0.00076 0.00139
F13 -0.00035 -0.00056 0.00021
F14 0.00171 -0.00273 -0.00026
F15 -0.00584 -0.00328 0.00282
F16 -0.01052 -0.00249 -0.00565
F17 0.01475 0.00357 -0.01255
F18 0.00026 -0.00114 0.00018
F19 -0.00003 -0.00075 0.00267
F20 -0.00013 -0.00064 0.00003
F21 -0.00053 0.00072 0.00021
F22 -0.00054 0.00046 -0.00028
F23 -0.00017 0.00066 0.00022
F24 0.00011 -0.00374 -0.00215
F25 0.00241 0.00552 -0.00118
F26 -0.00147 -0.00412 -0.00157
F27 -0.00014 -0.00036 0.00017
F28 0.00126 0.00446 0.00351
F29 0.00018 -0.00018 0.00026
F30 0.00070 0.00200 -0.00084
F31 0.00040 0.00068 0.00067
F32 0.00101 -0.00037 0.00073
F33 0.00063 0.00120 0.00029
F34 -0.00346 0.00574 -0.00020
F35 -0.00037 -0.00071 -0.00104
F36 -0.00079 0.00025 -0.00093
F37 0.00127 -0.00168 -0.00221
F38 -0.00708 -0.00267 0.00315
F39 -0.00042 0.00014 -0.00034
F40 -0.00010 0.00065 0.00072
V1 0.01530 -0.02961 -0.00142
V2 0.00077 0.00688 0.00191
Co1 0.00012 0.00021 -0.00120
Co2 -0.00416 0.00799 -0.00257
Co3 0.00106 0.00029 -0.00245
Co4 -0.00001 0.00172 -0.00279
Co5 -0.00881 -0.02400 0.03465
Co6 0.00043 -0.00103 -0.00121
Co7 0.00230 -0.00134 0.00986
Co8 -0.00011 -0.00107 -0.00214
Co9 -0.00064 -0.00233 -0.00066
Co10 -0.00040 0.00630 0.00249

F6 moved by 0.00156 0.00264 0.01468; energy -89503.856770
F1 0.00069 -0.00005 0.00320
F2 0.00018 -0.00029 0.00117
F3 -0.00086 0.00078 0.00183
F4 0.01115 -0.01692 -0.00092
F5 -0.00106 -0.00191 -0.00001
F6 0.03762 0.04181 -0.18958
F7 -0.00609 -0.01898 0.00290
F8 -0.00018 -0.00223 -0.00094
F9 -0.00337 -0.00212 0.01118
F10 -0.00054 -0.00089 0.00168
F11 -0.00061 -0.00143 0.00301
F12 -0.00047 -0.00179 0.00317
F13 -0.00027 -0.00069 0.00074
F14 0.00125 -0.00193 -0.00062
F15 -0.00756 -0.00638 -0.00118
F16 -0.00217 -0.00342 -0.02005
F17 -0.02043 0.01337 0.00322
F18 -0.00115 0.00068 -0.00428
F19 -0.00010 -0.00141 0.00317
F20 -0.00020 -0.00054 0.00086
F21 -0.00082 0.00120 0.00107
F22 -0.00085 0.00074 0.00134
F23 0.00062 0.00091 0.00300
F24 -0.00036 0.00323 -0.00080
F25 0.01374 0.00817 0.00982
F26 0.00071 0.00311 -0.00099
F27 -0.00011 -0.00010 0.00006
F28 -0.00633 -0.00123 0.02354
F29 0.00006 0.00058 0.00160
F30 0.00025 0.00095 0.00177
F31 0.00076 0.00111 0.00159
F32 0.00143 -0.00060 0.00249
F33 0.00110 0.00162 0.00180
F34 -0.01702 0.01169 0.01489
F35 0.00072 0.00189 -0.00200
F36 -0.00126 0.00089 -0.00135
F37 0.00240 -0.00227 -0.00600
F38 -0.01766 -0.00466 0.01059
F39 -0.00074 0.00082 0.00242
F40 -0.00029 0.00193 0.00322
V1 0.02721 0.00964 0.03099
V2 -0.00038 -0.00095 0.00729
Co1 0.00034 -0.00102 -0.00467
Co2 -0.00358 0.00893 0.00192
Co3 0.00102 0.00087 -0.00701
Co4 0.00007 0.00269 -0.00576
Co5 -0.00793 -0.02823 0.09573
Co6 0.00056 -0.00139 -0.00927
Co7 0.00090 -0.01110 0.01424
Co8 -0.00038 -0.00162 -0.00791
Co9 -0.00064 -0.00301 -0.00658
Co10 0.00061 -0.00043 0.00437

F6 moved by -0.00156 -0.00264 -0.01468; energy -89503.856801
F1 -0.00087 -0.00004 -0.00189
F2 -0.00055 0.00035 -0.00065
F3 0.00026 -0.00153 -0.00389
F4 -0.00955 0.01533 0.00032
F5 0.00043 0.00194 0.00048
F6 -0.03706 -0.03880 0.18351
F7 0.00497 0.01939 -0.00337
F8 0.00068 0.00164 0.00149
F9 0.00319 0.00132 -0.01386
F10 -0.00026 -0.00031 -0.00050
F11 0.00050 0.00146 -0.00217
F12 0.00018 0.00216 -0.00300
F13 0.00003 0.00055 -0.00131
F14 -0.00086 0.00132 0.00016
F15 0.00712 0.00663 0.00118
F16 0.00226 0.00346 0.02115
F17 0.02119 -0.01305 -0.00201
F18 0.00170 -0.00108 0.00610
F19 -0.00008 0.00066 -0.00286
F20 -0.00029 -0.00044 -0.00135
F21 -0.00011 0.00011 -0.00118
F22 0.00064 -0.00102 -0.00278
F23 -0.00160 -0.00014 -0.00486
F24 0.00057 -0.00318 0.00151
F25 -0.01376 -0.00777 -0.00974
F26 -0.00101 -0.00317 0.00108
F27 -0.00176 0.00076 0.00180
F28 0.00733 0.00216 -0.02319
F29 0.00014 -0.00040 -0.00093
F30 0.00140 0.00338 -0.00493
F31 0.00012 0.00020 -0.00076
F32 -0.00005 0.00037 -0.00333
F33 -0.00090 -0.00056 -0.00193
F34 0.01577 -0.01139 -0.01438
F35 -0.00066 -0.00184 0.00219
F36 0.00035 -0.00010 0.00056
F37 -0.00233 0.00204 0.00682
F38 0.01798 0.00510 -0.01095
F39 0.00016 -0.00071 -0.00231
F40 0.00006 -0.00177 -0.00307
V1 -0.02549 -0.01127 -0.03471
V2 0.00129 -0.00018 -0.01074
Co1 -0.00020 0.00051 0.00523
Co2 0.00350 -0.00785 -0.00347
Co3 0.00116 -0.00234 0.00721
Co4 -0.00016 -0.00163 0.00610
Co5 0.00473 0.02548 -0.08623
Co6 0.00000 0.00239 0.01356
Co7 -0.00027 0.01119 -0.01443
Co8 0.00064 0.00014 0.00742
Co9 -0.00063 -0.00024 0.00760
Co10 0.00001 0.00083 -0.00470

F7 moved by 0.01500 0.00000 -0.00001; energy -89503.857361
F1 -0.00004 -0.00019 0.00063
F2 -0.00016 0.00005 0.00026
F3 -0.00037 -0.00018 -0.00089
F4 0.00028 -0.00042 0.00002
F5 -0.00055 -0.00035 0.00013
F6 -0.00134 0.01298 -0.00805
F7 -0.09430 0.12771 0.01453
F8 0.00157 -0.00234 0.00042
F9 -0.00001 -0.00051 -0.00148
F10 -0.00059 -0.00096 0.00076
F11 -0.00010 -0.00012 0.00055
F12 -0.00032 0.00012 0.00059
F13 -0.00012 -0.00009 -0.00029
F14 0.00046 -0.00064 -0.00041
F15 0.00002 -0.00065 0.00063
F16 0.01827 -0.01241 0.02333
F17 0.01209 -0.00966 0.00781
F18 0.00080 -0.00124 0.00024
F19 -0.00010 -0.00050 0.00022
F20 0.00000 -0.00086 -0.00016
F21 -0.00061 0.00082 -0.00012
F22 -0.00006 -0.00019 -0.00070
F23 -0.00050 0.00028 -0.00103
F24 -0.00143 0.00029 -0.00095
F25 -0.00092 -0.00035 0.00026
F26 -0.00049 -0.00211 -0.00026
F27 0.00001 -0.00061 0.00042
F28 -0.00885 0.01070 0.00305
F29 0.00020 0.00010 -0.00012
F30 0.00083 0.00215 -0.00172
F31 0.00055 0.00080 0.00037
F32 0.00075 -0.00015 -0.00021
F33 0.00005 0.00051 -0.00005
F34 0.00038 -0.00032 0.00015
F35 0.00096 0.00136 0.00009
F36 0.00023 -0.00030 0.00013
F37 0.00052 -0.00103 -0.00023
F38 0.01319 -0.01436 -0.01072
F39 -0.00027 0.00037 0.00042
F40 -0.00005 -0.00047 -0.00035
V1 0.06126 -0.11310 -0.02654
V2 -0.00167 0.00696 -0.00136
Co1 0.00008 -0.00051 0.00053
Co2 0.00032 0.00229 -0.00122
Co3 0.00119 -0.00035 -0.00087
Co4 -0.00007 0.00073 0.00000
Co5 -0.00130 0.00046 0.00225
Co6 0.00030 0.00079 0.00212
Co7 0.00100 -0.00409 -0.00523
Co8 0.00004 0.00026 0.00009
Co9 -0.00062 -0.00177 0.00054
Co10 -0.00054 0.00115 0.00238

F7 moved by -0.01500 0.00000 0.00001; energy -89503.857376
F1 -0.00014 0.00010 0.00069
F2 -0.00021 0.00002 0.00027
F3 -0.00023 -0.00058 -0.00117
F4 0.00114 -0.00097 -0.00034
F5 -0.00006 0.00040 0.00034
F6 0.00284 -0.01301 0.00748
F7 0.09354 -0.12440 -0.01506
F8 -0.00107 0.00186 0.00013
F9 -0.00008 -0.00034 -0.00124
F10 -0.00021 -0.00024 0.00041
F11 -0.00001 0.00015 0.00029
F12 0.00003 0.00025 -0.00044
F13 -0.00011 -0.00005 -0.00027
F14 -0.00008 0.00005 -0.00004
F15 -0.00048 0.00083 -0.00057
F16 -0.01763 0.01219 -0.02166
F17 -0.01149 0.01045 -0.00695
F18 -0.00024 0.00085 0.00161
F19 -0.00007 -0.00024 0.00010
F20 -0.00049 -0.00012 -0.00034
F21 -0.00031 0.00049 0.00002
F22 -0.00014 -0.00009 -0.00074
F23 -0.00048 0.00049 -0.00084
F24 0.00166 -0.00028 0.00164
F25 0.00058 0.00064 -0.00050
F26 0.00019 0.00204 0.00034
F27 -0.00188 0.00128 0.00143
F28 0.00969 -0.00975 -0.00160
F29 0.00000 0.00008 0.00081
F30 0.00082 0.00218 -0.00144
F31 0.00032 0.00050 0.00046
F32 0.00064 -0.00008 -0.00064
F33 0.00015 0.00055 -0.00008
F34 -0.00112 0.00031 -0.00016
F35 -0.00091 -0.00132 0.00013
F36 -0.00117 0.00110 -0.00094
F37 -0.00048 0.00082 0.00108
F38 -0.01270 0.01428 0.01030
F39 -0.00030 -0.00027 -0.00031
F40 -0.00017 0.00064 0.00049
V1 -0.06285 0.10810 0.02494
V2 0.00262 -0.00816 -0.00209
Co1 0.00007 0.00001 0.00003
Co2 -0.00031 -0.00122 -0.00035
Co3 0.00100 -0.00112 0.00109
Co4 -0.00002 0.00032 0.00035
Co5 -0.00041 0.00092 -0.00074
Co6 0.00027 0.00020 0.00218
Co7 -0.00042 0.00423 0.00473
Co8 0.00022 -0.00176 -0.00056
Co9 -0.00065 -0.00147 0.00049
Co10 0.00115 -0.00080 -0.00279

F7 moved by 0.00000 0.01500 0.00000; energy -89503.855399
F1 -0.00033 0.00044 0.00063
F2 -0.00038 0.00015 0.00023
F3 0.00005 -0.00114 -0.00166
F4 -0.00037 0.00181 -0.00152
F5 0.00071 0.00183 0.00052
F6 0.01163 0.01888 -0.02421
F7 0.11953 -0.35236 -0.04257
F8 0.00281 0.00783 -0.00017
F9 0.00019 -0.00027 -0.00311
F10 0.00050 0.00070 0.00006
F11 0.00016 0.00065 -0.00032
F12 0.00095 0.00106 -0.00325
F13 -0.00004 0.00014 -0.00034
F14 -0.00099 0.00139 0.00034
F15 0.00077 0.00249 -0.00121
F16 -0.01148 -0.00466 -0.01472
F17 -0.00605 0.02996 -0.01530
F18 -0.00125 0.00285 0.00322
F19 -0.00011 0.00013 -0.00043
F20 -0.00126 0.00090 -0.00058
F21 0.00003 0.00013 0.00025
F22 -0.00002 -0.00023 -0.00087
F23 -0.00051 0.00064 -0.00083
F24 0.00098 -0.00023 0.00650
F25 -0.00090 -0.00136 -0.00079
F26 0.00180 0.00690 0.00139
F27 -0.00329 0.00303 0.00193
F28 0.00697 0.01944 0.01682
F29 -0.00021 0.00013 0.00200
F30 0.00081 0.00218 -0.00104
F31 0.00013 0.00018 0.00062
F32 0.00034 -0.00001 -0.00131
F33 0.00000 0.00029 -0.00015
F34 0.00079 -0.00176 -0.00126
F35 -0.00153 -0.00232 0.00090
F36 -0.00238 0.00246 -0.00185
F37 -0.00167 0.00291 0.00297
F38 -0.01399 -0.00377 0.00902
F39 -0.00021 -0.00066 0.00020
F40 -0.00010 0.00202 0.00149
V1 -0.10594 0.28948 0.06198
V2 0.00387 -0.02398 -0.00328
Co1 -0.00003 0.00038 -0.00042
Co2 0.00071 -0.00632 0.00029
Co3 0.00074 -0.00238 0.00403
Co4 0.00008 -0.00047 0.00118
Co5 -0.00206 -0.00080 0.01006
Co6 0.00016 0.00011 0.00317
Co7 -0.00232 0.00964 0.00032
Co8 0.00050 -0.00420 -0.00123
Co9 -0.00060 -0.00065 -0.00012
Co10 0.00280 -0.00348 -0.00761

F7 moved by 0.00000 -0.01500 0.00000; energy -89503.855264
F1 0.00016 -0.00053 0.00067
F2 0.00001 -0.00009 0.00029
F3 -0.00064 0.00039 -0.00041
F4 0.00176 -0.00318 0.00124
F5 -0.00134 -0.00181 -0.00004
F6 -0.01057 -0.01928 0.02421
F7 -0.13289 0.37902 0.04598
F8 -0.00232 -0.00849 0.00074
F9 -0.00028 -0.00058 0.00039
F10 -0.00130 -0.00192 0.00111
F11 -0.00027 -0.00062 0.00115
F12 -0.00125 -0.00071 0.00343
F13 -0.00020 -0.00029 -0.00023
F14 0.00138 -0.00201 -0.00079
F15 -0.00121 -0.00230 0.00129
F16 0.01173 0.00518 0.01588
F17 0.00664 -0.03050 0.01683
F18 0.00180 -0.00323 -0.00131
F19 -0.00007 -0.00088 0.00076
F20 0.00078 -0.00189 0.00008
F21 -0.00095 0.00118 -0.00036
F22 -0.00018 -0.00005 -0.00058
F23 -0.00047 0.00013 -0.00106
F24 -0.00075 0.00015 -0.00585
F25 0.00059 0.00168 0.00055
F26 -0.00213 -0.00705 -0.00131
F27 0.00140 -0.00236 -0.00010
F28 -0.00658 -0.01904 -0.01603
F29 0.00042 0.00005 -0.00134
F30 0.00085 0.00217 -0.00214
F31 0.00074 0.00113 0.00020
F32 0.00104 -0.00022 0.00046
F33 0.00020 0.00077 0.00001
F34 -0.00155 0.00178 0.00125
F35 0.00157 0.00233 -0.00070
F36 0.00147 -0.00168 0.00106
F37 0.00173 -0.00315 -0.00210
F38 0.01437 0.00461 -0.00923
F39 -0.00037 0.00077 -0.00012
F40 -0.00012 -0.00187 -0.00138
V1 0.11838 -0.31721 -0.06787
V2 -0.00291 0.02306 -0.00019
Co1 0.00017 -0.00088 0.00100
Co2 -0.00071 0.00744 -0.00193
Co3 0.00146 0.00096 -0.00383
Co4 -0.00017 0.00153 -0.00083
Co5 0.00036 0.00204 -0.00859
Co6 0.00042 0.00088 0.00115
Co7 0.00293 -0.00949 -0.00067
Co8 -0.00024 0.00273 0.00082
Co9 -0.00067 -0.00261 0.00120
Co10 -0.00221 0.00398 0.00722

F7 moved by 0.00156 0.00264 0.01468; energy -89503.857467
F1 -0.00004 0.00008 0.00123
F2 -0.00027 0.00019 0.00060
F3 -0.00043 0.00000 -0.00008
F4 0.00113 -0.00130 -0.00051
F5 0.00022 0.00081 0.00031
F6 -0.00167 -0.01497 0.00168
F7 0.02611 -0.09427 -0.06830
F8 0.00106 0.00144 -0.00038
F9 -0.00011 -0.00045 -0.00033
F10 -0.00044 -0.00061 0.00070
F11 -0.00005 -0.00014 0.00098
F12 -0.00060 -0.00074 0.00119
F13 -0.00004 0.00002 0.00005
F14 -0.00035 0.00051 -0.00003
F15 -0.00058 -0.00029 -0.00013
F16 0.01677 -0.01572 0.00706
F17 -0.00382 0.01792 -0.00172
F18 -0.00079 0.00135 -0.00022
F19 -0.00014 -0.00037 0.00097
F20 -0.00029 -0.00043 -0.00008
F21 -0.00038 0.00066 0.00044
F22 -0.00004 -0.00022 -0.00034
F23 -0.00027 0.00047 -0.00010
F24 -0.00041 0.00351 0.01045
F25 -0.00055 -0.00058 0.00023
F26 0.00025 0.00160 -0.00011
F27 -0.00065 0.00039 0.00041
F28 0.00075 0.02394 0.00687
F29 -0.00015 0.00035 0.00214
F30 0.00068 0.00177 -0.00056
F31 0.00049 0.00065 0.00090
F32 0.00090 -0.00021 0.00039
F33 0.00005 0.00039 0.00033
F34 0.00008 -0.00058 0.00043
F35 0.00008 0.00033 0.00049
F36 -0.00136 0.00109 -0.00125
F37 0.00005 0.00031 -0.00046
F38 -0.01112 0.00852 0.00153
F39 -0.00029 -0.00004 0.00176
F40 -0.00009 0.00085 0.00094
V1 -0.02560 0.07245 0.04731
V2 0.00109 -0.00569 0.00183
Co1 0.00014 -0.00077 -0.00207
Co2 0.00004 -0.00041 0.00004
Co3 0.00114 -0.00022 -0.00153
Co4 -0.00001 0.00051 -0.00153
Co5 -0.00100 0.00288 -0.00041
Co6 0.00031 0.00054 0.00033
Co7 -0.00142 0.00102 -0.00505
Co8 0.00010 -0.00134 -0.00206
Co9 -0.00058 -0.00115 -0.00193
Co10 0.00211 -0.00400 -0.00248

F7 moved by -0.00156 -0.00264 -0.01468; energy -89503.857489
F1 -0.00014 -0.00017 0.00008
F2 -0.00011 -0.00012 -0.00008
F3 -0.00016 -0.00075 -0.00198
F4 0.00028 -0.00007 0.00018
F5 -0.00082 -0.00075 0.00016
F6 0.00301 0.01482 -0.00237
F7 -0.02757 0.09456 0.06550
F8 -0.00056 -0.00200 0.00093
F9 0.00002 -0.00040 -0.00239
F10 -0.00035 -0.00059 0.00047
F11 -0.00006 0.00017 -0.00014
F12 0.00032 0.00111 -0.00105
F13 -0.00019 -0.00016 -0.00062
F14 0.00072 -0.00108 -0.00042
F15 0.00012 0.00048 0.00018
F16 -0.01612 0.01562 -0.00592
F17 0.00419 -0.01730 0.00232
F18 0.00134 -0.00173 0.00206
F19 -0.00003 -0.00037 -0.00065
F20 -0.00021 -0.00055 -0.00041
F21 -0.00053 0.00065 -0.00055
F22 -0.00016 -0.00007 -0.00110
F23 -0.00071 0.00030 -0.00178
F24 0.00061 -0.00333 -0.00917
F25 0.00022 0.00086 -0.00047
F26 -0.00056 -0.00167 0.00019
F27 -0.00123 0.00028 0.00144
F28 -0.00011 -0.02387 -0.00557
F29 0.00035 -0.00016 -0.00143
F30 0.00097 0.00256 -0.00260
F31 0.00038 0.00065 -0.00007
F32 0.00049 -0.00002 -0.00124
F33 0.00014 0.00066 -0.00046
F34 -0.00081 0.00056 -0.00044
F35 -0.00004 -0.00031 -0.00028
F36 0.00043 -0.00029 0.00044
F37 0.00000 -0.00052 0.00131
F38 0.01149 -0.00823 -0.00148
F39 -0.00029 0.00014 -0.00164
F40 -0.00013 -0.00068 -0.00080
V1 0.02544 -0.07387 -0.04660
V2 -0.00013 0.00450 -0.00527
Co1 0.00001 0.00026 0.00261
Co2 -0.00003 0.00144 -0.00159
Co3 0.00105 -0.00124 0.00175
Co4 -0.00007 0.00053 0.00187
Co5 -0.00071 -0.00151 0.00194
Co6 0.00026 0.00045 0.00397
Co7 0.00194 -0.00080 0.00454
Co8 0.00017 -0.00016 0.00158
Co9 -0.00069 -0.00208 0.00295
Co10 -0.00144 0.00428 0.00206

F8 moved by 0.01500 0.00000 -0.00001; energy -89503.857387
F1 -0.00008 -0.00015 0.00045
F2 -0.00019 0.00002 0.00032
F3 -0.00037 -0.00028 -0.00078
F4 0.00097 -0.00002 0.00039
F5 0.00039 0.00033 0.00038
F6 0.00115 0.00082 -0.00090
F7 0.00074 0.00260 -0.00013
F8 -0.09162 -0.12482 0.01548
F9 -0.00006 -0.00035 -0.00147
F10 -0.00104 -0.00116 0.00025
F11 -0.00008 -0.00011 0.00050
F12 0.00046 -0.00050 0.00234
F13 -0.00011 -0.00009 -0.00023
F14 -0.00050 0.00013 0.00019
F15 -0.00062 -0.00018 0.00015
F16 0.00063 0.00116 -0.00010
F17 -0.00008 0.00226 0.00024
F18 0.01912 0.01283 0.02304
F19 -0.00004 -0.00035 0.00000
F20 0.00020 -0.00101 -0.00069
F21 -0.00045 0.00068 -0.00004
F22 -0.00014 -0.00009 -0.00080
F23 -0.00060 0.00040 -0.00125
F24 0.00102 -0.00124 0.00027
F25 0.00009 0.00047 -0.00032
F26 0.01220 0.00809 0.00648
F27 0.01251 0.01582 -0.01150
F28 0.00094 0.00104 0.00124
F29 0.00010 -0.00017 0.00082
F30 0.00092 0.00242 -0.00190
F31 0.00042 0.00068 0.00042
F32 0.00082 -0.00017 -0.00025
F33 0.00014 0.00059 -0.00014
F34 -0.00061 0.00036 -0.00013
F35 -0.00163 -0.00031 -0.00101
F36 -0.00902 -0.01034 0.00232
F37 -0.00220 -0.01295 -0.00727
F38 0.00088 0.00096 -0.00035
F39 -0.00019 0.00007 -0.00046
F40 -0.00015 0.00024 -0.00084
V1 -0.00183 -0.00826 -0.00065
V2 0.05748 0.10827 -0.02658
Co1 0.00011 -0.00033 -0.00012
Co2 -0.00042 0.00079 0.00075
Co3 0.00124 0.00101 -0.00098
Co4 -0.00011 0.00064 0.00008
Co5 -0.00056 -0.00097 0.00050
Co6 0.00035 0.00051 0.00252
Co7 -0.00050 -0.00092 0.00239
Co8 0.00015 -0.00071 0.00146
Co9 -0.00068 -0.00187 0.00099
Co10 0.00083 0.00421 -0.00509

F8 moved by -0.01500 0.00000 0.00001; energy -89503.857377
F1 -0.00010 0.00006 0.00087
F2 -0.00018 0.00004 0.00020
F3 -0.00021 -0.00048 -0.00129
F4 0.00044 -0.00137 -0.00070
F5 -0.00100 -0.00027 0.00009
F6 0.00019 -0.00092 0.00040
F7 -0.00191 -0.00253 -0.00058
F8 0.09261 0.12145 -0.01470
F9 -0.00004 -0.00050 -0.00125
F10 0.00025 -0.00004 0.00093
F11 -0.00003 0.00015 0.00033
F12 -0.00075 0.00087 -0.00224
F13 -0.00012 -0.00006 -0.00034
F14 0.00087 -0.00072 -0.00065
F15 0.00017 0.00035 -0.00010
F16 -0.00032 -0.00098 0.00126
F17 0.00054 -0.00178 0.00076
F18 -0.01819 -0.01280 -0.02069
F19 -0.00013 -0.00040 0.00031
F20 -0.00070 0.00004 0.00019
F21 -0.00047 0.00063 -0.00007
F22 -0.00006 -0.00019 -0.00064
F23 -0.00038 0.00037 -0.00063
F24 -0.00082 0.00127 0.00047
F25 -0.00042 -0.00018 0.00009
F26 -0.01241 -0.00850 -0.00656
F27 -0.01404 -0.01467 0.01291
F28 -0.00019 -0.00019 0.00021
F29 0.00011 0.00036 -0.00014
F30 0.00073 0.00191 -0.00127
F31 0.00045 0.00063 0.00041
F32 0.00056 -0.00006 -0.00060
F33 0.00006 0.00047 0.00001
F34 -0.00013 -0.00036 0.00013
F35 0.00170 0.00036 0.00118
F36 0.00818 0.01109 -0.00315
F37 0.00240 0.01267 0.00805
F38 -0.00074 -0.00055 0.00033
F39 -0.00038 0.00003 0.00058
F40 -0.00008 -0.00007 0.00099
V1 0.00172 0.00602 -0.00085
V2 -0.05806 -0.10707 0.02315
Co1 0.00003 -0.00017 0.00069
Co2 0.00041 0.00029 -0.00227
Co3 0.00094 -0.00249 0.00122
Co4 0.00002 0.00041 0.00027
Co5 -0.00113 0.00237 0.00098
Co6 0.00022 0.00048 0.00178
Co7 0.00104 0.00107 -0.00293
Co8 0.00011 -0.00080 -0.00193
Co9 -0.00058 -0.00137 0.00005
Co10 -0.00018 -0.00385 0.00472

F8 moved by 0.00000 0.01500 0.00000; energy -89503.855249
F1 -0.00012 -0.00023 0.00015
F2 0.00012 -0.00037 0.00048
F3 -0.00044 -0.00031 -0.00041
F4 -0.00026 0.00172 0.00101
F5 -0.00155 -0.00183 0.00144
F6 0.00247 0.00310 -0.00297
F7 -0.00269 0.00829 0.00017
F8 -0.12895 -0.38073 0.04921
F9 -0.00001 -0.00006 -0.00141
F10 -0.00172 -0.00220 -0.00024
F11 -0.00006 -0.00032 0.00066
F12 0.00066 -0.00205 0.00397
F13 -0.00034 -0.00042 -0.00004
F14 0.00107 -0.00199 0.00042
F15 0.00074 0.00255 0.00141
F16 0.00174 0.00340 -0.00189
F17 -0.00170 0.00761 -0.00082
F18 0.01217 -0.00522 0.01557
F19 -0.00029 -0.00037 0.00185
F20 0.00058 -0.00184 -0.00136
F21 -0.00052 0.00076 -0.00010
F22 -0.00032 0.00021 -0.00094
F23 -0.00078 0.00046 -0.00182
F24 0.00166 -0.00227 -0.00059
F25 0.00109 0.00195 -0.00080
F26 0.00821 0.03085 0.01698
F27 0.01360 -0.00408 -0.00986
F28 0.00198 0.00239 0.00210
F29 0.00003 -0.00059 0.00026
F30 0.00112 0.00304 -0.00258
F31 0.00040 0.00075 0.00036
F32 0.00098 -0.00045 0.00019
F33 0.00036 0.00092 -0.00029
F34 -0.00147 0.00193 -0.00040
F35 -0.00095 -0.00017 -0.00653
F36 -0.00849 0.01933 -0.01624
F37 -0.01095 0.01977 0.02537
F38 0.00265 0.00287 -0.00097
F39 0.00004 0.00022 -0.00200
F40 0.00045 0.00041 -0.00257
V1 -0.00338 -0.02505 0.00081
V2 0.11187 0.31658 -0.07122
Co1 0.00012 0.00015 -0.00035
Co2 0.00117 -0.00073 -0.01007
Co3 0.00133 0.00427 -0.00217
Co4 -0.00016 0.00154 -0.00096
Co5 -0.00160 -0.00648 0.00022
Co6 0.00045 0.00008 0.00307
Co7 -0.00235 -0.00404 0.00793
Co8 -0.00006 -0.00044 0.00416
Co9 -0.00077 -0.00279 0.00217
Co10 0.00286 0.00989 -0.00039

F8 moved by 0.00000 -0.01500 0.00000; energy -89503.855392
F1 -0.00005 0.00013 0.00115
F2 -0.00048 0.00044 0.00004
F3 -0.00015 -0.00044 -0.00166
F4 0.00170 -0.00313 -0.00130
F5 0.00091 0.00184 -0.00098
F6 -0.00111 -0.00317 0.00249
F7 0.00151 -0.00803 -0.00086
F8 0.11763 0.35334 -0.04432
F9 -0.00009 -0.00080 -0.00131
F10 0.00090 0.00097 0.00142
F11 -0.00006 0.00034 0.00018
F12 -0.00093 0.00241 -0.00373
F13 0.00010 0.00028 -0.00053
F14 -0.00067 0.00136 -0.00090
F15 -0.00122 -0.00239 -0.00131
F16 -0.00146 -0.00325 0.00312
F17 0.00214 -0.00706 0.00181
F18 -0.01166 0.00448 -0.01373
F19 0.00011 -0.00039 -0.00153
F20 -0.00105 0.00084 0.00086
F21 -0.00040 0.00056 -0.00002
F22 0.00012 -0.00049 -0.00051
F23 -0.00020 0.00031 -0.00007
F24 -0.00146 0.00232 0.00130
F25 -0.00141 -0.00163 0.00057
F26 -0.00833 -0.02988 -0.01632
F27 -0.01526 0.00430 0.01150
F28 -0.00120 -0.00151 -0.00064
F29 0.00018 0.00077 0.00039
F30 0.00054 0.00131 -0.00060
F31 0.00048 0.00057 0.00047
F32 0.00041 0.00022 -0.00103
F33 -0.00016 0.00014 0.00016
F34 0.00071 -0.00191 0.00040
F35 0.00102 0.00032 0.00667
F36 0.00717 -0.01808 0.01482
F37 0.01070 -0.01965 -0.02398
F38 -0.00252 -0.00247 0.00094
F39 -0.00061 -0.00010 0.00210
F40 -0.00066 -0.00026 0.00266
V1 0.00329 0.02251 -0.00234
V2 -0.09878 -0.29196 0.06304
Co1 0.00003 -0.00066 0.00093
Co2 -0.00117 0.00195 0.00849
Co3 0.00086 -0.00567 0.00233
Co4 0.00008 -0.00047 0.00131
Co5 -0.00011 0.00782 0.00116
Co6 0.00012 0.00091 0.00124
Co7 0.00288 0.00403 -0.00845
Co8 0.00032 -0.00102 -0.00456
Co9 -0.00051 -0.00048 -0.00111
Co10 -0.00218 -0.00953 0.00018

F8 moved by 0.00156 0.00264 0.01468; energy -89503.857632
F1 -0.00007 0.00006 0.00132
F2 -0.00020 0.00014 0.00075
F3 -0.00060 0.00042 0.00028
F4 -0.00001 0.00054 0.00010
F5 -0.00029 -0.00001 0.00109
F6 0.00130 0.00059 -0.00204
F7 -0.00066 0.00133 -0.00082
F8 -0.01587 -0.03088 -0.05322
F9 -0.00010 -0.00031 -0.00039
F10 -0.00078 -0.00116 0.00115
F11 0.00001 -0.00020 0.00129
F12 0.00095 -0.00015 0.00343
F13 -0.00007 -0.00001 0.00021
F14 0.00013 -0.00017 0.00039
F15 0.00054 0.00154 0.00017
F16 -0.00036 -0.00042 -0.00142
F17 -0.00003 0.00104 -0.00015
F18 0.02093 0.01373 0.01180
F19 -0.00023 -0.00033 0.00196
F20 0.00012 -0.00094 0.00012
F21 -0.00043 0.00068 0.00031
F22 -0.00004 -0.00020 -0.00042
F23 -0.00027 0.00034 -0.00017
F24 0.00065 -0.00103 0.00042
F25 -0.00029 -0.00007 -0.00010
F26 -0.00264 -0.00731 0.00372
F27 -0.00908 -0.01135 0.00019
F28 0.00017 0.00048 0.00037
F29 0.00006 -0.00001 0.00210
F30 0.00066 0.00167 -0.00081
F31 0.00046 0.00066 0.00077
F32 0.00111 -0.00015 0.00087
F33 0.00004 0.00040 0.00022
F34 -0.00019 -0.00018 -0.00005
F35 -0.00055 -0.00371 0.00902
F36 -0.00191 -0.01505 0.00004
F37 -0.00610 0.02243 0.01139
F38 0.00121 0.00103 -0.00080
F39 -0.00046 -0.00020 0.00123
F40 -0.00016 -0.00005 0.00039
V1 -0.00057 -0.00418 0.00329
V2 0.01289 0.02914 0.02235
Co1 0.00018 -0.00088 -0.00224
Co2 0.00027 -0.00216 -0.00543
Co3 0.00083 -0.00010 -0.00394
Co4 -0.00006 0.00061 -0.00246
Co5 -0.00107 -0.00073 0.00129
Co6 0.00035 0.00056 0.00034
Co7 0.00126 0.00306 0.00011
Co8 0.00009 0.00031 -0.00192
Co9 -0.00057 -0.00115 -0.00119
Co10 -0.00056 0.00241 -0.00495

F8 moved by -0.00156 -0.00264 -0.01468; energy -89503.857628
F1 -0.00011 -0.00014 0.00000
F2 -0.00017 -0.00007 -0.00024
F3 0.00002 -0.00118 -0.00235
F4 0.00142 -0.00194 -0.00042
F5 -0.00032 0.00006 -0.00062
F6 0.00005 -0.00069 0.00154
F7 -0.00048 -0.00118 0.00013
F8 0.01706 0.03219 0.05270
F9 0.00001 -0.00054 -0.00233
F10 0.00000 -0.00003 0.00003
F11 -0.00013 0.00024 -0.00046
F12 -0.00130 0.00053 -0.00340
F13 -0.00017 -0.00013 -0.00078
F14 0.00024 -0.00042 -0.00086
F15 -0.00099 -0.00137 -0.00013
F16 0.00067 0.00061 0.00258
F17 0.00050 -0.00057 0.00115
F18 -0.01977 -0.01376 -0.00982
F19 0.00005 -0.00041 -0.00165
F20 -0.00062 -0.00002 -0.00060
F21 -0.00049 0.00062 -0.00042
F22 -0.00016 -0.00008 -0.00102
F23 -0.00071 0.00043 -0.00170
F24 -0.00045 0.00107 0.00030
F25 -0.00004 0.00036 -0.00013
F26 0.00218 0.00683 -0.00402
F27 0.00734 0.01212 0.00178
F28 0.00059 0.00038 0.00109
F29 0.00015 0.00019 -0.00142
F30 0.00099 0.00266 -0.00235
F31 0.00041 0.00065 0.00006
F32 0.00027 -0.00008 -0.00172
F33 0.00015 0.00065 -0.00035
F34 -0.00055 0.00017 0.00005
F35 0.00062 0.00360 -0.00832
F36 0.00095 0.01608 -0.00075
F37 0.00597 -0.02210 -0.01044
F38 -0.00110 -0.00064 0.00079
F39 -0.00011 0.00030 -0.00111
F40 -0.00007 0.00022 -0.00023
V1 0.00049 0.00197 -0.00484
V2 -0.01296 -0.03289 -0.02521
Co1 -0.00003 0.00038 0.00281
Co2 -0.00029 0.00325 0.00389
Co3 0.00136 -0.00141 0.00419
Co4 -0.00002 0.00044 0.00281
Co5 -0.00063 0.00215 0.00020
Co6 0.00022 0.00043 0.00396
Co7 -0.00068 -0.00288 -0.00063
Co8 0.00017 -0.00182 0.00142
Co9 -0.00069 -0.00208 0.00221
Co10 0.00116 -0.00209 0.00458

F9 moved by 0.01500 0.00000 -0.00001; energy -89503.857694
F1 0.00159 -0.00014 0.00693
F2 -0.00005 0.00006 0.00049
F3 -0.00038 -0.00017 -0.00098
F4 0.00396 -0.00382 -0.00659
F5 -0.00022 -0.00016 0.00044
F6 -0.00076 0.00014 -0.00350
F7 -0.00054 0.00033 -0.00046
F8 0.00024 -0.00025 0.00021
F9 -0.05056 0.00709 0.02693
F10 -0.00071 -0.00063 0.00041
F11 0.00308 0.00454 -0.00507
F12 -0.00009 0.00039 -0.00037
F13 -0.00015 -0.00145 0.00068
F14 0.00011 0.00043 0.00029
F15 0.00217 0.00093 0.00611
F16 0.00037 0.00020 0.00029
F17 0.00038 0.00031 0.00029
F18 0.00019 -0.00022 0.00085
F19 0.01307 -0.00074 0.00093
F20 0.00012 -0.00060 -0.00046
F21 -0.00002 0.00017 0.00000
F22 0.00947 -0.00975 -0.00462
F23 -0.00367 0.00037 -0.00135
F24 -0.00023 0.00047 0.00047
F25 0.00645 0.00774 -0.00455
F26 -0.00029 -0.00027 -0.00009
F27 -0.00078 0.00028 0.00070
F28 0.00030 0.00038 0.00025
F29 -0.00002 0.00006 0.00104
F30 0.00128 0.00226 -0.00213
F31 0.00012 0.00005 0.00044
F32 0.00120 0.00006 -0.00035
F33 -0.00117 0.00401 0.00259
F34 -0.00002 -0.00503 0.00373
F35 0.00056 0.00049 0.00020
F36 -0.00062 0.00044 -0.00063
F37 0.00024 -0.00008 0.00034
F38 0.00035 0.00031 -0.00036
F39 -0.00009 -0.00015 0.00169
F40 -0.00014 0.00003 -0.00026
V1 -0.00113 -0.00183 0.00119
V2 0.00059 -0.00035 -0.00088
Co1 0.00054 0.00016 -0.00064
Co2 -0.00402 0.00015 -0.00168
Co3 0.00102 -0.00168 0.00221
Co4 -0.00439 0.00110 -0.00205
Co5 0.01319 0.00415 -0.00222
Co6 0.01436 -0.00763 -0.01836
Co7 -0.00265 -0.00238 -0.00111
Co8 0.00048 -0.00153 -0.00077
Co9 -0.00346 0.00166 0.00072
Co10 0.00070 0.00014 -0.00095

F9 moved by -0.01500 0.00000 0.00001; energy -89503.857697
F1 -0.00184 0.00012 -0.00552
F2 -0.00031 -0.00001 0.00004
F3 -0.00021 -0.00059 -0.00108
F4 -0.00257 0.00243 0.00622
F5 -0.00040 0.00019 0.00003
F6 0.00209 -0.00020 0.00298
F7 -0.00061 -0.00014 -0.00024
F8 0.00026 -0.00033 0.00034
F9 0.05011 -0.00730 -0.02914
F10 -0.00008 -0.00057 0.00077
F11 -0.00317 -0.00452 0.00595
F12 -0.00020 -0.00003 0.00052
F13 -0.00010 0.00129 -0.00123
F14 0.00028 -0.00104 -0.00075
F15 -0.00264 -0.00076 -0.00619
F16 -0.00006 -0.00002 0.00086
F17 0.00007 0.00021 0.00071
F18 0.00037 -0.00018 0.00099
F19 -0.01324 -0.00029 -0.00057
F20 -0.00062 -0.00038 -0.00003
F21 -0.00089 0.00113 -0.00011
F22 -0.00976 0.00965 0.00331
F23 0.00269 0.00044 -0.00047
F24 0.00045 -0.00044 0.00026
F25 -0.00666 -0.00728 0.00418
F26 -0.00002 0.00016 0.00016
F27 -0.00109 0.00038 0.00114
F28 0.00047 0.00049 0.00120
F29 0.00022 0.00012 -0.00036
F30 0.00037 0.00208 -0.00104
F31 0.00075 0.00125 0.00039
F32 0.00018 -0.00029 -0.00049
F33 0.00125 -0.00299 -0.00266
F34 -0.00064 0.00500 -0.00377
F35 -0.00050 -0.00045 0.00001
F36 -0.00031 0.00035 -0.00017
F37 -0.00018 -0.00015 0.00050
F38 -0.00021 0.00011 0.00034
F39 -0.00049 0.00024 -0.00156
F40 -0.00008 0.00013 0.00040
V1 0.00102 -0.00052 -0.00269
V2 0.00035 -0.00073 -0.00255
Co1 -0.00040 -0.00064 0.00119
Co2 0.00402 0.00096 0.00017
Co3 0.00117 0.00021 -0.00200
Co4 0.00432 -0.00003 0.00228
Co5 -0.01505 -0.00302 0.00428
Co6 -0.01321 0.00813 0.02154
Co7 0.00316 0.00250 0.00059
Co8 -0.00021 0.00003 0.00032
Co9 0.00223 -0.00489 0.00033
Co10 -0.00008 0.00024 0.00057

F9 moved by 0.00000 0.01500 0.00000; energy -89503.857337
F1 0.00019 -0.00388 -0.00135
F2 -0.00099 0.00175 -0.00037
F3 -0.00022 0.00008 -0.00154
F4 -0.00021 -0.00362 0.00356
F5 0.00015 0.00104 0.00077
F6 0.00032 -0.00179 -0.00161
F7 -0.00066 0.00025 -0.00039
F8 0.00032 0.00008 0.00032
F9 0.00722 -0.09762 -0.04008
F10 -0.00089 -0.00166 0.00038
F11 0.00190 0.00015 -0.00363
F12 -0.00017 0.00023 -0.00026
F13 -0.00104 0.00600 -0.00377
F14 0.00028 0.00442 0.00221
F15 -0.00004 -0.00247 0.00295
F16 -0.00033 -0.00011 -0.00067
F17 0.00038 -0.00032 0.00060
F18 0.00034 0.00003 0.00149
F19 0.00009 0.00165 -0.00056
F20 0.00041 -0.00163 -0.00052
F21 -0.00158 0.00302 0.00006
F22 -0.00805 0.00304 0.00261
F23 0.00187 -0.00132 0.00383
F24 -0.00114 0.00198 0.00042
F25 0.00392 0.00318 -0.00352
F26 -0.00017 0.00001 0.00029
F27 -0.00111 0.00038 0.00116
F28 0.00037 0.00042 0.00062
F29 0.00007 0.00142 0.00036
F30 0.00053 0.00142 -0.00031
F31 0.00149 0.00271 0.00025
F32 0.00030 0.00020 -0.00188
F33 0.00856 0.01401 0.00834
F34 -0.00843 0.01323 -0.00778
F35 0.00117 0.00227 -0.00018
F36 -0.00028 0.00030 -0.00008
F37 -0.00034 0.00028 0.00161
F38 0.00015 0.00022 -0.00017
F39 -0.00006 0.00111 -0.00064
F40 0.00015 -0.00022 0.00056
V1 -0.00011 -0.00078 0.00013
V2 0.00063 -0.00105 -0.00330
Co1 -0.00027 -0.00651 0.00209
Co2 -0.00126 -0.00090 -0.00633
Co3 0.00154 -0.00015 0.00265
Co4 0.00104 -0.00119 0.00684
Co5 0.00578 0.02940 -0.03191
Co6 -0.01073 0.04419 0.06870
Co7 0.00284 -0.00415 0.00234
Co8 -0.00221 0.00327 -0.00084
Co9 -0.00280 -0.00631 -0.00155
Co10 0.00108 -0.00598 -0.00197

F9 moved by 0.00000 -0.01500 0.00000; energy -89503.857349
F1 -0.00044 0.00382 0.00255
F2 0.00061 -0.00167 0.00089
F3 -0.00038 -0.00082 -0.00051
F4 0.00167 0.00219 -0.00394
F5 -0.00076 -0.00099 -0.00030
F6 0.00100 0.00166 0.00122
F7 -0.00049 -0.00007 -0.00030
F8 0.00017 -0.00066 0.00023
F9 -0.00712 0.09700 0.03612
F10 0.00010 0.00045 0.00079
F11 -0.00197 -0.00004 0.00442
F12 -0.00012 0.00014 0.00041
F13 0.00087 -0.00631 0.00332
F14 0.00006 -0.00514 -0.00275
F15 -0.00036 0.00270 -0.00284
F16 0.00062 0.00029 0.00180
F17 0.00006 0.00083 0.00039
F18 0.00022 -0.00043 0.00033
F19 -0.00026 -0.00235 0.00089
F20 -0.00090 0.00064 0.00002
F21 0.00066 -0.00172 -0.00016
F22 0.00779 -0.00333 -0.00397
F23 -0.00283 0.00222 -0.00562
F24 0.00136 -0.00196 0.00030
F25 -0.00418 -0.00286 0.00323
F26 -0.00014 -0.00011 -0.00021
F27 -0.00075 0.00027 0.00068
F28 0.00039 0.00044 0.00084
F29 0.00013 -0.00124 0.00033
F30 0.00112 0.00290 -0.00285
F31 -0.00062 -0.00141 0.00058
F32 0.00109 -0.00042 0.00104
F33 -0.00817 -0.01259 -0.00811
F34 0.00738 -0.01274 0.00753
F35 -0.00112 -0.00223 0.00038
F36 -0.00065 0.00049 -0.00073
F37 0.00040 -0.00050 -0.00078
F38 -0.00002 0.00020 0.00016
F39 -0.00052 -0.00101 0.00077
F40 -0.00037 0.00038 -0.00042
V1 0.00007 -0.00155 -0.00166
V2 0.00031 -0.00004 -0.00011
Co1 0.00044 0.00603 -0.00156
Co2 0.00123 0.00194 0.00478
Co3 0.00065 -0.00133 -0.00241
Co4 -0.00115 0.00217 -0.00656
Co5 -0.00735 -0.02843 0.03256
Co6 0.01099 -0.04382 -0.06255
Co7 -0.00220 0.00429 -0.00284
Co8 0.00244 -0.00474 0.00038
Co9 0.00150 0.00312 0.00259
Co10 -0.00049 0.00638 0.00161

F9 moved by 0.00156 0.00264 0.01468; energy -89503.856206
F1 0.01582 -0.00802 0.01223
F2 0.00023 -0.00078 -0.00219
F3 -0.00031 -0.00139 -0.00161
F4 -0.01598 0.01167 0.01471
F5 0.00120 0.00344 -0.00156
F6 -0.00658 -0.00511 0.01326
F7 -0.00070 -0.00156 0.00098
F8 0.00015 -0.00028 0.00127
F9 0.02426 -0.05863 -0.24656
F10 -0.00120 -0.00286 0.00317
F11 -0.01254 -0.01477 0.00928
F12 -0.00059 -0.00166 0.00364
F13 -0.00041 -0.00251 -0.00264
F14 -0.00115 0.00528 -0.00069
F15 0.01394 0.00791 0.00965
F16 0.00067 -0.00057 0.00227
F17 -0.00009 -0.00058 0.00252
F18 0.00105 -0.00012 0.00276
F19 0.00200 0.00060 -0.01517
F20 0.00063 -0.00218 0.00219
F21 -0.00265 0.00417 -0.00106
F22 -0.01545 0.01432 -0.00025
F23 0.00549 0.00473 0.01142
F24 0.00099 -0.00144 -0.00058
F25 -0.01000 -0.00980 -0.00181
F26 0.00042 0.00186 0.00190
F27 -0.00307 0.00097 0.00382
F28 0.00214 0.00120 0.00435
F29 0.00071 0.00031 -0.00824
F30 0.00073 0.00283 -0.00036
F31 0.00099 0.00335 -0.00127
F32 -0.00017 -0.00172 -0.00038
F33 0.01500 0.02591 0.00347
F34 0.01248 -0.01954 -0.00009
F35 -0.00057 -0.00189 -0.00053
F36 0.00146 -0.00033 0.00271
F37 -0.00201 0.00248 0.00469
F38 -0.00285 -0.00078 0.00296
F39 0.00184 0.00196 -0.01323
F40 0.00024 0.00119 0.00521
V1 0.00555 0.00267 -0.01668
V2 0.00131 -0.00278 -0.01455
Co1 0.00119 -0.00094 0.00845
Co2 0.00032 -0.01439 0.00830
Co3 0.00195 0.00622 -0.00906
Co4 0.00098 0.00907 0.01776
Co5 -0.00121 -0.00291 0.04290
Co6 -0.02152 0.05270 0.13845
Co7 -0.00351 0.01183 0.00717
Co8 -0.00638 0.00136 -0.01453
Co9 -0.00552 -0.01654 0.00593
Co10 0.00073 -0.00393 0.00559

F9 moved by -0.00156 -0.00264 -0.01468; energy -89503.856294
F1 -0.01582 0.00785 -0.01056
F2 -0.00061 0.00089 0.00270
F3 -0.00027 0.00062 -0.00050
F4 0.01801 -0.01347 -0.01558
F5 -0.00184 -0.00344 0.00209
F6 0.00811 0.00503 -0.01384
F7 -0.00045 0.00177 -0.00168
F8 0.00034 -0.00032 -0.00071
F9 -0.02257 0.04896 0.23586
F10 0.00039 0.00157 -0.00201
F11 0.01253 0.01501 -0.00823
F12 0.00030 0.00202 -0.00350
F13 0.00017 0.00244 0.00202
F14 0.00155 -0.00594 0.00028
F15 -0.01478 -0.00782 -0.00989
F16 -0.00036 0.00077 -0.00107
F17 0.00055 0.00111 -0.00153
F18 -0.00048 -0.00030 -0.00088
F19 -0.00219 -0.00122 0.01556
F20 -0.00107 0.00113 -0.00270
F21 0.00174 -0.00289 0.00092
F22 0.01518 -0.01486 -0.00149
F23 -0.00622 -0.00408 -0.01214
F24 -0.00078 0.00147 0.00133
F25 0.00965 0.01004 0.00175
F26 -0.00074 -0.00198 -0.00182
F27 0.00121 -0.00032 -0.00198
F28 -0.00138 -0.00033 -0.00290
F29 -0.00051 -0.00015 0.00899
F30 0.00096 0.00159 -0.00295
F31 -0.00013 -0.00203 0.00207
F32 0.00154 0.00150 -0.00052
F33 -0.01509 -0.02540 -0.00392
F34 -0.01343 0.01978 0.00043
F35 0.00062 0.00193 0.00076
F36 -0.00238 0.00111 -0.00351
F37 0.00208 -0.00272 -0.00384
F38 0.00301 0.00121 -0.00300
F39 -0.00244 -0.00190 0.01342
F40 -0.00042 -0.00102 -0.00503
V1 -0.00570 -0.00510 0.01518
V2 -0.00038 0.00175 0.01110
Co1 -0.00107 0.00038 -0.00784
Co2 -0.00041 0.01561 -0.01022
Co3 0.00024 -0.00761 0.00947
Co4 -0.00115 -0.00812 -0.01723
Co5 0.00022 0.00665 -0.04785
Co6 0.01952 -0.04454 -0.12058
Co7 0.00414 -0.01169 -0.00782
Co8 0.00623 -0.00270 0.01403
Co9 0.00448 0.01347 -0.00461
Co10 -0.00009 0.00433 -0.00609

F10 moved by 0.01500 0.00000 -0.00001; energy -89503.856792
F1 0.00282 -0.00117 -0.01319
F2 0.00073 -0.00007 0.00105
F3 -0.00481 0.00959 0.00686
F4 0.00084 -0.00082 -0.00013
F5 -0.00033 -0.00003 0.00044
F6 0.00080 0.00013 -0.00044
F7 -0.00077 0.00099 -0.00053
F8 -0.00039 -0.00160 0.00018
F9 -0.00036 -0.00092 -0.00204
F10 -0.16908 -0.09594 -0.00512
F11 0.00326 -0.00407 0.01171
F12 0.01045 0.01124 -0.00875
F13 -0.00043 -0.00067 0.00050
F14 0.00019 -0.00032 -0.00002
F15 -0.00037 -0.00006 0.00010
F16 0.00013 0.00018 0.00043
F17 0.00007 0.00095 0.00045
F18 0.00041 -0.00050 0.00151
F19 0.00026 -0.00102 0.00090
F20 0.03640 -0.01462 -0.00071
F21 -0.00257 0.00321 -0.00037
F22 0.00025 -0.00058 -0.00132
F23 -0.00624 -0.00317 -0.00247
F24 -0.00002 0.00015 0.00039
F25 -0.00013 0.00019 -0.00025
F26 -0.00056 -0.00078 0.00030
F27 -0.00176 0.00037 0.00512
F28 0.00105 0.00108 0.00139
F29 0.00014 0.00030 0.00137
F30 0.00243 0.00850 -0.00779
F31 0.00233 0.00305 0.00082
F32 0.01170 -0.00225 0.00365
F33 -0.00058 0.00068 -0.00073
F34 -0.00040 0.00003 -0.00012
F35 0.00016 0.00017 0.00011
F36 -0.00125 -0.00032 -0.00269
F37 -0.00018 -0.00011 0.00078
F38 0.00070 0.00082 -0.00074
F39 -0.00034 0.00036 -0.00065
F40 0.00001 0.00999 0.00591
V1 -0.00115 -0.00446 -0.00022
V2 0.00518 0.00210 -0.00377
Co1 0.00118 -0.00500 -0.00525
Co2 0.00006 0.00078 -0.00163
Co3 0.08846 0.04873 0.00808
Co4 -0.00479 0.00574 -0.00228
Co5 -0.00088 0.00077 0.00115
Co6 0.00492 0.00439 0.00447
Co7 0.00025 -0.00022 0.00022
Co8 0.02329 0.03044 -0.00013
Co9 -0.00145 -0.00631 0.00443
Co10 0.00034 0.00014 -0.00103

F10 moved by -0.01500 0.00000 0.00001; energy -89503.856764
F1 -0.00310 0.00108 0.01445
F2 -0.00109 0.00013 -0.00053
F3 0.00444 -0.01044 -0.00888
F4 0.00058 -0.00058 -0.00018
F5 -0.00028 0.00007 0.00003
F6 0.00056 -0.00022 -0.00006
F7 -0.00038 -0.00081 -0.00016
F8 0.00090 0.00103 0.00037
F9 0.00026 0.00007 -0.00066
F10 0.17624 0.09793 0.00827
F11 -0.00332 0.00421 -0.01106
F12 -0.01108 -0.01133 0.00920
F13 0.00018 0.00053 -0.00107
F14 0.00019 -0.00028 -0.00044
F15 -0.00009 0.00023 -0.00004
F16 0.00018 0.00001 0.00073
F17 0.00039 -0.00045 0.00055
F18 0.00014 0.00010 0.00031
F19 -0.00045 0.00028 -0.00060
F20 -0.03687 0.01407 0.00034
F21 0.00165 -0.00191 0.00026
F22 -0.00044 0.00030 -0.00012
F23 0.00525 0.00379 0.00076
F24 0.00023 -0.00012 0.00033
F25 -0.00020 0.00011 0.00002
F26 0.00024 0.00066 -0.00022
F27 -0.00010 0.00028 -0.00327
F28 -0.00029 -0.00021 0.00006
F29 0.00006 -0.00012 -0.00071
F30 -0.00085 -0.00414 0.00462
F31 -0.00146 -0.00176 0.00001
F32 -0.01036 0.00184 -0.00470
F33 0.00077 0.00036 0.00061
F34 -0.00035 -0.00004 0.00012
F35 -0.00010 -0.00013 0.00010
F36 0.00031 0.00112 0.00185
F37 0.00025 -0.00012 0.00004
F38 -0.00056 -0.00040 0.00073
F39 -0.00023 -0.00026 0.00076
F40 -0.00037 -0.00974 -0.00572
V1 0.00104 0.00214 -0.00131
V2 -0.00423 -0.00319 0.00046
Co1 -0.00104 0.00451 0.00582
Co2 -0.00006 0.00031 0.00007
Co3 -0.09537 -0.05561 -0.00957
Co4 0.00476 -0.00474 0.00270
Co5 -0.00082 0.00061 0.00030
Co6 -0.00438 -0.00343 -0.00033
Co7 0.00030 0.00036 -0.00073
Co8 -0.02151 -0.02940 -0.00080
Co9 0.00018 0.00309 -0.00340
Co10 0.00028 0.00021 0.00067

F10 moved by 0.00000 0.01500 0.00000; energy -89503.856848
F1 0.00390 -0.00562 -0.01000
F2 0.00060 0.00007 0.00173
F3 0.00025 0.01395 0.01242
F4 0.00105 -0.00107 -0.00022
F5 -0.00033 -0.00004 0.00051
F6 0.00085 0.00020 -0.00061
F7 -0.00094 0.00141 -0.00056
F8 -0.00031 -0.00187 0.00004
F9 -0.00008 -0.00149 -0.00343
F10 -0.09868 -0.16381 0.01442
F11 -0.00092 -0.00617 0.00535
F12 0.01144 0.00405 -0.00803
F13 -0.00039 -0.00074 0.00117
F14 0.00020 -0.00037 0.00003
F15 -0.00057 -0.00030 0.00008
F16 0.00012 0.00023 0.00031
F17 0.00001 0.00113 0.00045
F18 0.00035 -0.00046 0.00116
F19 0.00003 -0.00151 0.00166
F20 0.01408 -0.01686 -0.00055
F21 -0.00363 0.00475 -0.00046
F22 -0.00043 -0.00023 -0.00200
F23 -0.00754 0.01086 -0.01754
F24 -0.00018 0.00037 0.00035
F25 -0.00007 0.00025 -0.00043
F26 -0.00061 -0.00147 0.00027
F27 -0.00053 -0.00102 0.00032
F28 0.00119 0.00129 0.00157
F29 0.00020 0.00052 0.00174
F30 0.00699 0.01046 -0.01018
F31 0.00332 0.00486 0.00091
F32 0.00176 -0.00090 0.00988
F33 0.00019 0.00144 -0.00139
F34 -0.00044 0.00009 -0.00029
F35 0.00033 0.00041 0.00003
F36 -0.00005 -0.00071 0.00142
F37 -0.00003 -0.00030 0.00060
F38 0.00082 0.00089 -0.00079
F39 -0.00034 0.00069 -0.00120
F40 0.00589 0.01421 0.01056
V1 -0.00117 -0.00553 -0.00024
V2 0.00038 0.00585 -0.00236
Co1 0.00152 -0.00828 -0.00811
Co2 0.00008 0.00121 -0.00185
Co3 0.02908 0.04385 0.00265
Co4 -0.00136 0.00876 -0.00714
Co5 -0.00094 0.00094 0.00206
Co6 0.00248 0.00738 0.01133
Co7 0.00023 -0.00066 0.00084
Co8 0.03346 0.08918 -0.01175
Co9 -0.00163 -0.00964 0.00619
Co10 0.00035 -0.00021 -0.00101

F10 moved by 0.00000 -0.01500 0.00000; energy -89503.856900
F1 -0.00409 0.00539 0.01131
F2 -0.00098 0.00002 -0.00121
F3 -0.00098 -0.01496 -0.01468
F4 0.00037 -0.00033 -0.00009
F5 -0.00028 0.00009 -0.00004
F6 0.00050 -0.00028 0.00010
F7 -0.00021 -0.00121 -0.00014
F8 0.00081 0.00130 0.00051
F9 -0.00002 0.00063 0.00071
F10 0.09519 0.15586 -0.01119
F11 0.00090 0.00621 -0.00439
F12 -0.01192 -0.00370 0.00841
F13 0.00017 0.00062 -0.00174
F14 0.00018 -0.00023 -0.00049
F15 0.00011 0.00047 -0.00001
F16 0.00019 -0.00004 0.00085
F17 0.00044 -0.00062 0.00054
F18 0.00020 0.00006 0.00065
F19 -0.00021 0.00076 -0.00133
F20 -0.01444 0.01561 0.00013
F21 0.00270 -0.00342 0.00035
F22 0.00024 -0.00007 0.00055
F23 0.00632 -0.00978 0.01532
F24 0.00039 -0.00034 0.00037
F25 -0.00026 0.00004 0.00019
F26 0.00028 0.00134 -0.00020
F27 -0.00132 0.00166 0.00145
F28 -0.00041 -0.00042 -0.00010
F29 0.00001 -0.00033 -0.00110
F30 -0.00525 -0.00602 0.00693
F31 -0.00244 -0.00355 -0.00008
F32 -0.00037 0.00071 -0.01076
F33 -0.00001 -0.00040 0.00125
F34 -0.00030 -0.00010 0.00029
F35 -0.00027 -0.00036 0.00017
F36 -0.00090 0.00149 -0.00228
F37 0.00010 0.00006 0.00022
F38 -0.00067 -0.00047 0.00077
F39 -0.00023 -0.00058 0.00128
F40 -0.00594 -0.01357 -0.01008
V1 0.00104 0.00316 -0.00129
V2 0.00057 -0.00691 -0.00094
Co1 -0.00138 0.00773 0.00871
Co2 -0.00008 -0.00011 0.00028
Co3 -0.02908 -0.04593 -0.00290
Co4 0.00125 -0.00775 0.00741
Co5 -0.00075 0.00045 -0.00060
Co6 -0.00191 -0.00625 -0.00706
Co7 0.00032 0.00080 -0.00133
Co8 -0.02820 -0.08363 0.00967
Co9 0.00036 0.00637 -0.00508
Co10 0.00027 0.00055 0.00065

F10 moved by 0.00156 0.00264 0.01468; energy -89503.857664
F1 -0.00520 -0.00540 0.01024
F2 -0.00030 0.00075 0.00112
F3 0.00017 0.00776 0.00274
F4 0.00061 -0.00043 0.00050
F5 -0.00030 0.00008 0.00105
F6 0.00033 -0.00025 0.00084
F7 -0.00049 -0.00010 -0.00022
F8 -0.00025 -0.00153 0.00097
F9 -0.00026 -0.00086 0.00086
F10 -0.04166 -0.02590 -0.04714
F11 0.00670 -0.00138 0.01009
F12 0.00071 -0.00143 -0.00398
F13 0.00020 0.00068 0.00053
F14 0.00009 -0.00008 0.00060
F15 -0.00019 0.00024 0.00070
F16 0.00040 0.00033 0.00166
F17 0.00007 0.00082 0.00070
F18 0.00136 -0.00119 0.00432
F19 -0.00029 -0.00029 0.00336
F20 0.00495 -0.00423 -0.00706
F21 -0.00130 0.00176 -0.00012
F22 0.00041 -0.00114 -0.00057
F23 -0.00088 -0.00513 -0.00194
F24 0.00018 -0.00014 0.00090
F25 -0.00024 -0.00005 0.00037
F26 0.00020 0.00104 0.00090
F27 -0.00146 0.00116 0.00760
F28 0.00065 0.00065 0.00103
F29 -0.00004 0.00029 0.00249
F30 0.00185 0.00457 -0.00477
F31 0.00142 0.00178 0.00070
F32 -0.00075 0.00133 0.00060
F33 -0.00054 -0.00018 0.00002
F34 -0.00032 -0.00007 0.00045
F35 -0.00011 -0.00028 0.00070
F36 0.00053 0.00047 0.00507
F37 -0.00130 0.00089 0.00380
F38 0.00009 0.00031 -0.00007
F39 -0.00047 0.00000 0.00120
F40 0.00052 0.00899 0.00071
V1 -0.00028 -0.00200 -0.00207
V2 0.00106 -0.00015 -0.01343
Co1 0.00060 -0.00415 -0.00338
Co2 0.00042 -0.00070 -0.00542
Co3 0.03137 0.02333 0.02040
Co4 -0.00072 -0.00161 -0.00487
Co5 -0.00070 0.00089 -0.00221
Co6 -0.00002 0.00580 -0.00105
Co7 0.00043 0.00038 -0.00262
Co8 0.00329 -0.00419 0.01637
Co9 -0.00094 -0.00225 0.00158
Co10 0.00042 0.00083 -0.00428

F10 moved by -0.00156 -0.00264 -0.01468; energy -89503.857653
F1 0.00523 0.00548 -0.00920
F2 -0.00007 -0.00069 -0.00059
F3 -0.00080 -0.00870 -0.00482
F4 0.00080 -0.00096 -0.00081
F5 -0.00032 -0.00004 -0.00057
F6 0.00103 0.00018 -0.00135
F7 -0.00066 0.00028 -0.00048
F8 0.00074 0.00093 -0.00041
F9 0.00016 0.00001 -0.00356
F10 0.04135 0.02535 0.04773
F11 -0.00707 0.00145 -0.00956
F12 -0.00103 0.00178 0.00416
F13 -0.00044 -0.00083 -0.00109
F14 0.00030 -0.00053 -0.00105
F15 -0.00027 -0.00007 -0.00063
F16 -0.00010 -0.00014 -0.00050
F17 0.00038 -0.00030 0.00030
F18 -0.00078 0.00078 -0.00244
F19 0.00011 -0.00046 -0.00303
F20 -0.00545 0.00328 0.00656
F21 0.00039 -0.00047 0.00002
F22 -0.00061 0.00087 -0.00087
F23 -0.00007 0.00596 0.00017
F24 0.00003 0.00016 -0.00017
F25 -0.00008 0.00035 -0.00060
F26 -0.00051 -0.00113 -0.00081
F27 -0.00035 -0.00049 -0.00555
F28 0.00011 0.00021 0.00042
F29 0.00024 -0.00011 -0.00178
F30 -0.00027 -0.00030 0.00167
F31 -0.00056 -0.00049 0.00013
F32 0.00220 -0.00160 -0.00137
F33 0.00074 0.00124 -0.00014
F34 -0.00042 0.00007 -0.00045
F35 0.00016 0.00031 -0.00049
F36 -0.00148 0.00035 -0.00572
F37 0.00135 -0.00110 -0.00293
F38 0.00005 0.00011 0.00005
F39 -0.00011 0.00010 -0.00106
F40 -0.00072 -0.00870 -0.00057
V1 0.00017 -0.00035 0.00060
V2 -0.00011 -0.00095 0.00994
Co1 -0.00046 0.00367 0.00393
Co2 -0.00041 0.00177 0.00382
Co3 -0.02931 -0.02482 -0.01966
Co4 0.00067 0.00271 0.00516
Co5 -0.00100 0.00048 0.00365
Co6 0.00058 -0.00489 0.00527
Co7 0.00012 -0.00024 0.00208
Co8 -0.00335 0.00192 -0.01669
Co9 -0.00032 -0.00096 -0.00061
Co10 0.00020 -0.00045 0.00386

F11 moved by 0.01500 0.00000 -0.00001; energy -89503.857076
F1 0.02832 -0.00614 0.00026
F2 -0.00422 0.00642 0.00252
F3 -0.00014 -0.00539 -0.00072
F4 0.00215 -0.00201 -0.00028
F5 0.00020 0.00063 0.00072
F6 0.00092 0.00008 -0.00088
F7 -0.00062 0.00031 -0.00038
F8 0.00022 -0.00029 0.00035
F9 0.00308 0.00155 -0.01498
F10 0.00288 -0.00152 0.00748
F11 -0.13213 -0.06010 -0.00360
F12 -0.00088 -0.00023 -0.00040
F13 0.01214 0.00173 -0.00092
F14 -0.00024 -0.00002 0.00025
F15 -0.00161 -0.00117 0.00033
F16 0.00013 0.00014 0.00042
F17 0.00026 0.00024 0.00050
F18 0.00039 -0.00025 0.00136
F19 0.00175 -0.00069 0.01650
F20 0.00282 -0.00457 -0.00659
F21 -0.00127 0.00298 0.00019
F22 -0.00455 -0.00155 -0.00053
F23 0.00409 0.00867 0.00839
F24 -0.00033 0.00069 0.00046
F25 0.00030 0.00043 -0.00054
F26 -0.00023 -0.00021 0.00015
F27 -0.00100 0.00031 0.00111
F28 0.00044 0.00051 0.00076
F29 -0.00031 0.00121 0.00135
F30 0.00118 0.00250 -0.00151
F31 0.00144 0.00294 0.00007
F32 0.01463 0.01563 -0.01784
F33 0.00201 0.00633 -0.00270
F34 -0.00088 0.00056 -0.00038
F35 0.00046 0.00069 0.00008
F36 -0.00030 0.00026 -0.00009
F37 -0.00037 0.00012 0.00139
F38 0.00015 0.00028 -0.00009
F39 0.00011 0.00093 -0.00079
F40 0.00057 0.00002 0.00078
V1 -0.00030 -0.00162 -0.00048
V2 0.00063 -0.00021 -0.00293
Co1 0.00159 -0.00448 0.00317
Co2 0.00076 0.00017 -0.00591
Co3 0.01660 0.00676 0.00003
Co4 0.04002 0.02093 0.01180
Co5 -0.00122 0.00068 0.00527
Co6 0.01992 0.01320 0.00049
Co7 0.00035 -0.00126 0.00073
Co8 -0.00754 0.00156 -0.00281
Co9 -0.00257 -0.00655 0.00002
Co10 0.00020 -0.00116 -0.00161

F11 moved by -0.01500 0.00000 0.00001; energy -89503.857056
F1 -0.02845 0.00637 0.00113
F2 0.00393 -0.00622 -0.00199
F3 -0.00053 0.00475 -0.00132
F4 -0.00074 0.00061 -0.00005
F5 -0.00083 -0.00061 -0.00025
F6 0.00045 -0.00014 0.00034
F7 -0.00053 -0.00012 -0.00033
F8 0.00027 -0.00030 0.00020
F9 -0.00317 -0.00232 0.01198
F10 -0.00370 0.00029 -0.00619
F11 0.13632 0.06199 0.00687
F12 0.00061 0.00062 0.00051
F13 -0.01244 -0.00210 0.00023
F14 0.00064 -0.00060 -0.00071
F15 0.00116 0.00135 -0.00028
F16 0.00017 0.00005 0.00072
F17 0.00019 0.00028 0.00049
F18 0.00017 -0.00015 0.00046
F19 -0.00191 -0.00012 -0.01659
F20 -0.00317 0.00354 0.00610
F21 0.00035 -0.00169 -0.00030
F22 0.00438 0.00116 -0.00091
F23 -0.00516 -0.00789 -0.01003
F24 0.00054 -0.00066 0.00027
F25 -0.00061 -0.00011 0.00031
F26 -0.00008 0.00009 -0.00008
F27 -0.00086 0.00034 0.00072
F28 0.00032 0.00036 0.00069
F29 0.00051 -0.00103 -0.00064
F30 0.00048 0.00184 -0.00166
F31 -0.00057 -0.00163 0.00076
F32 -0.01343 -0.01633 0.01763
F33 -0.00189 -0.00533 0.00249
F34 0.00011 -0.00054 0.00039
F35 -0.00041 -0.00065 0.00013
F36 -0.00063 0.00053 -0.00073
F37 0.00044 -0.00036 -0.00058
F38 0.00000 0.00015 0.00005
F39 -0.00068 -0.00083 0.00094
F40 -0.00078 0.00013 -0.00064
V1 0.00017 -0.00076 -0.00097
V2 0.00030 -0.00085 -0.00045
Co1 -0.00134 0.00395 -0.00270
Co2 -0.00077 0.00100 0.00442
Co3 -0.01450 -0.00843 0.00048
Co4 -0.04488 -0.02263 -0.01368
Co5 -0.00049 0.00062 -0.00376
Co6 -0.01861 -0.01085 0.00321
Co7 0.00020 0.00138 -0.00126
Co8 0.00769 -0.00301 0.00225
Co9 0.00132 0.00335 0.00104
Co10 0.00043 0.00155 0.00122

F11 moved by 0.00000 0.01500 0.00000; energy -89503.857092
F1 0.00616 -0.00839 0.00108
F2 0.00120 0.01247 0.00600
F3 -0.00519 0.01452 -0.00321
F4 0.00228 -0.00230 -0.00073
F5 -0.00027 -0.00009 0.00097
F6 0.00132 0.00042 -0.00190
F7 -0.00071 0.00074 -0.00061
F8 0.00012 -0.00062 0.00013
F9 0.00455 -0.00031 -0.01734
F10 -0.00459 -0.00683 0.00064
F11 -0.06166 -0.13118 0.01093
F12 -0.00005 0.00063 -0.00293
F13 0.00147 0.00153 0.00311
F14 0.00012 -0.00047 0.00049
F15 -0.00167 -0.00141 -0.00007
F16 -0.00006 0.00006 -0.00038
F17 0.00020 0.00052 0.00026
F18 0.00025 -0.00021 0.00100
F19 0.00009 -0.00423 0.00798
F20 0.00093 -0.00616 0.00422
F21 -0.00355 0.00603 0.00042
F22 -0.00788 0.01426 -0.00607
F23 0.01126 0.01512 0.01734
F24 -0.00066 0.00109 0.00042
F25 0.00043 0.00087 -0.00106
F26 -0.00035 -0.00062 -0.00006
F27 -0.00062 0.00002 0.00059
F28 0.00037 0.00059 0.00055
F29 -0.00038 0.00183 0.00299
F30 0.00100 0.00294 -0.00065
F31 0.00336 0.00620 0.00071
F32 0.01816 0.01074 -0.01152
F33 0.00621 0.00584 -0.00215
F34 -0.00094 0.00084 -0.00093
F35 0.00080 0.00116 -0.00006
F36 -0.00044 0.00015 -0.00038
F37 0.00004 -0.00030 0.00047
F38 0.00063 0.00059 -0.00067
F39 0.00006 0.00216 -0.00165
F40 0.00038 -0.00040 0.00144
V1 -0.00069 -0.00289 0.00158
V2 0.00044 0.00109 -0.00105
Co1 0.00372 -0.01538 -0.00417
Co2 0.00021 0.00275 -0.00391
Co3 0.00462 0.01153 0.01244
Co4 0.01160 0.03440 -0.00005
Co5 -0.00143 0.00036 0.00765
Co6 0.01504 0.04249 -0.01185
Co7 0.00033 -0.00266 0.00243
Co8 -0.00547 0.00707 -0.00783
Co9 -0.00114 -0.01520 -0.00223
Co10 0.00038 -0.00140 -0.00240

F11 moved by 0.00000 -0.01500 0.00000; energy -89503.857105
F1 -0.00629 0.00813 0.00025
F2 -0.00170 -0.01275 -0.00564
F3 0.00477 -0.01566 0.00136
F4 -0.00083 0.00088 0.00041
F5 -0.00034 0.00014 -0.00049
F6 0.00005 -0.00048 0.00135
F7 -0.00044 -0.00054 -0.00010
F8 0.00038 0.00003 0.00043
F9 -0.00451 -0.00050 0.01408
F10 0.00370 0.00556 0.00043
F11 0.06042 0.12862 -0.00822
F12 -0.00024 -0.00026 0.00308
F13 -0.00163 -0.00156 -0.00375
F14 0.00026 -0.00013 -0.00094
F15 0.00118 0.00156 0.00013
F16 0.00036 0.00012 0.00153
F17 0.00025 0.00000 0.00073
F18 0.00031 -0.00019 0.00084
F19 -0.00027 0.00351 -0.00747
F20 -0.00130 0.00502 -0.00482
F21 0.00263 -0.00471 -0.00053
F22 0.00749 -0.01426 0.00440
F23 -0.01189 -0.01389 -0.01835
F24 0.00087 -0.00106 0.00031
F25 -0.00074 -0.00056 0.00082
F26 0.00003 0.00050 0.00013
F27 -0.00124 0.00063 0.00124
F28 0.00040 0.00028 0.00090
F29 0.00058 -0.00163 -0.00229
F30 0.00067 0.00140 -0.00252
F31 -0.00246 -0.00486 0.00012
F32 -0.01710 -0.01106 0.01088
F33 -0.00606 -0.00505 0.00191
F34 0.00018 -0.00081 0.00092
F35 -0.00074 -0.00111 0.00027
F36 -0.00049 0.00063 -0.00043
F37 0.00002 0.00008 0.00037
F38 -0.00048 -0.00016 0.00064
F39 -0.00065 -0.00207 0.00176
F40 -0.00058 0.00054 -0.00128
V1 0.00056 0.00051 -0.00304
V2 0.00049 -0.00216 -0.00236
Co1 -0.00362 0.01477 0.00476
Co2 -0.00020 -0.00164 0.00227
Co3 -0.00248 -0.01330 -0.01163
Co4 -0.01305 -0.03391 -0.00023
Co5 -0.00029 0.00095 -0.00607
Co6 -0.01190 -0.03765 0.01414
Co7 0.00023 0.00276 -0.00294
Co8 0.00547 -0.00829 0.00728
Co9 -0.00004 0.01192 0.00331
Co10 0.00024 0.00175 0.00200

F11 moved by 0.00156 0.00264 0.01468; energy -89503.857452
F1 0.00345 -0.00257 -0.00573
F2 -0.00107 0.01099 0.00040
F3 0.00382 -0.01202 -0.00854
F4 0.00103 -0.00090 0.00095
F5 0.00025 0.00087 0.00116
F6 -0.00027 -0.00085 0.00228
F7 -0.00047 -0.00050 0.00028
F8 0.00031 -0.00011 0.00109
F9 -0.00428 -0.00413 0.00449
F10 0.01055 0.00303 0.00925
F11 -0.02901 -0.01923 -0.07874
F12 -0.00135 -0.00300 0.00418
F13 0.00186 0.00612 -0.00188
F14 -0.00040 0.00071 0.00075
F15 -0.00064 -0.00027 0.00113
F16 0.00074 0.00052 0.00274
F17 0.00029 -0.00005 0.00118
F18 0.00116 -0.00081 0.00385
F19 0.00638 0.00076 0.01428
F20 -0.01359 0.00874 0.01325
F21 0.00044 0.00035 -0.00083
F22 0.00170 -0.00715 -0.00261
F23 0.00448 0.00994 -0.00191
F24 -0.00002 0.00025 0.00094
F25 -0.00063 -0.00069 0.00046
F26 0.00004 0.00061 0.00095
F27 -0.00242 0.00087 0.00301
F28 0.00097 0.00062 0.00171
F29 -0.00030 0.00097 0.00067
F30 0.00204 0.00501 -0.00558
F31 0.00063 0.00108 -0.00079
F32 -0.01051 -0.00566 -0.01129
F33 -0.00250 -0.00184 -0.00157
F34 -0.00003 -0.00056 0.00054
F35 0.00010 0.00008 0.00067
F36 0.00078 0.00008 0.00145
F37 -0.00138 0.00101 0.00394
F38 -0.00088 -0.00028 0.00120
F39 -0.00029 0.00000 -0.00018
F40 -0.00055 0.00158 0.00084
V1 0.00036 0.00019 -0.00644
V2 0.00070 -0.00173 -0.01045
Co1 0.00079 -0.00336 0.01096
Co2 0.00087 -0.00192 -0.00884
Co3 0.00631 0.01240 0.00013
Co4 0.01770 0.00890 0.03063
Co5 -0.00062 0.00281 -0.00429
Co6 0.00198 -0.00057 0.02400
Co7 0.00035 0.00066 -0.00270
Co8 0.00195 -0.00904 0.00603
Co9 -0.00120 -0.00072 0.00679
Co10 0.00040 -0.00115 -0.00386

F11 moved by -0.00156 -0.00264 -0.01468; energy -89503.857447
F1 -0.00363 0.00250 0.00693
F2 0.00068 -0.01111 0.00014
F3 -0.00438 0.01123 0.00637
F4 0.00038 -0.00048 -0.00126
F5 -0.00087 -0.00083 -0.00069
F6 0.00162 0.00077 -0.00277
F7 -0.00067 0.00068 -0.00098
F8 0.00019 -0.00047 -0.00052
F9 0.00425 0.00332 -0.00724
F10 -0.01098 -0.00415 -0.00778
F11 0.03061 0.02042 0.07770
F12 0.00103 0.00331 -0.00392
F13 -0.00203 -0.00627 0.00146
F14 0.00079 -0.00131 -0.00119
F15 0.00019 0.00045 -0.00106
F16 -0.00043 -0.00033 -0.00156
F17 0.00016 0.00056 -0.00018
F18 -0.00059 0.00040 -0.00198
F19 -0.00677 -0.00142 -0.01431
F20 0.01265 -0.00940 -0.01326
F21 -0.00136 0.00094 0.00072
F22 -0.00180 0.00680 0.00122
F23 -0.00537 -0.00888 -0.00011
F24 0.00023 -0.00023 -0.00021
F25 0.00030 0.00099 -0.00068
F26 -0.00035 -0.00071 -0.00087
F27 0.00054 -0.00021 -0.00115
F28 -0.00020 0.00024 -0.00025
F29 0.00050 -0.00079 0.00002
F30 -0.00037 -0.00065 0.00237
F31 0.00023 0.00019 0.00162
F32 0.01179 0.00535 0.01029
F33 0.00269 0.00285 0.00153
F34 -0.00072 0.00056 -0.00053
F35 -0.00005 -0.00005 -0.00045
F36 -0.00169 0.00071 -0.00224
F37 0.00143 -0.00123 -0.00308
F38 0.00101 0.00069 -0.00121
F39 -0.00029 0.00009 0.00033
F40 0.00032 -0.00139 -0.00071
V1 -0.00047 -0.00252 0.00490
V2 0.00023 0.00063 0.00694
Co1 -0.00070 0.00284 -0.01038
Co2 -0.00088 0.00300 0.00728
Co3 -0.00416 -0.01443 0.00149
Co4 -0.01920 -0.00866 -0.03049
Co5 -0.00107 -0.00144 0.00569
Co6 -0.00154 0.00152 -0.01953
Co7 0.00021 -0.00051 0.00213
Co8 -0.00161 0.00739 -0.00630
Co9 -0.00007 -0.00244 -0.00572
Co10 0.00023 0.00153 0.00344

F12 moved by 0.01500 0.00000 -0.00001; energy -89503.857898
F1 0.00058 -0.00053 0.00014
F2 -0.00119 0.00079 -0.00004
F3 -0.00085 -0.00426 -0.01007
F4 0.00074 -0.00071 -0.00022
F5 -0.00026 0.00009 0.00016
F6 0.00083 0.00013 -0.00063
F7 -0.00075 0.00118 -0.00099
F8 0.00086 0.00051 0.00124
F9 0.00000 -0.00045 -0.00181
F10 0.01034 0.01110 -0.00182
F11 -0.00081 0.00011 -0.00073
F12 -0.02288 -0.02560 0.05179
F13 0.00071 0.00048 -0.00039
F14 0.00015 -0.00026 -0.00030
F15 -0.00026 0.00008 -0.00002
F16 -0.00002 0.00002 0.00017
F17 0.00010 0.00053 0.00039
F18 0.00035 -0.00015 0.00076
F19 -0.00012 -0.00064 0.00052
F20 -0.00010 -0.00668 -0.00054
F21 0.00017 0.00041 0.00020
F22 -0.00014 -0.00015 -0.00085
F23 -0.00069 0.00060 -0.00140
F24 0.00013 -0.00003 0.00025
F25 -0.00017 0.00013 -0.00022
F26 -0.00008 -0.00007 0.00004
F27 0.00148 -0.00110 -0.00084
F28 0.00027 0.00054 0.00053
F29 0.00005 0.00018 -0.00020
F30 0.00102 0.00240 -0.00179
F31 0.00016 0.00033 0.00026
F32 0.00262 0.00041 0.00739
F33 0.00013 0.00053 -0.00017
F34 -0.00036 -0.00003 -0.00012
F35 0.00001 0.00000 0.00002
F36 0.00022 0.00087 0.00074
F37 0.00015 -0.00018 0.00017
F38 -0.00039 -0.00060 0.00065
F39 -0.00025 0.00007 -0.00034
F40 0.00023 0.00065 0.00064
V1 0.00115 -0.00297 0.00025
V2 -0.00234 -0.00086 -0.00185
Co1 -0.00022 0.00073 0.00306
Co2 0.00002 0.00046 -0.00059
Co3 0.01442 0.02430 -0.04692
Co4 0.00012 0.00142 -0.00265
Co5 -0.00090 0.00062 0.00132
Co6 0.00015 0.00043 0.00306
Co7 0.00028 0.00021 0.00035
Co8 -0.00428 -0.00354 0.00016
Co9 -0.00064 -0.00158 0.00090
Co10 0.00024 0.00009 0.00029

F12 moved by -0.01500 0.00000 0.00001; energy -89503.857896
F1 -0.00076 0.00044 0.00119
F2 0.00082 -0.00073 0.00057
F3 0.00020 0.00348 0.00805
F4 0.00067 -0.00069 -0.00008
F5 -0.00035 -0.00004 0.00032
F6 0.00052 -0.00022 0.00013
F7 -0.00040 -0.00101 0.00031
F8 -0.00036 -0.00108 -0.00065
F9 -0.00010 -0.00040 -0.00089
F10 -0.01119 -0.01227 0.00288
F11 0.00069 -0.00009 0.00158
F12 0.02386 0.02682 -0.05339
F13 -0.00095 -0.00062 -0.00017
F14 0.00023 -0.00034 -0.00015
F15 -0.00020 0.00009 0.00009
F16 0.00033 0.00017 0.00100
F17 0.00035 -0.00002 0.00061
F18 0.00022 -0.00025 0.00110
F19 -0.00006 -0.00011 -0.00018
F20 -0.00035 0.00560 0.00010
F21 -0.00110 0.00090 -0.00031
F22 -0.00006 -0.00013 -0.00059
F23 -0.00028 0.00017 -0.00047
F24 0.00008 0.00005 0.00049
F25 -0.00016 0.00016 -0.00001
F26 -0.00024 -0.00003 0.00004
F27 -0.00341 0.00181 0.00274
F28 0.00050 0.00032 0.00093
F29 0.00016 0.00001 0.00091
F30 0.00063 0.00192 -0.00136
F31 0.00072 0.00098 0.00057
F32 -0.00115 -0.00063 -0.00818
F33 0.00006 0.00053 0.00004
F34 -0.00039 0.00003 0.00012
F35 0.00004 0.00004 0.00019
F36 -0.00116 -0.00007 -0.00156
F37 -0.00010 -0.00003 0.00069
F38 0.00052 0.00102 -0.00066
F39 -0.00033 0.00003 0.00047
F40 -0.00044 -0.00051 -0.00052
V1 -0.00128 0.00066 -0.00178
V2 0.00332 -0.00029 -0.00163
Co1 0.00037 -0.00126 -0.00255
Co2 -0.00002 0.00062 -0.00102
Co3 -0.01345 -0.02662 0.04888
Co4 -0.00019 -0.00033 0.00292
Co5 -0.00079 0.00075 0.00011
Co6 0.00042 0.00055 0.00120
Co7 0.00027 -0.00008 -0.00089
Co8 0.00452 0.00210 -0.00063
Co9 -0.00063 -0.00166 0.00011
Co10 0.00038 0.00028 -0.00070

F12 moved by 0.00000 0.01500 0.00000; energy -89503.857268
F1 -0.00010 -0.00046 -0.00100
F2 0.00036 -0.00065 0.00030
F3 -0.00254 -0.00155 0.00256
F4 0.00058 -0.00039 -0.00048
F5 -0.00039 -0.00008 0.00009
F6 0.00167 0.00090 -0.00254
F7 -0.00064 0.00099 -0.00144
F8 -0.00044 -0.00253 0.00039
F9 0.00016 -0.00038 -0.00327
F10 0.01094 0.00329 -0.00293
F11 -0.00048 0.00048 -0.00287
F12 -0.02686 -0.10750 0.16545
F13 -0.00065 -0.00082 -0.00035
F14 0.00026 -0.00046 -0.00040
F15 -0.00008 0.00042 -0.00031
F16 -0.00053 -0.00042 -0.00171
F17 -0.00024 0.00229 -0.00025
F18 0.00049 -0.00052 0.00123
F19 -0.00007 -0.00057 -0.00090
F20 -0.01047 0.01328 -0.00583
F21 -0.00081 0.00121 0.00020
F22 -0.00052 0.00050 -0.00120
F23 -0.00107 0.00104 -0.00255
F24 0.00030 -0.00037 0.00001
F25 -0.00005 0.00035 -0.00060
F26 0.00003 0.00026 0.00028
F27 -0.00205 0.00058 0.00214
F28 0.00046 0.00094 0.00040
F29 0.00019 0.00000 -0.00006
F30 0.00147 0.00445 -0.00312
F31 0.00082 0.00130 0.00083
F32 0.00057 -0.00428 -0.00344
F33 0.00047 0.00121 -0.00052
F34 -0.00041 0.00009 -0.00049
F35 -0.00013 -0.00027 -0.00016
F36 0.00198 0.00132 0.00285
F37 -0.00014 -0.00010 0.00069
F38 0.00189 0.00426 -0.00483
F39 -0.00022 0.00020 -0.00096
F40 -0.00078 0.00194 0.00182
V1 -0.00256 -0.00684 0.00712
V2 -0.00059 0.00313 -0.00572
Co1 0.00037 -0.00035 -0.00176
Co2 0.00000 0.00033 0.00028
Co3 0.02764 0.09280 -0.15453
Co4 0.00050 0.00312 0.00255
Co5 -0.00113 -0.00049 0.00348
Co6 -0.00014 -0.00080 0.00590
Co7 0.00022 0.00063 0.00222
Co8 0.00346 -0.00810 0.00121
Co9 -0.00096 -0.00426 0.00161
Co10 0.00023 0.00094 0.00057

F12 moved by 0.00000 -0.01500 0.00000; energy -89503.857265
F1 -0.00007 0.00036 0.00231
F2 -0.00072 0.00071 0.00023
F3 0.00187 0.00089 -0.00447
F4 0.00084 -0.00101 0.00017
F5 -0.00023 0.00013 0.00038
F6 -0.00031 -0.00098 0.00204
F7 -0.00051 -0.00078 0.00075
F8 0.00093 0.00194 0.00014
F9 -0.00026 -0.00047 0.00055
F10 -0.01162 -0.00447 0.00414
F11 0.00037 -0.00041 0.00364
F12 0.02545 0.10740 -0.15920
F13 0.00041 0.00067 -0.00021
F14 0.00012 -0.00014 -0.00005
F15 -0.00038 -0.00026 0.00037
F16 0.00084 0.00061 0.00289
F17 0.00070 -0.00180 0.00126
F18 0.00007 0.00012 0.00060
F19 -0.00011 -0.00018 0.00122
F20 0.00989 -0.01406 0.00517
F21 -0.00012 0.00011 -0.00031
F22 0.00032 -0.00077 -0.00024
F23 0.00009 -0.00028 0.00068
F24 -0.00009 0.00040 0.00072
F25 -0.00028 -0.00005 0.00037
F26 -0.00035 -0.00039 -0.00020
F27 0.00019 0.00008 -0.00031
F28 0.00031 -0.00007 0.00106
F29 0.00002 0.00019 0.00075
F30 0.00018 -0.00012 -0.00004
F31 0.00006 0.00002 0.00000
F32 0.00079 0.00398 0.00276
F33 -0.00027 -0.00015 0.00039
F34 -0.00034 -0.00010 0.00048
F35 0.00019 0.00032 0.00037
F36 -0.00287 -0.00047 -0.00361
F37 0.00020 -0.00013 0.00014
F38 -0.00173 -0.00398 0.00495
F39 -0.00036 -0.00009 0.00108
F40 0.00056 -0.00178 -0.00168
V1 0.00247 0.00449 -0.00870
V2 0.00152 -0.00416 0.00234
Co1 -0.00021 -0.00019 0.00227
Co2 0.00000 0.00077 -0.00186
Co3 -0.02436 -0.09405 0.14843
Co4 -0.00055 -0.00203 -0.00223
Co5 -0.00057 0.00187 -0.00203
Co6 0.00069 0.00177 -0.00160
Co7 0.00033 -0.00051 -0.00275
Co8 -0.00319 0.00664 -0.00170
Co9 -0.00031 0.00100 -0.00058
Co10 0.00039 -0.00058 -0.00095

F12 moved by 0.00156 0.00264 0.01468; energy -89503.856284
F1 0.00065 -0.00143 0.00080
F2 0.00004 0.00054 0.00191
F3 -0.00908 0.00929 0.01380
F4 0.00074 -0.00063 0.00088
F5 -0.00034 0.00000 0.00150
F6 -0.00048 -0.00113 0.00274
F7 -0.00010 -0.00291 0.00105
F8 0.00246 0.00319 0.00294
F9 -0.00044 -0.00074 0.00193
F10 -0.00603 -0.00678 -0.00188
F11 -0.00065 -0.00280 0.00428
F12 0.04224 0.13174 -0.26974
F13 0.00003 -0.00007 0.00136
F14 0.00010 -0.00008 0.00104
F15 -0.00033 -0.00001 0.00110
F16 0.00095 0.00063 0.00365
F17 0.00052 -0.00100 0.00130
F18 0.00159 -0.00087 0.00501
F19 -0.00038 -0.00084 0.00494
F20 0.00359 -0.00895 -0.00258
F21 -0.00179 0.00227 0.00011
F22 0.00015 -0.00058 -0.00011
F23 -0.00044 -0.00009 -0.00123
F24 -0.00001 0.00017 0.00148
F25 -0.00023 -0.00006 0.00086
F26 0.00073 0.00220 0.00108
F27 -0.00312 0.00217 0.00252
F28 -0.00012 -0.00021 0.00032
F29 -0.00015 0.00044 0.00454
F30 0.00092 0.00192 -0.00172
F31 0.00144 0.00209 0.00103
F32 0.01011 -0.00152 0.01280
F33 -0.00018 0.00025 0.00051
F34 -0.00040 0.00003 0.00096
F35 0.00000 -0.00014 0.00123
F36 0.00128 0.00243 0.00143
F37 -0.00150 0.00137 0.00445
F38 -0.00134 -0.00231 0.00238
F39 -0.00059 0.00008 0.00309
F40 0.00050 -0.00119 -0.00288
V1 0.00149 0.00592 -0.00649
V2 -0.00251 -0.00924 -0.01000
Co1 0.00101 -0.00584 -0.00777
Co2 0.00047 -0.00052 -0.00756
Co3 -0.03915 -0.12596 0.24820
Co4 -0.00119 0.00333 -0.00899
Co5 -0.00049 0.00150 -0.00460
Co6 0.00132 0.00326 -0.00121
Co7 0.00055 -0.00030 -0.00571
Co8 -0.00172 0.00312 0.00395
Co9 -0.00070 -0.00238 -0.00184
Co10 0.00059 0.00068 -0.00690

F12 moved by -0.00156 -0.00264 -0.01468; energy -89503.856219
F1 -0.00083 0.00135 0.00052
F2 -0.00041 -0.00048 -0.00139
F3 0.00867 -0.01025 -0.01616
F4 0.00067 -0.00076 -0.00119
F5 -0.00028 0.00004 -0.00103
F6 0.00185 0.00106 -0.00328
F7 -0.00105 0.00308 -0.00174
F8 -0.00191 -0.00374 -0.00230
F9 0.00034 -0.00010 -0.00466
F10 0.00534 0.00552 0.00324
F11 0.00054 0.00290 -0.00358
F12 -0.04648 -0.14290 0.28512
F13 -0.00027 -0.00007 -0.00193
F14 0.00028 -0.00052 -0.00150
F15 -0.00013 0.00018 -0.00104
F16 -0.00066 -0.00045 -0.00253
F17 -0.00007 0.00153 -0.00031
F18 -0.00102 0.00047 -0.00316
F19 0.00020 0.00010 -0.00464
F20 -0.00419 0.00799 0.00223
F21 0.00090 -0.00098 -0.00020
F22 -0.00035 0.00031 -0.00133
F23 -0.00053 0.00087 -0.00064
F24 0.00023 -0.00015 -0.00075
F25 -0.00009 0.00036 -0.00110
F26 -0.00104 -0.00229 -0.00100
F27 0.00125 -0.00151 -0.00070
F28 0.00087 0.00108 0.00111
F29 0.00035 -0.00026 -0.00387
F30 0.00073 0.00242 -0.00143
F31 -0.00058 -0.00080 -0.00019
F32 -0.00894 0.00126 -0.01391
F33 0.00038 0.00081 -0.00064
F34 -0.00035 -0.00003 -0.00097
F35 0.00005 0.00017 -0.00102
F36 -0.00218 -0.00160 -0.00223
F37 0.00155 -0.00160 -0.00361
F38 0.00151 0.00273 -0.00244
F39 0.00002 0.00002 -0.00298
F40 -0.00072 0.00136 0.00303
V1 -0.00163 -0.00832 0.00513
V2 0.00341 0.00813 0.00661
Co1 -0.00086 0.00538 0.00833
Co2 -0.00047 0.00160 0.00600
Co3 0.04530 0.13617 -0.26303
Co4 0.00113 -0.00228 0.00937
Co5 -0.00121 -0.00014 0.00609
Co6 -0.00077 -0.00232 0.00551
Co7 0.00001 0.00045 0.00522
Co8 0.00198 -0.00463 -0.00444
Co9 -0.00057 -0.00087 0.00286
Co10 0.00003 -0.00030 0.00652

F13 moved by 0.01500 0.00000 -0.00001; energy -89503.856566
F1 -0.00459 0.00774 0.00421
F2 0.03514 -0.01046 0.00162
F3 0.00747 -0.00250 -0.01931
F4 0.00007 -0.00028 -0.00057
F5 -0.00141 -0.00224 -0.00256
F6 0.00081 0.00019 -0.00046
F7 -0.00058 0.00018 -0.00029
F8 0.00025 -0.00052 0.00037
F9 -0.00006 -0.00140 -0.00148
F10 -0.00069 -0.00088 0.00100
F11 0.01225 0.00169 0.00089
F12 0.00069 -0.00035 0.00025
F13 -0.20241 -0.10252 -0.02125
F14 0.00307 -0.00173 0.00240
F15 0.00064 0.00055 -0.00074
F16 0.00026 0.00038 0.00094
F17 0.00018 0.00050 0.00044
F18 0.00051 -0.00070 0.00218
F19 0.00970 0.00778 -0.01498
F20 0.00009 -0.00014 0.00031
F21 -0.00548 0.00083 0.00002
F22 -0.00104 0.00208 -0.00055
F23 -0.00083 0.00157 -0.00039
F24 -0.00052 0.00046 0.00099
F25 0.00023 0.00120 -0.00022
F26 -0.00011 -0.00019 0.00005
F27 -0.00098 0.00031 0.00113
F28 0.00041 0.00048 0.00070
F29 0.00064 0.00847 0.01095
F30 0.00177 0.00449 -0.00295
F31 0.00463 0.00842 -0.00222
F32 0.01041 -0.00128 0.01684
F33 0.00100 0.00262 -0.00032
F34 -0.00077 0.00089 0.00016
F35 0.00053 0.00042 0.00056
F36 -0.00027 0.00031 -0.00024
F37 0.00052 -0.00053 -0.00033
F38 0.00017 0.00025 -0.00008
F39 -0.00033 0.00044 0.00128
F40 -0.00016 0.00050 0.00042
V1 -0.00034 -0.00169 -0.00068
V2 -0.00032 0.00017 -0.00251
Co1 0.02093 0.02179 -0.00489
Co2 -0.00243 0.00443 0.00565
Co3 -0.00725 0.00384 -0.00099
Co4 0.11801 0.06003 0.03038
Co5 -0.00077 -0.00124 0.00086
Co6 0.00161 -0.00310 0.00453
Co7 0.00017 -0.00208 -0.00122
Co8 0.00010 -0.00384 -0.00262
Co9 -0.00320 -0.00737 -0.00083
Co10 0.00226 0.00208 -0.00648

F13 moved by -0.01500 0.00000 0.00001; energy -89503.856616
F1 0.00426 -0.00784 -0.00293
F2 -0.03562 0.01016 -0.00110
F3 -0.00802 0.00175 0.01746
F4 0.00134 -0.00112 0.00026
F5 0.00074 0.00226 0.00308
F6 0.00055 -0.00027 -0.00005
F7 -0.00057 0.00001 -0.00041
F8 0.00024 -0.00007 0.00019
F9 -0.00001 0.00050 -0.00124
F10 -0.00008 -0.00031 0.00018
F11 -0.01233 -0.00140 0.00007
F12 -0.00097 0.00071 -0.00007
F13 0.19289 0.09862 0.01648
F14 -0.00269 0.00112 -0.00290
F15 -0.00109 -0.00038 0.00080
F16 0.00004 -0.00019 0.00022
F17 0.00027 0.00002 0.00056
F18 0.00005 0.00030 -0.00032
F19 -0.00970 -0.00828 0.01491
F20 -0.00060 -0.00081 -0.00080
F21 0.00448 0.00065 -0.00018
F22 0.00083 -0.00234 -0.00090
F23 -0.00014 -0.00079 -0.00149
F24 0.00074 -0.00043 -0.00026
F25 -0.00056 -0.00089 -0.00002
F26 -0.00020 0.00009 0.00003
F27 -0.00089 0.00035 0.00072
F28 0.00036 0.00039 0.00075
F29 -0.00027 -0.00826 -0.01033
F30 -0.00013 -0.00014 -0.00022
F31 -0.00375 -0.00721 0.00316
F32 -0.00899 0.00099 -0.01736
F33 -0.00079 -0.00155 0.00019
F34 0.00002 -0.00089 -0.00017
F35 -0.00048 -0.00038 -0.00034
F36 -0.00065 0.00048 -0.00056
F37 -0.00046 0.00030 0.00117
F38 -0.00003 0.00017 0.00007
F39 -0.00025 -0.00033 -0.00116
F40 -0.00007 -0.00033 -0.00028
V1 0.00023 -0.00066 -0.00083
V2 0.00125 -0.00126 -0.00095
Co1 -0.02211 -0.02457 0.00611
Co2 0.00247 -0.00324 -0.00717
Co3 0.00937 -0.00533 0.00116
Co4 -0.10751 -0.05309 -0.02674
Co5 -0.00093 0.00261 0.00057
Co6 -0.00110 0.00409 -0.00017
Co7 0.00038 0.00221 0.00070
Co8 0.00017 0.00232 0.00217
Co9 0.00201 0.00406 0.00185
Co10 -0.00168 -0.00176 0.00603

F13 moved by 0.00000 0.01500 0.00000; energy -89503.857013
F1 0.00145 0.01471 0.01055
F2 0.00892 -0.00975 0.00006
F3 0.00757 -0.00847 -0.01656
F4 0.00045 -0.00053 -0.00096
F5 -0.00301 -0.00351 0.00190
F6 0.00105 0.00045 -0.00102
F7 -0.00059 0.00031 -0.00030
F8 0.00023 -0.00064 0.00040
F9 -0.00145 0.00580 -0.00490
F10 -0.00100 -0.00129 0.00154
F11 0.00182 0.00149 0.00636
F12 0.00041 -0.00056 0.00015
F13 -0.09952 -0.14039 0.00824
F14 0.00218 -0.00361 -0.00007
F15 0.00029 0.00030 -0.00096
F16 0.00032 0.00057 0.00108
F17 0.00017 0.00064 0.00036
F18 0.00076 -0.00102 0.00254
F19 0.00955 0.00277 -0.01533
F20 0.00024 -0.00061 0.00076
F21 -0.00735 0.01525 -0.00479
F22 -0.00229 0.00428 -0.00026
F23 -0.00084 0.00233 0.00032
F24 -0.00071 0.00067 0.00132
F25 0.00084 0.00208 -0.00028
F26 -0.00015 -0.00035 0.00002
F27 -0.00095 0.00027 0.00114
F28 0.00039 0.00050 0.00060
F29 0.00576 0.01549 0.02011
F30 0.00216 0.00637 -0.00390
F31 0.00813 0.00808 -0.00071
F32 0.00542 -0.00296 0.00884
F33 0.00228 0.00498 -0.00003
F34 -0.00145 0.00203 0.00011
F35 0.00070 0.00053 0.00085
F36 -0.00021 0.00026 -0.00019
F37 0.00047 -0.00069 -0.00044
F38 0.00029 0.00030 -0.00019
F39 -0.00046 0.00141 0.00224
F40 -0.00010 0.00070 0.00067
V1 -0.00062 -0.00216 -0.00022
V2 -0.00051 0.00065 -0.00263
Co1 0.02527 0.06227 -0.01916
Co2 -0.00103 0.00681 0.00598
Co3 -0.00366 0.00654 -0.00272
Co4 0.03778 0.04198 0.01215
Co5 -0.00102 -0.00333 0.00400
Co6 0.00337 -0.01289 0.00172
Co7 0.00032 -0.00410 -0.00223
Co8 -0.00062 -0.00536 -0.00498
Co9 -0.00176 -0.01434 -0.00181
Co10 0.00068 0.00575 -0.00939

F13 moved by 0.00000 -0.01500 0.00000; energy -89503.856989
F1 -0.00147 -0.01443 -0.00891
F2 -0.00940 0.01007 0.00047
F3 -0.00824 0.00779 0.01464
F4 0.00096 -0.00088 0.00065
F5 0.00236 0.00355 -0.00135
F6 0.00032 -0.00053 0.00050
F7 -0.00056 -0.00012 -0.00040
F8 0.00026 0.00006 0.00016
F9 0.00130 -0.00651 0.00208
F10 0.00020 0.00007 -0.00037
F11 -0.00202 -0.00159 -0.00535
F12 -0.00070 0.00093 0.00000
F13 0.10155 0.14541 -0.01194
F14 -0.00178 0.00302 -0.00035
F15 -0.00075 -0.00013 0.00102
F16 -0.00002 -0.00038 0.00007
F17 0.00028 -0.00013 0.00064
F18 -0.00020 0.00063 -0.00070
F19 -0.00970 -0.00358 0.01525
F20 -0.00072 -0.00038 -0.00125
F21 0.00665 -0.01425 0.00494
F22 0.00211 -0.00457 -0.00119
F23 -0.00014 -0.00157 -0.00219
F24 0.00093 -0.00064 -0.00060
F25 -0.00116 -0.00178 0.00004
F26 -0.00017 0.00024 0.00006
F27 -0.00091 0.00039 0.00070
F28 0.00038 0.00037 0.00086
F29 -0.00575 -0.01564 -0.01997
F30 -0.00051 -0.00206 0.00077
F31 -0.00731 -0.00674 0.00166
F32 -0.00394 0.00274 -0.00978
F33 -0.00210 -0.00395 -0.00010
F34 0.00070 -0.00204 -0.00012
F35 -0.00065 -0.00048 -0.00064
F36 -0.00072 0.00053 -0.00062
F37 -0.00041 0.00046 0.00128
F38 -0.00014 0.00012 0.00016
F39 -0.00011 -0.00130 -0.00215
F40 -0.00012 -0.00054 -0.00052
V1 0.00050 -0.00020 -0.00126
V2 0.00144 -0.00173 -0.00080
Co1 -0.02911 -0.06823 0.02213
Co2 0.00105 -0.00559 -0.00755
Co3 0.00589 -0.00799 0.00304
Co4 -0.03612 -0.04078 -0.01112
Co5 -0.00069 0.00472 -0.00252
Co6 -0.00278 0.01393 0.00254
Co7 0.00023 0.00423 0.00174
Co8 0.00088 0.00390 0.00446
Co9 0.00046 0.01112 0.00286
Co10 -0.00008 -0.00551 0.00899

F13 moved by 0.00156 0.00264 0.01468; energy -89503.857495
F1 -0.00008 0.00863 0.00155
F2 0.00408 -0.00175 -0.00489
F3 -0.00772 -0.00540 0.00735
F4 0.00130 -0.00180 -0.00001
F5 -0.00425 0.00000 0.00771
F6 0.00030 -0.00041 0.00075
F7 -0.00059 0.00009 0.00001
F8 0.00030 -0.00014 0.00076
F9 0.00064 -0.00292 -0.00378
F10 0.00023 0.00068 0.00126
F11 0.00096 0.00381 -0.00081
F12 -0.00006 -0.00007 0.00178
F13 -0.05745 -0.02619 -0.06742
F14 0.00287 -0.00005 0.00333
F15 -0.00074 -0.00088 0.00016
F16 0.00048 0.00044 0.00164
F17 0.00031 0.00001 0.00086
F18 0.00094 -0.00059 0.00323
F19 -0.00103 -0.00190 -0.00336
F20 -0.00075 0.00086 0.00037
F21 -0.00136 -0.00239 -0.00233
F22 -0.00042 0.00040 -0.00158
F23 -0.00094 0.00094 -0.00152
F24 -0.00061 0.00117 0.00088
F25 -0.00018 0.00027 -0.00031
F26 -0.00013 0.00002 0.00056
F27 -0.00175 0.00061 0.00210
F28 0.00084 0.00059 0.00144
F29 0.00544 0.01105 0.00315
F30 0.00114 0.00333 -0.00263
F31 -0.00091 0.00114 -0.00300
F32 0.00987 -0.00023 0.01395
F33 0.00031 0.00137 -0.00095
F34 -0.00039 0.00009 -0.00005
F35 0.00076 0.00104 0.00040
F36 0.00027 0.00015 0.00069
F37 -0.00076 0.00026 0.00258
F38 -0.00048 0.00000 0.00071
F39 -0.00007 0.00084 -0.00185
F40 -0.00027 0.00065 0.00093
V1 -0.00001 -0.00085 -0.00406
V2 0.00045 -0.00078 -0.00710
Co1 -0.00611 -0.01294 0.02570
Co2 0.00135 0.00565 -0.00298
Co3 -0.00163 -0.00382 -0.00507
Co4 0.05628 0.03240 0.02525
Co5 -0.00086 0.00207 0.00072
Co6 0.00110 -0.00201 0.00871
Co7 0.00026 -0.00162 -0.00012
Co8 0.00059 -0.00423 -0.00203
Co9 -0.00076 -0.00355 0.00422
Co10 -0.00077 -0.00403 -0.00693

F13 moved by -0.00156 -0.00264 -0.01468; energy -89503.857499
F1 -0.00011 -0.00849 -0.00033
F2 -0.00461 0.00184 0.00528
F3 0.00706 0.00429 -0.00915
F4 0.00011 0.00041 -0.00029
F5 0.00378 0.00000 -0.00752
F6 0.00106 0.00033 -0.00126
F7 -0.00056 0.00010 -0.00071
F8 0.00020 -0.00045 -0.00020
F9 -0.00074 0.00206 0.00109
F10 -0.00103 -0.00187 -0.00010
F11 -0.00114 -0.00377 0.00147
F12 -0.00021 0.00044 -0.00161
F13 0.05582 0.02523 0.06813
F14 -0.00258 -0.00057 -0.00392
F15 0.00028 0.00107 -0.00009
F16 -0.00018 -0.00025 -0.00048
F17 0.00015 0.00051 0.00013
F18 -0.00038 0.00019 -0.00138
F19 0.00096 0.00133 0.00384
F20 0.00026 -0.00182 -0.00086
F21 0.00068 0.00366 0.00237
F22 0.00022 -0.00068 0.00013
F23 -0.00005 -0.00017 -0.00037
F24 0.00082 -0.00115 -0.00014
F25 -0.00014 0.00003 0.00008
F26 -0.00018 -0.00013 -0.00048
F27 -0.00012 0.00005 -0.00025
F28 -0.00007 0.00027 0.00002
F29 -0.00541 -0.01104 -0.00237
F30 0.00053 0.00102 -0.00056
F31 0.00191 0.00034 0.00381
F32 -0.00821 -0.00015 -0.01422
F33 -0.00013 -0.00032 0.00081
F34 -0.00036 -0.00009 0.00005
F35 -0.00071 -0.00101 -0.00018
F36 -0.00119 0.00064 -0.00149
F37 0.00082 -0.00048 -0.00175
F38 0.00063 0.00042 -0.00073
F39 -0.00050 -0.00075 0.00199
F40 0.00004 -0.00049 -0.00080
V1 -0.00011 -0.00151 0.00256
V2 0.00048 -0.00031 0.00366
Co1 0.00632 0.01281 -0.02565
Co2 -0.00136 -0.00464 0.00141
Co3 0.00365 0.00229 0.00526
Co4 -0.05514 -0.03078 -0.02601
Co5 -0.00084 -0.00072 0.00071
Co6 -0.00045 0.00306 -0.00441
Co7 0.00029 0.00176 -0.00042
Co8 -0.00031 0.00268 0.00157
Co9 -0.00065 0.00033 -0.00318
Co10 0.00140 0.00448 0.00649

F14 moved by 0.01500 0.00000 -0.00001; energy -89503.856901
F1 0.00036 -0.00063 0.00004
F2 -0.00152 0.00314 -0.00482
F3 -0.00024 0.00003 -0.00046
F4 0.01117 -0.00340 -0.00035
F5 0.04935 0.01669 -0.00086
F6 -0.00021 -0.00154 0.00118
F7 -0.00031 -0.00109 -0.00071
F8 -0.00044 0.00057 0.00014
F9 -0.00014 -0.00033 -0.00274
F10 -0.00039 -0.00059 0.00048
F11 -0.00050 -0.00006 -0.00013
F12 -0.00018 0.00026 -0.00003
F13 0.00275 0.00190 0.00185
F14 -0.15568 0.10538 -0.00280
F15 -0.00444 -0.01194 0.00401
F16 0.00013 -0.00130 -0.00081
F17 0.00050 -0.00089 0.00092
F18 -0.00054 -0.00050 -0.01859
F19 0.00627 -0.00430 -0.01117
F20 -0.00023 -0.00055 -0.00036
F21 0.00083 0.00008 0.00099
F22 0.00030 -0.00115 -0.00096
F23 -0.00053 0.00009 -0.00113
F24 0.00747 -0.00926 -0.00123
F25 -0.00189 -0.00331 0.00001
F26 -0.00071 0.00130 0.00040
F27 -0.00197 0.00085 0.00057
F28 0.00027 0.00024 0.00076
F29 0.00043 -0.00664 0.01445
F30 0.00074 0.00161 -0.00117
F31 -0.00006 0.00030 0.00088
F32 0.00057 0.00029 -0.00126
F33 -0.00041 -0.00063 -0.00002
F34 0.00141 -0.00333 -0.00036
F35 -0.00319 0.00044 0.00070
F36 -0.00174 0.00092 -0.00025
F37 -0.00072 0.00271 0.01525
F38 -0.00010 0.00003 0.00000
F39 -0.00013 -0.00053 0.00124
F40 -0.00013 0.00003 0.00006
V1 0.00073 0.00220 -0.00082
V2 0.01221 -0.00695 -0.00100
Co1 0.00217 -0.00406 -0.00590
Co2 0.04939 -0.03634 0.02007
Co3 0.00153 -0.00116 0.00061
Co4 -0.00260 -0.00302 0.00626
Co5 0.00208 0.00837 0.00320
Co6 0.00042 0.00253 0.00330
Co7 -0.00401 0.00708 -0.00198
Co8 0.00026 -0.00017 0.00008
Co9 -0.00096 0.00069 -0.00034
Co10 0.03260 -0.05404 -0.01725

F14 moved by -0.01500 0.00000 0.00001; energy -89503.856871
F1 -0.00054 0.00055 0.00128
F2 0.00120 -0.00310 0.00533
F3 -0.00035 -0.00078 -0.00160
F4 -0.00985 0.00219 0.00000
F5 -0.05002 -0.01716 0.00131
F6 0.00158 0.00147 -0.00171
F7 -0.00084 0.00128 0.00001
F8 0.00093 -0.00116 0.00042
F9 0.00003 -0.00055 0.00004
F10 -0.00040 -0.00061 0.00070
F11 0.00039 0.00009 0.00097
F12 -0.00011 0.00011 0.00018
F13 -0.00300 -0.00205 -0.00238
F14 0.16086 -0.10637 0.00606
F15 0.00410 0.01220 -0.00398
F16 0.00018 0.00150 0.00197
F17 -0.00005 0.00141 0.00008
F18 0.00093 0.00013 0.02039
F19 -0.00652 0.00366 0.01174
F20 -0.00026 -0.00043 -0.00014
F21 -0.00176 0.00123 -0.00111
F22 -0.00050 0.00087 -0.00049
F23 -0.00045 0.00068 -0.00075
F24 -0.00702 0.00913 0.00200
F25 0.00159 0.00363 -0.00024
F26 0.00039 -0.00140 -0.00033
F27 0.00012 -0.00020 0.00127
F28 0.00049 0.00063 0.00069
F29 -0.00033 0.00677 -0.01376
F30 0.00091 0.00272 -0.00200
F31 0.00094 0.00101 -0.00005
F32 0.00082 -0.00053 0.00042
F33 0.00060 0.00168 -0.00011
F34 -0.00218 0.00336 0.00036
F35 0.00340 -0.00015 -0.00044
F36 0.00081 -0.00013 -0.00056
F37 0.00086 -0.00299 -0.01454
F38 0.00026 0.00039 -0.00002
F39 -0.00043 0.00064 -0.00112
F40 -0.00009 0.00013 0.00007
V1 -0.00087 -0.00457 -0.00065
V2 -0.01129 0.00589 -0.00248
Co1 -0.00199 0.00353 0.00650
Co2 -0.05566 0.04161 -0.02424
Co3 0.00066 -0.00030 -0.00038
Co4 0.00248 0.00415 -0.00595
Co5 -0.00376 -0.00702 -0.00181
Co6 0.00015 -0.00154 0.00100
Co7 0.00444 -0.00703 0.00147
Co8 0.00000 -0.00132 -0.00055
Co9 -0.00031 -0.00396 0.00137
Co10 -0.03055 0.05073 0.01572

F14 moved by 0.00000 0.01500 0.00000; energy -89503.856783
F1 -0.00034 0.00065 0.00166
F2 0.00309 -0.00399 -0.00029
F3 -0.00048 -0.00120 -0.00197
F4 -0.00253 0.00546 -0.00307
F5 -0.01750 -0.01379 0.00071
F6 0.00201 0.00237 -0.00250
F7 -0.00092 0.00180 0.00019
F8 0.00069 -0.00195 0.00067
F9 0.00070 0.00440 0.00348
F10 -0.00042 -0.00067 0.00083
F11 0.00023 -0.00016 0.00145
F12 -0.00010 0.00002 0.00033
F13 -0.00156 -0.00338 0.00070
F14 0.10368 -0.17056 -0.02267
F15 -0.00023 0.02305 -0.00843
F16 0.00073 0.00278 0.00356
F17 -0.00017 0.00214 -0.00018
F18 0.00004 -0.00417 0.01925
F19 -0.00759 0.00260 0.01157
F20 -0.00025 -0.00044 -0.00001
F21 -0.00213 0.00135 -0.00152
F22 -0.00116 0.00181 -0.00039
F23 -0.00028 0.00098 -0.00020
F24 -0.00891 0.00892 0.00290
F25 0.00327 0.00640 -0.00055
F26 0.00004 -0.00255 -0.00058
F27 -0.00007 -0.00025 0.00141
F28 0.00067 0.00078 0.00077
F29 -0.00328 0.01017 -0.02110
F30 0.00094 0.00305 -0.00225
F31 0.00093 0.00116 -0.00039
F32 0.00105 -0.00084 0.00071
F33 0.00134 0.00291 -0.00003
F34 -0.00373 0.00626 0.00026
F35 0.01152 0.02131 0.00542
F36 0.00067 -0.00022 -0.00025
F37 0.00229 -0.00555 -0.00855
F38 0.00036 0.00051 0.00006
F39 -0.00005 0.00142 -0.00304
F40 -0.00008 0.00019 0.00020
V1 -0.00181 -0.00668 -0.00112
V2 -0.00909 0.00802 -0.00311
Co1 -0.00084 0.00657 0.00871
Co2 -0.01468 0.02783 -0.00345
Co3 0.00052 0.00018 -0.00094
Co4 0.00096 0.00599 -0.00752
Co5 -0.00549 -0.01721 -0.00105
Co6 0.00049 -0.00412 -0.00211
Co7 0.00100 -0.01619 0.00388
Co8 -0.00024 -0.00159 -0.00108
Co9 -0.00049 -0.00581 0.00271
Co10 -0.05279 0.10031 0.02689

F14 moved by 0.00000 -0.01500 0.00000; energy -89503.856755
F1 0.00018 -0.00076 -0.00034
F2 -0.00343 0.00408 0.00070
F3 -0.00011 0.00047 -0.00009
F4 0.00403 -0.00699 0.00270
F5 0.01689 0.01404 -0.00030
F6 -0.00064 -0.00246 0.00197
F7 -0.00023 -0.00160 -0.00090
F8 -0.00017 0.00140 -0.00011
F9 -0.00077 -0.00517 -0.00611
F10 -0.00037 -0.00053 0.00034
F11 -0.00035 0.00017 -0.00061
F12 -0.00018 0.00035 -0.00017
F13 0.00129 0.00325 -0.00132
F14 -0.10802 0.17730 0.02564
F15 -0.00020 -0.02220 0.00820
F16 -0.00045 -0.00261 -0.00246
F17 0.00062 -0.00164 0.00117
F18 0.00038 0.00403 -0.01716
F19 0.00728 -0.00328 -0.01113
F20 -0.00024 -0.00054 -0.00048
F21 0.00120 -0.00002 0.00142
F22 0.00096 -0.00209 -0.00105
F23 -0.00070 -0.00021 -0.00167
F24 0.00929 -0.00926 -0.00194
F25 -0.00362 -0.00615 0.00033
F26 -0.00036 0.00243 0.00067
F27 -0.00180 0.00090 0.00046
F28 0.00009 0.00008 0.00067
F29 0.00377 -0.01050 0.02220
F30 0.00070 0.00128 -0.00090
F31 -0.00005 0.00016 0.00122
F32 0.00033 0.00061 -0.00156
F33 -0.00115 -0.00187 -0.00009
F34 0.00300 -0.00628 -0.00025
F35 -0.01177 -0.02190 -0.00546
F36 -0.00158 0.00101 -0.00053
F37 -0.00214 0.00524 0.00951
F38 -0.00020 -0.00008 -0.00009
F39 -0.00053 -0.00131 0.00322
F40 -0.00014 -0.00003 -0.00006
V1 0.00171 0.00434 -0.00030
V2 0.00998 -0.00910 -0.00052
Co1 0.00105 -0.00723 -0.00819
Co2 0.01279 -0.02611 0.00157
Co3 0.00167 -0.00165 0.00117
Co4 -0.00106 -0.00485 0.00790
Co5 0.00368 0.01868 0.00250
Co6 0.00008 0.00514 0.00636
Co7 -0.00048 0.01643 -0.00448
Co8 0.00050 0.00012 0.00060
Co9 -0.00078 0.00256 -0.00172
Co10 0.06002 -0.10760 -0.03055

F14 moved by 0.00156 0.00264 0.01468; energy -89503.857404
F1 -0.00049 0.00095 0.00164
F2 -0.00356 -0.00222 0.00905
F3 -0.00064 0.00027 0.00055
F4 0.00090 -0.00251 -0.00399
F5 0.00230 -0.00082 -0.00379
F6 0.00089 0.00026 -0.00091
F7 -0.00079 0.00082 -0.00018
F8 0.00067 0.00015 0.00080
F9 0.00059 0.00289 -0.00162
F10 -0.00019 -0.00036 0.00138
F11 0.00042 0.00068 0.00134
F12 -0.00021 -0.00001 0.00142
F13 0.00257 -0.00033 0.00351
F14 -0.00224 -0.04308 -0.08300
F15 -0.00028 -0.00420 -0.00141
F16 0.00029 0.00050 0.00071
F17 0.00035 0.00000 0.00053
F18 -0.00436 0.00303 0.01795
F19 -0.00499 0.00301 0.00040
F20 -0.00035 -0.00019 0.00045
F21 -0.00004 -0.00018 0.00005
F22 -0.00035 0.00027 -0.00083
F23 -0.00027 0.00061 -0.00011
F24 -0.00172 0.00251 -0.00366
F25 0.00039 0.00127 -0.00099
F26 -0.00027 -0.00116 0.00049
F27 -0.00172 0.00047 0.00274
F28 0.00071 0.00059 0.00118
F29 0.00186 -0.00479 0.00066
F30 0.00058 0.00174 -0.00100
F31 -0.00030 -0.00033 0.00048
F32 0.00112 0.00006 0.00157
F33 0.00045 0.00086 -0.00011
F34 -0.00092 0.00068 -0.00076
F35 0.00470 0.01054 0.00020
F36 0.00063 -0.00010 0.00143
F37 0.00619 -0.00170 0.00911
F38 -0.00018 0.00016 0.00039
F39 0.00002 -0.00015 -0.00265
F40 -0.00025 0.00030 0.00125
V1 -0.00036 -0.00191 -0.00197
V2 -0.00147 0.00093 -0.01110
Co1 -0.00132 0.00373 -0.00377
Co2 0.03308 -0.01104 0.03060
Co3 0.00071 -0.00168 -0.00367
Co4 0.00081 -0.00249 -0.00409
Co5 -0.00097 -0.00151 0.00508
Co6 0.00036 -0.00168 0.00097
Co7 -0.00037 -0.00348 0.00445
Co8 0.00013 -0.00109 -0.00313
Co9 -0.00048 -0.00090 0.00137
Co10 -0.03167 0.05066 0.03095

F14 moved by -0.00156 -0.00264 -0.01468; energy -89503.857415
F1 0.00031 -0.00103 -0.00032
F2 0.00307 0.00216 -0.00822
F3 0.00004 -0.00103 -0.00262
F4 0.00049 0.00111 0.00371
F5 -0.00294 0.00084 0.00427
F6 0.00046 -0.00035 0.00039
F7 -0.00036 -0.00064 -0.00053
F8 -0.00016 -0.00073 -0.00023
F9 -0.00067 -0.00367 -0.00107
F10 -0.00060 -0.00084 -0.00020
F11 -0.00053 -0.00065 -0.00050
F12 -0.00008 0.00038 -0.00127
F13 -0.00272 0.00015 -0.00394
F14 0.00216 0.04330 0.08174
F15 -0.00017 0.00431 0.00152
F16 0.00002 -0.00032 0.00043
F17 0.00010 0.00051 0.00047
F18 0.00540 -0.00391 -0.01643
F19 0.00471 -0.00370 -0.00008
F20 -0.00014 -0.00079 -0.00094
F21 -0.00092 0.00151 -0.00019
F22 0.00014 -0.00053 -0.00061
F23 -0.00071 0.00017 -0.00176
F24 0.00223 -0.00284 0.00413
F25 -0.00072 -0.00100 0.00076
F26 -0.00003 0.00103 -0.00039
F27 -0.00014 0.00019 -0.00091
F28 0.00005 0.00027 0.00027
F29 -0.00165 0.00506 -0.00044
F30 0.00107 0.00260 -0.00217
F31 0.00119 0.00164 0.00034
F32 0.00027 -0.00029 -0.00240
F33 -0.00024 0.00022 -0.00001
F34 0.00019 -0.00071 0.00076
F35 -0.00462 -0.01058 0.00005
F36 -0.00154 0.00088 -0.00224
F37 -0.00639 0.00153 -0.00861
F38 0.00033 0.00026 -0.00042
F39 -0.00059 0.00026 0.00280
F40 0.00003 -0.00014 -0.00111
V1 0.00024 -0.00042 0.00051
V2 0.00230 -0.00199 0.00762
Co1 0.00142 -0.00410 0.00450
Co2 -0.03326 0.01242 -0.03167
Co3 0.00147 0.00021 0.00388
Co4 -0.00089 0.00353 0.00440
Co5 -0.00072 0.00294 -0.00359
Co6 0.00021 0.00263 0.00329
Co7 0.00077 0.00366 -0.00503
Co8 0.00013 -0.00041 0.00266
Co9 -0.00078 -0.00239 -0.00035
Co10 0.03276 -0.05069 -0.03026

F15 moved by 0.01500 0.00000 -0.00001; energy -89503.856884
F1 0.00133 -0.00158 0.00064
F2 -0.00105 0.00116 -0.00052
F3 -0.00028 -0.00037 -0.00142
F4 0.05158 -0.02011 0.00014
F5 0.00608 0.00879 0.00011
F6 0.00835 0.00561 -0.00967
F7 -0.00032 0.00109 -0.00091
F8 -0.00015 0.00071 0.00093
F9 0.00233 -0.00028 0.01312
F10 -0.00053 -0.00094 0.00071
F11 -0.00145 -0.00141 0.00040
F12 -0.00018 0.00034 -0.00005
F13 0.00075 0.00046 -0.00099
F14 -0.00419 -0.00016 0.00014
F15 -0.15899 -0.10626 -0.00574
F16 0.00003 -0.00014 -0.00024
F17 0.00249 -0.00250 0.00249
F18 0.00028 0.00010 0.00170
F19 0.00304 0.00062 -0.01689
F20 -0.00005 -0.00086 -0.00015
F21 -0.00107 0.00157 -0.00008
F22 -0.00073 0.00008 0.00000
F23 -0.00010 0.00043 0.00017
F24 -0.00191 0.00408 0.00068
F25 0.01040 0.00360 -0.00044
F26 -0.00103 -0.00415 -0.00242
F27 -0.00198 0.00056 0.00166
F28 0.00041 0.00027 -0.00004
F29 0.00053 0.00125 -0.00064
F30 0.00078 0.00201 -0.00116
F31 0.00108 0.00158 0.00045
F32 0.00025 0.00006 -0.00159
F33 0.00074 0.00134 0.00071
F34 -0.00461 0.01279 0.00403
F35 0.00208 0.00389 -0.00020
F36 -0.00047 0.00017 0.00052
F37 -0.00193 0.01151 0.01275
F38 0.00117 0.00052 -0.00078
F39 -0.00063 0.00123 0.00152
F40 -0.00008 -0.00019 0.00017
V1 -0.00573 -0.00059 0.00487
V2 0.00733 0.00054 -0.00839
Co1 0.00038 -0.00229 0.00193
Co2 0.03497 0.05549 -0.01760
Co3 0.00151 -0.00023 0.00045
Co4 -0.00040 -0.00048 0.00700
Co5 0.05058 0.03997 0.01916
Co6 0.00100 0.00017 -0.00403
Co7 0.00328 -0.00869 0.00180
Co8 -0.00031 0.00044 -0.00079
Co9 -0.00095 -0.00326 -0.00133
Co10 -0.00364 -0.00786 -0.00223

F15 moved by -0.01500 0.00000 0.00001; energy -89503.856913
F1 -0.00150 0.00149 0.00068
F2 0.00068 -0.00108 0.00103
F3 -0.00031 -0.00038 -0.00064
F4 -0.05010 0.01816 -0.00041
F5 -0.00706 -0.00897 0.00053
F6 -0.00692 -0.00553 0.00895
F7 -0.00082 -0.00089 0.00021
F8 0.00064 -0.00126 -0.00036
F9 -0.00248 -0.00060 -0.01563
F10 -0.00026 -0.00026 0.00047
F11 0.00133 0.00143 0.00044
F12 -0.00011 0.00003 0.00021
F13 -0.00099 -0.00059 0.00043
F14 0.00436 -0.00014 -0.00066
F15 0.15411 0.10643 0.00245
F16 0.00028 0.00031 0.00136
F17 -0.00202 0.00298 -0.00154
F18 0.00024 -0.00047 0.00011
F19 -0.00316 -0.00145 0.01719
F20 -0.00044 -0.00012 -0.00034
F21 0.00015 -0.00026 -0.00002
F22 0.00053 -0.00037 -0.00144
F23 -0.00087 0.00034 -0.00203
F24 0.00210 -0.00403 0.00003
F25 -0.01061 -0.00310 0.00027
F26 0.00070 0.00407 0.00250
F27 0.00011 0.00011 0.00019
F28 0.00036 0.00059 0.00149
F29 -0.00034 -0.00105 0.00133
F30 0.00086 0.00232 -0.00199
F31 -0.00020 -0.00027 0.00039
F32 0.00113 -0.00029 0.00076
F33 -0.00055 -0.00029 -0.00083
F34 0.00373 -0.01269 -0.00402
F35 -0.00201 -0.00382 0.00040
F36 -0.00045 0.00061 -0.00131
F37 0.00214 -0.01158 -0.01180
F38 -0.00101 -0.00009 0.00075
F39 0.00005 -0.00112 -0.00137
F40 -0.00014 0.00035 -0.00003
V1 0.00551 -0.00173 -0.00630
V2 -0.00632 -0.00173 0.00485
Co1 -0.00022 0.00176 -0.00138
Co2 -0.03656 -0.05844 0.01718
Co3 0.00067 -0.00124 -0.00025
Co4 0.00030 0.00151 -0.00660
Co5 -0.04606 -0.03444 -0.01582
Co6 -0.00042 0.00082 0.00828
Co7 -0.00275 0.00879 -0.00224
Co8 0.00057 -0.00192 0.00030
Co9 -0.00032 0.00002 0.00232
Co10 0.00444 0.00813 0.00187

F15 moved by 0.00000 0.01500 0.00000; energy -89503.856752
F1 0.00119 -0.00161 0.00062
F2 -0.00073 0.00082 -0.00094
F3 -0.00029 -0.00037 -0.00165
F4 0.02001 -0.01684 -0.00103
F5 0.00861 0.00921 -0.00021
F6 0.00923 0.00334 -0.00847
F7 -0.00131 0.00248 -0.00111
F8 -0.00001 0.00218 0.00134
F9 0.00077 -0.00307 0.00696
F10 -0.00054 -0.00098 0.00083
F11 -0.00132 -0.00147 0.00045
F12 -0.00015 0.00052 -0.00008
F13 0.00035 0.00015 -0.00136
F14 -0.01174 0.02202 -0.00720
F15 -0.10411 -0.17494 0.02210
F16 -0.00193 0.00367 -0.00215
F17 -0.00003 -0.00076 -0.00114
F18 0.00027 0.00049 0.00276
F19 0.00300 -0.00303 -0.01287
F20 0.00000 -0.00092 -0.00005
F21 -0.00144 0.00193 -0.00022
F22 -0.00047 -0.00004 0.00051
F23 -0.00009 0.00027 0.00014
F24 -0.00378 0.00727 0.00105
F25 0.00252 0.00642 0.00263
F26 -0.00208 -0.00195 0.00210
F27 -0.00254 0.00095 0.00240
F28 -0.00042 0.00028 -0.00081
F29 0.00056 0.00215 -0.00221
F30 0.00075 0.00196 -0.00102
F31 0.00138 0.00194 0.00044
F32 0.00031 -0.00005 -0.00157
F33 0.00061 0.00111 0.00103
F34 -0.00012 0.02442 0.00963
F35 0.00373 0.00712 -0.00011
F36 0.00000 0.00003 0.00131
F37 0.00048 0.01624 0.01898
F38 0.00151 0.00075 -0.00138
F39 -0.00074 0.00187 0.00228
F40 -0.00011 -0.00040 0.00022
V1 -0.00174 -0.00390 0.00892
V2 0.00802 -0.00242 -0.01318
Co1 0.00043 -0.00271 0.00344
Co2 0.05606 0.10474 -0.03095
Co3 0.00142 -0.00036 0.00042
Co4 -0.00033 0.00104 0.00629
Co5 0.01099 0.02865 0.00344
Co6 0.00030 0.00166 -0.00368
Co7 0.00506 -0.01924 0.00075
Co8 -0.00026 0.00084 -0.00101
Co9 -0.00079 -0.00398 -0.00221
Co10 -0.00049 -0.01744 -0.00451

F15 moved by 0.00000 -0.01500 0.00000; energy -89503.856713
F1 -0.00138 0.00153 0.00068
F2 0.00035 -0.00073 0.00147
F3 -0.00030 -0.00037 -0.00040
F4 -0.01858 0.01556 0.00072
F5 -0.00940 -0.00939 0.00086
F6 -0.00775 -0.00340 0.00785
F7 0.00017 -0.00232 0.00039
F8 0.00052 -0.00276 -0.00080
F9 -0.00092 0.00210 -0.00985
F10 -0.00025 -0.00021 0.00034
F11 0.00121 0.00151 0.00038
F12 -0.00014 -0.00015 0.00024
F13 -0.00058 -0.00027 0.00081
F14 0.01242 -0.02323 0.00704
F15 0.10861 0.18246 -0.02579
F16 0.00217 -0.00343 0.00320
F17 0.00054 0.00119 0.00219
F18 0.00026 -0.00086 -0.00099
F19 -0.00318 0.00233 0.01314
F20 -0.00049 -0.00005 -0.00045
F21 0.00053 -0.00063 0.00012
F22 0.00029 -0.00027 -0.00196
F23 -0.00089 0.00049 -0.00202
F24 0.00402 -0.00728 -0.00034
F25 -0.00291 -0.00625 -0.00277
F26 0.00179 0.00198 -0.00198
F27 0.00069 -0.00029 -0.00057
F28 0.00119 0.00059 0.00226
F29 -0.00037 -0.00197 0.00296
F30 0.00090 0.00237 -0.00213
F31 -0.00051 -0.00063 0.00040
F32 0.00107 -0.00017 0.00073
F33 -0.00042 -0.00008 -0.00115
F34 -0.00061 -0.02367 -0.00932
F35 -0.00370 -0.00710 0.00031
F36 -0.00093 0.00077 -0.00213
F37 -0.00047 -0.01676 -0.01856
F38 -0.00136 -0.00033 0.00135
F39 0.00016 -0.00179 -0.00213
F40 -0.00011 0.00057 -0.00008
V1 0.00159 0.00169 -0.01039
V2 -0.00717 0.00117 0.00981
Co1 -0.00028 0.00218 -0.00295
Co2 -0.06301 -0.11157 0.03248
Co3 0.00077 -0.00112 -0.00020
Co4 0.00023 -0.00005 -0.00590
Co5 -0.01080 -0.02644 -0.00168
Co6 0.00026 -0.00061 0.00803
Co7 -0.00440 0.01944 -0.00123
Co8 0.00052 -0.00233 0.00054
Co9 -0.00048 0.00077 0.00320
Co10 0.00114 0.01789 0.00421

F15 moved by 0.00156 0.00264 0.01468; energy -89503.857567
F1 0.00016 0.00013 0.00192
F2 0.00043 -0.00083 0.00045
F3 -0.00050 -0.00004 -0.00030
F4 0.00912 -0.00443 -0.00471
F5 0.00192 0.00212 -0.00311
F6 -0.00022 -0.00157 -0.00299
F7 -0.00010 -0.00060 -0.00054
F8 0.00028 0.00156 0.00043
F9 0.00653 0.00201 0.01043
F10 -0.00037 -0.00066 0.00129
F11 -0.00013 -0.00050 0.00150
F12 -0.00020 -0.00007 0.00117
F13 -0.00070 -0.00094 -0.00017
F14 0.00150 -0.00441 -0.00189
F15 -0.04006 -0.01965 -0.06111
F16 -0.00007 -0.00160 -0.00173
F17 0.00353 -0.00325 0.00390
F18 -0.00036 0.00082 -0.00115
F19 -0.00522 -0.00412 0.01096
F20 -0.00021 -0.00048 0.00041
F21 -0.00073 0.00089 0.00001
F22 -0.00065 0.00070 -0.00012
F23 -0.00002 0.00067 0.00062
F24 -0.00041 0.00110 -0.00031
F25 0.00119 0.00451 -0.00295
F26 -0.00163 0.00483 0.00519
F27 -0.00210 0.00113 0.00210
F28 0.00079 0.00028 0.00114
F29 0.00039 0.00028 -0.00097
F30 0.00061 0.00181 -0.00067
F31 0.00049 0.00081 0.00053
F32 0.00109 -0.00041 0.00091
F33 0.00078 0.00147 0.00042
F34 -0.00008 0.01196 0.00172
F35 0.00063 0.00146 -0.00079
F36 0.00003 0.00034 0.00058
F37 0.00161 0.00942 0.00545
F38 -0.00023 -0.00008 0.00025
F39 -0.00035 0.00049 -0.00035
F40 -0.00022 0.00034 0.00136
V1 -0.00192 0.00349 -0.00102
V2 0.00279 -0.00785 -0.00668
Co1 0.00000 0.00026 0.00008
Co2 -0.01131 -0.01324 0.01661
Co3 0.00083 -0.00068 -0.00284
Co4 0.00024 0.00305 -0.00403
Co5 0.03242 0.02021 0.02815
Co6 0.00066 -0.00160 -0.00322
Co7 0.00170 -0.00357 0.00493
Co8 -0.00014 -0.00070 -0.00353
Co9 -0.00062 -0.00285 -0.00066
Co10 -0.00117 -0.00198 0.00331

F15 moved by -0.00156 -0.00264 -0.01468; energy -89503.857563
F1 -0.00033 -0.00023 -0.00060
F2 -0.00081 0.00091 0.00006
F3 -0.00009 -0.00071 -0.00176
F4 -0.00763 0.00302 0.00441
F5 -0.00265 -0.00224 0.00358
F6 0.00159 0.00145 0.00253
F7 -0.00107 0.00080 -0.00016
F8 0.00022 -0.00217 0.00013
F9 -0.00632 -0.00280 -0.01276
F10 -0.00043 -0.00054 -0.00012
F11 0.00000 0.00052 -0.00067
F12 -0.00009 0.00044 -0.00101
F13 0.00047 0.00080 -0.00040
F14 -0.00119 0.00392 0.00137
F15 0.03786 0.01844 0.06217
F16 0.00037 0.00179 0.00289
F17 -0.00319 0.00384 -0.00304
F18 0.00091 -0.00121 0.00300
F19 0.00492 0.00323 -0.01060
F20 -0.00028 -0.00050 -0.00090
F21 -0.00019 0.00042 -0.00011
F22 0.00044 -0.00098 -0.00132
F23 -0.00096 0.00010 -0.00248
F24 0.00061 -0.00106 0.00103
F25 -0.00151 -0.00419 0.00270
F26 0.00141 -0.00509 -0.00531
F27 0.00023 -0.00048 -0.00026
F28 -0.00003 0.00058 0.00031
F29 -0.00018 -0.00009 0.00165
F30 0.00105 0.00252 -0.00250
F31 0.00038 0.00050 0.00030
F32 0.00029 0.00019 -0.00176
F33 -0.00058 -0.00041 -0.00055
F34 -0.00068 -0.01174 -0.00170
F35 -0.00057 -0.00141 0.00100
F36 -0.00096 0.00045 -0.00137
F37 -0.00173 -0.00987 -0.00444
F38 0.00038 0.00050 -0.00027
F39 -0.00023 -0.00039 0.00047
F40 0.00000 -0.00018 -0.00123
V1 0.00185 -0.00590 -0.00049
V2 -0.00179 0.00683 0.00319
Co1 0.00016 -0.00078 0.00048
Co2 0.01215 0.01557 -0.01900
Co3 0.00136 -0.00078 0.00307
Co4 -0.00034 -0.00202 0.00443
Co5 -0.03323 -0.01841 -0.02710
Co6 -0.00008 0.00258 0.00747
Co7 -0.00111 0.00371 -0.00543
Co8 0.00039 -0.00079 0.00307
Co9 -0.00065 -0.00040 0.00168
Co10 0.00185 0.00230 -0.00370

F16 moved by 0.01500 0.00000 -0.00001; energy -89503.857390
F1 -0.00001 0.00002 0.00131
F2 -0.00027 0.00034 0.00061
F3 -0.00050 0.00017 0.00006
F4 0.00063 -0.00058 -0.00071
F5 -0.00006 0.00056 0.00007
F6 0.02961 0.01036 -0.00748
F7 0.01714 -0.01128 0.01633
F8 0.00072 0.00131 -0.00058
F9 0.00017 -0.00090 -0.00076
F10 -0.00042 -0.00063 0.00085
F11 -0.00007 -0.00019 0.00105
F12 -0.00032 -0.00049 0.00103
F13 -0.00001 0.00010 0.00001
F14 0.00017 0.00028 -0.00019
F15 -0.00037 -0.00197 0.00020
F16 -0.09095 -0.00322 -0.03053
F17 -0.00241 0.01017 0.00341
F18 0.00012 0.00043 -0.00089
F19 -0.00017 -0.00042 0.00072
F20 -0.00027 -0.00046 0.00004
F21 -0.00068 0.00093 0.00054
F22 0.00005 -0.00052 -0.00021
F23 -0.00022 0.00040 0.00008
F24 0.00272 -0.00383 -0.00388
F25 -0.00008 0.00101 -0.00601
F26 0.00026 0.00133 -0.00010
F27 -0.00035 0.00018 0.00032
F28 0.01115 0.00362 0.00471
F29 0.00023 0.00055 0.00135
F30 0.00066 0.00154 -0.00020
F31 0.00078 0.00087 0.00108
F32 0.00092 -0.00017 0.00047
F33 -0.00011 0.00010 0.00037
F34 0.00761 -0.00475 0.00706
F35 0.00353 0.00875 0.00274
F36 -0.00104 0.00084 -0.00101
F37 0.00030 -0.00013 -0.00097
F38 -0.00599 -0.00102 0.00085
F39 -0.00372 0.00101 0.00456
F40 -0.00015 0.00087 0.00116
V1 0.02442 0.00020 0.02608
V2 -0.00032 -0.00357 0.00162
Co1 0.00014 -0.00125 -0.00195
Co2 0.00109 0.00042 0.00040
Co3 0.00115 -0.00038 -0.00199
Co4 0.00000 0.00041 -0.00142
Co5 -0.00757 0.00435 0.00804
Co6 0.00023 0.00111 -0.00004
Co7 0.01617 -0.01256 -0.02255
Co8 0.00012 -0.00108 -0.00260
Co9 -0.00049 -0.00052 -0.00337
Co10 -0.00357 -0.00226 0.00029

F16 moved by -0.01500 0.00000 0.00001; energy -89503.857377
F1 -0.00017 -0.00010 -0.00001
F2 -0.00010 -0.00028 -0.00010
F3 -0.00008 -0.00093 -0.00214
F4 0.00081 -0.00083 0.00041
F5 -0.00056 -0.00054 0.00040
F6 -0.02892 -0.01092 0.00705
F7 -0.01874 0.01192 -0.01762
F8 -0.00023 -0.00189 0.00114
F9 -0.00026 0.00005 -0.00194
F10 -0.00037 -0.00057 0.00032
F11 -0.00004 0.00023 -0.00023
F12 0.00003 0.00087 -0.00089
F13 -0.00023 -0.00024 -0.00058
F14 0.00022 -0.00090 -0.00026
F15 -0.00012 0.00212 -0.00011
F16 0.09290 0.00446 0.03501
F17 0.00302 -0.00964 -0.00232
F18 0.00045 -0.00084 0.00276
F19 -0.00001 -0.00033 -0.00039
F20 -0.00023 -0.00051 -0.00054
F21 -0.00022 0.00037 -0.00065
F22 -0.00026 0.00025 -0.00124
F23 -0.00077 0.00037 -0.00196
F24 -0.00248 0.00388 0.00469
F25 -0.00016 -0.00064 0.00589
F26 -0.00058 -0.00146 0.00018
F27 -0.00152 0.00048 0.00153
F28 -0.01055 -0.00277 -0.00326
F29 -0.00002 -0.00037 -0.00068
F30 0.00099 0.00281 -0.00299
F31 0.00007 0.00042 -0.00026
F32 0.00046 -0.00006 -0.00133
F33 0.00032 0.00097 -0.00050
F34 -0.00835 0.00481 -0.00684
F35 -0.00350 -0.00873 -0.00261
F36 0.00012 -0.00006 0.00021
F37 -0.00024 -0.00009 0.00182
F38 0.00620 0.00147 -0.00076
F39 0.00307 -0.00097 -0.00455
F40 -0.00007 -0.00071 -0.00103
V1 -0.02559 -0.00332 -0.03009
V2 0.00127 0.00250 -0.00509
Co1 0.00001 0.00077 0.00252
Co2 -0.00109 0.00069 -0.00201
Co3 0.00104 -0.00109 0.00225
Co4 -0.00009 0.00065 0.00177
Co5 0.00579 -0.00295 -0.00678
Co6 0.00034 -0.00015 0.00434
Co7 -0.01504 0.01231 0.02144
Co8 0.00014 -0.00042 0.00217
Co9 -0.00079 -0.00276 0.00450
Co10 0.00417 0.00269 -0.00069

F16 moved by 0.00000 0.01500 0.00000; energy -89503.857442
F1 -0.00008 0.00007 0.00118
F2 -0.00051 0.00069 0.00059
F3 -0.00048 0.00024 0.00009
F4 0.00035 0.00004 -0.00105
F5 0.00117 0.00241 0.00003
F6 0.01151 0.00252 -0.00537
F7 -0.01293 -0.00486 -0.01419
F8 0.00133 0.00306 -0.00098
F9 0.00006 -0.00062 -0.00202
F10 -0.00031 -0.00047 0.00080
F11 -0.00001 -0.00001 0.00086
F12 -0.00022 -0.00033 0.00074
F13 0.00017 0.00041 -0.00004
F14 -0.00121 0.00240 -0.00014
F15 -0.00043 0.00360 -0.00229
F16 -0.00338 -0.08406 -0.06217
F17 0.01182 0.02240 0.02035
F18 -0.00042 0.00134 -0.00175
F19 -0.00005 -0.00013 -0.00013
F20 -0.00037 -0.00031 0.00002
F21 -0.00063 0.00088 0.00064
F22 0.00037 -0.00092 -0.00051
F23 -0.00027 0.00035 -0.00010
F24 -0.00742 0.00628 0.00429
F25 0.00028 -0.00410 -0.00510
F26 0.00066 0.00287 0.00022
F27 -0.00065 0.00053 0.00047
F28 0.00755 0.00453 0.00510
F29 0.00007 0.00065 0.00253
F30 0.00063 0.00133 0.00001
F31 0.00095 0.00086 0.00130
F32 0.00087 -0.00006 0.00028
F33 -0.00055 -0.00033 0.00008
F34 0.00295 -0.00518 -0.00147
F35 0.00850 0.01217 0.00605
F36 -0.00135 0.00118 -0.00115
F37 -0.00002 0.00083 -0.00032
F38 -0.00114 -0.00379 0.00431
F39 -0.00017 -0.00142 0.00765
F40 -0.00017 0.00100 0.00134
V1 -0.00976 0.02833 0.00381
V2 0.00039 -0.00794 0.00158
Co1 0.00012 -0.00173 -0.00240
Co2 -0.00033 -0.00536 0.00226
Co3 0.00115 -0.00082 -0.00153
Co4 -0.00001 -0.00036 -0.00079
Co5 -0.00171 0.00197 0.00974
Co6 0.00021 0.00142 0.00121
Co7 -0.00473 0.02661 0.03405
Co8 0.00026 -0.00124 -0.00267
Co9 -0.00026 0.00061 -0.00401
Co10 -0.00179 -0.00748 -0.00142

F16 moved by 0.00000 -0.01500 0.00000; energy -89503.857434
F1 -0.00010 -0.00015 0.00013
F2 0.00014 -0.00062 -0.00007
F3 -0.00011 -0.00099 -0.00215
F4 0.00105 -0.00141 0.00075
F5 -0.00178 -0.00234 0.00044
F6 -0.01019 -0.00251 0.00485
F7 0.01169 0.00498 0.01345
F8 -0.00081 -0.00359 0.00150
F9 -0.00016 -0.00022 -0.00070
F10 -0.00048 -0.00073 0.00038
F11 -0.00010 0.00005 -0.00002
F12 -0.00007 0.00070 -0.00057
F13 -0.00040 -0.00055 -0.00052
F14 0.00159 -0.00298 -0.00031
F15 0.00002 -0.00350 0.00241
F16 0.00435 0.08520 0.06269
F17 -0.01178 -0.02278 -0.02015
F18 0.00098 -0.00174 0.00357
F19 -0.00013 -0.00061 0.00046
F20 -0.00012 -0.00067 -0.00051
F21 -0.00029 0.00043 -0.00074
F22 -0.00057 0.00064 -0.00094
F23 -0.00071 0.00043 -0.00178
F24 0.00751 -0.00623 -0.00347
F25 -0.00052 0.00457 0.00506
F26 -0.00097 -0.00296 -0.00015
F27 -0.00121 0.00012 0.00137
F28 -0.00671 -0.00375 -0.00361
F29 0.00014 -0.00046 -0.00181
F30 0.00102 0.00300 -0.00316
F31 -0.00008 0.00045 -0.00047
F32 0.00052 -0.00018 -0.00112
F33 0.00075 0.00138 -0.00022
F34 -0.00373 0.00518 0.00143
F35 -0.00823 -0.01188 -0.00587
F36 0.00042 -0.00039 0.00034
F37 0.00008 -0.00105 0.00115
F38 0.00130 0.00428 -0.00422
F39 -0.00049 0.00136 -0.00741
F40 -0.00005 -0.00083 -0.00120
V1 0.00952 -0.03065 -0.00546
V2 0.00054 0.00684 -0.00498
Co1 0.00003 0.00122 0.00292
Co2 0.00035 0.00641 -0.00384
Co3 0.00104 -0.00064 0.00175
Co4 -0.00007 0.00140 0.00112
Co5 -0.00003 -0.00068 -0.00828
Co6 0.00036 -0.00044 0.00309
Co7 0.00514 -0.02678 -0.03344
Co8 0.00000 -0.00026 0.00219
Co9 -0.00101 -0.00383 0.00504
Co10 0.00237 0.00781 0.00103

F16 moved by 0.00156 0.00264 0.01468; energy -89503.856260
F1 0.00031 -0.00002 0.00320
F2 -0.00050 0.00120 0.00146
F3 -0.00112 0.00177 0.00312
F4 0.00126 -0.00236 -0.00289
F5 0.00163 0.00294 -0.00051
F6 0.01593 0.00765 -0.02467
F7 0.02098 -0.01675 0.00593
F8 -0.00020 -0.00205 -0.00151
F9 -0.00029 -0.00173 0.00051
F10 -0.00053 -0.00084 0.00180
F11 -0.00020 -0.00095 0.00290
F12 -0.00058 -0.00223 0.00384
F13 0.00030 0.00052 0.00072
F14 -0.00143 0.00322 -0.00045
F15 -0.00108 -0.00208 -0.00217
F16 -0.03992 -0.07793 -0.23010
F17 0.00794 0.03011 0.00829
F18 -0.00184 0.00278 -0.00759
F19 -0.00012 -0.00096 0.00153
F20 -0.00020 -0.00053 0.00101
F21 -0.00145 0.00185 0.00206
F22 0.00102 -0.00155 0.00127
F23 0.00057 0.00036 0.00307
F24 -0.01141 0.01160 0.00063
F25 -0.02103 -0.02033 0.01386
F26 0.00062 0.00313 -0.00114
F27 0.00003 -0.00008 -0.00038
F28 0.02242 0.00881 0.01728
F29 0.00007 0.00153 0.00430
F30 0.00010 -0.00030 0.00379
F31 0.00207 0.00172 0.00302
F32 0.00156 -0.00031 0.00293
F33 -0.00126 -0.00098 0.00206
F34 0.01588 -0.01113 0.00601
F35 0.01422 0.02305 0.00733
F36 -0.00195 0.00133 -0.00180
F37 0.00156 -0.00068 -0.00547
F38 0.00217 0.00251 0.02936
F39 -0.00123 0.00368 0.01640
F40 -0.00034 0.00267 0.00417
V1 -0.02312 -0.00162 0.04012
V2 0.00153 -0.00368 0.00998
Co1 0.00035 -0.00424 -0.00746
Co2 0.00046 -0.00151 0.00629
Co3 0.00120 0.00049 -0.00831
Co4 0.00008 0.00043 -0.00555
Co5 -0.00006 0.01307 0.02333
Co6 0.00027 0.00335 -0.00597
Co7 -0.00039 0.03805 0.09685
Co8 0.00010 -0.00132 -0.00955
Co9 -0.00005 0.00155 -0.01494
Co10 -0.00433 -0.01318 0.00203

F16 moved by -0.00156 -0.00264 -0.01468; energy -89503.856265
F1 -0.00049 -0.00007 -0.00188
F2 0.00013 -0.00114 -0.00094
F3 0.00053 -0.00253 -0.00519
F4 0.00018 0.00091 0.00252
F5 -0.00223 -0.00288 0.00099
F6 -0.01435 -0.00752 0.02420
F7 -0.02248 0.01736 -0.00644
F8 0.00066 0.00135 0.00209
F9 0.00019 0.00086 -0.00322
F10 -0.00026 -0.00036 -0.00062
F11 0.00008 0.00097 -0.00206
F12 0.00029 0.00259 -0.00367
F13 -0.00054 -0.00067 -0.00129
F14 0.00179 -0.00375 0.00000
F15 0.00060 0.00234 0.00215
F16 0.04501 0.07517 0.22667
F17 -0.00766 -0.03041 -0.00727
F18 0.00239 -0.00317 0.00938
F19 -0.00005 0.00020 -0.00123
F20 -0.00029 -0.00045 -0.00150
F21 0.00055 -0.00055 -0.00217
F22 -0.00122 0.00130 -0.00269
F23 -0.00154 0.00041 -0.00493
F24 0.01161 -0.01148 -0.00001
F25 0.01980 0.01940 -0.01440
F26 -0.00094 -0.00323 0.00121
F27 -0.00191 0.00073 0.00224
F28 -0.02203 -0.00814 -0.01638
F29 0.00014 -0.00136 -0.00359
F30 0.00154 0.00464 -0.00696
F31 -0.00122 -0.00042 -0.00220
F32 -0.00017 0.00008 -0.00377
F33 0.00147 0.00206 -0.00216
F34 -0.01633 0.01095 -0.00589
F35 -0.01371 -0.02202 -0.00642
F36 0.00104 -0.00055 0.00101
F37 -0.00149 0.00046 0.00629
F38 -0.00195 -0.00212 -0.03077
F39 0.00098 -0.00309 -0.01673
F40 0.00012 -0.00251 -0.00403
V1 0.01885 -0.00275 -0.04736
V2 -0.00055 0.00269 -0.01341
Co1 -0.00020 0.00375 0.00802
Co2 -0.00050 0.00251 -0.00779
Co3 0.00098 -0.00196 0.00852
Co4 -0.00017 0.00064 0.00589
Co5 -0.00137 -0.01164 -0.02129
Co6 0.00029 -0.00235 0.01022
Co7 0.00078 -0.03264 -0.08579
Co8 0.00016 -0.00016 0.00907
Co9 -0.00122 -0.00489 0.01599
Co10 0.00471 0.01348 -0.00245

F17 moved by 0.01500 0.00000 -0.00001; energy -89503.857435
F1 -0.00012 -0.00003 0.00062
F2 -0.00013 -0.00003 0.00037
F3 -0.00031 -0.00037 -0.00082
F4 -0.00013 0.00122 -0.00131
F5 -0.00063 -0.00034 0.00046
F6 0.02273 -0.01426 -0.02103
F7 0.01120 -0.00642 -0.00463
F8 -0.00007 -0.00223 0.00039
F9 0.00011 -0.00026 -0.00173
F10 -0.00056 -0.00082 0.00048
F11 -0.00002 -0.00001 0.00049
F12 -0.00027 -0.00029 0.00048
F13 -0.00017 -0.00013 -0.00019
F14 0.00047 -0.00070 -0.00006
F15 0.00204 -0.00021 0.00332
F16 -0.00263 0.01184 0.00667
F17 -0.08542 0.10636 -0.02353
F18 0.00073 -0.00100 0.00161
F19 -0.00022 -0.00039 0.00075
F20 -0.00014 -0.00072 -0.00039
F21 -0.00045 0.00066 0.00004
F22 -0.00009 -0.00011 -0.00076
F23 -0.00053 0.00039 -0.00107
F24 -0.00004 -0.00048 -0.00004
F25 -0.00072 -0.00008 -0.00027
F26 0.00153 -0.00239 -0.00029
F27 -0.00030 -0.00024 0.00036
F28 0.01041 -0.01300 0.01372
F29 0.00011 -0.00002 0.00053
F30 0.00086 0.00230 -0.00162
F31 0.00045 0.00066 0.00050
F32 0.00074 -0.00021 -0.00021
F33 0.00008 0.00054 -0.00009
F34 0.00055 -0.00036 -0.00089
F35 0.00008 -0.00006 0.00015
F36 0.00044 -0.00057 -0.00006
F37 0.00047 -0.00131 0.00105
F38 -0.00814 0.01202 -0.00424
F39 -0.00022 0.00001 0.00033
F40 0.00006 0.00021 -0.00028
V1 0.05006 -0.09392 0.02997
V2 -0.00159 0.00636 -0.00144
Co1 0.00005 -0.00019 -0.00017
Co2 0.00124 0.00207 -0.00386
Co3 0.00117 0.00006 -0.00024
Co4 -0.00004 0.00071 -0.00035
Co5 -0.00238 -0.00424 0.00606
Co6 0.00031 0.00046 0.00235
Co7 -0.00001 0.00029 -0.00163
Co8 0.00006 -0.00075 0.00033
Co9 -0.00062 -0.00167 0.00037
Co10 -0.00001 0.00170 -0.00024

F17 moved by -0.01500 0.00000 0.00001; energy -89503.857431
F1 -0.00006 -0.00006 0.00070
F2 -0.00024 0.00010 0.00016
F3 -0.00028 -0.00038 -0.00124
F4 0.00155 -0.00261 0.00103
F5 0.00000 0.00037 0.00001
F6 -0.02188 0.01472 0.02103
F7 -0.01237 0.00627 0.00377
F8 0.00056 0.00161 0.00018
F9 -0.00021 -0.00059 -0.00098
F10 -0.00024 -0.00039 0.00069
F11 -0.00009 0.00004 0.00035
F12 -0.00002 0.00065 -0.00032
F13 -0.00007 -0.00002 -0.00038
F14 -0.00008 0.00009 -0.00040
F15 -0.00248 0.00035 -0.00316
F16 0.00280 -0.01174 -0.00560
F17 0.08528 -0.10765 0.02455
F18 -0.00016 0.00058 0.00025
F19 0.00004 -0.00036 -0.00042
F20 -0.00035 -0.00026 -0.00011
F21 -0.00046 0.00064 -0.00015
F22 -0.00011 -0.00016 -0.00068
F23 -0.00045 0.00038 -0.00081
F24 0.00026 0.00050 0.00075
F25 0.00041 0.00039 0.00003
F26 -0.00183 0.00216 0.00036
F27 -0.00155 0.00088 0.00147
F28 -0.00985 0.01426 -0.01268
F29 0.00010 0.00020 0.00015
F30 0.00079 0.00203 -0.00155
F31 0.00042 0.00064 0.00033
F32 0.00065 -0.00002 -0.00063
F33 0.00012 0.00052 -0.00004
F34 -0.00131 0.00037 0.00089
F35 -0.00004 0.00009 0.00006
F36 -0.00136 0.00135 -0.00074
F37 -0.00041 0.00108 -0.00020
F38 0.00820 -0.01159 0.00416
F39 -0.00035 0.00009 -0.00022
F40 -0.00027 -0.00004 0.00041
V1 -0.04866 0.09292 -0.03143
V2 0.00251 -0.00730 -0.00200
Co1 0.00009 -0.00031 0.00073
Co2 -0.00121 -0.00094 0.00226
Co3 0.00102 -0.00152 0.00045
Co4 -0.00005 0.00035 0.00069
Co5 0.00064 0.00560 -0.00461
Co6 0.00027 0.00053 0.00194
Co7 0.00057 -0.00015 0.00119
Co8 0.00019 -0.00074 -0.00080
Co9 -0.00065 -0.00158 0.00066
Co10 0.00062 -0.00130 -0.00013

F17 moved by 0.00000 0.01500 0.00000; energy -89503.855355
F1 -0.00007 -0.00001 0.00076
F2 -0.00050 0.00047 -0.00007
F3 -0.00022 -0.00034 -0.00174
F4 0.00470 -0.00287 -0.00566
F5 0.00093 0.00198 -0.00065
F6 -0.01487 -0.00346 0.01549
F7 -0.01076 0.03085 0.01353
F8 0.00227 0.00706 -0.00043
F9 0.00000 -0.00100 -0.00214
F10 0.00031 0.00028 0.00092
F11 -0.00008 0.00028 0.00005
F12 0.00014 0.00224 -0.00163
F13 0.00012 0.00032 -0.00064
F14 -0.00097 0.00160 -0.00071
F15 -0.00297 -0.00085 -0.00315
F16 0.01023 0.02293 0.02668
F17 0.11256 -0.36705 0.08134
F18 -0.00126 0.00277 -0.00178
F19 0.00012 -0.00019 -0.00189
F20 -0.00075 0.00048 0.00027
F21 -0.00047 0.00061 -0.00022
F22 0.00015 -0.00055 -0.00069
F23 -0.00038 0.00026 -0.00061
F24 -0.00140 0.00277 0.00221
F25 -0.00158 -0.00239 0.00068
F26 0.00178 0.00802 0.00116
F27 -0.00282 0.00225 0.00251
F28 -0.01213 -0.00474 -0.01004
F29 0.00007 0.00057 0.00017
F30 0.00067 0.00154 -0.00115
F31 0.00049 0.00062 0.00029
F32 0.00050 0.00025 -0.00116
F33 -0.00020 0.00009 -0.00001
F34 0.00074 -0.00199 0.00084
F35 0.00142 0.00248 0.00083
F36 -0.00323 0.00351 -0.00122
F37 -0.00184 0.00387 -0.00185
F38 0.00928 0.01560 -0.01532
F39 -0.00035 0.00018 0.00159
F40 -0.00042 -0.00020 0.00144
V1 -0.09360 0.30097 -0.09967
V2 0.00444 -0.02456 -0.00211
Co1 0.00007 -0.00079 0.00152
Co2 0.00053 -0.00416 0.00907
Co3 0.00090 -0.00391 0.00165
Co4 -0.00001 -0.00050 0.00200
Co5 -0.00212 0.01297 0.00052
Co6 0.00014 0.00121 0.00238
Co7 0.00010 -0.00104 -0.01063
Co8 0.00020 -0.00101 -0.00256
Co9 -0.00054 -0.00061 -0.00006
Co10 0.00064 -0.00679 -0.00014

F17 moved by 0.00000 -0.01500 0.00000; energy -89503.855474
F1 -0.00011 -0.00007 0.00055
F2 0.00013 -0.00040 0.00058
F3 -0.00037 -0.00042 -0.00034
F4 -0.00331 0.00154 0.00535
F5 -0.00154 -0.00191 0.00112
F6 0.01622 0.00308 -0.01596
F7 0.00935 -0.02962 -0.01374
F8 -0.00176 -0.00761 0.00099
F9 -0.00009 0.00015 -0.00061
F10 -0.00109 -0.00147 0.00024
F11 -0.00003 -0.00024 0.00077
F12 -0.00042 -0.00185 0.00175
F13 -0.00036 -0.00046 0.00006
F14 0.00134 -0.00218 0.00025
F15 0.00251 0.00110 0.00316
F16 -0.00961 -0.02225 -0.02491
F17 -0.10186 0.34212 -0.07314
F18 0.00182 -0.00316 0.00365
F19 -0.00029 -0.00055 0.00218
F20 0.00025 -0.00144 -0.00077
F21 -0.00045 0.00069 0.00011
F22 -0.00035 0.00027 -0.00076
F23 -0.00061 0.00051 -0.00128
F24 0.00162 -0.00275 -0.00146
F25 0.00124 0.00265 -0.00093
F26 -0.00208 -0.00805 -0.00106
F27 0.00095 -0.00158 -0.00066
F28 0.01274 0.00516 0.01134
F29 0.00013 -0.00039 0.00051
F30 0.00098 0.00279 -0.00202
F31 0.00038 0.00069 0.00053
F32 0.00088 -0.00047 0.00030
F33 0.00039 0.00096 -0.00012
F34 -0.00147 0.00197 -0.00086
F35 -0.00138 -0.00246 -0.00060
F36 0.00233 -0.00275 0.00040
F37 0.00193 -0.00417 0.00278
F38 -0.00871 -0.01489 0.01475
F39 -0.00023 -0.00008 -0.00148
F40 0.00019 0.00037 -0.00130
V1 0.08295 -0.27889 0.09040
V2 -0.00354 0.02329 -0.00137
Co1 0.00008 0.00029 -0.00094
Co2 -0.00053 0.00510 -0.01065
Co3 0.00128 0.00241 -0.00137
Co4 -0.00008 0.00154 -0.00162
Co5 0.00037 -0.01161 0.00114
Co6 0.00042 -0.00022 0.00195
Co7 0.00046 0.00131 0.01011
Co8 0.00007 -0.00051 0.00210
Co9 -0.00073 -0.00262 0.00112
Co10 -0.00001 0.00713 -0.00030

F17 moved by 0.00156 0.00264 0.01468; energy -89503.857656
F1 -0.00002 0.00012 0.00140
F2 -0.00012 0.00002 0.00060
F3 -0.00046 0.00000 -0.00017
F4 -0.00104 -0.00269 0.00369
F5 -0.00047 -0.00040 0.00027
F6 -0.01493 0.01069 0.00217
F7 0.00617 -0.01114 0.00146
F8 0.00031 -0.00052 -0.00022
F9 -0.00023 -0.00041 0.00050
F10 -0.00034 -0.00052 0.00085
F11 -0.00006 -0.00017 0.00108
F12 -0.00022 -0.00025 0.00078
F13 -0.00014 -0.00015 0.00006
F14 0.00043 -0.00068 -0.00019
F15 0.00156 -0.00177 0.00344
F16 0.00449 0.02543 0.00972
F17 -0.01370 0.02531 -0.06065
F18 -0.00014 0.00011 -0.00077
F19 -0.00018 -0.00058 0.00146
F20 -0.00034 -0.00029 0.00008
F21 -0.00049 0.00071 0.00035
F22 -0.00012 -0.00009 -0.00023
F23 -0.00021 0.00052 0.00016
F24 -0.00060 0.00095 0.00041
F25 -0.00008 0.00035 0.00045
F26 0.00006 0.00005 -0.00060
F27 -0.00044 0.00009 0.00035
F28 0.01227 -0.01502 0.00590
F29 0.00005 0.00021 0.00120
F30 0.00065 0.00169 -0.00044
F31 0.00052 0.00069 0.00085
F32 0.00092 -0.00020 0.00044
F33 0.00015 0.00055 0.00042
F34 -0.00063 0.00025 0.00063
F35 0.00076 0.00131 0.00022
F36 -0.00150 0.00126 -0.00118
F37 0.00089 -0.00118 -0.00148
F38 -0.00145 -0.01340 0.00103
F39 -0.00037 0.00017 0.00181
F40 -0.00018 0.00072 0.00103
V1 0.00720 -0.02004 0.03965
V2 0.00053 -0.00064 0.00273
Co1 0.00012 -0.00051 -0.00153
Co2 -0.00025 0.00420 -0.00170
Co3 0.00107 -0.00069 -0.00170
Co4 0.00001 0.00083 -0.00186
Co5 0.00035 0.00099 -0.00309
Co6 0.00033 0.00025 -0.00046
Co7 0.00027 -0.00288 -0.00474
Co8 0.00000 -0.00138 -0.00273
Co9 -0.00058 -0.00136 -0.00199
Co10 0.00013 -0.00048 0.00050

F17 moved by -0.00156 -0.00264 -0.01468; energy -89503.857647
F1 -0.00016 -0.00021 -0.00008
F2 -0.00024 0.00005 -0.00008
F3 -0.00014 -0.00075 -0.00189
F4 0.00236 0.00124 -0.00385
F5 -0.00016 0.00043 0.00020
F6 0.01609 -0.01064 -0.00285
F7 -0.00720 0.01100 -0.00254
F8 0.00018 -0.00012 0.00079
F9 0.00013 -0.00044 -0.00321
F10 -0.00046 -0.00069 0.00032
F11 -0.00006 0.00020 -0.00024
F12 -0.00008 0.00061 -0.00060
F13 -0.00010 0.00000 -0.00063
F14 -0.00004 0.00006 -0.00027
F15 -0.00190 0.00189 -0.00322
F16 -0.00404 -0.02460 -0.00848
F17 0.01357 -0.02339 0.05997
F18 0.00071 -0.00053 0.00262
F19 0.00000 -0.00017 -0.00113
F20 -0.00015 -0.00070 -0.00058
F21 -0.00043 0.00060 -0.00046
F22 -0.00008 -0.00019 -0.00121
F23 -0.00077 0.00025 -0.00204
F24 0.00082 -0.00093 0.00030
F25 -0.00024 -0.00004 -0.00068
F26 -0.00039 -0.00019 0.00068
F27 -0.00141 0.00055 0.00148
F28 -0.01190 0.01627 -0.00453
F29 0.00015 -0.00003 -0.00052
F30 0.00100 0.00265 -0.00273
F31 0.00035 0.00062 -0.00002
F32 0.00046 -0.00003 -0.00128
F33 0.00005 0.00051 -0.00055
F34 -0.00012 -0.00025 -0.00065
F35 -0.00071 -0.00127 -0.00001
F36 0.00061 -0.00051 0.00038
F37 -0.00083 0.00095 0.00232
F38 0.00164 0.01399 -0.00094
F39 -0.00021 -0.00006 -0.00169
F40 -0.00004 -0.00055 -0.00090
V1 -0.00646 0.01544 -0.03933
V2 0.00037 -0.00030 -0.00618
Co1 0.00002 0.00001 0.00207
Co2 0.00025 -0.00306 0.00010
Co3 0.00111 -0.00076 0.00191
Co4 -0.00010 0.00023 0.00219
Co5 -0.00204 0.00030 0.00458
Co6 0.00024 0.00074 0.00474
Co7 0.00028 0.00300 0.00425
Co8 0.00026 -0.00011 0.00227
Co9 -0.00069 -0.00189 0.00302
Co10 0.00048 0.00088 -0.00087

F18 moved by 0.01500 0.00000 -0.00001; energy -89503.857387
F1 -0.00009 0.00020 0.00160
F2 -0.00049 0.00058 0.00075
F3 -0.00056 0.00060 0.00045
F4 0.00057 0.00126 -0.00004
F5 0.00726 0.00483 0.00657
F6 0.00098 -0.00002 -0.00174
F7 -0.00006 -0.00143 -0.00122
F8 0.01866 0.01139 0.01665
F9 -0.00014 -0.00037 -0.00057
F10 -0.00026 -0.00053 0.00164
F11 0.00005 -0.00002 0.00130
F12 -0.00008 0.00039 0.00135
F13 0.00010 0.00039 0.00028
F14 -0.00052 -0.00048 -0.00505
F15 -0.00020 0.00010 -0.00062
F16 -0.00001 -0.00060 -0.00142
F17 0.00067 -0.00127 0.00029
F18 -0.09142 0.00348 -0.02995
F19 0.00008 0.00009 0.00093
F20 -0.00014 -0.00042 0.00069
F21 -0.00008 0.00040 0.00054
F22 0.00007 -0.00040 -0.00037
F23 -0.00015 0.00031 0.00026
F24 0.00438 -0.00970 0.00288
F25 -0.00019 -0.00051 -0.00005
F26 -0.00284 -0.01081 0.00348
F27 -0.00670 0.00148 0.00318
F28 -0.00011 0.00001 0.00009
F29 -0.00347 -0.00052 0.00486
F30 0.00049 0.00121 -0.00027
F31 0.00019 0.00035 0.00092
F32 0.00106 0.00002 0.00086
F33 -0.00005 0.00011 0.00034
F34 -0.00006 -0.00063 -0.00016
F35 0.00271 0.00409 -0.00445
F36 0.01099 -0.00328 0.00347
F37 0.02898 -0.01050 -0.00714
F38 0.00071 0.00033 -0.00063
F39 -0.00015 -0.00044 0.00125
F40 -0.00035 -0.00009 0.00144
V1 -0.00100 0.00200 0.00279
V2 0.02420 -0.00099 0.02338
Co1 0.00019 -0.00160 -0.00351
Co2 -0.00611 -0.00316 0.00658
Co3 0.00084 -0.00204 -0.00351
Co4 -0.00007 -0.00033 -0.00250
Co5 0.00018 0.00089 0.00190
Co6 0.00031 0.00076 0.00001
Co7 -0.00396 0.00278 0.00014
Co8 0.00014 0.00023 -0.00383
Co9 -0.00053 -0.00025 -0.00180
Co10 0.01595 0.01215 -0.02209

F18 moved by -0.01500 0.00000 0.00001; energy -89503.857369
F1 -0.00009 -0.00029 -0.00029
F2 0.00014 -0.00053 -0.00023
F3 -0.00003 -0.00137 -0.00254
F4 0.00083 -0.00264 -0.00025
F5 -0.00788 -0.00486 -0.00590
F6 0.00037 -0.00005 0.00124
F7 -0.00110 0.00162 0.00052
F8 -0.01865 -0.01244 -0.01668
F9 0.00004 -0.00048 -0.00213
F10 -0.00053 -0.00067 -0.00048
F11 -0.00017 0.00005 -0.00048
F12 -0.00021 -0.00002 -0.00122
F13 -0.00035 -0.00056 -0.00085
F14 0.00095 -0.00014 0.00471
F15 -0.00024 0.00009 0.00069
F16 0.00032 0.00080 0.00260
F17 -0.00022 0.00180 0.00071
F18 0.09391 -0.00499 0.03531
F19 -0.00026 -0.00084 -0.00059
F20 -0.00036 -0.00056 -0.00120
F21 -0.00086 0.00092 -0.00066
F22 -0.00028 0.00013 -0.00107
F23 -0.00084 0.00046 -0.00214
F24 -0.00413 0.00968 -0.00227
F25 -0.00013 0.00083 -0.00017
F26 0.00271 0.01069 -0.00331
F27 0.00493 -0.00085 -0.00124
F28 0.00088 0.00085 0.00136
F29 0.00358 0.00079 -0.00436
F30 0.00116 0.00314 -0.00291
F31 0.00069 0.00097 -0.00010
F32 0.00032 -0.00026 -0.00172
F33 0.00025 0.00095 -0.00047
F34 -0.00069 0.00065 0.00016
F35 -0.00263 -0.00406 0.00476
F36 -0.01209 0.00409 -0.00428
F37 -0.02959 0.01075 0.00807
F38 -0.00056 0.00009 0.00061
F39 -0.00042 0.00056 -0.00113
F40 0.00013 0.00025 -0.00132
V1 0.00089 -0.00437 -0.00431
V2 -0.02458 0.00073 -0.02947
Co1 -0.00006 0.00115 0.00419
Co2 0.00605 0.00422 -0.00834
Co3 0.00135 0.00058 0.00378
Co4 -0.00001 0.00141 0.00286
Co5 -0.00188 0.00046 -0.00048
Co6 0.00026 0.00021 0.00429
Co7 0.00447 -0.00271 -0.00067
Co8 0.00012 -0.00174 0.00340
Co9 -0.00073 -0.00304 0.00285
Co10 -0.01477 -0.01142 0.02111

F18 moved by 0.00000 0.01500 0.00000; energy -89503.857426
F1 -0.00012 -0.00019 -0.00011
F2 0.00053 -0.00089 0.00013
F3 -0.00008 -0.00137 -0.00241
F4 0.00094 0.00262 0.00199
F5 -0.00346 -0.00482 0.00145
F6 0.00072 0.00090 0.00046
F7 -0.00161 0.00311 0.00077
F8 0.01303 -0.00510 0.01380
F9 -0.00007 -0.00020 -0.00129
F10 -0.00070 -0.00086 -0.00033
F11 -0.00011 0.00001 -0.00019
F12 -0.00009 -0.00014 -0.00055
F13 -0.00062 -0.00090 -0.00048
F14 -0.00012 -0.00445 0.00423
F15 0.00005 0.00075 0.00092
F16 0.00079 0.00163 0.00325
F17 -0.00056 0.00321 0.00038
F18 0.00494 -0.08629 0.06247
F19 -0.00017 -0.00057 0.00067
F20 -0.00019 -0.00072 -0.00107
F21 -0.00104 0.00095 -0.00083
F22 -0.00044 0.00040 -0.00102
F23 -0.00081 0.00053 -0.00201
F24 -0.00855 0.01203 -0.00504
F25 0.00121 0.00279 -0.00026
F26 -0.01332 0.02476 -0.02188
F27 0.00031 -0.00363 -0.00310
F28 0.00109 0.00113 0.00143
F29 0.00009 -0.00183 -0.00689
F30 0.00117 0.00323 -0.00299
F31 0.00066 0.00095 -0.00015
F32 0.00046 -0.00033 -0.00129
F33 0.00046 0.00125 -0.00044
F34 -0.00184 0.00236 0.00018
F35 0.00770 0.00638 -0.00409
F36 -0.00770 0.00449 -0.00435
F37 -0.01060 0.00223 0.00534
F38 -0.00020 0.00043 0.00043
F39 -0.00024 0.00064 -0.00223
F40 0.00015 0.00013 -0.00157
V1 0.00016 -0.00842 -0.00398
V2 0.01017 0.02975 -0.00579
Co1 -0.00025 0.00196 0.00423
Co2 0.00084 0.00181 -0.00924
Co3 0.00124 0.00091 0.00275
Co4 -0.00004 0.00172 0.00133
Co5 -0.00054 -0.00512 -0.00205
Co6 0.00032 -0.00040 0.00362
Co7 0.00238 -0.00758 0.00104
Co8 0.00003 -0.00147 0.00335
Co9 -0.00072 -0.00352 0.00324
Co10 0.00475 0.02574 -0.03190

F18 moved by 0.00000 -0.01500 0.00000; energy -89503.857438
F1 -0.00005 0.00010 0.00143
F2 -0.00090 0.00095 0.00039
F3 -0.00051 0.00062 0.00035
F4 0.00052 -0.00395 -0.00226
F5 0.00279 0.00484 -0.00100
F6 0.00064 -0.00098 -0.00099
F7 0.00048 -0.00297 -0.00151
F8 -0.01261 0.00460 -0.01328
F9 -0.00003 -0.00066 -0.00140
F10 -0.00010 -0.00034 0.00152
F11 -0.00001 0.00002 0.00103
F12 -0.00019 0.00051 0.00072
F13 0.00038 0.00075 -0.00009
F14 0.00048 0.00377 -0.00436
F15 -0.00052 -0.00060 -0.00086
F16 -0.00048 -0.00145 -0.00214
F17 0.00101 -0.00272 0.00062
F18 -0.00357 0.08461 -0.06093
F19 -0.00001 -0.00019 -0.00033
F20 -0.00030 -0.00026 0.00059
F21 0.00011 0.00036 0.00072
F22 0.00024 -0.00069 -0.00042
F23 -0.00017 0.00024 0.00014
F24 0.00910 -0.01236 0.00560
F25 -0.00155 -0.00252 0.00003
F26 0.01255 -0.02391 0.02110
F27 -0.00215 0.00422 0.00506
F28 -0.00033 -0.00026 0.00001
F29 -0.00002 0.00228 0.00757
F30 0.00049 0.00110 -0.00016
F31 0.00023 0.00036 0.00098
F32 0.00092 0.00009 0.00045
F33 -0.00027 -0.00020 0.00032
F34 0.00111 -0.00239 -0.00018
F35 -0.00778 -0.00634 0.00441
F36 0.00687 -0.00363 0.00359
F37 0.01063 -0.00255 -0.00452
F38 0.00036 -0.00001 -0.00047
F39 -0.00034 -0.00054 0.00239
F40 -0.00037 0.00003 0.00171
V1 -0.00029 0.00609 0.00255
V2 -0.00946 -0.03081 0.00213
Co1 0.00038 -0.00248 -0.00361
Co2 -0.00083 -0.00067 0.00769
Co3 0.00095 -0.00238 -0.00256
Co4 -0.00004 -0.00065 -0.00100
Co5 -0.00115 0.00654 0.00350
Co6 0.00026 0.00140 0.00064
Co7 -0.00192 0.00778 -0.00158
Co8 0.00023 0.00000 -0.00385
Co9 -0.00055 0.00027 -0.00225
Co10 -0.00427 -0.02499 0.03247

F18 moved by 0.00156 0.00264 0.01468; energy -89503.856630
F1 -0.00018 0.00091 0.00361
F2 -0.00163 0.00165 0.00228
F3 -0.00120 0.00270 0.00395
F4 -0.00013 0.00260 -0.00142
F5 0.01390 0.00914 0.00598
F6 0.00223 0.00083 -0.00577
F7 -0.00139 0.00271 -0.00170
F8 0.02548 0.01422 0.01031
F9 -0.00013 0.00020 0.00044
F10 0.00015 -0.00039 0.00380
F11 0.00039 0.00009 0.00326
F12 -0.00029 0.00045 0.00416
F13 0.00104 0.00141 0.00164
F14 -0.01944 0.01728 0.01597
F15 0.00061 0.00207 -0.00239
F16 -0.00155 -0.00232 -0.00699
F17 0.00080 -0.00205 -0.00083
F18 -0.03882 0.04704 -0.20217
F19 -0.00038 0.00082 0.00249
F20 -0.00001 -0.00029 0.00260
F21 0.00116 -0.00046 0.00203
F22 0.00039 -0.00083 0.00023
F23 0.00055 0.00020 0.00268
F24 0.01108 -0.01793 0.00490
F25 -0.00128 -0.00239 -0.00028
F26 0.00391 -0.02266 0.00127
F27 0.00222 -0.00288 0.02758
F28 -0.00058 -0.00010 -0.00042
F29 -0.00115 -0.00350 0.01547
F30 -0.00021 -0.00075 0.00243
F31 -0.00059 -0.00052 0.00199
F32 0.00190 0.00031 0.00388
F33 -0.00029 -0.00073 0.00104
F34 0.00107 -0.00213 -0.00069
F35 -0.00927 -0.00971 -0.00091
F36 0.01985 -0.00724 0.01362
F37 0.01062 -0.00647 -0.02141
F38 0.00100 0.00053 -0.00117
F39 -0.00036 -0.00133 0.00324
F40 -0.00069 -0.00032 0.00422
V1 0.00066 -0.00027 0.00966
V2 -0.01967 0.01151 0.03631
Co1 0.00062 -0.00364 -0.01338
Co2 0.00104 -0.01114 0.01709
Co3 0.00046 -0.00443 -0.01144
Co4 -0.00003 -0.00264 -0.00844
Co5 -0.00033 0.00071 0.00645
Co6 0.00035 0.00083 -0.00411
Co7 -0.00335 0.01076 0.00244
Co8 0.00006 0.00204 -0.01145
Co9 -0.00035 0.00278 -0.00583
Co10 0.00174 -0.02667 0.08375

F18 moved by -0.00156 -0.00264 -0.01468; energy -89503.856616
F1 0.00000 -0.00099 -0.00230
F2 0.00127 -0.00159 -0.00174
F3 0.00060 -0.00346 -0.00601
F4 0.00154 -0.00400 0.00106
F5 -0.01423 -0.00896 -0.00536
F6 -0.00086 -0.00091 0.00524
F7 0.00022 -0.00247 0.00102
F8 -0.02572 -0.01525 -0.00984
F9 0.00003 -0.00104 -0.00319
F10 -0.00095 -0.00081 -0.00264
F11 -0.00050 -0.00006 -0.00242
F12 0.00000 -0.00009 -0.00399
F13 -0.00128 -0.00157 -0.00219
F14 0.01903 -0.01697 -0.01648
F15 -0.00105 -0.00185 0.00241
F16 0.00184 0.00250 0.00813
F17 -0.00035 0.00255 0.00183
F18 0.04312 -0.04468 0.20053
F19 0.00020 -0.00155 -0.00218
F20 -0.00048 -0.00068 -0.00310
F21 -0.00209 0.00177 -0.00214
F22 -0.00059 0.00056 -0.00168
F23 -0.00153 0.00057 -0.00456
F24 -0.01068 0.01741 -0.00360
F25 0.00096 0.00266 0.00004
F26 -0.00417 0.02279 -0.00087
F27 -0.00410 0.00368 -0.02698
F28 0.00136 0.00097 0.00189
F29 0.00161 0.00318 -0.01503
F30 0.00186 0.00509 -0.00560
F31 0.00146 0.00183 -0.00116
F32 -0.00051 -0.00054 -0.00471
F33 0.00049 0.00179 -0.00117
F34 -0.00182 0.00214 0.00069
F35 0.00937 0.00971 0.00098
F36 -0.02109 0.00810 -0.01487
F37 -0.01030 0.00606 0.02226
F38 -0.00087 -0.00012 0.00116
F39 -0.00021 0.00144 -0.00314
F40 0.00047 0.00049 -0.00408
V1 -0.00075 -0.00214 -0.01117
V2 0.01749 -0.01103 -0.04384
Co1 -0.00047 0.00320 0.01389
Co2 -0.00087 0.01216 -0.01821
Co3 0.00173 0.00299 0.01166
Co4 -0.00006 0.00367 0.00876
Co5 -0.00139 0.00068 -0.00493
Co6 0.00022 0.00013 0.00842
Co7 0.00378 -0.01062 -0.00295
Co8 0.00020 -0.00357 0.01099
Co9 -0.00092 -0.00604 0.00688
Co10 -0.00100 0.02291 -0.07577

F19 moved by 0.01500 0.00000 -0.00001; energy -89503.857698
F1 0.00309 -0.00461 -0.00508
F2 -0.00150 -0.00331 0.00287
F3 0.00019 -0.00052 -0.00161
F4 0.00295 -0.00144 0.00564
F5 0.00016 0.00501 0.00384
F6 0.00087 -0.00009 -0.00028
F7 -0.00059 0.00008 -0.00040
F8 0.00029 -0.00049 0.00016
F9 0.01311 -0.00011 -0.00063
F10 -0.00004 -0.00048 0.00032
F11 0.00173 0.00015 0.00695
F12 -0.00018 0.00020 -0.00022
F13 0.00955 0.00948 -0.00400
F14 0.00665 -0.00783 -0.00460
F15 0.00286 0.00318 -0.00606
F16 0.00007 0.00013 0.00054
F17 0.00010 0.00047 0.00038
F18 0.00045 -0.00028 0.00062
F19 -0.04993 -0.00706 0.02790
F20 -0.00059 -0.00043 -0.00044
F21 -0.00078 0.00127 -0.00002
F22 -0.00015 0.00135 0.00027
F23 0.00002 0.00021 -0.00087
F24 0.00061 -0.00044 0.00050
F25 -0.00023 -0.00053 0.00039
F26 -0.00002 -0.00012 -0.00020
F27 -0.00064 0.00022 0.00052
F28 0.00024 0.00039 0.00053
F29 0.00032 0.00027 0.00196
F30 0.00075 0.00197 -0.00153
F31 0.00087 0.00114 0.00048
F32 -0.00261 -0.00021 -0.00061
F33 0.00025 0.00052 0.00015
F34 -0.00029 0.00019 0.00021
F35 -0.00030 -0.00041 0.00020
F36 -0.00058 0.00046 -0.00092
F37 -0.00156 -0.00036 -0.00275
F38 0.00019 0.00026 -0.00017
F39 -0.00041 0.00009 0.00074
F40 -0.00005 -0.00008 -0.00041
V1 0.00009 -0.00139 -0.00006
V2 -0.00058 0.00008 0.00039
Co1 -0.00280 -0.00355 0.00056
Co2 0.01395 -0.00334 -0.00443
Co3 0.00137 0.00005 -0.00044
Co4 0.01391 0.00832 -0.01977
Co5 -0.00473 0.00107 -0.00017
Co6 -0.00408 -0.00014 -0.00006
Co7 0.00066 0.00006 -0.00102
Co8 0.00007 0.00016 0.00202
Co9 -0.00016 -0.00207 -0.00041
Co10 -0.00259 0.00259 -0.00105

F19 moved by -0.01500 0.00000 0.00001; energy -89503.857702
F1 -0.00324 0.00456 0.00644
F2 0.00103 0.00340 -0.00227
F3 -0.00078 -0.00024 -0.00046
F4 -0.00154 0.00004 -0.00609
F5 -0.00069 -0.00494 -0.00341
F6 0.00050 0.00002 -0.00024
F7 -0.00056 0.00011 -0.00030
F8 0.00020 -0.00009 0.00039
F9 -0.01320 -0.00045 -0.00207
F10 -0.00075 -0.00072 0.00085
F11 -0.00192 -0.00019 -0.00602
F12 -0.00011 0.00017 0.00038
F13 -0.00986 -0.00980 0.00356
F14 -0.00616 0.00707 0.00400
F15 -0.00334 -0.00300 0.00608
F16 0.00023 0.00006 0.00061
F17 0.00035 0.00005 0.00061
F18 0.00011 -0.00012 0.00121
F19 0.04943 0.00565 -0.02712
F20 0.00010 -0.00055 -0.00006
F21 -0.00014 0.00005 -0.00008
F22 -0.00007 -0.00161 -0.00171
F23 -0.00100 0.00056 -0.00100
F24 -0.00040 0.00047 0.00022
F25 -0.00008 0.00084 -0.00063
F26 -0.00030 0.00001 0.00027
F27 -0.00123 0.00043 0.00133
F28 0.00052 0.00048 0.00093
F29 -0.00012 -0.00008 -0.00127
F30 0.00090 0.00236 -0.00163
F31 0.00001 0.00018 0.00035
F32 0.00401 -0.00006 -0.00017
F33 -0.00004 0.00055 -0.00028
F34 -0.00046 -0.00018 -0.00022
F35 0.00035 0.00046 0.00001
F36 -0.00035 0.00033 0.00012
F37 0.00157 0.00012 0.00360
F38 -0.00005 0.00017 0.00015
F39 -0.00017 0.00002 -0.00063
F40 -0.00017 0.00024 0.00055
V1 -0.00021 -0.00097 -0.00143
V2 0.00153 -0.00116 -0.00384
Co1 0.00298 0.00304 0.00001
Co2 -0.01412 0.00470 0.00350
Co3 0.00083 -0.00151 0.00068
Co4 -0.01343 -0.00677 0.01897
Co5 0.00303 0.00029 0.00170
Co6 0.00468 0.00111 0.00423
Co7 -0.00010 0.00005 0.00051
Co8 0.00019 -0.00165 -0.00250
Co9 -0.00112 -0.00120 0.00144
Co10 0.00317 -0.00221 0.00066

F19 moved by 0.00000 0.01500 0.00000; energy -89503.857331
F1 -0.00204 0.00007 0.00480
F2 -0.00839 0.01309 -0.00778
F3 0.00004 -0.00112 -0.00234
F4 0.00067 -0.00339 -0.00282
F5 0.00733 0.01256 0.00756
F6 0.00107 0.00034 -0.00143
F7 -0.00070 0.00060 -0.00043
F8 0.00027 -0.00028 0.00032
F9 -0.00027 0.00155 -0.00075
F10 -0.00105 -0.00173 0.00094
F11 -0.00039 -0.00387 0.00219
F12 -0.00040 -0.00001 -0.00034
F13 0.00789 0.00312 -0.00331
F14 -0.00376 0.00262 0.00307
F15 0.00083 -0.00256 -0.00339
F16 0.00010 0.00034 -0.00006
F17 0.00021 0.00043 0.00026
F18 0.00073 -0.00038 0.00210
F19 -0.00635 -0.09863 0.03471
F20 0.00030 -0.00158 0.00006
F21 -0.00144 0.00267 0.00014
F22 0.00098 0.00642 0.00299
F23 -0.00008 0.00066 0.00054
F24 -0.00104 0.00225 0.00064
F25 -0.00025 0.00488 -0.00257
F26 -0.00037 -0.00075 -0.00003
F27 -0.00101 0.00027 0.00108
F28 0.00027 0.00045 0.00048
F29 -0.00013 0.00119 0.00112
F30 0.00073 0.00259 -0.00105
F31 0.00158 0.00303 0.00031
F32 -0.00180 -0.00214 -0.00505
F33 0.00086 0.00220 0.00054
F34 -0.00082 0.00103 -0.00052
F35 0.00127 0.00197 0.00003
F36 -0.00034 0.00026 -0.00010
F37 0.00023 -0.00174 0.00234
F38 0.00034 0.00035 -0.00032
F39 -0.00027 0.00136 0.00001
F40 -0.00009 0.00002 0.00045
V1 -0.00029 -0.00221 0.00088
V2 0.00070 0.00034 -0.00297
Co1 0.00207 -0.00503 0.00240
Co2 -0.00699 0.03035 0.03326
Co3 0.00329 0.00307 0.00056
Co4 0.01031 0.04514 -0.06460
Co5 0.00023 -0.00066 0.00619
Co6 -0.00084 -0.00109 -0.00464
Co7 -0.00051 -0.00609 0.00159
Co8 -0.00032 -0.00002 -0.00301
Co9 -0.00025 -0.00788 -0.00129
Co10 -0.00214 -0.00402 -0.00278

F19 moved by 0.00000 -0.01500 0.00000; energy -89503.857343
F1 0.00190 -0.00024 -0.00353
F2 0.00822 -0.01338 0.00867
F3 -0.00063 0.00038 0.00028
F4 0.00081 0.00194 0.00256
F5 -0.00825 -0.01301 -0.00732
F6 0.00030 -0.00042 0.00091
F7 -0.00045 -0.00041 -0.00027
F8 0.00022 -0.00029 0.00025
F9 0.00018 -0.00245 -0.00195
F10 0.00026 0.00053 0.00023
F11 0.00020 0.00387 -0.00149
F12 0.00012 0.00038 0.00050
F13 -0.00817 -0.00324 0.00284
F14 0.00420 -0.00324 -0.00358
F15 -0.00125 0.00278 0.00338
F16 0.00020 -0.00015 0.00120
F17 0.00024 0.00007 0.00074
F18 -0.00020 -0.00001 -0.00028
F19 0.00636 0.09763 -0.03564
F20 -0.00079 0.00061 -0.00056
F21 0.00051 -0.00135 -0.00025
F22 -0.00111 -0.00652 -0.00431
F23 -0.00089 0.00010 -0.00241
F24 0.00125 -0.00223 0.00008
F25 -0.00011 -0.00447 0.00227
F26 0.00004 0.00063 0.00011
F27 -0.00087 0.00039 0.00077
F28 0.00049 0.00041 0.00097
F29 0.00033 -0.00100 -0.00042
F30 0.00091 0.00174 -0.00210
F31 -0.00070 -0.00172 0.00053
F32 0.00320 0.00175 0.00431
F33 -0.00067 -0.00115 -0.00067
F34 0.00008 -0.00103 0.00052
F35 -0.00122 -0.00193 0.00018
F36 -0.00059 0.00053 -0.00070
F37 -0.00021 0.00157 -0.00137
F38 -0.00020 0.00007 0.00030
F39 -0.00031 -0.00125 0.00012
F40 -0.00013 0.00014 -0.00032
V1 0.00017 -0.00013 -0.00235
V2 0.00032 -0.00145 -0.00051
Co1 -0.00196 0.00447 -0.00183
Co2 0.00713 -0.02881 -0.03569
Co3 -0.00115 -0.00457 -0.00033
Co4 -0.01072 -0.04348 0.06682
Co5 -0.00196 0.00208 -0.00471
Co6 0.00138 0.00217 0.00887
Co7 0.00104 0.00619 -0.00208
Co8 0.00059 -0.00146 0.00256
Co9 -0.00099 0.00461 0.00229
Co10 0.00285 0.00438 0.00240

F19 moved by 0.00156 0.00264 0.01468; energy -89503.856412
F1 -0.01329 0.01501 0.01129
F2 0.01212 -0.02095 0.00122
F3 -0.00041 -0.00102 0.00004
F4 0.01459 -0.00927 0.00833
F5 0.01504 0.02359 0.00302
F6 -0.00101 -0.00239 0.00317
F7 -0.00054 -0.00040 0.00054
F8 0.00010 0.00134 0.00180
F9 0.00201 -0.00082 -0.01644
F10 0.00029 0.00071 0.00346
F11 0.01633 0.00690 0.01286
F12 0.00017 -0.00089 0.00493
F13 -0.01227 -0.01324 -0.00076
F14 -0.01101 0.01053 -0.00058
F15 -0.01609 -0.01256 0.01337
F16 0.00068 -0.00014 0.00185
F17 0.00078 -0.00168 0.00203
F18 0.00112 0.00024 0.00328
F19 0.02079 0.02016 -0.23225
F20 -0.00090 0.00145 0.00241
F21 -0.00051 -0.00112 -0.00178
F22 0.00003 0.00459 -0.00185
F23 -0.00119 0.00211 -0.00041
F24 -0.00082 0.00258 -0.00028
F25 -0.00155 -0.00378 -0.00151
F26 -0.00040 0.00096 0.00222
F27 -0.00438 0.00158 0.00494
F28 0.00184 0.00090 0.00315
F29 0.00211 -0.00141 -0.01282
F30 0.00080 0.00338 -0.00212
F31 -0.00127 -0.00196 -0.00060
F32 0.00599 -0.00537 0.01040
F33 0.00072 0.00188 -0.00230
F34 0.00097 -0.00304 -0.00196
F35 0.00126 0.00202 -0.00075
F36 0.00152 -0.00030 0.00364
F37 -0.00735 0.00518 0.01559
F38 -0.00175 -0.00053 0.00219
F39 0.00035 0.00031 -0.00838
F40 -0.00067 0.00164 0.00396
V1 0.00070 0.00210 -0.01101
V2 0.00662 -0.00490 -0.02040
Co1 -0.00412 0.01278 0.00632
Co2 -0.00329 0.01562 0.05680
Co3 -0.00469 -0.00197 -0.01417
Co4 -0.01778 -0.03492 0.10896
Co5 -0.00023 0.01483 0.01141
Co6 0.00072 -0.00857 0.01763
Co7 0.00046 0.00229 0.00626
Co8 0.00103 -0.00749 -0.01089
Co9 0.00065 -0.00318 0.00808
Co10 -0.00426 -0.01275 0.00607

F19 moved by -0.00156 -0.00264 -0.01468; energy -89503.856409
F1 0.01333 -0.01551 -0.00969
F2 -0.01321 0.02227 -0.00112
F3 -0.00011 0.00010 -0.00236
F4 -0.01354 0.00801 -0.00888
F5 -0.01617 -0.02423 -0.00223
F6 0.00239 0.00233 -0.00370
F7 -0.00061 0.00059 -0.00124
F8 0.00039 -0.00193 -0.00124
F9 -0.00209 -0.00013 0.01385
F10 -0.00102 -0.00183 -0.00232
F11 -0.01636 -0.00690 -0.01159
F12 -0.00041 0.00125 -0.00474
F13 0.01217 0.01357 -0.00016
F14 0.01149 -0.01118 0.00028
F15 0.01627 0.01321 -0.01388
F16 -0.00038 0.00035 -0.00066
F17 -0.00034 0.00220 -0.00105
F18 -0.00057 -0.00065 -0.00141
F19 -0.02038 -0.01278 0.23103
F20 0.00038 -0.00232 -0.00293
F21 -0.00041 0.00243 0.00166
F22 -0.00020 -0.00484 0.00040
F23 0.00021 -0.00136 -0.00153
F24 0.00104 -0.00258 0.00103
F25 0.00127 0.00410 0.00134
F26 0.00009 -0.00107 -0.00215
F27 0.00254 -0.00093 -0.00312
F28 -0.00108 -0.00003 -0.00171
F29 -0.00198 0.00169 0.01376
F30 0.00086 0.00096 -0.00109
F31 0.00218 0.00335 0.00140
F32 -0.00428 0.00527 -0.00984
F33 -0.00053 -0.00087 0.00217
F34 -0.00175 0.00310 0.00202
F35 -0.00123 -0.00201 0.00099
F36 -0.00246 0.00109 -0.00446
F37 0.00762 -0.00533 -0.01487
F38 0.00191 0.00095 -0.00221
F39 -0.00093 -0.00018 0.00860
F40 0.00045 -0.00147 -0.00386
V1 -0.00083 -0.00448 0.00955
V2 -0.00571 0.00385 0.01701
Co1 0.00465 -0.01364 -0.00537
Co2 0.00440 -0.01760 -0.06712
Co3 0.00635 0.00034 0.01441
Co4 0.01607 0.02990 -0.09943
Co5 -0.00160 -0.01365 -0.01034
Co6 -0.00031 0.00971 -0.01329
Co7 0.00011 -0.00218 -0.00694
Co8 -0.00076 0.00593 0.01071
Co9 -0.00196 -0.00006 -0.00703
Co10 0.00505 0.01324 -0.00667

F20 moved by 0.01500 0.00000 -0.00001; energy -89503.856789
F1 0.00336 0.00437 0.01256
F2 -0.00098 -0.00005 -0.00047
F3 0.00144 -0.00697 -0.00739
F4 0.00052 -0.00046 -0.00013
F5 -0.00032 0.00002 0.00014
F6 0.00062 -0.00015 -0.00018
F7 -0.00033 -0.00092 -0.00023
F8 0.00070 0.00052 0.00046
F9 0.00032 0.00023 -0.00065
F10 0.03625 0.01344 -0.00047
F11 0.00288 0.00113 -0.01353
F12 -0.00009 -0.01004 0.00589
F13 0.00023 0.00041 -0.00092
F14 0.00020 -0.00030 -0.00034
F15 -0.00004 0.00033 0.00000
F16 0.00013 -0.00003 0.00065
F17 0.00033 -0.00024 0.00048
F18 0.00039 -0.00014 0.00113
F19 -0.00043 0.00017 -0.00055
F20 -0.16960 0.09653 -0.00845
F21 0.00161 -0.00187 0.00037
F22 -0.00040 0.00043 0.00004
F23 0.01046 0.00230 0.00302
F24 0.00030 -0.00023 0.00040
F25 -0.00016 0.00015 0.00006
F26 0.00041 0.00125 -0.00013
F27 0.00025 0.00091 -0.00084
F28 -0.00045 -0.00028 -0.00016
F29 0.00003 -0.00017 -0.00026
F30 -0.00372 -0.00782 0.00592
F31 -0.00154 -0.00186 0.00012
F32 -0.00554 0.00373 -0.00211
F33 0.00091 0.00053 0.00066
F34 -0.00037 0.00001 0.00016
F35 -0.00018 -0.00026 0.00019
F36 0.00174 0.00054 0.00206
F37 0.00001 0.00008 0.00058
F38 -0.00042 -0.00035 0.00055
F39 -0.00026 -0.00027 0.00116
F40 0.01126 -0.01112 -0.00877
V1 0.00107 0.00201 -0.00056
V2 -0.00330 -0.00357 -0.00213
Co1 -0.00088 0.00447 0.00437
Co2 -0.00001 0.00012 -0.00039
Co3 0.02542 -0.03296 0.00121
Co4 0.00481 -0.00369 0.00267
Co5 -0.00083 0.00035 0.00020
Co6 -0.00458 -0.00465 -0.00037
Co7 0.00032 0.00043 -0.00101
Co8 0.08784 -0.04993 0.00988
Co9 0.00036 0.00331 -0.00493
Co10 0.00029 0.00058 -0.00003

F20 moved by -0.01500 0.00000 0.00001; energy -89503.856757
F1 -0.00349 -0.00458 -0.01146
F2 0.00060 0.00012 0.00100
F3 -0.00210 0.00619 0.00533
F4 0.00090 -0.00093 -0.00018
F5 -0.00030 0.00002 0.00033
F6 0.00074 0.00007 -0.00033
F7 -0.00082 0.00112 -0.00046
F8 -0.00020 -0.00110 0.00009
F9 -0.00042 -0.00108 -0.00208
F10 -0.03701 -0.01506 0.00180
F11 -0.00310 -0.00109 0.01431
F12 -0.00034 0.01031 -0.00568
F13 -0.00046 -0.00055 0.00036
F14 0.00018 -0.00030 -0.00012
F15 -0.00043 -0.00016 0.00006
F16 0.00017 0.00022 0.00051
F17 0.00013 0.00075 0.00051
F18 0.00017 -0.00026 0.00070
F19 0.00025 -0.00092 0.00088
F20 0.17705 -0.10064 0.01006
F21 -0.00253 0.00319 -0.00047
F22 0.00019 -0.00072 -0.00149
F23 -0.01148 -0.00135 -0.00508
F24 -0.00009 0.00027 0.00032
F25 -0.00016 0.00015 -0.00029
F26 -0.00073 -0.00138 0.00021
F27 -0.00208 -0.00027 0.00267
F28 0.00123 0.00115 0.00163
F29 0.00017 0.00036 0.00094
F30 0.00560 0.01226 -0.00903
F31 0.00242 0.00318 0.00071
F32 0.00692 -0.00380 0.00144
F33 -0.00070 0.00053 -0.00079
F34 -0.00037 -0.00002 -0.00016
F35 0.00024 0.00030 0.00002
F36 -0.00267 0.00025 -0.00284
F37 0.00005 -0.00031 0.00026
F38 0.00057 0.00077 -0.00057
F39 -0.00031 0.00037 -0.00106
F40 -0.01188 0.01178 0.00923
V1 -0.00120 -0.00438 -0.00096
V2 0.00422 0.00252 -0.00128
Co1 0.00103 -0.00500 -0.00382
Co2 0.00001 0.00097 -0.00119
Co3 -0.02171 0.02891 -0.00141
Co4 -0.00493 0.00477 -0.00248
Co5 -0.00087 0.00102 0.00126
Co6 0.00523 0.00569 0.00472
Co7 0.00023 -0.00030 0.00050
Co8 -0.09662 0.05380 -0.01228
Co9 -0.00163 -0.00657 0.00596
Co10 0.00033 -0.00023 -0.00035

F20 moved by 0.00000 0.01500 0.00000; energy -89503.856853
F1 0.00081 -0.00648 -0.00454
F2 -0.00016 0.00088 0.00165
F3 -0.00635 0.00792 0.00782
F4 0.00107 -0.00111 -0.00013
F5 -0.00026 0.00007 0.00053
F6 0.00073 0.00011 -0.00033
F7 -0.00094 0.00149 -0.00050
F8 -0.00027 -0.00162 0.00011
F9 -0.00016 -0.00156 -0.00283
F10 -0.01466 -0.01669 0.00123
F11 -0.00411 -0.00550 0.01111
F12 -0.00620 0.01362 -0.01020
F13 0.00022 -0.00017 0.00107
F14 0.00013 -0.00025 0.00007
F15 -0.00060 -0.00035 0.00016
F16 0.00018 0.00027 0.00051
F17 0.00000 0.00121 0.00056
F18 0.00034 -0.00043 0.00114
F19 -0.00003 -0.00147 0.00228
F20 0.09685 -0.16099 -0.01047
F21 -0.00358 0.00502 -0.00057
F22 0.00018 -0.00080 -0.00214
F23 -0.00185 -0.00039 -0.01114
F24 -0.00021 0.00041 0.00036
F25 -0.00015 0.00012 -0.00037
F26 -0.00067 -0.00149 0.00025
F27 -0.00010 -0.00058 -0.00004
F28 0.00126 0.00129 0.00174
F29 0.00017 0.00064 0.00143
F30 0.00020 0.01682 -0.01502
F31 0.00340 0.00465 0.00078
F32 0.00793 0.01073 0.01639
F33 -0.00054 0.00068 -0.00147
F34 -0.00038 -0.00001 -0.00025
F35 0.00035 0.00045 0.00003
F36 -0.00003 -0.00073 0.00030
F37 -0.00002 -0.00028 0.00058
F38 0.00071 0.00098 -0.00071
F39 -0.00035 0.00061 -0.00158
F40 -0.01238 0.00412 0.00835
V1 -0.00115 -0.00590 -0.00102
V2 0.00064 0.00494 -0.00212
Co1 0.00125 -0.00825 -0.00548
Co2 0.00010 0.00104 -0.00226
Co3 -0.02913 0.08660 0.00859
Co4 -0.00234 0.00759 -0.00930
Co5 -0.00089 0.00126 0.00155
Co6 0.00167 0.00871 0.00946
Co7 0.00023 -0.00052 0.00077
Co8 -0.02938 0.04371 -0.00432
Co9 -0.00193 -0.00985 0.00894
Co10 0.00034 -0.00049 -0.00099

F20 moved by 0.00000 -0.01500 0.00000; energy -89503.856832
F1 -0.00089 0.00639 0.00598
F2 -0.00022 -0.00080 -0.00114
F3 0.00584 -0.00878 -0.00997
F4 0.00035 -0.00029 -0.00018
F5 -0.00035 -0.00002 -0.00006
F6 0.00062 -0.00019 -0.00017
F7 -0.00021 -0.00130 -0.00020
F8 0.00078 0.00106 0.00045
F9 0.00006 0.00071 0.00013
F10 0.01401 0.01578 0.00003
F11 0.00398 0.00567 -0.01027
F12 0.00609 -0.01372 0.01071
F13 -0.00045 0.00005 -0.00164
F14 0.00025 -0.00035 -0.00053
F15 0.00014 0.00052 -0.00010
F16 0.00013 -0.00008 0.00065
F17 0.00045 -0.00071 0.00044
F18 0.00021 0.00003 0.00067
F19 -0.00015 0.00073 -0.00196
F20 -0.10026 0.16716 0.01192
F21 0.00267 -0.00372 0.00046
F22 -0.00037 0.00050 0.00070
F23 0.00088 0.00112 0.00925
F24 0.00042 -0.00038 0.00036
F25 -0.00018 0.00017 0.00014
F26 0.00035 0.00137 -0.00018
F27 -0.00173 0.00124 0.00183
F28 -0.00049 -0.00043 -0.00028
F29 0.00003 -0.00046 -0.00078
F30 0.00132 -0.01223 0.01166
F31 -0.00254 -0.00337 0.00004
F32 -0.00681 -0.01130 -0.01760
F33 0.00072 0.00036 0.00135
F34 -0.00037 0.00001 0.00025
F35 -0.00030 -0.00041 0.00017
F36 -0.00093 0.00153 -0.00114
F37 0.00009 0.00005 0.00024
F38 -0.00058 -0.00057 0.00070
F39 -0.00022 -0.00051 0.00167
F40 0.01195 -0.00392 -0.00800
V1 0.00104 0.00357 -0.00051
V2 0.00028 -0.00605 -0.00120
Co1 -0.00111 0.00778 0.00612
Co2 -0.00010 0.00005 0.00071
Co3 0.03653 -0.09550 -0.00985
Co4 0.00224 -0.00668 0.00963
Co5 -0.00080 0.00013 -0.00010
Co6 -0.00112 -0.00768 -0.00525
Co7 0.00032 0.00067 -0.00128
Co8 0.02748 -0.04461 0.00335
Co9 0.00066 0.00665 -0.00787
Co10 0.00027 0.00084 0.00063

F20 moved by 0.00156 0.00264 0.01468; energy -89503.857654
F1 0.00709 -0.00065 0.00879
F2 -0.00088 0.00105 0.00076
F3 -0.00103 -0.00024 -0.00161
F4 0.00060 -0.00044 0.00048
F5 -0.00027 0.00011 0.00094
F6 0.00026 -0.00029 0.00094
F7 -0.00053 -0.00009 -0.00015
F8 -0.00023 -0.00154 0.00087
F9 -0.00024 -0.00081 0.00097
F10 0.00037 -0.00229 -0.00613
F11 -0.00652 0.00351 0.01373
F12 -0.00152 -0.00387 -0.00256
F13 0.00051 0.00093 0.00027
F14 0.00008 -0.00006 0.00048
F15 -0.00018 0.00023 0.00066
F16 0.00044 0.00037 0.00175
F17 0.00006 0.00089 0.00076
F18 0.00124 -0.00105 0.00389
F19 -0.00030 -0.00020 0.00310
F20 -0.01036 -0.02984 -0.05031
F21 -0.00036 0.00086 0.00005
F22 0.00031 -0.00110 -0.00048
F23 -0.00231 -0.00128 -0.00359
F24 0.00020 -0.00014 0.00085
F25 -0.00025 -0.00006 0.00039
F26 0.00013 0.00084 0.00081
F27 -0.00352 0.00016 0.00445
F28 0.00058 0.00063 0.00102
F29 -0.00006 0.00027 0.00193
F30 0.00105 -0.00112 -0.00253
F31 0.00058 0.00084 0.00043
F32 0.00269 0.00935 0.00390
F33 -0.00026 -0.00018 0.00021
F34 -0.00032 -0.00008 0.00048
F35 -0.00013 -0.00027 0.00065
F36 0.00279 -0.00044 0.00384
F37 -0.00111 0.00073 0.00334
F38 0.00001 0.00028 0.00008
F39 -0.00043 -0.00008 0.00132
F40 -0.00289 0.00264 -0.00147
V1 -0.00006 -0.00210 -0.00252
V2 0.00049 0.00048 -0.01063
Co1 0.00008 -0.00215 -0.00037
Co2 0.00034 -0.00065 -0.00496
Co3 -0.00681 0.03281 0.01990
Co4 -0.00116 -0.00270 -0.00595
Co5 -0.00067 0.00092 -0.00229
Co6 -0.00001 0.00541 -0.00003
Co7 0.00042 0.00039 -0.00265
Co8 0.02224 -0.01024 0.01976
Co9 -0.00059 -0.00041 0.00006
Co10 0.00043 0.00071 -0.00369

F20 moved by -0.00156 -0.00264 -0.01468; energy -89503.857667
F1 -0.00753 0.00059 -0.00774
F2 0.00052 -0.00099 -0.00023
F3 0.00038 -0.00047 -0.00039
F4 0.00082 -0.00095 -0.00079
F5 -0.00035 -0.00007 -0.00046
F6 0.00109 0.00022 -0.00145
F7 -0.00062 0.00027 -0.00055
F8 0.00072 0.00094 -0.00031
F9 0.00014 -0.00003 -0.00368
F10 -0.00117 0.00112 0.00730
F11 0.00669 -0.00363 -0.01337
F12 0.00125 0.00421 0.00272
F13 -0.00076 -0.00109 -0.00083
F14 0.00031 -0.00054 -0.00094
F15 -0.00028 -0.00006 -0.00059
F16 -0.00014 -0.00018 -0.00059
F17 0.00039 -0.00037 0.00023
F18 -0.00066 0.00064 -0.00202
F19 0.00012 -0.00054 -0.00277
F20 0.00916 0.02925 0.04934
F21 -0.00057 0.00045 -0.00015
F22 -0.00051 0.00083 -0.00096
F23 0.00137 0.00205 0.00183
F24 0.00001 0.00017 -0.00012
F25 -0.00007 0.00036 -0.00062
F26 -0.00044 -0.00093 -0.00073
F27 0.00160 0.00047 -0.00254
F28 0.00019 0.00023 0.00043
F29 0.00027 -0.00009 -0.00123
F30 0.00057 0.00545 -0.00058
F31 0.00029 0.00046 0.00040
F32 -0.00136 -0.00988 -0.00476
F33 0.00046 0.00124 -0.00033
F34 -0.00043 0.00008 -0.00048
F35 0.00018 0.00030 -0.00043
F36 -0.00363 0.00122 -0.00452
F37 0.00115 -0.00094 -0.00247
F38 0.00014 0.00014 -0.00011
F39 -0.00015 0.00018 -0.00118
F40 0.00265 -0.00246 0.00160
V1 -0.00006 -0.00027 0.00103
V2 0.00044 -0.00155 0.00712
Co1 0.00008 0.00165 0.00086
Co2 -0.00033 0.00173 0.00336
Co3 0.00900 -0.03399 -0.01918
Co4 0.00109 0.00380 0.00627
Co5 -0.00103 0.00045 0.00373
Co6 0.00060 -0.00451 0.00425
Co7 0.00014 -0.00025 0.00212
Co8 -0.02125 0.00849 -0.01975
Co9 -0.00067 -0.00283 0.00092
Co10 0.00019 -0.00033 0.00327

F21 moved by 0.01500 0.00000 -0.00001; energy -89503.856877
F1 0.00086 -0.00294 0.00026
F2 0.00509 -0.00042 -0.00370
F3 0.01546 -0.02082 -0.01660
F4 0.00136 -0.00166 -0.00032
F5 -0.00143 -0.00090 0.00063
F6 0.00078 0.00002 -0.00063
F7 -0.00072 0.00057 -0.00035
F8 0.00026 -0.00035 0.00032
F9 0.00039 -0.00154 -0.00337
F10 -0.00244 -0.00367 0.00051
F11 -0.00089 -0.00305 0.00188
F12 0.00045 -0.00015 -0.00125
F13 -0.00503 -0.00716 0.00051
F14 0.00141 -0.00186 0.00039
F15 -0.00084 -0.00089 0.00001
F16 -0.00008 -0.00009 -0.00039
F17 0.00023 0.00024 0.00047
F18 0.00065 -0.00074 0.00258
F19 -0.00041 -0.00139 0.00044
F20 0.00177 -0.00353 0.00018
F21 -0.15835 0.09617 -0.00722
F22 0.00398 -0.00789 -0.00408
F23 -0.00012 -0.00057 -0.00003
F24 -0.00221 0.00219 0.00104
F25 -0.00069 -0.00038 -0.00098
F26 -0.00024 -0.00048 0.00013
F27 -0.00092 0.00021 0.00105
F28 0.00055 0.00059 0.00096
F29 -0.00026 0.00591 0.02823
F30 -0.00024 -0.00931 0.00715
F31 0.04141 0.01224 -0.00014
F32 0.00139 0.00090 0.00029
F33 -0.00534 0.00047 -0.00061
F34 0.00011 -0.00012 -0.00065
F35 0.00233 0.00223 0.00011
F36 -0.00022 0.00017 -0.00011
F37 0.00003 -0.00022 0.00069
F38 0.00027 0.00036 -0.00023
F39 0.00381 -0.00229 -0.01693
F40 -0.00044 -0.00040 0.00117
V1 -0.00018 -0.00205 -0.00043
V2 -0.00011 0.00050 -0.00291
Co1 0.06979 -0.04249 0.01980
Co2 -0.00043 0.00298 -0.00148
Co3 -0.00327 0.00844 0.00300
Co4 0.00400 0.00258 0.00070
Co5 -0.00071 0.00206 0.00283
Co6 -0.00221 0.00730 0.00119
Co7 0.00001 -0.00103 0.00650
Co8 0.00238 0.00673 -0.00409
Co9 0.02771 -0.03636 -0.00655
Co10 0.00131 0.00192 -0.01007

F21 moved by -0.01500 0.00000 0.00001; energy -89503.856874
F1 -0.00101 0.00286 0.00097
F2 -0.00391 -0.00038 0.00485
F3 -0.01748 0.02188 0.01679
F4 0.00005 0.00029 0.00004
F5 0.00097 0.00108 -0.00013
F6 0.00057 -0.00012 0.00014
F7 -0.00042 -0.00041 -0.00036
F8 0.00024 -0.00022 0.00023
F9 -0.00049 0.00070 0.00080
F10 0.00179 0.00267 0.00065
F11 0.00072 0.00314 -0.00125
F12 -0.00082 0.00055 0.00152
F13 0.00493 0.00682 -0.00098
F14 -0.00119 0.00147 -0.00082
F15 0.00038 0.00108 0.00008
F16 0.00038 0.00026 0.00155
F17 0.00022 0.00026 0.00053
F18 -0.00013 0.00040 -0.00087
F19 0.00023 0.00056 0.00014
F20 -0.00239 0.00272 -0.00072
F21 0.16086 -0.09517 0.00974
F22 -0.00433 0.00765 0.00259
F23 -0.00088 0.00140 -0.00193
F24 0.00257 -0.00229 -0.00040
F25 0.00035 0.00063 0.00079
F26 -0.00007 0.00040 -0.00006
F27 -0.00095 0.00045 0.00079
F28 0.00020 0.00026 0.00047
F29 0.00112 -0.00669 -0.03011
F30 0.00176 0.01392 -0.01039
F31 -0.04096 -0.01120 0.00140
F32 -0.00016 -0.00121 -0.00149
F33 0.00571 0.00090 0.00064
F34 -0.00084 0.00005 0.00067
F35 -0.00241 -0.00229 0.00008
F36 -0.00072 0.00064 -0.00071
F37 0.00001 0.00002 0.00018
F38 -0.00013 0.00005 0.00021
F39 -0.00450 0.00237 0.01730
F40 0.00022 0.00060 -0.00108
V1 0.00010 -0.00022 -0.00104
V2 0.00111 -0.00169 -0.00047
Co1 -0.07577 0.04652 -0.02189
Co2 0.00048 -0.00207 -0.00032
Co3 0.00605 -0.01070 -0.00287
Co4 -0.00448 -0.00066 0.00004
Co5 -0.00100 -0.00062 -0.00154
Co6 0.00270 -0.00652 0.00311
Co7 0.00056 0.00137 -0.00724
Co8 -0.00214 -0.00854 0.00388
Co9 -0.02638 0.02906 0.00596
Co10 -0.00072 -0.00199 0.01049

F21 moved by 0.00000 0.01500 0.00000; energy -89503.856948
F1 -0.00228 0.00545 0.00137
F2 -0.00025 0.00158 0.00055
F3 -0.01495 0.01435 0.01303
F4 -0.00022 0.00061 0.00000
F5 0.00034 0.00061 -0.00067
F6 0.00050 -0.00011 0.00033
F7 -0.00041 -0.00043 -0.00027
F8 0.00027 -0.00019 0.00029
F9 -0.00053 0.00194 0.00186
F10 0.00217 0.00349 0.00072
F11 0.00226 0.00538 -0.00113
F12 -0.00040 0.00073 0.00168
F13 -0.00008 0.01489 -0.00607
F14 -0.00040 0.00041 -0.00115
F15 0.00069 0.00137 -0.00005
F16 0.00043 0.00032 0.00174
F17 0.00024 0.00022 0.00056
F18 0.00002 0.00010 -0.00025
F19 0.00052 0.00162 -0.00204
F20 -0.00278 0.00389 -0.00056
F21 0.09335 -0.14980 -0.02213
F22 -0.00791 0.00710 0.00123
F23 -0.00090 0.00238 -0.00234
F24 0.00207 -0.00206 -0.00002
F25 0.00020 0.00064 0.00101
F26 -0.00003 0.00042 -0.00005
F27 -0.00102 0.00051 0.00091
F28 0.00026 0.00025 0.00059
F29 0.00146 -0.00617 -0.01491
F30 -0.00006 0.02011 -0.01592
F31 -0.01150 -0.01171 0.00228
F32 0.00287 0.00485 0.00072
F33 0.00822 0.01711 0.00715
F34 -0.00074 0.00029 0.00093
F35 -0.00199 -0.00212 0.00031
F36 -0.00067 0.00066 -0.00069
F37 0.00014 -0.00006 -0.00005
F38 -0.00022 -0.00001 0.00034
F39 -0.00480 -0.00019 0.01464
F40 0.00025 0.00085 -0.00142
V1 0.00007 -0.00006 -0.00165
V2 0.00079 -0.00176 -0.00082
Co1 -0.02382 0.04067 -0.01066
Co2 -0.00001 -0.00209 0.00160
Co3 0.00258 -0.01207 -0.00469
Co4 -0.00542 -0.01333 0.00185
Co5 -0.00090 -0.00153 -0.00230
Co6 0.00038 -0.01343 0.00388
Co7 0.00054 0.00137 -0.00673
Co8 -0.00231 -0.01246 0.00502
Co9 -0.03606 0.07456 0.02490
Co10 0.00002 0.00091 0.00703

F21 moved by 0.00000 -0.01500 0.00000; energy -89503.856900
F1 0.00212 -0.00557 -0.00008
F2 0.00039 -0.00186 0.00022
F3 0.01386 -0.01449 -0.01449
F4 0.00164 -0.00200 -0.00030
F5 -0.00092 -0.00055 0.00116
F6 0.00086 0.00003 -0.00084
F7 -0.00074 0.00061 -0.00043
F8 0.00022 -0.00039 0.00027
F9 0.00043 -0.00280 -0.00461
F10 -0.00295 -0.00468 0.00045
F11 -0.00241 -0.00536 0.00191
F12 0.00009 -0.00037 -0.00149
F13 -0.00026 -0.01461 0.00543
F14 0.00075 -0.00097 0.00070
F15 -0.00115 -0.00119 0.00012
F16 -0.00013 -0.00013 -0.00057
F17 0.00021 0.00030 0.00043
F18 0.00054 -0.00049 0.00208
F19 -0.00069 -0.00240 0.00243
F20 0.00228 -0.00485 0.00006
F21 -0.09798 0.15661 0.02525
F22 0.00770 -0.00724 -0.00289
F23 -0.00010 -0.00161 0.00044
F24 -0.00181 0.00205 0.00073
F25 -0.00052 -0.00034 -0.00122
F26 -0.00029 -0.00052 0.00013
F27 -0.00085 0.00014 0.00094
F28 0.00050 0.00062 0.00086
F29 -0.00100 0.00584 0.01510
F30 0.00167 -0.01595 0.01340
F31 0.01263 0.01318 -0.00132
F32 -0.00147 -0.00502 -0.00161
F33 -0.00824 -0.01643 -0.00768
F34 -0.00002 -0.00029 -0.00093
F35 0.00201 0.00213 -0.00009
F36 -0.00025 0.00013 -0.00011
F37 -0.00009 -0.00016 0.00091
F38 0.00036 0.00043 -0.00036
F39 0.00429 -0.00003 -0.01441
F40 -0.00048 -0.00068 0.00159
V1 -0.00018 -0.00229 0.00016
V2 0.00015 0.00067 -0.00264
Co1 0.02219 -0.04042 0.01066
Co2 0.00002 0.00315 -0.00324
Co3 -0.00024 0.01048 0.00490
Co4 0.00509 0.01471 -0.00138
Co5 -0.00081 0.00289 0.00375
Co6 0.00028 0.01447 0.00046
Co7 0.00004 -0.00122 0.00604
Co8 0.00263 0.01103 -0.00553
Co9 0.04003 -0.08392 -0.02719
Co10 0.00059 -0.00062 -0.00721

F21 moved by 0.00156 0.00264 0.01468; energy -89503.857546
F1 -0.00074 0.00033 -0.00045
F2 -0.00360 0.00062 -0.00391
F3 -0.00127 -0.00040 -0.00473
F4 0.00070 -0.00068 -0.00006
F5 -0.00130 -0.00117 0.00040
F6 0.00022 -0.00029 0.00103
F7 -0.00063 0.00035 0.00012
F8 0.00027 -0.00032 0.00065
F9 -0.00003 -0.00002 -0.00203
F10 -0.00046 -0.00060 0.00064
F11 0.00050 0.00110 -0.00057
F12 0.00013 0.00050 0.00029
F13 -0.00054 -0.00299 -0.00276
F14 0.00125 -0.00179 -0.00005
F15 -0.00016 0.00004 0.00011
F16 0.00076 0.00079 0.00261
F17 0.00032 0.00009 0.00093
F18 0.00086 -0.00097 0.00305
F19 0.00001 0.00007 -0.00197
F20 -0.00007 -0.00055 -0.00011
F21 -0.00880 -0.03907 -0.06394
F22 -0.00375 0.00173 -0.00350
F23 -0.00090 -0.00015 -0.00311
F24 -0.00039 0.00040 0.00130
F25 0.00030 0.00098 0.00019
F26 -0.00014 -0.00018 0.00038
F27 -0.00140 0.00047 0.00168
F28 0.00123 0.00075 0.00198
F29 0.00684 0.00013 0.02132
F30 0.00045 -0.00320 -0.00082
F31 0.00250 -0.00191 -0.00618
F32 0.00197 0.00358 -0.00137
F33 0.00328 0.00961 0.00044
F34 -0.00093 0.00097 0.00041
F35 0.00046 0.00026 0.00096
F36 0.00008 0.00016 0.00032
F37 -0.00025 0.00002 0.00135
F38 -0.00060 0.00004 0.00095
F39 -0.00443 0.00282 0.00823
F40 -0.00025 -0.00029 0.00048
V1 -0.00052 -0.00156 -0.00563
V2 0.00002 -0.00011 -0.00532
Co1 0.02938 -0.01466 0.02515
Co2 -0.00021 0.00202 -0.00065
Co3 -0.00032 -0.00232 -0.00040
Co4 0.00110 -0.00335 0.00532
Co5 -0.00082 -0.00049 -0.00024
Co6 -0.00018 -0.00206 0.00722
Co7 0.00033 -0.00238 -0.00411
Co8 0.00137 0.00159 -0.00042
Co9 -0.02268 0.04823 0.03195
Co10 0.00104 0.00390 -0.00718

F21 moved by -0.00156 -0.00264 -0.01468; energy -89503.857547
F1 0.00057 -0.00043 0.00177
F2 0.00325 -0.00070 0.00423
F3 0.00082 -0.00051 0.00282
F4 0.00072 -0.00072 -0.00025
F5 0.00068 0.00122 0.00008
F6 0.00113 0.00021 -0.00153
F7 -0.00052 -0.00016 -0.00081
F8 0.00023 -0.00026 -0.00010
F9 -0.00007 -0.00084 -0.00069
F10 -0.00032 -0.00059 0.00053
F11 -0.00063 -0.00107 0.00141
F12 -0.00041 -0.00012 -0.00014
F13 0.00027 0.00280 0.00211
F14 -0.00087 0.00119 -0.00039
F15 -0.00030 0.00013 -0.00004
F16 -0.00046 -0.00060 -0.00145
F17 0.00013 0.00042 0.00007
F18 -0.00030 0.00057 -0.00121
F19 -0.00019 -0.00082 0.00229
F20 -0.00043 -0.00042 -0.00039
F21 0.00745 0.04117 0.06338
F22 0.00348 -0.00197 0.00216
F23 -0.00008 0.00092 0.00125
F24 0.00060 -0.00037 -0.00056
F25 -0.00062 -0.00069 -0.00042
F26 -0.00018 0.00007 -0.00031
F27 -0.00046 0.00019 0.00017
F28 -0.00046 0.00012 -0.00052
F29 -0.00714 0.00040 -0.02117
F30 0.00154 0.00758 -0.00254
F31 -0.00144 0.00341 0.00725
F32 -0.00057 -0.00374 0.00049
F33 -0.00327 -0.00878 -0.00070
F34 0.00018 -0.00097 -0.00042
F35 -0.00041 -0.00022 -0.00076
F36 -0.00101 0.00063 -0.00113
F37 0.00031 -0.00025 -0.00051
F38 0.00074 0.00038 -0.00097
F39 0.00390 -0.00281 -0.00834
F40 0.00004 0.00045 -0.00037
V1 0.00040 -0.00079 0.00411
V2 0.00092 -0.00098 0.00188
Co1 -0.02913 0.01415 -0.02409
Co2 0.00021 -0.00092 -0.00094
Co3 0.00251 0.00079 0.00060
Co4 -0.00113 0.00442 -0.00492
Co5 -0.00088 0.00187 0.00170
Co6 0.00085 0.00310 -0.00297
Co7 0.00022 0.00251 0.00360
Co8 -0.00115 -0.00314 -0.00002
Co9 0.02170 -0.05225 -0.03005
Co10 -0.00043 -0.00356 0.00676

F22 moved by 0.01500 0.00000 -0.00001; energy -89503.856569
F1 0.01174 -0.00158 0.00144
F2 0.00063 -0.00198 -0.00003
F3 0.00069 -0.00270 -0.00243
F4 0.00160 -0.00115 -0.00095
F5 -0.00072 -0.00089 0.00041
F6 0.00125 0.00041 -0.00116
F7 -0.00053 0.00017 -0.00031
F8 0.00021 -0.00051 0.00039
F9 0.00963 -0.00847 -0.01681
F10 -0.00006 -0.00094 0.00114
F11 -0.00460 -0.00766 0.00405
F12 -0.00018 -0.00023 0.00041
F13 -0.00106 -0.00228 -0.00011
F14 0.00059 -0.00137 -0.00033
F15 -0.00086 -0.00029 -0.00039
F16 0.00030 0.00056 0.00163
F17 0.00024 0.00051 0.00043
F18 0.00046 -0.00054 0.00146
F19 -0.00011 0.00069 0.00010
F20 -0.00053 -0.00022 0.00015
F21 0.00370 -0.00712 -0.00273
F22 -0.20205 0.10219 -0.02236
F23 0.00949 0.00135 0.01612
F24 0.00065 -0.00045 0.00082
F25 0.00279 0.00164 0.00259
F26 -0.00017 -0.00018 0.00004
F27 -0.00101 0.00032 0.00108
F28 0.00040 0.00046 0.00063
F29 0.00006 -0.00027 0.00164
F30 0.00855 0.00422 -0.01997
F31 -0.00443 0.00057 0.00048
F32 0.00036 -0.00125 0.00015
F33 0.03535 0.01079 0.00132
F34 -0.00147 0.00228 -0.00278
F35 -0.00066 -0.00050 0.00071
F36 -0.00030 0.00032 -0.00022
F37 0.00009 -0.00030 0.00037
F38 0.00017 0.00025 -0.00001
F39 0.00017 -0.00848 0.01085
F40 0.00074 0.00062 0.00022
V1 -0.00079 -0.00179 -0.00072
V2 0.00022 0.00002 -0.00242
Co1 -0.00255 0.00540 -0.00101
Co2 0.00011 0.00242 -0.00075
Co3 0.00102 0.00227 -0.00221
Co4 0.00138 0.00402 0.00245
Co5 -0.00332 -0.00329 0.00729
Co6 0.11834 -0.05915 0.03297
Co7 0.00227 -0.00178 -0.00650
Co8 -0.00819 -0.00536 -0.00123
Co9 0.02019 -0.02318 -0.00465
Co10 0.00019 0.00248 -0.00127

F22 moved by -0.01500 0.00000 0.00001; energy -89503.856618
F1 -0.01189 0.00126 0.00003
F2 -0.00099 0.00204 0.00055
F3 -0.00128 0.00193 0.00036
F4 -0.00017 -0.00024 0.00063
F5 0.00010 0.00093 0.00006
F6 0.00011 -0.00049 0.00065
F7 -0.00062 0.00002 -0.00039
F8 0.00029 -0.00008 0.00017
F9 -0.00958 0.00739 0.01367
F10 -0.00074 -0.00028 0.00004
F11 0.00433 0.00770 -0.00323
F12 -0.00011 0.00060 -0.00026
F13 0.00081 0.00212 -0.00045
F14 -0.00021 0.00076 -0.00013
F15 0.00039 0.00047 0.00045
F16 0.00000 -0.00038 -0.00046
F17 0.00022 0.00001 0.00056
F18 0.00011 0.00014 0.00039
F19 -0.00003 -0.00140 0.00023
F20 0.00006 -0.00077 -0.00065
F21 -0.00460 0.00851 0.00274
F22 0.19259 -0.09869 0.01660
F23 -0.01039 -0.00056 -0.01768
F24 -0.00043 0.00047 -0.00009
F25 -0.00311 -0.00132 -0.00286
F26 -0.00014 0.00007 0.00004
F27 -0.00086 0.00033 0.00076
F28 0.00037 0.00040 0.00083
F29 0.00014 0.00045 -0.00095
F30 -0.00686 0.00012 0.01703
F31 0.00523 0.00057 0.00032
F32 0.00103 0.00101 -0.00100
F33 -0.03528 -0.00936 -0.00143
F34 0.00066 -0.00225 0.00282
F35 0.00071 0.00054 -0.00050
F36 -0.00062 0.00047 -0.00058
F37 -0.00003 0.00008 0.00048
F38 -0.00003 0.00017 -0.00001
F39 -0.00058 0.00853 -0.01080
F40 -0.00096 -0.00045 -0.00007
V1 0.00067 -0.00057 -0.00079
V2 0.00072 -0.00109 -0.00104
Co1 0.00277 -0.00583 0.00156
Co2 -0.00011 -0.00134 -0.00085
Co3 0.00116 -0.00371 0.00245
Co4 -0.00154 -0.00298 -0.00204
Co5 0.00166 0.00456 -0.00576
Co6 -0.10726 0.05426 -0.02529
Co7 -0.00175 0.00196 0.00591
Co8 0.00839 0.00389 0.00072
Co9 -0.02277 0.02218 0.00634
Co10 0.00042 -0.00210 0.00088

F22 moved by 0.00000 0.01500 0.00000; energy -89503.856991
F1 -0.00200 0.00138 -0.00512
F2 -0.00233 0.00450 0.00023
F3 -0.00166 0.00384 0.00133
F4 0.00020 -0.00052 0.00086
F5 0.00079 0.00209 0.00011
F6 0.00013 -0.00064 0.00081
F7 -0.00062 0.00000 -0.00040
F8 0.00030 0.00006 0.00014
F9 -0.00972 0.00278 0.01380
F10 -0.00083 -0.00067 -0.00038
F11 -0.00134 0.01410 -0.00897
F12 -0.00015 0.00082 -0.00049
F13 0.00210 0.00436 -0.00076
F14 -0.00082 0.00165 -0.00006
F15 0.00000 0.00021 0.00084
F16 -0.00024 -0.00069 -0.00070
F17 0.00025 -0.00015 0.00062
F18 0.00002 0.00035 0.00014
F19 0.00136 0.00601 0.00360
F20 0.00032 -0.00113 -0.00118
F21 -0.00823 0.00777 0.00146
F22 0.10137 -0.14496 -0.01259
F23 -0.00520 -0.00253 -0.01026
F24 -0.00061 0.00060 -0.00039
F25 -0.00216 -0.00325 -0.00030
F26 -0.00016 0.00012 0.00009
F27 -0.00088 0.00035 0.00075
F28 0.00039 0.00040 0.00091
F29 0.00027 0.00143 -0.00195
F30 -0.00719 -0.00576 0.01441
F31 0.00763 0.01516 0.00548
F32 0.00102 0.00181 -0.00172
F33 -0.00933 -0.00964 0.00001
F34 0.00228 -0.00355 -0.00158
F35 0.00093 0.00082 -0.00079
F36 -0.00064 0.00047 -0.00055
F37 -0.00024 0.00032 0.00098
F38 -0.00009 0.00016 0.00005
F39 -0.00618 0.01594 -0.02032
F40 -0.00070 -0.00067 0.00002
V1 0.00083 -0.00033 -0.00102
V2 0.00100 -0.00140 -0.00114
Co1 0.00114 -0.01297 0.00259
Co2 0.00013 -0.00346 -0.00401
Co3 0.00184 -0.00528 0.00461
Co4 -0.00323 -0.01276 0.00081
Co5 0.00025 0.00690 -0.00612
Co6 -0.03586 0.04196 -0.00940
Co7 -0.00011 0.00565 0.00875
Co8 0.00498 0.00658 0.00270
Co9 -0.02924 0.06600 0.02203
Co10 0.00026 -0.00417 0.00199

F22 moved by 0.00000 -0.01500 0.00000; energy -89503.857021
F1 0.00173 -0.00134 0.00659
F2 0.00195 -0.00440 0.00028
F3 0.00107 -0.00458 -0.00337
F4 0.00122 -0.00086 -0.00117
F5 -0.00141 -0.00204 0.00035
F6 0.00123 0.00057 -0.00132
F7 -0.00053 0.00019 -0.00029
F8 0.00020 -0.00064 0.00041
F9 0.00966 -0.00359 -0.01692
F10 0.00005 -0.00052 0.00155
F11 0.00139 -0.01442 0.01012
F12 -0.00013 -0.00045 0.00065
F13 -0.00232 -0.00449 0.00019
F14 0.00120 -0.00225 -0.00040
F15 -0.00046 -0.00002 -0.00078
F16 0.00054 0.00087 0.00186
F17 0.00020 0.00067 0.00037
F18 0.00054 -0.00075 0.00170
F19 -0.00160 -0.00692 -0.00340
F20 -0.00082 0.00017 0.00068
F21 0.00729 -0.00657 -0.00140
F22 -0.09936 0.13961 0.00796
F23 0.00430 0.00331 0.00830
F24 0.00083 -0.00059 0.00111
F25 0.00186 0.00353 0.00010
F26 -0.00015 -0.00023 -0.00001
F27 -0.00098 0.00031 0.00109
F28 0.00038 0.00046 0.00054
F29 -0.00007 -0.00125 0.00262
F30 0.00875 0.01006 -0.01735
F31 -0.00650 -0.01357 -0.00436
F32 0.00036 -0.00203 0.00088
F33 0.00941 0.01044 -0.00017
F34 -0.00306 0.00355 0.00165
F35 -0.00087 -0.00078 0.00101
F36 -0.00028 0.00032 -0.00025
F37 0.00030 -0.00054 -0.00015
F38 0.00023 0.00026 -0.00008
F39 0.00542 -0.01556 0.01987
F40 0.00047 0.00083 0.00012
V1 -0.00095 -0.00202 -0.00047
V2 -0.00006 0.00031 -0.00229
Co1 -0.00105 0.01243 -0.00202
Co2 -0.00013 0.00454 0.00246
Co3 0.00035 0.00379 -0.00444
Co4 0.00317 0.01375 -0.00050
Co5 -0.00193 -0.00565 0.00759
Co6 0.03822 -0.04113 0.01439
Co7 0.00064 -0.00538 -0.00930
Co8 -0.00467 -0.00807 -0.00309
Co9 0.02402 -0.06380 -0.01861
Co10 0.00036 0.00455 -0.00235

F22 moved by 0.00156 0.00264 0.01468; energy -89503.857485
F1 0.00028 -0.00319 -0.00222
F2 -0.00071 0.00075 -0.00064
F3 -0.00049 0.00001 -0.00118
F4 0.00002 0.00037 0.00028
F5 0.00005 0.00064 0.00014
F6 -0.00020 -0.00052 0.00206
F7 -0.00056 -0.00005 0.00005
F8 0.00018 -0.00046 0.00061
F9 -0.00457 0.00243 0.00024
F10 -0.00102 -0.00191 0.00091
F11 -0.00059 -0.00342 -0.00195
F12 -0.00027 -0.00022 0.00072
F13 0.00034 0.00093 -0.00130
F14 -0.00017 0.00025 -0.00035
F15 0.00045 0.00127 0.00044
F16 0.00060 0.00022 0.00234
F17 0.00019 0.00025 0.00100
F18 0.00060 -0.00043 0.00182
F19 0.00112 0.00440 -0.00109
F20 0.00058 -0.00197 0.00003
F21 -0.00464 0.00306 -0.00300
F22 -0.02139 -0.02534 -0.07240
F23 0.00727 -0.00076 0.00981
F24 0.00062 -0.00086 0.00036
F25 0.00189 -0.00127 0.00344
F26 -0.00010 0.00018 0.00050
F27 -0.00150 0.00045 0.00173
F28 0.00109 0.00076 0.00185
F29 0.00038 -0.00025 -0.00245
F30 -0.00949 0.00433 0.01230
F31 0.00198 0.00896 -0.00022
F32 0.00037 0.00002 -0.00144
F33 0.00116 -0.00126 -0.00505
F34 -0.00341 -0.00113 0.00684
F35 -0.00041 -0.00090 0.00029
F36 0.00012 0.00011 0.00051
F37 -0.00050 0.00043 0.00175
F38 -0.00058 0.00004 0.00084
F39 0.00313 -0.00552 -0.00411
F40 -0.00028 0.00010 0.00175
V1 0.00009 -0.00118 -0.00554
V2 0.00064 -0.00043 -0.00548
Co1 0.00046 -0.00288 0.00484
Co2 0.00005 -0.00233 -0.00193
Co3 0.00173 0.00104 -0.00005
Co4 -0.00037 -0.00152 0.00688
Co5 0.00084 -0.00237 -0.00374
Co6 0.04316 -0.01681 0.02371
Co7 -0.00092 0.00634 -0.00380
Co8 -0.00070 0.00467 -0.00424
Co9 -0.01679 0.03455 0.03338
Co10 0.00025 0.00046 0.00069

F22 moved by -0.00156 -0.00264 -0.01468; energy -89503.857503
F1 -0.00053 0.00316 0.00338
F2 0.00034 -0.00068 0.00116
F3 -0.00009 -0.00078 -0.00090
F4 0.00140 -0.00178 -0.00059
F5 -0.00067 -0.00061 0.00033
F6 0.00156 0.00045 -0.00259
F7 -0.00059 0.00025 -0.00075
F8 0.00032 -0.00013 -0.00005
F9 0.00461 -0.00348 -0.00289
F10 0.00023 0.00069 0.00026
F11 0.00045 0.00341 0.00268
F12 -0.00002 0.00059 -0.00057
F13 -0.00058 -0.00107 0.00074
F14 0.00056 -0.00086 -0.00010
F15 -0.00091 -0.00111 -0.00037
F16 -0.00030 -0.00003 -0.00119
F17 0.00026 0.00027 0.00000
F18 -0.00004 0.00003 0.00003
F19 -0.00133 -0.00523 0.00143
F20 -0.00107 0.00098 -0.00054
F21 0.00376 -0.00184 0.00276
F22 0.02243 0.02392 0.07190
F23 -0.00789 0.00158 -0.01125
F24 -0.00042 0.00090 0.00037
F25 -0.00231 0.00160 -0.00381
F26 -0.00022 -0.00029 -0.00042
F27 -0.00036 0.00020 0.00011
F28 -0.00032 0.00011 -0.00039
F29 -0.00017 0.00044 0.00317
F30 0.01095 0.00019 -0.01503
F31 -0.00100 -0.00750 0.00114
F32 0.00100 -0.00024 0.00058
F33 -0.00100 0.00235 0.00488
F34 0.00280 0.00119 -0.00707
F35 0.00046 0.00095 -0.00007
F36 -0.00105 0.00067 -0.00132
F37 0.00056 -0.00065 -0.00091
F38 0.00073 0.00038 -0.00087
F39 -0.00376 0.00567 0.00437
F40 0.00007 0.00006 -0.00161
V1 -0.00022 -0.00119 0.00407
V2 0.00030 -0.00065 0.00204
Co1 -0.00040 0.00237 -0.00428
Co2 -0.00004 0.00345 0.00034
Co3 0.00047 -0.00248 0.00031
Co4 0.00033 0.00250 -0.00660
Co5 -0.00256 0.00380 0.00523
Co6 -0.04314 0.01775 -0.02053
Co7 0.00148 -0.00631 0.00326
Co8 0.00086 -0.00607 0.00380
Co9 0.01468 -0.03678 -0.03255
Co10 0.00037 -0.00009 -0.00112

F23 moved by 0.01500 0.00000 -0.00001; energy -89503.857155
F1 0.01469 -0.01875 -0.01615
F2 0.00013 -0.00006 0.00001
F3 -0.00002 -0.00138 -0.00244
F4 0.00024 -0.00024 0.00037
F5 -0.00029 0.00010 0.00039
F6 0.00022 -0.00036 0.00099
F7 -0.00058 0.00008 -0.00012
F8 0.00014 -0.00058 0.00057
F9 -0.00327 0.00192 0.00446
F10 -0.00622 -0.00749 0.00199
F11 0.00464 0.01157 0.00286
F12 -0.00035 -0.00040 0.00025
F13 -0.00046 -0.00042 -0.00063
F14 0.00015 -0.00009 -0.00003
F15 0.00015 0.00048 0.00040
F16 0.00043 0.00032 0.00159
F17 0.00019 0.00037 0.00077
F18 0.00063 -0.00053 0.00201
F19 0.00042 0.00003 -0.00067
F20 0.01072 -0.00196 -0.00299
F21 -0.00008 0.00025 -0.00044
F22 0.00993 -0.00498 0.00663
F23 -0.12266 0.03462 -0.01727
F24 0.00025 -0.00019 0.00057
F25 -0.00027 -0.00020 0.00024
F26 -0.00021 -0.00019 0.00051
F27 -0.00137 0.00031 0.00162
F28 0.00090 0.00075 0.00139
F29 0.00003 -0.00008 0.00044
F30 0.02143 0.01098 -0.00845
F31 0.00107 -0.00165 0.00117
F32 0.00085 -0.00020 -0.00158
F33 0.00055 0.00295 -0.00581
F34 -0.00029 -0.00031 0.00058
F35 -0.00013 -0.00027 0.00038
F36 -0.00006 0.00008 0.00039
F37 -0.00042 0.00024 0.00153
F38 -0.00013 0.00017 0.00027
F39 -0.00016 -0.00045 0.00045
F40 0.00174 0.00042 0.01007
V1 -0.00028 -0.00158 -0.00313
V2 0.00074 0.00038 -0.00509
Co1 0.00073 0.00120 0.00110
Co2 0.00005 -0.00041 -0.00184
Co3 0.00240 -0.00016 0.00501
Co4 -0.00521 0.00237 0.00294
Co5 -0.00032 0.00125 -0.00289
Co6 0.01334 -0.01262 -0.02087
Co7 0.00008 0.00089 -0.00203
Co8 0.06188 -0.01758 0.03618
Co9 -0.00638 0.00098 0.00551
Co10 0.00040 0.00048 -0.00123

F23 moved by -0.01500 0.00000 0.00001; energy -89503.857193
F1 -0.01472 0.01822 0.01699
F2 -0.00050 0.00013 0.00051
F3 -0.00057 0.00061 0.00036
F4 0.00117 -0.00115 -0.00068
F5 -0.00033 -0.00006 0.00009
F6 0.00113 0.00027 -0.00149
F7 -0.00057 0.00011 -0.00058
F8 0.00035 -0.00001 0.00000
F9 0.00309 -0.00277 -0.00731
F10 0.00528 0.00634 -0.00089
F11 -0.00460 -0.01155 -0.00208
F12 0.00006 0.00076 -0.00009
F13 0.00023 0.00028 0.00007
F14 0.00023 -0.00051 -0.00042
F15 -0.00061 -0.00031 -0.00033
F16 -0.00012 -0.00012 -0.00042
F17 0.00026 0.00015 0.00023
F18 -0.00006 0.00012 -0.00015
F19 -0.00060 -0.00077 0.00100
F20 -0.01121 0.00076 0.00262
F21 -0.00083 0.00104 0.00033
F22 -0.00995 0.00450 -0.00843
F23 0.11702 -0.03192 0.01103
F24 -0.00003 0.00022 0.00016
F25 -0.00005 0.00050 -0.00047
F26 -0.00011 0.00007 -0.00042
F27 -0.00050 0.00035 0.00023
F28 -0.00013 0.00012 0.00007
F29 0.00018 0.00025 0.00025
F30 -0.01944 -0.00625 0.00512
F31 -0.00017 0.00296 -0.00035
F32 0.00053 -0.00003 0.00071
F33 -0.00048 -0.00199 0.00571
F34 -0.00046 0.00032 -0.00058
F35 0.00018 0.00030 -0.00016
F36 -0.00086 0.00071 -0.00118
F37 0.00047 -0.00046 -0.00067
F38 0.00027 0.00025 -0.00028
F39 -0.00043 0.00053 -0.00031
F40 -0.00194 -0.00030 -0.00969
V1 0.00015 -0.00079 0.00160
V2 0.00020 -0.00145 0.00161
Co1 -0.00059 -0.00168 -0.00053
Co2 -0.00005 0.00150 0.00024
Co3 -0.00028 -0.00124 -0.00471
Co4 0.00509 -0.00136 -0.00259
Co5 -0.00137 0.00011 0.00433
Co6 -0.01338 0.01420 0.02658
Co7 0.00047 -0.00076 0.00147
Co8 -0.05682 0.01411 -0.03308
Co9 0.00517 -0.00418 -0.00428
Co10 0.00022 -0.00010 0.00082

F23 moved by 0.00000 0.01500 0.00000; energy -89503.857411
F1 -0.01659 0.01133 0.01008
F2 -0.00108 0.00216 0.00052
F3 -0.00089 0.00181 -0.00003
F4 0.00059 -0.00075 0.00019
F5 -0.00001 0.00053 0.00029
F6 0.00039 -0.00032 0.00036
F7 -0.00068 0.00035 -0.00030
F8 0.00026 -0.00022 0.00022
F9 -0.00007 -0.00227 0.00348
F10 -0.00379 0.00955 -0.00641
F11 0.00806 0.01426 0.00636
F12 0.00007 0.00085 -0.00055
F13 0.00106 0.00188 -0.00019
F14 -0.00010 0.00030 -0.00008
F15 -0.00018 -0.00002 0.00034
F16 0.00017 0.00005 0.00055
F17 0.00023 0.00013 0.00066
F18 0.00020 -0.00005 0.00071
F19 -0.00026 -0.00009 0.00189
F20 0.00154 -0.00124 -0.00199
F21 -0.00144 0.00264 -0.00086
F22 0.00091 -0.00305 -0.00143
F23 0.03243 -0.08870 -0.04869
F24 -0.00008 0.00029 0.00023
F25 -0.00057 -0.00057 -0.00037
F26 -0.00022 -0.00022 0.00004
F27 -0.00073 0.00020 0.00060
F28 0.00061 0.00055 0.00116
F29 0.00020 0.00072 -0.00046
F30 0.00595 0.00075 -0.00204
F31 -0.00067 0.00584 -0.00238
F32 0.00078 0.00078 -0.00111
F33 0.00448 0.00095 -0.00813
F34 0.00015 -0.00090 -0.00024
F35 0.00024 0.00029 -0.00008
F36 -0.00043 0.00027 -0.00040
F37 -0.00004 -0.00002 0.00061
F38 -0.00016 0.00024 0.00026
F39 0.00002 0.00058 -0.00219
F40 -0.00051 -0.00398 0.00104
V1 0.00024 -0.00153 -0.00207
V2 0.00038 -0.00022 -0.00127
Co1 0.00008 -0.00706 0.00167
Co2 0.00007 -0.00028 -0.00193
Co3 -0.00069 -0.00478 0.00253
Co4 -0.00106 -0.00470 -0.00241
Co5 -0.00057 0.00315 -0.00108
Co6 -0.00407 0.03581 0.06181
Co7 0.00010 0.00062 0.00126
Co8 -0.02313 0.02961 -0.01716
Co9 -0.00149 -0.00423 0.00660
Co10 0.00032 -0.00127 0.00030

F23 moved by 0.00000 -0.01500 0.00000; energy -89503.857399
F1 0.01681 -0.01154 -0.00908
F2 0.00071 -0.00210 0.00000
F3 0.00029 -0.00255 -0.00203
F4 0.00082 -0.00064 -0.00050
F5 -0.00060 -0.00049 0.00018
F6 0.00096 0.00024 -0.00086
F7 -0.00047 -0.00016 -0.00040
F8 0.00024 -0.00037 0.00033
F9 0.00000 0.00128 -0.00616
F10 0.00319 -0.01110 0.00789
F11 -0.00851 -0.01474 -0.00591
F12 -0.00036 -0.00047 0.00071
F13 -0.00130 -0.00202 -0.00038
F14 0.00048 -0.00090 -0.00038
F15 -0.00027 0.00020 -0.00027
F16 0.00014 0.00013 0.00060
F17 0.00022 0.00038 0.00034
F18 0.00036 -0.00035 0.00113
F19 0.00008 -0.00065 -0.00159
F20 -0.00211 0.00028 0.00152
F21 0.00053 -0.00134 0.00074
F22 -0.00099 0.00278 0.00012
F23 -0.03399 0.08945 0.04781
F24 0.00029 -0.00026 0.00049
F25 0.00024 0.00086 0.00014
F26 -0.00010 0.00011 0.00003
F27 -0.00113 0.00046 0.00124
F28 0.00016 0.00032 0.00030
F29 0.00001 -0.00054 0.00113
F30 -0.00428 0.00349 -0.00110
F31 0.00146 -0.00442 0.00313
F32 0.00061 -0.00101 0.00028
F33 -0.00431 0.00005 0.00802
F34 -0.00089 0.00089 0.00024
F35 -0.00019 -0.00025 0.00029
F36 -0.00049 0.00052 -0.00041
F37 0.00010 -0.00020 0.00023
F38 0.00030 0.00018 -0.00028
F39 -0.00060 -0.00049 0.00230
F40 0.00028 0.00416 -0.00094
V1 -0.00035 -0.00083 0.00057
V2 0.00056 -0.00088 -0.00216
Co1 0.00005 0.00654 -0.00110
Co2 -0.00007 0.00137 0.00036
Co3 0.00290 0.00325 -0.00234
Co4 0.00104 0.00575 0.00277
Co5 -0.00114 -0.00176 0.00254
Co6 0.00463 -0.03405 -0.05854
Co7 0.00045 -0.00048 -0.00178
Co8 0.02370 -0.03075 0.01690
Co9 0.00023 0.00106 -0.00552
Co10 0.00029 0.00163 -0.00067

F23 moved by 0.00156 0.00264 0.01468; energy -89503.856300
F1 -0.01872 0.01070 -0.00676
F2 -0.00090 0.00145 -0.00039
F3 0.00066 -0.00252 -0.00511
F4 -0.00058 0.00064 0.00161
F5 -0.00016 0.00042 0.00086
F6 -0.00102 -0.00123 0.00425
F7 -0.00069 0.00026 0.00051
F8 -0.00006 -0.00117 0.00124
F9 -0.00070 0.00413 0.01069
F10 -0.00318 -0.01558 0.00142
F11 0.01091 0.02119 -0.00315
F12 -0.00058 -0.00133 0.00001
F13 0.00059 0.00146 -0.00114
F14 -0.00005 0.00053 0.00054
F15 0.00087 0.00115 0.00136
F16 0.00118 0.00093 0.00441
F17 0.00010 0.00058 0.00160
F18 0.00148 -0.00126 0.00467
F19 -0.00001 0.00114 0.00072
F20 0.00519 -0.01073 -0.00223
F21 0.00033 -0.00040 -0.00225
F22 0.01735 -0.01015 0.01018
F23 -0.02243 -0.05566 -0.22544
F24 0.00053 -0.00063 0.00113
F25 -0.00107 -0.00112 0.00166
F26 -0.00015 -0.00005 0.00140
F27 -0.00236 0.00038 0.00315
F28 0.00206 0.00141 0.00318
F29 0.00013 -0.00042 0.00017
F30 0.01025 0.01212 -0.01761
F31 0.00077 -0.00010 -0.00134
F32 -0.00038 0.00067 -0.00616
F33 -0.01864 -0.01818 0.00848
F34 0.00035 -0.00103 0.00164
F35 -0.00048 -0.00084 0.00106
F36 0.00150 -0.00074 0.00252
F37 -0.00152 0.00112 0.00439
F38 -0.00109 0.00006 0.00153
F39 -0.00119 -0.00180 0.00098
F40 0.00777 0.00265 0.01540
V1 -0.00007 -0.00276 -0.01051
V2 0.00045 0.00190 -0.01338
Co1 -0.00068 -0.00070 0.00595
Co2 0.00036 -0.00265 -0.00533
Co3 0.00465 0.00924 0.01258
Co4 -0.00319 -0.00633 0.00400
Co5 0.00009 0.00253 -0.01115
Co6 0.00130 0.05104 0.15773
Co7 0.00040 0.00276 -0.00627
Co8 0.00879 0.00017 0.02993
Co9 0.00130 0.00592 0.02110
Co10 0.00053 0.00086 -0.00387

F23 moved by -0.00156 -0.00264 -0.01468; energy -89503.856245
F1 0.01864 -0.01083 0.00840
F2 0.00054 -0.00139 0.00094
F3 -0.00125 0.00178 0.00307
F4 0.00205 -0.00208 -0.00196
F5 -0.00047 -0.00039 -0.00038
F6 0.00241 0.00118 -0.00484
F7 -0.00047 -0.00006 -0.00121
F8 0.00056 0.00058 -0.00069
F9 0.00082 -0.00500 -0.01426
F10 0.00240 0.01441 -0.00036
F11 -0.01100 -0.02122 0.00416
F12 0.00030 0.00172 0.00012
F13 -0.00083 -0.00161 0.00061
F14 0.00044 -0.00116 -0.00099
F15 -0.00137 -0.00101 -0.00131
F16 -0.00089 -0.00075 -0.00328
F17 0.00036 -0.00006 -0.00062
F18 -0.00092 0.00086 -0.00285
F19 -0.00018 -0.00193 -0.00031
F20 -0.00566 0.00978 0.00165
F21 -0.00126 0.00170 0.00218
F22 -0.01816 0.01004 -0.01191
F23 0.01862 0.06353 0.23941
F24 -0.00032 0.00067 -0.00040
F25 0.00078 0.00146 -0.00190
F26 -0.00017 -0.00007 -0.00134
F27 0.00051 0.00027 -0.00134
F28 -0.00131 -0.00055 -0.00175
F29 0.00007 0.00060 0.00058
F30 -0.00873 -0.00793 0.01455
F31 0.00010 0.00134 0.00222
F32 0.00178 -0.00089 0.00535
F33 0.01910 0.01933 -0.00893
F34 -0.00113 0.00109 -0.00165
F35 0.00054 0.00090 -0.00085
F36 -0.00244 0.00153 -0.00335
F37 0.00159 -0.00136 -0.00359
F38 0.00126 0.00036 -0.00157
F39 0.00063 0.00192 -0.00085
F40 -0.00778 -0.00238 -0.01485
V1 -0.00007 0.00038 0.00912
V2 0.00048 -0.00296 0.01005
Co1 0.00086 0.00024 -0.00551
Co2 -0.00036 0.00383 0.00376
Co3 -0.00252 -0.01088 -0.01232
Co4 0.00306 0.00737 -0.00387
Co5 -0.00182 -0.00129 0.01288
Co6 -0.00011 -0.05608 -0.16942
Co7 0.00016 -0.00270 0.00577
Co8 -0.00642 -0.00260 -0.02945
Co9 -0.00250 -0.00917 -0.02040
Co10 0.00009 -0.00047 0.00346

F24 moved by 0.01500 0.00000 -0.00001; energy -89503.856852
F1 0.00034 -0.00081 0.00064
F2 0.00102 -0.00052 -0.00007
F3 -0.00049 -0.00054 -0.00195
F4 0.00275 -0.00441 -0.00032
F5 -0.00424 0.00056 0.00093
F6 0.00013 -0.00001 -0.00068
F7 -0.00213 0.00100 -0.00083
F8 0.00117 0.00126 0.00046
F9 -0.00039 -0.00168 -0.00018
F10 -0.00052 -0.00089 0.00073
F11 -0.00049 -0.00075 0.00047
F12 -0.00012 0.00038 -0.00008
F13 -0.00074 -0.00089 -0.00080
F14 0.00733 -0.00934 -0.00137
F15 -0.00225 -0.00382 0.00042
F16 0.00276 -0.00744 -0.01022
F17 0.00007 -0.00125 0.00006
F18 0.00458 -0.00900 0.01310
F19 0.00041 -0.00153 -0.00064
F20 -0.00005 -0.00080 -0.00011
F21 -0.00285 0.00260 -0.00066
F22 0.00044 -0.00086 -0.00012
F23 -0.00035 0.00020 -0.00048
F24 -0.16360 0.11480 -0.00132
F25 -0.00354 -0.01149 0.00285
F26 -0.00006 -0.00146 0.00058
F27 -0.00107 0.00041 0.00193
F28 -0.00066 -0.00012 -0.00032
F29 0.00359 -0.00237 -0.01826
F30 0.00087 0.00185 -0.00066
F31 0.00261 0.00253 0.00089
F32 0.00057 -0.00027 -0.00089
F33 -0.00073 0.00027 0.00035
F34 0.00991 -0.00263 -0.00010
F35 0.05116 0.01828 -0.00021
F36 0.00080 -0.00015 0.00056
F37 0.00063 -0.00043 0.00110
F38 0.00028 0.00032 -0.00109
F39 0.00221 -0.00064 0.01541
F40 -0.00014 -0.00021 0.00021
V1 0.00485 0.00129 0.00644
V2 -0.00519 0.00064 -0.00847
Co1 -0.00010 -0.00012 0.00722
Co2 -0.00437 0.00811 -0.00342
Co3 0.00110 -0.00032 0.00043
Co4 -0.00011 0.00244 0.00171
Co5 0.00210 0.00903 0.00288
Co6 0.00021 0.00223 0.00040
Co7 0.05227 -0.04176 0.01674
Co8 0.00009 0.00036 -0.00083
Co9 0.00014 -0.00177 -0.00598
Co10 0.03979 -0.06025 -0.01648

F24 moved by -0.01500 0.00000 0.00001; energy -89503.856871
F1 -0.00052 0.00072 0.00068
F2 -0.00139 0.00059 0.00060
F3 -0.00011 -0.00020 -0.00010
F4 -0.00131 0.00299 0.00001
F5 0.00346 -0.00079 -0.00052
F6 0.00123 -0.00004 0.00016
F7 0.00095 -0.00073 0.00021
F8 -0.00067 -0.00186 0.00009
F9 0.00029 0.00082 -0.00252
F10 -0.00027 -0.00031 0.00045
F11 0.00038 0.00078 0.00036
F12 -0.00017 -0.00001 0.00024
F13 0.00051 0.00075 0.00023
F14 -0.00717 0.00887 0.00094
F15 0.00177 0.00397 -0.00036
F16 -0.00243 0.00749 0.01116
F17 0.00037 0.00177 0.00093
F18 -0.00393 0.00862 -0.01134
F19 -0.00060 0.00077 0.00095
F20 -0.00044 -0.00018 -0.00038
F21 0.00192 -0.00128 0.00055
F22 -0.00064 0.00058 -0.00132
F23 -0.00063 0.00057 -0.00139
F24 0.15949 -0.11480 -0.00136
F25 0.00313 0.01169 -0.00304
F26 -0.00026 0.00135 -0.00050
F27 -0.00079 0.00024 -0.00009
F28 0.00142 0.00098 0.00178
F29 -0.00332 0.00255 0.01902
F30 0.00078 0.00247 -0.00249
F31 -0.00174 -0.00122 -0.00006
F32 0.00081 0.00003 0.00005
F33 0.00092 0.00079 -0.00048
F34 -0.01056 0.00243 0.00015
F35 -0.05104 -0.01773 0.00044
F36 -0.00172 0.00094 -0.00136
F37 -0.00058 0.00020 -0.00026
F38 -0.00014 0.00011 0.00106
F39 -0.00283 0.00076 -0.01511
F40 -0.00008 0.00037 -0.00007
V1 -0.00487 -0.00374 -0.00791
V2 0.00614 -0.00172 0.00504
Co1 0.00025 -0.00039 -0.00665
Co2 0.00449 -0.00693 0.00183
Co3 0.00109 -0.00115 -0.00021
Co4 0.00003 -0.00138 -0.00135
Co5 -0.00382 -0.00764 -0.00135
Co6 0.00036 -0.00124 0.00387
Co7 -0.04562 0.03757 -0.01535
Co8 0.00017 -0.00184 0.00035
Co9 -0.00139 -0.00147 0.00700
Co10 -0.04090 0.06491 0.01741

F24 moved by 0.00000 0.01500 0.00000; energy -89503.856700
F1 -0.00076 0.00108 0.00069
F2 -0.00092 0.00025 0.00111
F3 -0.00017 -0.00021 0.00003
F4 -0.00316 0.00641 -0.00013
F5 0.01270 0.02406 0.00614
F6 0.00114 0.00372 0.00224
F7 -0.00030 -0.00004 0.00317
F8 -0.00101 -0.00261 -0.00024
F9 0.00040 0.00155 -0.00323
F10 -0.00026 -0.00025 0.00036
F11 0.00062 0.00109 0.00040
F12 -0.00018 -0.00020 0.00032
F13 0.00032 0.00058 0.00074
F14 -0.00908 0.00899 0.00177
F15 0.00384 0.00739 -0.00061
F16 -0.00365 0.00633 0.01155
F17 -0.00027 0.00303 0.00101
F18 -0.00957 0.01216 -0.01837
F19 -0.00054 0.00187 0.00247
F20 -0.00050 -0.00009 -0.00045
F21 0.00177 -0.00141 0.00046
F22 -0.00057 0.00047 -0.00168
F23 -0.00070 0.00066 -0.00162
F24 0.11737 -0.18437 -0.03203
F25 -0.00058 0.02132 -0.00674
F26 -0.00012 0.00235 -0.00092
F27 -0.00043 0.00016 -0.00073
F28 0.00172 0.00121 0.00244
F29 -0.00478 -0.00080 0.01566
F30 0.00080 0.00246 -0.00248
F31 -0.00165 -0.00136 0.00011
F32 0.00091 0.00002 0.00034
F33 0.00069 0.00079 -0.00112
F34 -0.00286 0.00713 -0.00216
F35 -0.01782 -0.01471 0.00075
F36 -0.00234 0.00120 -0.00202
F37 0.00001 0.00047 -0.00163
F38 -0.00084 0.00007 0.00166
F39 -0.00101 -0.00229 -0.00965
F40 -0.00007 0.00057 -0.00009
V1 -0.00202 -0.00642 -0.01209
V2 0.00745 -0.00242 0.00942
Co1 0.00011 0.00084 -0.00625
Co2 0.00074 -0.01700 0.00462
Co3 0.00103 -0.00107 -0.00033
Co4 -0.00008 -0.00182 -0.00302
Co5 -0.00533 -0.01889 -0.00091
Co6 0.00021 -0.00217 0.00493
Co7 -0.01343 0.02748 -0.00376
Co8 0.00027 -0.00229 0.00053
Co9 -0.00070 -0.00026 0.00668
Co10 -0.06642 0.11497 0.03261

F24 moved by 0.00000 -0.01500 0.00000; energy -89503.856737
F1 0.00058 -0.00116 0.00063
F2 0.00058 -0.00022 -0.00057
F3 -0.00043 -0.00054 -0.00209
F4 0.00455 -0.00779 -0.00020
F5 -0.01299 -0.02329 -0.00538
F6 0.00021 -0.00385 -0.00285
F7 -0.00088 0.00034 -0.00381
F8 0.00150 0.00198 0.00081
F9 -0.00051 -0.00238 0.00055
F10 -0.00053 -0.00095 0.00082
F11 -0.00073 -0.00106 0.00044
F12 -0.00010 0.00057 -0.00016
F13 -0.00057 -0.00075 -0.00129
F14 0.00930 -0.00920 -0.00242
F15 -0.00427 -0.00716 0.00066
F16 0.00405 -0.00618 -0.01058
F17 0.00071 -0.00249 -0.00003
F18 0.00982 -0.01219 0.01999
F19 0.00036 -0.00261 -0.00209
F20 0.00000 -0.00089 -0.00004
F21 -0.00270 0.00271 -0.00058
F22 0.00036 -0.00072 0.00024
F23 -0.00028 0.00012 -0.00025
F24 -0.11218 0.17689 0.02933
F25 0.00023 -0.02169 0.00679
F26 -0.00021 -0.00246 0.00098
F27 -0.00143 0.00048 0.00257
F28 -0.00095 -0.00034 -0.00098
F29 0.00515 0.00066 -0.01512
F30 0.00085 0.00188 -0.00069
F31 0.00251 0.00266 0.00070
F32 0.00047 -0.00026 -0.00117
F33 -0.00047 0.00030 0.00099
F34 0.00202 -0.00702 0.00222
F35 0.01789 0.01452 -0.00055
F36 0.00140 -0.00041 0.00121
F37 0.00006 -0.00073 0.00241
F38 0.00099 0.00035 -0.00168
F39 0.00032 0.00250 0.00959
F40 -0.00015 -0.00040 0.00022
V1 0.00195 0.00390 0.01062
V2 -0.00649 0.00144 -0.01280
Co1 0.00004 -0.00127 0.00683
Co2 -0.00069 0.01798 -0.00608
Co3 0.00115 -0.00039 0.00054
Co4 -0.00001 0.00290 0.00329
Co5 0.00374 0.02018 0.00239
Co6 0.00037 0.00311 -0.00067
Co7 0.01614 -0.02814 0.00368
Co8 -0.00002 0.00078 -0.00100
Co9 -0.00057 -0.00306 -0.00557
Co10 0.05985 -0.10660 -0.02988

F24 moved by 0.00156 0.00264 0.01468; energy -89503.857501
F1 -0.00018 0.00023 0.00122
F2 -0.00124 0.00119 0.00047
F3 -0.00045 0.00046 0.00058
F4 -0.00009 0.00043 -0.00096
F5 0.00487 0.01188 0.00005
F6 0.00167 0.00307 -0.00156
F7 -0.00194 0.00611 0.00883
F8 0.00004 -0.00145 0.00045
F9 0.00010 -0.00014 -0.00253
F10 -0.00036 -0.00057 0.00109
F11 0.00011 0.00018 0.00098
F12 -0.00026 -0.00021 0.00129
F13 0.00050 0.00089 0.00012
F14 -0.00241 0.00289 -0.00399
F15 0.00059 0.00165 -0.00087
F16 -0.00440 0.00418 0.00150
F17 -0.00025 0.00236 0.00031
F18 0.00162 -0.00433 0.00389
F19 0.00001 0.00018 -0.00022
F20 -0.00023 -0.00045 0.00022
F21 0.00038 0.00014 0.00089
F22 0.00032 -0.00084 -0.00074
F23 -0.00031 0.00029 -0.00024
F24 0.00388 -0.05010 -0.06946
F25 -0.00005 -0.00252 -0.00209
F26 -0.00015 -0.00045 -0.00006
F27 -0.00097 0.00017 0.00143
F28 0.00124 0.00131 0.00183
F29 -0.00658 0.00340 0.01626
F30 0.00056 0.00125 -0.00026
F31 0.00025 0.00026 0.00124
F32 0.00099 0.00007 0.00064
F33 -0.00040 -0.00037 -0.00010
F34 0.00016 -0.00124 -0.00419
F35 0.00177 -0.00134 -0.00382
F36 0.00010 0.00007 0.00003
F37 0.00105 -0.00113 -0.00216
F38 -0.00075 0.00024 0.00089
F39 0.00630 -0.00336 0.00826
F40 -0.00022 0.00041 0.00112
V1 0.00144 -0.00972 -0.00473
V2 -0.00165 0.00274 -0.00339
Co1 0.00025 -0.00234 -0.00594
Co2 -0.00047 -0.00338 0.00495
Co3 0.00110 -0.00119 -0.00268
Co4 -0.00019 -0.00123 -0.00131
Co5 -0.00134 -0.00281 0.00559
Co6 0.00025 0.00119 0.00195
Co7 0.02667 -0.01039 0.02615
Co8 0.00025 -0.00049 -0.00269
Co9 -0.00025 0.00111 -0.00259
Co10 -0.03133 0.05178 0.02432

F24 moved by -0.00156 -0.00264 -0.01468; energy -89503.857485
F1 0.00001 -0.00031 0.00009
F2 0.00089 -0.00115 0.00006
F3 -0.00015 -0.00122 -0.00265
F4 0.00150 -0.00180 0.00065
F5 -0.00552 -0.01173 0.00037
F6 -0.00032 -0.00321 0.00103
F7 0.00082 -0.00611 -0.01002
F8 0.00049 0.00088 0.00013
F9 -0.00019 -0.00069 -0.00016
F10 -0.00043 -0.00063 0.00008
F11 -0.00023 -0.00015 -0.00014
F12 -0.00002 0.00058 -0.00114
F13 -0.00074 -0.00106 -0.00068
F14 0.00247 -0.00310 0.00382
F15 -0.00105 -0.00146 0.00093
F16 0.00480 -0.00406 -0.00034
F17 0.00072 -0.00189 0.00068
F18 -0.00090 0.00365 -0.00166
F19 -0.00021 -0.00092 0.00058
F20 -0.00026 -0.00053 -0.00071
F21 -0.00132 0.00119 -0.00101
F22 -0.00052 0.00057 -0.00070
F23 -0.00067 0.00049 -0.00163
F24 -0.00287 0.04952 0.07132
F25 -0.00028 0.00289 0.00183
F26 -0.00016 0.00030 0.00014
F27 -0.00089 0.00048 0.00043
F28 -0.00049 -0.00046 -0.00039
F29 0.00646 -0.00282 -0.01556
F30 0.00109 0.00309 -0.00290
F31 0.00064 0.00106 -0.00041
F32 0.00040 -0.00030 -0.00149
F33 0.00059 0.00144 -0.00004
F34 -0.00086 0.00125 0.00418
F35 -0.00170 0.00140 0.00404
F36 -0.00099 0.00071 -0.00082
F37 -0.00097 0.00088 0.00295
F38 0.00092 0.00018 -0.00092
F39 -0.00660 0.00337 -0.00783
F40 0.00000 -0.00025 -0.00099
V1 -0.00161 0.00749 0.00328
V2 0.00238 -0.00375 -0.00018
Co1 -0.00015 0.00190 0.00663
Co2 0.00064 0.00442 -0.00644
Co3 0.00108 -0.00028 0.00290
Co4 0.00012 0.00232 0.00162
Co5 -0.00037 0.00415 -0.00418
Co6 0.00032 -0.00022 0.00232
Co7 -0.02639 0.01047 -0.02723
Co8 0.00000 -0.00100 0.00221
Co9 -0.00100 -0.00438 0.00359
Co10 0.03153 -0.05118 -0.02571

F25 moved by 0.01500 0.00000 -0.00001; energy -89503.856896
F1 -0.00052 0.00002 0.00010
F2 -0.00070 0.00118 0.00029
F3 -0.00037 0.00014 -0.00068
F4 -0.00353 0.01153 0.00375
F5 0.00148 0.00337 -0.00012
F6 -0.00042 -0.00262 0.01431
F7 -0.00132 -0.00065 -0.00053
F8 0.00050 0.00096 -0.00011
F9 0.00646 0.00357 -0.01269
F10 -0.00036 -0.00051 0.00048
F11 0.00040 0.00060 -0.00021
F12 -0.00015 0.00030 -0.00001
F13 0.00028 0.00092 -0.00052
F14 -0.00153 0.00314 -0.00009
F15 0.01023 0.00271 -0.00020
F16 0.00009 0.00048 -0.02028
F17 -0.00034 -0.00115 0.00089
F18 0.00025 0.00118 -0.00047
F19 -0.00017 -0.00043 -0.00125
F20 -0.00025 -0.00047 -0.00034
F21 -0.00098 0.00101 0.00041
F22 0.00284 -0.00214 0.00149
F23 -0.00060 -0.00002 -0.00180
F24 -0.00316 -0.00051 0.00093
F25 -0.15602 -0.10627 -0.00137
F26 0.00013 0.00109 0.00045
F27 -0.00108 0.00052 0.00092
F28 -0.00088 -0.00008 0.00073
F29 0.00025 0.00067 0.00148
F30 0.00081 0.00162 -0.00085
F31 0.00157 0.00113 0.00140
F32 0.00064 0.00018 -0.00064
F33 -0.00114 -0.00247 -0.00503
F34 0.04928 -0.01688 -0.00143
F35 0.00730 0.00878 -0.00203
F36 -0.00061 0.00059 -0.00040
F37 -0.00087 0.00139 0.00185
F38 -0.00103 -0.00031 -0.00050
F39 -0.00037 0.00620 0.01422
F40 -0.00016 0.00001 0.00003
V1 0.01180 0.00529 0.00065
V2 0.00129 -0.00400 -0.00175
Co1 -0.00019 -0.00247 -0.00053
Co2 0.00300 -0.00710 0.00180
Co3 0.00120 -0.00139 0.00051
Co4 0.00009 -0.00152 0.00137
Co5 0.04755 0.03706 0.02176
Co6 -0.00234 0.00398 0.00827
Co7 0.03338 0.05620 -0.01697
Co8 0.00062 -0.00030 0.00019
Co9 0.00151 0.00225 -0.00565
Co10 -0.00387 -0.00674 -0.00189

F25 moved by -0.01500 0.00000 0.00001; energy -89503.856877
F1 0.00034 -0.00010 0.00122
F2 0.00033 -0.00111 0.00023
F3 -0.00021 -0.00090 -0.00139
F4 0.00507 -0.01304 -0.00410
F5 -0.00212 -0.00335 0.00060
F6 0.00187 0.00259 -0.01495
F7 0.00018 0.00084 -0.00016
F8 0.00000 -0.00154 0.00066
F9 -0.00664 -0.00453 0.01022
F10 -0.00043 -0.00069 0.00069
F11 -0.00051 -0.00057 0.00105
F12 -0.00014 0.00007 0.00017
F13 -0.00051 -0.00107 -0.00004
F14 0.00194 -0.00375 -0.00035
F15 -0.01078 -0.00272 0.00023
F16 0.00002 -0.00032 0.02151
F17 0.00079 0.00167 0.00010
F18 0.00031 -0.00158 0.00231
F19 -0.00002 -0.00029 0.00159
F20 -0.00024 -0.00050 -0.00016
F21 0.00007 0.00029 -0.00052
F22 -0.00306 0.00188 -0.00289
F23 -0.00038 0.00079 -0.00007
F24 0.00353 0.00030 -0.00016
F25 0.16037 0.10675 0.00486
F26 -0.00045 -0.00119 -0.00037
F27 -0.00077 0.00014 0.00092
F28 0.00165 0.00095 0.00073
F29 -0.00004 -0.00050 -0.00078
F30 0.00084 0.00271 -0.00231
F31 -0.00071 0.00017 -0.00058
F32 0.00075 -0.00042 -0.00020
F33 0.00139 0.00356 0.00490
F34 -0.05013 0.01737 0.00139
F35 -0.00698 -0.00849 0.00237
F36 -0.00031 0.00020 -0.00041
F37 0.00094 -0.00163 -0.00103
F38 0.00119 0.00074 0.00048
F39 -0.00025 -0.00598 -0.01417
F40 -0.00006 0.00015 0.00010
V1 -0.01199 -0.00769 -0.00223
V2 -0.00037 0.00291 -0.00165
Co1 0.00034 0.00199 0.00107
Co2 -0.00299 0.00821 -0.00344
Co3 0.00098 -0.00007 -0.00029
Co4 -0.00017 0.00256 -0.00103
Co5 -0.05539 -0.03981 -0.02293
Co6 0.00288 -0.00307 -0.00402
Co7 -0.03135 -0.05235 0.01522
Co8 -0.00036 -0.00120 -0.00065
Co9 -0.00274 -0.00548 0.00674
Co10 0.00434 0.00717 0.00150

F25 moved by 0.00000 0.01500 0.00000; energy -89503.856748
F1 -0.00039 -0.00021 -0.00039
F2 -0.00146 0.00244 0.00022
F3 -0.00040 0.00044 -0.00045
F4 0.00099 0.02163 0.00768
F5 0.00307 0.00630 -0.00001
F6 -0.00162 -0.00536 0.00913
F7 -0.00105 -0.00145 -0.00075
F8 0.00057 0.00150 -0.00030
F9 0.00739 0.00256 -0.01276
F10 -0.00036 -0.00049 0.00035
F11 0.00022 0.00074 -0.00060
F12 -0.00016 0.00038 -0.00017
F13 0.00093 0.00186 -0.00061
F14 -0.00330 0.00601 0.00018
F15 0.00315 0.00648 0.00294
F16 0.00089 -0.00435 -0.01872
F17 -0.00001 -0.00224 0.00117
F18 -0.00040 0.00247 -0.00210
F19 -0.00076 0.00426 -0.00458
F20 -0.00025 -0.00051 -0.00046
F21 -0.00096 0.00114 0.00077
F22 0.00136 -0.00352 -0.00176
F23 -0.00084 -0.00032 -0.00210
F24 -0.01164 0.02183 -0.00515
F25 -0.10914 -0.17800 0.02654
F26 0.00027 0.00184 0.00068
F27 -0.00115 0.00063 0.00080
F28 -0.00070 -0.00017 0.00055
F29 -0.00013 0.00146 0.00342
F30 0.00092 0.00112 -0.00041
F31 0.00191 0.00121 0.00183
F32 0.00047 0.00049 -0.00118
F33 -0.00301 -0.00342 0.00043
F34 0.01645 -0.01392 -0.00063
F35 0.00894 0.00864 -0.00285
F36 -0.00083 0.00075 -0.00051
F37 -0.00126 0.00230 0.00259
F38 -0.00091 -0.00037 -0.00055
F39 0.00285 0.00999 0.02219
F40 -0.00017 -0.00006 -0.00007
V1 0.00985 0.00743 0.00079
V2 0.00226 -0.00616 -0.00113
Co1 -0.00001 -0.00430 -0.00188
Co2 0.00451 -0.01750 0.00124
Co3 0.00143 -0.00172 0.00105
Co4 -0.00022 -0.00412 0.00438
Co5 0.01141 0.02734 0.00296
Co6 -0.00083 0.00579 0.00998
Co7 0.06116 0.10955 -0.03002
Co8 0.00078 0.00018 0.00069
Co9 0.00042 0.00555 -0.00806
Co10 -0.00024 -0.01605 -0.00442

F25 moved by 0.00000 -0.01500 0.00000; energy -89503.856782
F1 0.00020 0.00014 0.00171
F2 0.00109 -0.00237 0.00032
F3 -0.00019 -0.00120 -0.00160
F4 0.00042 -0.02370 -0.00829
F5 -0.00366 -0.00623 0.00050
F6 0.00309 0.00539 -0.00958
F7 -0.00005 0.00159 0.00006
F8 -0.00008 -0.00209 0.00085
F9 -0.00762 -0.00348 0.01019
F10 -0.00044 -0.00070 0.00082
F11 -0.00032 -0.00069 0.00144
F12 -0.00013 -0.00002 0.00033
F13 -0.00116 -0.00200 0.00006
F14 0.00365 -0.00654 -0.00062
F15 -0.00355 -0.00619 -0.00295
F16 -0.00075 0.00434 0.02040
F17 0.00046 0.00280 -0.00017
F18 0.00094 -0.00284 0.00386
F19 0.00062 -0.00509 0.00500
F20 -0.00025 -0.00046 -0.00004
F21 0.00005 0.00015 -0.00087
F22 -0.00160 0.00326 0.00027
F23 -0.00014 0.00110 0.00021
F24 0.01156 -0.02117 0.00563
F25 0.10389 0.17077 -0.02336
F26 -0.00058 -0.00192 -0.00061
F27 -0.00071 0.00002 0.00102
F28 0.00150 0.00104 0.00094
F29 0.00034 -0.00129 -0.00265
F30 0.00072 0.00320 -0.00275
F31 -0.00106 0.00007 -0.00100
F32 0.00092 -0.00072 0.00035
F33 0.00325 0.00446 -0.00066
F34 -0.01715 0.01369 0.00054
F35 -0.00859 -0.00802 0.00338
F36 -0.00011 0.00005 -0.00031
F37 0.00133 -0.00252 -0.00177
F38 0.00106 0.00079 0.00057
F39 -0.00306 -0.00932 -0.02188
F40 -0.00005 0.00023 0.00020
V1 -0.01014 -0.00985 -0.00255
V2 -0.00130 0.00504 -0.00219
Co1 0.00016 0.00383 0.00237
Co2 -0.00460 0.01848 -0.00282
Co3 0.00075 0.00025 -0.00084
Co4 0.00014 0.00515 -0.00409
Co5 -0.01492 -0.02660 -0.00177
Co6 0.00138 -0.00491 -0.00568
Co7 -0.05391 -0.10178 0.02615
Co8 -0.00051 -0.00169 -0.00115
Co9 -0.00164 -0.00869 0.00910
Co10 0.00076 0.01626 0.00391

F25 moved by 0.00156 0.00264 0.01468; energy -89503.857470
F1 0.00028 -0.00076 0.00117
F2 -0.00025 0.00054 0.00019
F3 -0.00058 0.00030 -0.00021
F4 0.00070 0.01144 0.00108
F5 0.00032 0.00153 -0.00063
F6 0.00584 -0.00023 0.01166
F7 -0.00035 -0.00091 0.00000
F8 0.00013 -0.00052 0.00029
F9 -0.00233 -0.00278 -0.00531
F10 -0.00052 -0.00088 0.00109
F11 -0.00038 -0.00072 0.00095
F12 -0.00025 -0.00024 0.00110
F13 0.00001 0.00021 -0.00052
F14 -0.00047 0.00074 -0.00095
F15 0.00110 0.00412 -0.00271
F16 -0.00534 -0.00538 0.01071
F17 -0.00001 0.00048 0.00110
F18 0.00022 0.00027 0.00010
F19 0.00028 -0.00194 -0.00187
F20 -0.00007 -0.00074 0.00024
F21 -0.00146 0.00186 0.00033
F22 0.00318 -0.00113 0.00278
F23 -0.00021 -0.00003 0.00057
F24 0.00066 -0.00294 -0.00158
F25 -0.03728 -0.01653 -0.07506
F26 0.00010 0.00082 0.00036
F27 -0.00133 0.00045 0.00141
F28 0.00094 0.00068 0.00240
F29 0.00030 0.00079 -0.00142
F30 0.00058 0.00128 0.00038
F31 0.00150 0.00176 0.00113
F32 0.00081 -0.00015 0.00008
F33 -0.00443 0.00131 0.00877
F34 0.00844 -0.00427 -0.00431
F35 0.00083 -0.00002 -0.00423
F36 -0.00019 0.00033 0.00011
F37 -0.00026 0.00044 0.00063
F38 -0.00098 -0.00007 0.00142
F39 0.00264 0.00888 0.00900
F40 -0.00022 0.00042 0.00132
V1 0.00181 0.00039 -0.00899
V2 0.00084 -0.00147 -0.00316
Co1 0.00018 -0.00245 0.00040
Co2 0.00146 -0.00354 0.00431
Co3 0.00120 -0.00039 -0.00212
Co4 -0.00002 0.00105 0.00067
Co5 0.03617 0.02160 0.03297
Co6 0.00069 0.00546 0.00088
Co7 -0.01248 -0.01434 0.02058
Co8 0.00006 0.00016 -0.00337
Co9 -0.00157 -0.00301 -0.00698
Co10 -0.00029 -0.00185 0.00321

F25 moved by -0.00156 -0.00264 -0.01468; energy -89503.857475
F1 -0.00046 0.00067 0.00015
F2 -0.00012 -0.00049 0.00033
F3 -0.00001 -0.00107 -0.00185
F4 0.00075 -0.01307 -0.00141
F5 -0.00093 -0.00148 0.00112
F6 -0.00472 0.00016 -0.01263
F7 -0.00077 0.00109 -0.00068
F8 0.00036 -0.00007 0.00026
F9 0.00222 0.00193 0.00257
F10 -0.00028 -0.00033 0.00009
F11 0.00026 0.00075 -0.00011
F12 -0.00004 0.00061 -0.00094
F13 -0.00025 -0.00036 -0.00004
F14 0.00086 -0.00133 0.00050
F15 -0.00156 -0.00395 0.00283
F16 0.00601 0.00603 -0.00944
F17 0.00048 0.00008 -0.00010
F18 0.00034 -0.00067 0.00172
F19 -0.00046 0.00118 0.00221
F20 -0.00042 -0.00024 -0.00073
F21 0.00056 -0.00057 -0.00045
F22 -0.00329 0.00088 -0.00408
F23 -0.00077 0.00080 -0.00242
F24 -0.00033 0.00283 0.00235
F25 0.03913 0.01815 0.07414
F26 -0.00042 -0.00092 -0.00028
F27 -0.00053 0.00020 0.00042
F28 -0.00013 0.00020 -0.00094
F29 -0.00009 -0.00061 0.00214
F30 0.00107 0.00306 -0.00356
F31 -0.00066 -0.00047 -0.00032
F32 0.00058 -0.00009 -0.00092
F33 0.00447 -0.00014 -0.00854
F34 -0.00924 0.00427 0.00429
F35 -0.00045 0.00049 0.00437
F36 -0.00074 0.00046 -0.00092
F37 0.00032 -0.00066 0.00019
F38 0.00113 0.00050 -0.00143
F39 -0.00301 -0.00853 -0.00928
F40 0.00000 -0.00025 -0.00118
V1 -0.00218 -0.00286 0.00738
V2 0.00010 0.00038 -0.00022
Co1 -0.00003 0.00199 0.00013
Co2 -0.00149 0.00460 -0.00589
Co3 0.00098 -0.00107 0.00234
Co4 -0.00006 0.00003 -0.00035
Co5 -0.03940 -0.02094 -0.03135
Co6 -0.00012 -0.00445 0.00340
Co7 0.01211 0.01314 -0.02029
Co8 0.00019 -0.00167 0.00290
Co9 0.00026 -0.00036 0.00813
Co10 0.00073 0.00221 -0.00365

F26 moved by 0.01500 0.00000 -0.00001; energy -89503.857383
F1 0.00000 -0.00024 0.00065
F2 -0.00023 0.00009 0.00028
F3 -0.00040 -0.00011 -0.00072
F4 0.00306 -0.00041 0.00308
F5 0.00058 0.00033 -0.00064
F6 0.00122 0.00127 0.00033
F7 -0.00092 0.00208 -0.00025
F8 0.01250 0.00812 -0.00504
F9 -0.00018 -0.00044 -0.00075
F10 -0.00080 -0.00105 0.00107
F11 -0.00013 -0.00018 0.00066
F12 -0.00006 0.00038 0.00094
F13 -0.00007 -0.00006 -0.00027
F14 -0.00036 -0.00011 -0.00033
F15 -0.00109 -0.00185 -0.00107
F16 0.00058 0.00092 0.00119
F17 0.00191 0.00224 0.00020
F18 -0.00257 -0.01307 0.00762
F19 0.00005 -0.00058 -0.00007
F20 0.00032 -0.00100 0.00008
F21 -0.00054 0.00078 -0.00005
F22 -0.00011 -0.00014 -0.00066
F23 -0.00054 0.00033 -0.00091
F24 0.00020 0.00006 0.00035
F25 0.00013 0.00058 0.00004
F26 -0.09187 -0.11474 -0.02606
F27 -0.00933 -0.01002 -0.00264
F28 0.00113 0.00119 0.00107
F29 0.00017 0.00016 0.00066
F30 0.00086 0.00218 -0.00167
F31 0.00051 0.00077 0.00044
F32 0.00079 -0.00012 -0.00012
F33 0.00011 0.00056 0.00000
F34 -0.00071 0.00040 0.00022
F35 -0.00016 0.00053 -0.00037
F36 0.01072 0.01305 0.01217
F37 0.02157 0.01360 -0.02046
F38 0.00068 0.00077 -0.00047
F39 -0.00028 0.00018 0.00015
F40 -0.00045 -0.00059 -0.00138
V1 -0.00203 -0.00807 -0.00044
V2 0.05612 0.10003 0.03221
Co1 0.00013 -0.00063 0.00003
Co2 -0.00135 0.00562 0.00436
Co3 0.00098 -0.00070 -0.00161
Co4 -0.00009 0.00070 -0.00008
Co5 0.00031 -0.00104 -0.00248
Co6 0.00036 0.00065 0.00166
Co7 -0.00007 -0.00155 -0.00012
Co8 0.00004 0.00086 0.00031
Co9 -0.00067 -0.00181 0.00045
Co10 -0.00005 0.00008 -0.00161

F26 moved by -0.01500 0.00000 0.00001; energy -89503.857390
F1 -0.00018 0.00015 0.00066
F2 -0.00014 -0.00003 0.00024
F3 -0.00020 -0.00064 -0.00134
F4 -0.00161 -0.00096 -0.00330
F5 -0.00121 -0.00030 0.00112
F6 0.00014 -0.00133 -0.00084
F7 -0.00024 -0.00185 -0.00044
F8 -0.01209 -0.00839 0.00546
F9 0.00009 -0.00041 -0.00196
F10 0.00000 -0.00015 0.00010
F11 0.00002 0.00020 0.00018
F12 -0.00023 -0.00001 -0.00077
F13 -0.00016 -0.00008 -0.00030
F14 0.00075 -0.00050 -0.00013
F15 0.00064 0.00202 0.00116
F16 -0.00026 -0.00071 -0.00002
F17 -0.00145 -0.00161 0.00078
F18 0.00298 0.01276 -0.00586
F19 -0.00023 -0.00017 0.00040
F20 -0.00081 0.00002 -0.00057
F21 -0.00038 0.00052 -0.00006
F22 -0.00009 -0.00013 -0.00079
F23 -0.00044 0.00044 -0.00096
F24 0.00001 -0.00003 0.00037
F25 -0.00045 -0.00027 -0.00028
F26 0.09110 0.11710 0.02633
F27 0.00739 0.01069 0.00446
F28 -0.00035 -0.00031 0.00039
F29 0.00004 0.00002 0.00001
F30 0.00079 0.00215 -0.00150
F31 0.00036 0.00054 0.00039
F32 0.00060 -0.00012 -0.00072
F33 0.00008 0.00050 -0.00013
F34 -0.00004 -0.00040 -0.00023
F35 0.00022 -0.00048 0.00056
F36 -0.01191 -0.01267 -0.01339
F37 -0.02200 -0.01435 0.02182
F38 -0.00052 -0.00034 0.00044
F39 -0.00030 -0.00007 -0.00004
F40 0.00021 0.00074 0.00153
V1 0.00189 0.00559 -0.00106
V2 -0.05367 -0.10315 -0.03585
Co1 0.00002 0.00013 0.00053
Co2 0.00130 -0.00453 -0.00594
Co3 0.00120 -0.00076 0.00183
Co4 0.00000 0.00036 0.00042
Co5 -0.00198 0.00238 0.00392
Co6 0.00021 0.00034 0.00263
Co7 0.00062 0.00166 -0.00037
Co8 0.00022 -0.00235 -0.00077
Co9 -0.00060 -0.00144 0.00058
Co10 0.00067 0.00028 0.00130

F26 moved by 0.00000 0.01500 0.00000; energy -89503.855480
F1 0.00013 -0.00053 0.00069
F2 0.00006 -0.00018 0.00037
F3 -0.00059 0.00028 -0.00030
F4 0.00352 -0.00171 0.00294
F5 -0.00141 -0.00196 -0.00051
F6 0.00264 0.00403 0.00206
F7 -0.00265 0.00705 0.00029
F8 0.00844 0.02954 -0.01305
F9 -0.00026 -0.00037 0.00061
F10 -0.00111 -0.00199 0.00202
F11 -0.00021 -0.00054 0.00120
F12 -0.00016 0.00051 0.00230
F13 -0.00026 -0.00037 -0.00014
F14 0.00153 -0.00277 -0.00105
F15 -0.00435 -0.00191 0.00590
F16 0.00155 0.00301 0.00317
F17 -0.00204 0.00825 -0.00057
F18 -0.01031 0.02384 -0.02519
F19 -0.00015 -0.00106 0.00131
F20 0.00106 -0.00191 0.00077
F21 -0.00089 0.00112 -0.00022
F22 -0.00022 0.00004 -0.00050
F23 -0.00062 0.00022 -0.00089
F24 -0.00130 0.00243 -0.00030
F25 0.00097 0.00202 0.00031
F26 -0.11073 -0.34157 -0.06844
F27 -0.00850 0.01512 0.01610
F28 0.00224 0.00267 0.00135
F29 0.00021 0.00023 -0.00118
F30 0.00095 0.00233 -0.00196
F31 0.00073 0.00108 0.00036
F32 0.00100 -0.00022 0.00059
F33 0.00025 0.00083 0.00010
F34 -0.00162 0.00197 0.00086
F35 0.00155 0.00278 -0.00177
F36 0.01231 -0.00489 0.00938
F37 0.01486 -0.00349 -0.01496
F38 0.00180 0.00199 -0.00122
F39 -0.00025 0.00057 -0.00008
F40 -0.00002 -0.00223 -0.00403
V1 -0.00301 -0.02408 -0.00023
V2 0.09424 0.27640 0.08739
Co1 0.00016 -0.00067 0.00047
Co2 0.00136 0.01267 -0.00099
Co3 0.00092 -0.00042 -0.00439
Co4 -0.00015 0.00170 -0.00142
Co5 -0.00150 -0.00410 -0.00909
Co6 0.00047 0.00062 0.00062
Co7 -0.00004 -0.00690 -0.00005
Co8 -0.00049 0.00400 0.00065
Co9 -0.00070 -0.00264 0.00068
Co10 0.00064 -0.00077 0.01003

F26 moved by 0.00000 -0.01500 0.00000; energy -89503.855356
F1 -0.00031 0.00044 0.00062
F2 -0.00043 0.00025 0.00014
F3 0.00001 -0.00105 -0.00179
F4 -0.00209 0.00024 -0.00329
F5 0.00081 0.00202 0.00097
F6 -0.00124 -0.00404 -0.00249
F7 0.00151 -0.00690 -0.00099
F8 -0.00814 -0.03116 0.01407
F9 0.00017 -0.00049 -0.00335
F10 0.00033 0.00082 -0.00086
F11 0.00010 0.00058 -0.00038
F12 -0.00012 -0.00014 -0.00218
F13 0.00002 0.00023 -0.00043
F14 -0.00117 0.00220 0.00058
F15 0.00386 0.00202 -0.00582
F16 -0.00124 -0.00283 -0.00198
F17 0.00250 -0.00781 0.00159
F18 0.01123 -0.02480 0.02768
F19 -0.00002 0.00032 -0.00102
F20 -0.00157 0.00095 -0.00127
F21 -0.00002 0.00018 0.00011
F22 0.00002 -0.00032 -0.00095
F23 -0.00036 0.00055 -0.00099
F24 0.00151 -0.00238 0.00103
F25 -0.00131 -0.00174 -0.00054
F26 0.12148 0.36654 0.07537
F27 0.00700 -0.01476 -0.01479
F28 -0.00145 -0.00179 0.00010
F29 -0.00001 -0.00003 0.00186
F30 0.00070 0.00201 -0.00120
F31 0.00014 0.00022 0.00047
F32 0.00038 -0.00001 -0.00146
F33 -0.00006 0.00022 -0.00023
F34 0.00089 -0.00200 -0.00086
F35 -0.00149 -0.00273 0.00201
F36 -0.01340 0.00610 -0.01032
F37 -0.01479 0.00357 0.01584
F38 -0.00166 -0.00158 0.00121
F39 -0.00033 -0.00046 0.00020
F40 -0.00020 0.00240 0.00427
V1 0.00287 0.02189 -0.00131
V2 -0.10471 -0.30144 -0.09838
Co1 -0.00002 0.00017 0.00012
Co2 -0.00141 -0.01156 -0.00039
Co3 0.00126 -0.00107 0.00470
Co4 0.00006 -0.00066 0.00181
Co5 -0.00020 0.00561 0.01053
Co6 0.00010 0.00037 0.00369
Co7 0.00061 0.00706 -0.00052
Co8 0.00077 -0.00556 -0.00117
Co9 -0.00057 -0.00060 0.00036
Co10 -0.00002 0.00100 -0.01041

F26 moved by 0.00156 0.00264 0.01468; energy -89503.857199
F1 -0.00003 0.00018 0.00176
F2 -0.00011 0.00000 0.00079
F3 -0.00062 0.00050 0.00025
F4 0.00338 0.00083 0.00419
F5 -0.00095 -0.00091 0.00066
F6 0.00217 0.00237 -0.00123
F7 -0.00127 0.00285 -0.00058
F8 0.00934 0.02213 -0.00254
F9 -0.00022 -0.00017 0.00090
F10 -0.00030 -0.00066 0.00168
F11 0.00002 -0.00020 0.00150
F12 -0.00014 0.00050 0.00155
F13 -0.00013 -0.00014 0.00027
F14 0.00074 -0.00134 0.00013
F15 -0.00353 0.00158 0.00622
F16 0.00030 0.00087 -0.00010
F17 -0.00031 0.00295 -0.00053
F18 0.00143 -0.01833 0.00137
F19 -0.00032 -0.00059 0.00257
F20 -0.00013 -0.00057 0.00072
F21 -0.00045 0.00066 0.00027
F22 -0.00012 -0.00006 -0.00022
F23 -0.00006 0.00036 0.00040
F24 0.00039 -0.00049 0.00025
F25 0.00047 0.00117 0.00014
F26 -0.05499 -0.14258 -0.08774
F27 -0.00466 0.01859 0.00842
F28 0.00038 0.00082 0.00023
F29 0.00004 0.00004 0.00165
F30 0.00049 0.00132 -0.00042
F31 0.00041 0.00062 0.00073
F32 0.00112 -0.00011 0.00103
F33 0.00018 0.00056 0.00041
F34 -0.00095 0.00109 0.00037
F35 -0.00018 0.00001 -0.00048
F36 0.01475 0.01160 0.00761
F37 -0.01029 -0.01204 -0.00226
F38 0.00123 0.00107 -0.00101
F39 -0.00034 0.00006 0.00103
F40 -0.00041 -0.00096 0.00442
V1 -0.00136 -0.00942 0.00350
V2 0.04342 0.11715 0.06773
Co1 0.00016 -0.00067 -0.00197
Co2 0.00179 0.00439 -0.00498
Co3 0.00078 -0.00178 -0.00402
Co4 0.00002 0.00083 -0.00321
Co5 -0.00137 -0.00464 -0.00382
Co6 0.00033 0.00017 -0.00103
Co7 -0.00004 -0.00167 0.00030
Co8 0.00011 0.00049 -0.00409
Co9 -0.00055 -0.00122 -0.00148
Co10 0.00036 0.00284 -0.00136

F26 moved by -0.00156 -0.00264 -0.01468; energy -89503.857201
F1 -0.00014 -0.00026 -0.00043
F2 -0.00026 0.00006 -0.00027
F3 0.00003 -0.00125 -0.00231
F4 -0.00183 -0.00217 -0.00432
F5 0.00033 0.00094 -0.00020
F6 -0.00079 -0.00241 0.00070
F7 0.00012 -0.00265 -0.00012
F8 -0.00890 -0.02284 0.00277
F9 0.00012 -0.00068 -0.00359
F10 -0.00048 -0.00053 -0.00050
F11 -0.00013 0.00023 -0.00066
F12 -0.00015 -0.00013 -0.00140
F13 -0.00011 -0.00001 -0.00083
F14 -0.00034 0.00072 -0.00059
F15 0.00291 -0.00132 -0.00590
F16 0.00000 -0.00068 0.00125
F17 0.00077 -0.00244 0.00152
F18 -0.00086 0.01787 0.00027
F19 0.00014 -0.00016 -0.00223
F20 -0.00038 -0.00039 -0.00121
F21 -0.00047 0.00064 -0.00037
F22 -0.00008 -0.00022 -0.00122
F23 -0.00091 0.00042 -0.00226
F24 -0.00018 0.00052 0.00047
F25 -0.00079 -0.00085 -0.00037
F26 0.05615 0.14650 0.08644
F27 0.00299 -0.01849 -0.00673
F28 0.00038 0.00005 0.00121
F29 0.00016 0.00014 -0.00097
F30 0.00115 0.00300 -0.00273
F31 0.00046 0.00068 0.00011
F32 0.00027 -0.00012 -0.00187
F33 0.00002 0.00050 -0.00053
F34 0.00020 -0.00108 -0.00037
F35 0.00024 0.00004 0.00068
F36 -0.01623 -0.01114 -0.00861
F37 0.01037 0.01181 0.00288
F38 -0.00108 -0.00065 0.00098
F39 -0.00024 0.00005 -0.00091
F40 0.00019 0.00117 -0.00438
V1 0.00122 0.00705 -0.00494
V2 -0.04360 -0.12142 -0.06902
Co1 -0.00001 0.00017 0.00252
Co2 -0.00176 -0.00317 0.00343
Co3 0.00140 0.00029 0.00423
Co4 -0.00010 0.00023 0.00352
Co5 -0.00034 0.00593 0.00523
Co6 0.00024 0.00080 0.00529
Co7 0.00059 0.00177 -0.00080
Co8 0.00016 -0.00200 0.00355
Co9 -0.00072 -0.00202 0.00250
Co10 0.00025 -0.00246 0.00104

F27 moved by 0.01500 0.00000 -0.00001; energy -89503.856078
F1 -0.00020 -0.00020 -0.00062
F2 -0.00023 -0.00006 -0.00053
F3 0.00022 -0.00174 -0.00296
F4 0.00179 -0.00216 -0.00089
F5 0.00108 0.00109 -0.00137
F6 0.00006 -0.00083 0.00079
F7 0.00037 -0.00225 0.00026
F8 0.01341 0.01390 -0.01195
F9 0.00011 -0.00060 -0.00351
F10 -0.00121 -0.00021 0.00007
F11 -0.00012 0.00032 -0.00114
F12 0.00234 -0.00096 -0.00224
F13 -0.00016 -0.00009 -0.00111
F14 -0.00085 0.00056 -0.00107
F15 -0.00127 -0.00152 -0.00075
F16 0.00074 0.00037 0.00145
F17 0.00085 -0.00161 0.00126
F18 -0.00551 0.00103 0.00441
F19 0.00020 -0.00045 -0.00337
F20 0.00092 0.00033 -0.00315
F21 -0.00044 0.00057 -0.00052
F22 -0.00017 -0.00009 -0.00130
F23 -0.00092 0.00058 -0.00238
F24 -0.00004 0.00051 0.00025
F25 -0.00032 -0.00007 -0.00046
F26 -0.00838 -0.00782 -0.00168
F27 -0.26300 0.07346 0.19524
F28 0.00088 0.00036 0.00156
F29 0.00029 0.00010 -0.00160
F30 0.00114 0.00319 -0.00294
F31 0.00040 0.00062 -0.00004
F32 0.00013 -0.00007 -0.00268
F33 0.00012 0.00065 -0.00061
F34 -0.00026 -0.00031 -0.00033
F35 0.00020 0.00096 -0.00069
F36 0.02821 -0.01049 0.00284
F37 0.01296 -0.00704 -0.02011
F38 -0.00021 -0.00008 0.00068
F39 -0.00012 0.00024 -0.00166
F40 -0.00129 0.00141 -0.00009
V1 -0.00178 0.00325 -0.00497
V2 0.21959 -0.06389 -0.17521
Co1 -0.00006 0.00063 0.00367
Co2 -0.00030 0.00470 0.00968
Co3 -0.00007 0.00050 0.00525
Co4 -0.00007 0.00020 0.00504
Co5 -0.00048 0.00286 0.00260
Co6 0.00019 0.00043 0.00563
Co7 -0.00026 -0.00091 0.00117
Co8 0.00203 -0.00514 0.00546
Co9 -0.00076 -0.00230 0.00318
Co10 0.00024 -0.00195 0.00143

F27 moved by -0.01500 0.00000 0.00001; energy -89503.856047
F1 0.00002 0.00012 0.00195
F2 -0.00014 0.00013 0.00106
F3 -0.00081 0.00100 0.00091
F4 -0.00039 0.00079 0.00059
F5 -0.00172 -0.00107 0.00186
F6 0.00130 0.00075 -0.00131
F7 -0.00153 0.00244 -0.00097
F8 -0.01313 -0.01497 0.01282
F9 -0.00020 -0.00025 0.00083
F10 0.00046 -0.00100 0.00117
F11 0.00002 -0.00029 0.00199
F12 -0.00256 0.00129 0.00234
F13 -0.00008 -0.00005 0.00055
F14 0.00125 -0.00117 0.00062
F15 0.00082 0.00171 0.00082
F16 -0.00044 -0.00019 -0.00030
F17 -0.00041 0.00215 -0.00027
F18 0.00611 -0.00143 -0.00281
F19 -0.00038 -0.00030 0.00374
F20 -0.00142 -0.00130 0.00262
F21 -0.00047 0.00073 0.00042
F22 -0.00003 -0.00019 -0.00014
F23 -0.00005 0.00019 0.00053
F24 0.00025 -0.00049 0.00048
F25 -0.00001 0.00037 0.00024
F26 0.00834 0.00769 0.00158
F27 0.27291 -0.07816 -0.20766
F28 -0.00012 0.00050 -0.00012
F29 -0.00009 0.00008 0.00231
F30 0.00051 0.00113 -0.00021
F31 0.00047 0.00068 0.00088
F32 0.00126 -0.00016 0.00186
F33 0.00007 0.00040 0.00049
F34 -0.00048 0.00031 0.00033
F35 -0.00015 -0.00093 0.00091
F36 -0.02997 0.01177 -0.00368
F37 -0.01320 0.00691 0.02128
F38 0.00037 0.00050 -0.00071
F39 -0.00046 -0.00014 0.00180
F40 0.00107 -0.00130 0.00028
V1 0.00168 -0.00565 0.00353
V2 -0.22946 0.06821 0.18600
Co1 0.00021 -0.00115 -0.00315
Co2 0.00029 -0.00366 -0.01140
Co3 0.00218 -0.00199 -0.00504
Co4 -0.00001 0.00085 -0.00475
Co5 -0.00122 -0.00151 -0.00117
Co6 0.00038 0.00056 -0.00139
Co7 0.00082 0.00105 -0.00171
Co8 -0.00171 0.00370 -0.00605
Co9 -0.00051 -0.00094 -0.00218
Co10 0.00038 0.00232 -0.00181

F27 moved by 0.00000 0.01500 0.00000; energy -89503.857538
F1 -0.00003 -0.00022 0.00084
F2 -0.00012 0.00002 0.00055
F3 -0.00052 0.00019 -0.00013
F4 0.00038 -0.00011 0.00027
F5 -0.00091 -0.00059 0.00069
F6 0.00112 0.00064 -0.00085
F7 -0.00150 0.00275 -0.00067
F8 0.01535 -0.00447 -0.01248
F9 -0.00010 -0.00037 -0.00071
F10 -0.00035 -0.00193 0.00166
F11 -0.00007 -0.00028 0.00101
F12 -0.00157 0.00043 0.00204
F13 -0.00014 -0.00013 0.00001
F14 0.00071 -0.00087 -0.00005
F15 -0.00002 0.00069 0.00072
F16 0.00000 0.00030 0.00015
F17 -0.00033 0.00216 -0.00001
F18 0.00143 -0.00410 -0.00194
F19 -0.00019 -0.00044 0.00144
F20 0.00034 -0.00139 -0.00031
F21 -0.00058 0.00084 0.00007
F22 -0.00010 -0.00012 -0.00060
F23 -0.00051 0.00026 -0.00086
F24 0.00019 -0.00014 0.00022
F25 0.00003 0.00045 -0.00006
F26 -0.01067 0.01518 0.01774
F27 0.07465 -0.07141 -0.06636
F28 0.00051 0.00086 0.00071
F29 0.00006 0.00008 0.00084
F30 0.00088 0.00217 -0.00161
F31 0.00054 0.00081 0.00056
F32 0.00094 -0.00025 0.00055
F33 0.00011 0.00056 0.00004
F34 -0.00054 0.00034 0.00008
F35 -0.00008 -0.00012 0.00002
F36 -0.01070 -0.00032 -0.00068
F37 -0.00368 0.00334 0.00702
F38 0.00040 0.00062 -0.00039
F39 -0.00032 0.00005 0.00035
F40 -0.00051 0.00213 -0.00329
V1 0.00057 -0.00701 0.00094
V2 -0.06509 0.05766 0.06085
Co1 0.00015 -0.00072 -0.00095
Co2 0.00031 0.00013 -0.00484
Co3 0.00110 0.00031 -0.00295
Co4 -0.00008 0.00101 -0.00161
Co5 -0.00111 -0.00085 -0.00021
Co6 0.00037 0.00067 0.00136
Co7 0.00033 -0.00028 0.00000
Co8 -0.00036 0.00216 0.00054
Co9 -0.00065 -0.00185 0.00011
Co10 0.00032 0.00118 0.00011

F27 moved by 0.00000 -0.01500 0.00000; energy -89503.857522
F1 -0.00015 0.00014 0.00047
F2 -0.00025 0.00005 -0.00003
F3 -0.00007 -0.00096 -0.00196
F4 0.00106 -0.00131 -0.00058
F5 0.00031 0.00065 -0.00025
F6 0.00023 -0.00073 0.00036
F7 0.00038 -0.00264 -0.00001
F8 -0.01513 0.00391 0.01324
F9 0.00000 -0.00048 -0.00202
F10 -0.00043 0.00076 -0.00049
F11 -0.00004 0.00032 -0.00020
F12 0.00133 -0.00007 -0.00193
F13 -0.00010 -0.00001 -0.00059
F14 -0.00034 0.00028 -0.00042
F15 -0.00047 -0.00055 -0.00065
F16 0.00031 -0.00011 0.00103
F17 0.00079 -0.00167 0.00102
F18 -0.00088 0.00375 0.00360
F19 0.00002 -0.00031 -0.00116
F20 -0.00084 0.00043 -0.00020
F21 -0.00034 0.00047 -0.00018
F22 -0.00010 -0.00016 -0.00085
F23 -0.00047 0.00052 -0.00102
F24 0.00001 0.00018 0.00050
F25 -0.00035 -0.00016 -0.00017
F26 0.01004 -0.01472 -0.01696
F27 -0.07656 0.07344 0.06809
F28 0.00026 0.00000 0.00075
F29 0.00014 0.00011 -0.00019
F30 0.00078 0.00217 -0.00156
F31 0.00033 0.00049 0.00027
F32 0.00044 0.00003 -0.00143
F33 0.00008 0.00050 -0.00017
F34 -0.00020 -0.00035 -0.00009
F35 0.00014 0.00018 0.00019
F36 0.00976 0.00101 -0.00009
F37 0.00391 -0.00363 -0.00653
F38 -0.00026 -0.00021 0.00038
F39 -0.00026 0.00005 -0.00024
F40 0.00025 -0.00186 0.00337
V1 -0.00071 0.00474 -0.00249
V2 0.06649 -0.06068 -0.06462
Co1 0.00000 0.00023 0.00155
Co2 -0.00031 0.00105 0.00340
Co3 0.00108 -0.00180 0.00325
Co4 -0.00001 0.00003 0.00201
Co5 -0.00059 0.00225 0.00166
Co6 0.00020 0.00031 0.00296
Co7 0.00023 0.00039 -0.00052
Co8 0.00063 -0.00370 -0.00103
Co9 -0.00062 -0.00140 0.00095
Co10 0.00029 -0.00088 -0.00045

F27 moved by 0.00156 0.00264 0.01468; energy -89503.856589
F1 -0.00001 0.00020 0.00245
F2 -0.00031 0.00034 0.00132
F3 -0.00092 0.00147 0.00154
F4 -0.00009 0.00076 0.00059
F5 -0.00043 -0.00010 0.00169
F6 0.00134 0.00072 -0.00133
F7 -0.00114 0.00134 -0.00099
F8 -0.00761 -0.01003 -0.00100
F9 -0.00026 -0.00020 0.00140
F10 0.00355 -0.00134 0.00683
F11 0.00013 -0.00032 0.00247
F12 -0.00188 0.00130 0.00177
F13 0.00007 0.00013 0.00079
F14 -0.00018 0.00016 0.00149
F15 0.00042 0.00148 0.00091
F16 -0.00041 -0.00028 -0.00058
F17 -0.00035 0.00195 -0.00030
F18 0.00208 -0.00482 0.02905
F19 -0.00047 -0.00024 0.00405
F20 -0.00171 -0.00146 0.00324
F21 -0.00035 0.00066 0.00066
F22 0.00005 -0.00030 0.00005
F23 0.00014 0.00008 0.00115
F24 0.00110 -0.00158 0.00101
F25 -0.00014 0.00007 0.00037
F26 -0.00639 0.01712 0.00820
F27 0.18687 -0.07198 -0.21071
F28 -0.00031 0.00038 -0.00044
F29 -0.00013 -0.00013 0.00412
F30 0.00032 0.00065 0.00038
F31 0.00042 0.00060 0.00108
F32 0.00142 -0.00009 0.00240
F33 0.00001 0.00023 0.00069
F34 -0.00034 0.00007 0.00041
F35 -0.00105 -0.00167 0.00085
F36 -0.00200 -0.00019 -0.01673
F37 -0.00454 0.00354 0.01371
F38 0.00083 0.00063 -0.00112
F39 -0.00050 -0.00027 0.00251
F40 0.00105 -0.00345 0.00150
V1 0.00092 -0.00477 0.00466
V2 -0.16954 0.06662 0.18201
Co1 0.00028 -0.00168 -0.00476
Co2 0.00109 -0.00359 -0.00838
Co3 0.00057 -0.00337 -0.00637
Co4 0.00000 0.00050 -0.00597
Co5 -0.00106 -0.00133 -0.00164
Co6 0.00038 0.00069 -0.00264
Co7 0.00045 0.00198 -0.00219
Co8 -0.00082 0.00505 -0.00799
Co9 -0.00046 -0.00039 -0.00322
Co10 -0.00009 0.00487 -0.00902

F27 moved by -0.00156 -0.00264 -0.01468; energy -89503.856587
F1 -0.00017 -0.00028 -0.00115
F2 -0.00006 -0.00027 -0.00080
F3 0.00034 -0.00224 -0.00362
F4 0.00151 -0.00217 -0.00091
F5 -0.00017 0.00016 -0.00124
F6 0.00003 -0.00080 0.00080
F7 -0.00002 -0.00111 0.00029
F8 0.00816 0.00935 0.00139
F9 0.00016 -0.00065 -0.00415
F10 -0.00452 0.00015 -0.00591
F11 -0.00024 0.00035 -0.00165
F12 0.00162 -0.00096 -0.00160
F13 -0.00031 -0.00027 -0.00137
F14 0.00054 -0.00075 -0.00196
F15 -0.00089 -0.00132 -0.00085
F16 0.00071 0.00047 0.00172
F17 0.00080 -0.00144 0.00129
F18 -0.00147 0.00428 -0.02625
F19 0.00030 -0.00051 -0.00376
F20 0.00127 0.00052 -0.00383
F21 -0.00057 0.00064 -0.00077
F22 -0.00025 0.00002 -0.00151
F23 -0.00112 0.00070 -0.00304
F24 -0.00088 0.00160 -0.00028
F25 -0.00018 0.00022 -0.00061
F26 0.00593 -0.01677 -0.00802
F27 -0.17816 0.06962 0.20713
F28 0.00109 0.00049 0.00190
F29 0.00034 0.00030 -0.00345
F30 0.00134 0.00369 -0.00356
F31 0.00046 0.00070 -0.00025
F32 -0.00004 -0.00014 -0.00327
F33 0.00019 0.00082 -0.00083
F34 -0.00040 -0.00007 -0.00042
F35 0.00110 0.00171 -0.00065
F36 0.00113 0.00097 0.01570
F37 0.00467 -0.00380 -0.01293
F38 -0.00070 -0.00021 0.00111
F39 -0.00008 0.00037 -0.00241
F40 -0.00128 0.00368 -0.00133
V1 -0.00102 0.00238 -0.00617
V2 0.15988 -0.06495 -0.18041
Co1 -0.00014 0.00119 0.00535
Co2 -0.00107 0.00471 0.00692
Co3 0.00164 0.00195 0.00663
Co4 -0.00008 0.00054 0.00636
Co5 -0.00064 0.00271 0.00313
Co6 0.00019 0.00029 0.00697
Co7 0.00010 -0.00185 0.00171
Co8 0.00109 -0.00665 0.00757
Co9 -0.00081 -0.00286 0.00428
Co10 0.00069 -0.00449 0.00863

F28 moved by 0.01500 0.00000 -0.00001; energy -89503.856237
F1 -0.00006 0.00042 0.00182
F2 -0.00020 0.00010 0.00073
F3 -0.00030 -0.00021 -0.00019
F4 0.00060 -0.00100 0.00024
F5 -0.00016 0.00022 0.00048
F6 -0.00382 -0.00095 -0.00670
F7 -0.00997 0.00682 -0.00025
F8 0.00082 0.00130 -0.00029
F9 -0.00013 -0.00043 0.00046
F10 0.00027 0.00020 0.00065
F11 0.00001 0.00000 0.00101
F12 -0.00026 0.00026 -0.00043
F13 -0.00009 -0.00007 0.00018
F14 0.00008 -0.00001 0.00007
F15 -0.00020 -0.00072 0.00060
F16 0.01113 0.00727 0.02095
F17 0.01041 -0.01236 0.01414
F18 -0.00022 0.00051 -0.00015
F19 -0.00023 -0.00048 0.00169
F20 -0.00109 0.00039 -0.00012
F21 -0.00028 0.00053 0.00081
F22 -0.00008 -0.00014 0.00000
F23 0.00003 0.00061 0.00069
F24 -0.00094 0.00135 0.00112
F25 -0.00144 -0.00096 0.00076
F26 0.00059 0.00179 -0.00037
F27 -0.00043 0.00045 0.00013
F28 -0.24677 -0.08651 -0.21147
F29 -0.00004 0.00030 0.00221
F30 0.00046 0.00147 0.00061
F31 0.00045 0.00053 0.00115
F32 0.00080 -0.00028 0.00044
F33 0.00012 0.00044 0.00068
F34 0.00085 -0.00093 0.00091
F35 0.00118 0.00176 0.00090
F36 -0.00086 0.00077 -0.00126
F37 0.00063 -0.00043 -0.00042
F38 0.03123 0.01147 -0.00016
F39 -0.00061 0.00029 0.00323
F40 0.00057 0.00442 0.00361
V1 0.20688 0.07371 0.18825
V2 -0.00102 -0.00459 0.00221
Co1 -0.00003 -0.00036 -0.00257
Co2 0.00014 0.00146 -0.00212
Co3 0.00093 -0.00133 -0.00038
Co4 0.00014 0.00055 -0.00228
Co5 -0.00112 0.00223 -0.00003
Co6 0.00022 0.00014 -0.00115
Co7 0.00172 -0.00366 -0.01025
Co8 0.00026 -0.00369 -0.00438
Co9 -0.00039 -0.00079 -0.00410
Co10 0.00024 -0.00185 -0.00171

F28 moved by -0.01500 0.00000 0.00001; energy -89503.856270
F1 -0.00012 -0.00051 -0.00050
F2 -0.00016 -0.00004 -0.00020
F3 -0.00029 -0.00054 -0.00186
F4 0.00082 -0.00040 -0.00055
F5 -0.00045 -0.00018 -0.00001
F6 0.00519 0.00086 0.00600
F7 0.00858 -0.00672 -0.00067
F8 -0.00031 -0.00187 0.00084
F9 0.00003 -0.00042 -0.00316
F10 -0.00107 -0.00140 0.00052
F11 -0.00012 0.00003 -0.00017
F12 -0.00003 0.00010 0.00059
F13 -0.00015 -0.00007 -0.00074
F14 0.00030 -0.00059 -0.00053
F15 -0.00025 0.00089 -0.00053
F16 -0.01058 -0.00700 -0.01956
F17 -0.00985 0.01250 -0.01285
F18 0.00078 -0.00091 0.00198
F19 0.00005 -0.00027 -0.00136
F20 0.00060 -0.00136 -0.00037
F21 -0.00063 0.00077 -0.00091
F22 -0.00012 -0.00014 -0.00144
F23 -0.00101 0.00016 -0.00255
F24 0.00114 -0.00131 -0.00039
F25 0.00110 0.00124 -0.00099
F26 -0.00090 -0.00190 0.00045
F27 -0.00143 0.00020 0.00171
F28 0.23862 0.08199 0.19972
F29 0.00025 -0.00011 -0.00151
F30 0.00119 0.00286 -0.00376
F31 0.00043 0.00078 -0.00031
F32 0.00058 0.00004 -0.00128
F33 0.00008 0.00061 -0.00080
F34 -0.00158 0.00092 -0.00091
F35 -0.00111 -0.00171 -0.00068
F36 -0.00007 0.00003 0.00044
F37 -0.00057 0.00020 0.00126
F38 -0.03019 -0.01054 0.00020
F39 0.00003 -0.00019 -0.00309
F40 -0.00077 -0.00427 -0.00347
V1 -0.19912 -0.07072 -0.17665
V2 0.00195 0.00348 -0.00561
Co1 0.00018 -0.00014 0.00310
Co2 -0.00013 -0.00037 0.00053
Co3 0.00126 -0.00014 0.00059
Co4 -0.00022 0.00051 0.00260
Co5 -0.00059 -0.00086 0.00150
Co6 0.00035 0.00085 0.00542
Co7 -0.00114 0.00376 0.00964
Co8 -0.00001 0.00217 0.00388
Co9 -0.00088 -0.00245 0.00509
Co10 0.00037 0.00220 0.00131

F28 moved by 0.00000 0.01500 0.00000; energy -89503.857453
F1 -0.00011 0.00033 0.00132
F2 -0.00024 0.00011 0.00041
F3 -0.00027 -0.00036 -0.00092
F4 0.00087 -0.00097 -0.00020
F5 -0.00010 0.00033 0.00030
F6 -0.00037 -0.00408 -0.00124
F7 0.00981 0.01973 0.01993
F8 0.00086 0.00165 -0.00008
F9 -0.00010 -0.00043 -0.00059
F10 0.00024 0.00025 0.00059
F11 0.00002 0.00017 0.00057
F12 -0.00004 0.00068 -0.00068
F13 -0.00008 -0.00001 -0.00014
F14 0.00000 0.00005 -0.00011
F15 -0.00039 -0.00006 -0.00007
F16 0.00328 0.00420 0.00798
F17 -0.01330 -0.00467 -0.01304
F18 -0.00014 0.00049 0.00031
F19 -0.00013 -0.00035 0.00063
F20 -0.00096 0.00036 -0.00012
F21 -0.00030 0.00047 0.00028
F22 -0.00007 -0.00017 -0.00039
F23 -0.00018 0.00050 -0.00001
F24 -0.00043 0.00078 0.00119
F25 -0.00067 -0.00045 0.00029
F26 0.00058 0.00215 -0.00004
F27 -0.00100 0.00076 0.00080
F28 -0.08406 -0.08290 -0.08811
F29 0.00002 0.00020 0.00119
F30 0.00058 0.00162 -0.00038
F31 0.00035 0.00047 0.00070
F32 0.00070 -0.00006 -0.00029
F33 0.00009 0.00043 0.00028
F34 0.00010 -0.00051 0.00034
F35 0.00049 0.00071 0.00054
F36 -0.00097 0.00093 -0.00102
F37 0.00019 0.00008 0.00003
F38 0.01125 -0.00122 -0.00021
F39 -0.00041 0.00007 0.00147
F40 0.00183 0.00520 0.00427
V1 0.07185 0.06517 0.07510
V2 0.00003 -0.00633 0.00005
Co1 0.00003 -0.00017 -0.00067
Co2 -0.00002 0.00022 -0.00068
Co3 0.00090 -0.00209 0.00065
Co4 0.00007 0.00021 -0.00059
Co5 -0.00082 0.00206 0.00046
Co6 0.00021 0.00023 0.00059
Co7 0.00052 -0.00064 -0.00481
Co8 0.00025 -0.00277 -0.00306
Co9 -0.00051 -0.00088 -0.00163
Co10 0.00051 -0.00140 -0.00122

F28 moved by 0.00000 -0.01500 0.00000; energy -89503.857432
F1 -0.00007 -0.00042 -0.00002
F2 -0.00013 -0.00004 0.00011
F3 -0.00032 -0.00040 -0.00115
F4 0.00053 -0.00040 -0.00011
F5 -0.00051 -0.00029 0.00017
F6 0.00176 0.00403 0.00055
F7 -0.01065 -0.01876 -0.01983
F8 -0.00037 -0.00226 0.00065
F9 0.00001 -0.00041 -0.00216
F10 -0.00105 -0.00147 0.00058
F11 -0.00013 -0.00014 0.00026
F12 -0.00025 -0.00033 0.00085
F13 -0.00016 -0.00014 -0.00043
F14 0.00038 -0.00065 -0.00035
F15 -0.00006 0.00025 0.00014
F16 -0.00311 -0.00408 -0.00717
F17 0.01398 0.00522 0.01425
F18 0.00070 -0.00090 0.00156
F19 -0.00005 -0.00039 -0.00032
F20 0.00048 -0.00136 -0.00038
F21 -0.00062 0.00084 -0.00039
F22 -0.00013 -0.00011 -0.00106
F23 -0.00081 0.00027 -0.00190
F24 0.00067 -0.00077 -0.00046
F25 0.00036 0.00076 -0.00054
F26 -0.00092 -0.00231 0.00013
F27 -0.00087 -0.00011 0.00105
F28 0.08435 0.08529 0.08879
F29 0.00019 -0.00002 -0.00052
F30 0.00108 0.00273 -0.00282
F31 0.00052 0.00084 0.00012
F32 0.00068 -0.00017 -0.00056
F33 0.00011 0.00063 -0.00042
F34 -0.00086 0.00052 -0.00036
F35 -0.00045 -0.00070 -0.00033
F36 0.00006 -0.00014 0.00023
F37 -0.00015 -0.00029 0.00084
F38 -0.01110 0.00153 0.00022
F39 -0.00016 0.00003 -0.00140
F40 -0.00216 -0.00524 -0.00432
V1 -0.07179 -0.06953 -0.07632
V2 0.00092 0.00531 -0.00354
Co1 0.00011 -0.00033 0.00125
Co2 0.00002 0.00085 -0.00090
Co3 0.00129 0.00066 -0.00043
Co4 -0.00016 0.00085 0.00096
Co5 -0.00089 -0.00076 0.00105
Co6 0.00036 0.00076 0.00376
Co7 0.00000 0.00086 0.00443
Co8 0.00000 0.00131 0.00266
Co9 -0.00076 -0.00238 0.00272
Co10 0.00012 0.00179 0.00083

F28 moved by 0.00156 0.00264 0.01468; energy -89503.855690
F1 0.00001 0.00063 0.00247
F2 -0.00014 0.00003 0.00106
F3 -0.00036 -0.00013 0.00047
F4 0.00158 -0.00237 0.00037
F5 -0.00024 0.00001 0.00068
F6 -0.00468 -0.00352 0.02361
F7 0.00253 0.02054 0.00626
F8 0.00092 0.00157 -0.00050
F9 -0.00053 -0.00054 0.00266
F10 0.00044 0.00045 0.00069
F11 0.00000 -0.00013 0.00151
F12 -0.00033 -0.00005 -0.00042
F13 -0.00013 -0.00019 0.00052
F14 0.00018 -0.00016 0.00026
F15 -0.00100 -0.00153 0.00083
F16 0.00579 0.00587 0.01981
F17 0.01188 -0.01255 0.00519
F18 -0.00047 0.00070 -0.00052
F19 -0.00031 -0.00062 0.00289
F20 -0.00134 0.00074 0.00000
F21 -0.00017 0.00048 0.00134
F22 -0.00019 0.00003 0.00051
F23 0.00026 0.00085 0.00171
F24 -0.00113 0.00197 0.00150
F25 -0.00039 -0.00027 0.00176
F26 0.00039 0.00117 -0.00065
F27 -0.00007 0.00040 -0.00043
F28 -0.24997 -0.11317 -0.28141
F29 -0.00014 0.00038 0.00334
F30 0.00036 0.00120 0.00178
F31 0.00043 0.00046 0.00167
F32 0.00093 -0.00044 0.00112
F33 0.00028 0.00058 0.00119
F34 -0.00024 -0.00006 0.00178
F35 0.00117 0.00193 0.00091
F36 -0.00151 0.00109 -0.00205
F37 0.00085 -0.00065 -0.00098
F38 0.00961 0.00125 -0.01831
F39 -0.00067 0.00034 0.00455
F40 0.00179 0.00703 0.00503
V1 0.22184 0.09706 0.25269
V2 -0.00058 -0.00485 0.00485
Co1 -0.00001 -0.00027 -0.00455
Co2 -0.00015 0.00266 -0.00296
Co3 0.00095 -0.00108 -0.00116
Co4 0.00022 0.00088 -0.00410
Co5 0.00082 0.00598 -0.00695
Co6 0.00027 -0.00041 -0.00370
Co7 0.00099 -0.00499 -0.01040
Co8 0.00006 -0.00529 -0.00645
Co9 -0.00036 -0.00069 -0.00686
Co10 0.00057 -0.00230 -0.00265

F28 moved by -0.00156 -0.00264 -0.01468; energy -89503.855747
F1 -0.00019 -0.00072 -0.00116
F2 -0.00023 0.00004 -0.00054
F3 -0.00023 -0.00062 -0.00253
F4 -0.00016 0.00097 -0.00069
F5 -0.00037 0.00004 -0.00021
F6 0.00584 0.00336 -0.02340
F7 -0.00370 -0.01979 -0.00695
F8 -0.00042 -0.00214 0.00105
F9 0.00043 -0.00032 -0.00538
F10 -0.00123 -0.00166 0.00049
F11 -0.00011 0.00016 -0.00068
F12 0.00004 0.00041 0.00059
F13 -0.00010 0.00005 -0.00109
F14 0.00020 -0.00044 -0.00072
F15 0.00054 0.00169 -0.00077
F16 -0.00541 -0.00561 -0.01835
F17 -0.01128 0.01271 -0.00426
F18 0.00102 -0.00109 0.00234
F19 0.00013 -0.00013 -0.00258
F20 0.00085 -0.00173 -0.00049
F21 -0.00075 0.00083 -0.00145
F22 -0.00001 -0.00032 -0.00196
F23 -0.00124 -0.00008 -0.00359
F24 0.00133 -0.00193 -0.00078
F25 0.00006 0.00056 -0.00198
F26 -0.00068 -0.00121 0.00073
F27 -0.00180 0.00026 0.00228
F28 0.23301 0.10730 0.26925
F29 0.00035 -0.00019 -0.00266
F30 0.00129 0.00313 -0.00495
F31 0.00045 0.00085 -0.00084
F32 0.00045 0.00021 -0.00197
F33 -0.00009 0.00047 -0.00133
F34 -0.00050 0.00005 -0.00179
F35 -0.00111 -0.00188 -0.00070
F36 0.00059 -0.00029 0.00125
F37 -0.00078 0.00042 0.00180
F38 -0.00947 -0.00089 0.01781
F39 0.00009 -0.00023 -0.00444
F40 -0.00207 -0.00699 -0.00491
V1 -0.20419 -0.09273 -0.24104
V2 0.00148 0.00367 -0.00827
Co1 0.00016 -0.00024 0.00513
Co2 0.00015 -0.00157 0.00141
Co3 0.00124 -0.00040 0.00136
Co4 -0.00030 0.00017 0.00445
Co5 -0.00250 -0.00457 0.00844
Co6 0.00030 0.00140 0.00800
Co7 -0.00044 0.00511 0.00987
Co8 0.00020 0.00381 0.00595
Co9 -0.00091 -0.00255 0.00792
Co10 0.00004 0.00265 0.00228

F29 moved by 0.01500 0.00000 -0.00001; energy -89503.857704
F1 0.00031 -0.00041 0.00051
F2 0.01419 -0.01293 -0.00380
F3 -0.00341 0.00126 0.00095
F4 0.00038 -0.00026 -0.00009
F5 0.00549 0.00736 -0.00381
F6 0.00068 -0.00012 -0.00029
F7 -0.00047 -0.00022 -0.00056
F8 0.00025 -0.00036 0.00025
F9 -0.00017 -0.00046 -0.00071
F10 -0.00036 -0.00051 0.00043
F11 -0.00047 -0.00047 0.00014
F12 -0.00020 0.00027 -0.00019
F13 0.00026 0.00567 0.00421
F14 0.00055 -0.00376 0.00212
F15 0.00021 0.00056 0.00019
F16 0.00027 0.00005 0.00052
F17 0.00023 0.00023 0.00045
F18 -0.00326 -0.00016 -0.00007
F19 0.00013 -0.00060 0.00228
F20 -0.00031 -0.00042 -0.00042
F21 -0.00119 0.00191 0.00704
F22 -0.00014 0.00003 -0.00046
F23 -0.00057 0.00048 -0.00091
F24 0.00361 -0.00503 -0.00580
F25 -0.00002 -0.00009 0.00011
F26 -0.00009 0.00005 -0.00005
F27 -0.00074 0.00029 0.00067
F28 0.00024 0.00034 0.00050
F29 -0.04934 0.00437 0.01991
F30 0.00139 0.00289 -0.00207
F31 0.00436 0.00499 -0.00359
F32 0.00079 -0.00043 -0.00150
F33 0.00000 -0.00062 0.00074
F34 -0.00047 0.00037 0.00039
F35 0.00259 0.00065 0.00641
F36 -0.00083 0.00054 -0.00075
F37 0.00031 -0.00022 -0.00005
F38 0.00021 0.00023 -0.00019
F39 0.01059 -0.00056 0.00174
F40 -0.00006 0.00004 -0.00027
V1 -0.00019 -0.00069 0.00008
V2 0.00081 -0.00076 -0.00050
Co1 0.01455 -0.00723 -0.01783
Co2 -0.00259 -0.00202 -0.00147
Co3 0.00175 -0.00107 0.00101
Co4 -0.00459 0.00485 0.00038
Co5 -0.00052 0.00076 -0.00005
Co6 0.00092 0.00062 0.00129
Co7 -0.00422 -0.00002 -0.00161
Co8 -0.00003 -0.00106 0.00054
Co9 -0.00439 -0.00274 -0.00235
Co10 0.01355 0.00446 -0.00351

F29 moved by -0.01500 0.00000 0.00001; energy -89503.857701
F1 -0.00049 0.00032 0.00081
F2 -0.01474 0.01323 0.00449
F3 0.00291 -0.00202 -0.00299
F4 0.00104 -0.00113 -0.00022
F5 -0.00604 -0.00717 0.00416
F6 0.00069 0.00004 -0.00024
F7 -0.00068 0.00041 -0.00014
F8 0.00026 -0.00021 0.00031
F9 0.00007 -0.00040 -0.00200
F10 -0.00044 -0.00070 0.00075
F11 0.00036 0.00049 0.00070
F12 -0.00009 0.00010 0.00034
F13 -0.00063 -0.00583 -0.00472
F14 -0.00020 0.00327 -0.00265
F15 -0.00066 -0.00038 -0.00013
F16 0.00003 0.00013 0.00061
F17 0.00022 0.00028 0.00054
F18 0.00379 -0.00027 0.00207
F19 -0.00032 -0.00014 -0.00195
F20 -0.00017 -0.00056 -0.00007
F21 0.00020 -0.00057 -0.00692
F22 -0.00006 -0.00031 -0.00097
F23 -0.00041 0.00029 -0.00096
F24 -0.00332 0.00491 0.00648
F25 -0.00031 0.00037 -0.00034
F26 -0.00022 -0.00017 0.00013
F27 -0.00112 0.00037 0.00118
F28 0.00053 0.00052 0.00095
F29 0.04950 -0.00361 -0.01955
F30 0.00026 0.00144 -0.00109
F31 -0.00348 -0.00373 0.00442
F32 0.00059 0.00020 0.00066
F33 0.00018 0.00168 -0.00087
F34 -0.00026 -0.00038 -0.00040
F35 -0.00254 -0.00062 -0.00635
F36 -0.00009 0.00024 -0.00005
F37 -0.00023 -0.00002 0.00086
F38 -0.00007 0.00019 0.00016
F39 -0.01114 0.00041 -0.00158
F40 -0.00016 0.00012 0.00041
V1 0.00007 -0.00166 -0.00153
V2 0.00004 -0.00029 -0.00299
Co1 -0.01400 0.00647 0.01758
Co2 0.00260 0.00308 -0.00006
Co3 0.00043 -0.00039 -0.00079
Co4 0.00455 -0.00380 -0.00007
Co5 -0.00118 0.00063 0.00151
Co6 -0.00035 0.00038 0.00299
Co7 0.00471 0.00020 0.00114
Co8 0.00029 -0.00042 -0.00102
Co9 0.00313 -0.00050 0.00329
Co10 -0.01306 -0.00445 0.00406

F29 moved by 0.00000 0.01500 0.00000; energy -89503.857455
F1 -0.00096 0.00206 0.00119
F2 -0.01236 0.00707 0.00114
F3 0.00143 -0.00562 -0.00092
F4 -0.00048 0.00116 -0.00022
F5 0.00299 0.00171 -0.00302
F6 0.00056 0.00023 0.00020
F7 -0.00057 0.00014 -0.00010
F8 -0.00001 -0.00097 0.00033
F9 -0.00007 0.00091 -0.00135
F10 -0.00017 -0.00015 0.00070
F11 0.00105 0.00175 0.00087
F12 -0.00006 0.00009 0.00046
F13 0.00829 0.01559 0.00746
F14 -0.00672 0.01035 -0.00645
F15 0.00092 0.00215 -0.00027
F16 0.00061 0.00065 0.00190
F17 0.00011 0.00074 0.00054
F18 -0.00032 -0.00235 -0.00194
F19 0.00008 0.00071 -0.00161
F20 -0.00053 0.00009 -0.00014
F21 0.00575 -0.00516 0.00028
F22 -0.00047 0.00122 -0.00127
F23 -0.00066 0.00102 -0.00155
F24 -0.00225 -0.00082 0.00380
F25 0.00043 0.00152 0.00029
F26 -0.00008 0.00006 -0.00004
F27 -0.00092 0.00032 0.00071
F28 0.00059 0.00055 0.00097
F29 0.00409 -0.08228 -0.00275
F30 0.00111 0.00286 -0.00267
F31 0.00297 0.00048 -0.00292
F32 0.00121 0.00039 0.00167
F33 -0.00091 0.00639 -0.00352
F34 -0.00082 0.00363 0.00177
F35 0.00087 -0.00217 0.00307
F36 -0.00065 0.00045 -0.00062
F37 0.00011 -0.00027 -0.00052
F38 -0.00007 0.00018 0.00024
F39 0.00007 0.00208 -0.00123
F40 -0.00013 0.00033 0.00003
V1 -0.00031 -0.00198 -0.00230
V2 0.00118 -0.00026 -0.00028
Co1 -0.01017 0.03154 0.04708
Co2 0.00197 -0.00280 0.00222
Co3 0.00006 -0.00135 -0.00157
Co4 -0.00121 -0.00611 -0.00239
Co5 -0.00027 -0.00521 -0.00075
Co6 -0.00044 -0.00543 0.00390
Co7 -0.00043 -0.00273 -0.00495
Co8 0.00028 -0.00264 -0.00003
Co9 -0.00184 -0.00112 0.00802
Co10 0.00718 0.03103 -0.04352

F29 moved by 0.00000 -0.01500 0.00000; energy -89503.857449
F1 0.00079 -0.00216 0.00012
F2 0.01200 -0.00713 -0.00068
F3 -0.00206 0.00499 -0.00046
F4 0.00190 -0.00256 -0.00009
F5 -0.00359 -0.00168 0.00344
F6 0.00080 -0.00031 -0.00073
F7 -0.00058 0.00005 -0.00060
F8 0.00052 0.00039 0.00023
F9 -0.00002 -0.00176 -0.00135
F10 -0.00059 -0.00100 0.00048
F11 -0.00118 -0.00170 -0.00007
F12 -0.00024 0.00029 -0.00027
F13 -0.00843 -0.01553 -0.00776
F14 0.00672 -0.01037 0.00591
F15 -0.00139 -0.00197 0.00033
F16 -0.00031 -0.00046 -0.00075
F17 0.00034 -0.00023 0.00045
F18 0.00099 0.00174 0.00396
F19 -0.00027 -0.00148 0.00197
F20 0.00001 -0.00102 -0.00036
F21 -0.00678 0.00680 -0.00026
F22 0.00025 -0.00145 -0.00016
F23 -0.00033 -0.00024 -0.00031
F24 0.00264 0.00069 -0.00332
F25 -0.00074 -0.00122 -0.00052
F26 -0.00023 -0.00020 0.00013
F27 -0.00094 0.00034 0.00115
F28 0.00017 0.00032 0.00047
F29 -0.00387 0.08326 0.00270
F30 0.00058 0.00156 -0.00054
F31 -0.00186 0.00134 0.00394
F32 0.00013 -0.00061 -0.00257
F33 0.00119 -0.00551 0.00351
F34 0.00005 -0.00372 -0.00182
F35 -0.00076 0.00227 -0.00283
F36 -0.00025 0.00033 -0.00018
F37 -0.00005 0.00003 0.00133
F38 0.00022 0.00024 -0.00026
F39 -0.00064 -0.00197 0.00148
F40 -0.00009 -0.00016 0.00011
V1 0.00019 -0.00036 0.00085
V2 -0.00037 -0.00078 -0.00324
Co1 0.01000 -0.03311 -0.04612
Co2 -0.00183 0.00388 -0.00380
Co3 0.00225 -0.00033 0.00171
Co4 0.00120 0.00730 0.00287
Co5 -0.00145 0.00662 0.00221
Co6 0.00104 0.00640 0.00035
Co7 0.00091 0.00284 0.00438
Co8 -0.00003 0.00106 -0.00040
Co9 0.00039 -0.00236 -0.00718
Co10 -0.00643 -0.03133 0.04252

F29 moved by 0.00156 0.00264 0.01468; energy -89503.856233
F1 -0.00102 0.00195 0.00104
F2 -0.02139 0.01598 -0.00704
F3 0.00192 0.00411 0.00835
F4 0.00189 -0.00250 -0.00113
F5 -0.01031 -0.00975 -0.00104
F6 0.00019 0.00008 0.00115
F7 -0.00101 0.00168 0.00121
F8 0.00067 -0.00047 0.00201
F9 0.00061 -0.00018 -0.00993
F10 0.00072 0.00096 0.00236
F11 0.00105 0.00288 0.00013
F12 -0.00071 -0.00021 0.00450
F13 0.01195 0.02301 -0.00032
F14 0.01277 -0.01985 0.00179
F15 -0.00094 -0.00202 -0.00075
F16 0.00124 0.00230 0.00427
F17 0.00040 0.00016 0.00138
F18 0.00426 -0.00749 0.01635
F19 0.00154 0.00051 -0.01344
F20 -0.00094 0.00077 0.00118
F21 0.02850 -0.01454 0.02153
F22 0.00107 -0.00208 -0.00333
F23 -0.00045 -0.00025 -0.00117
F24 -0.01788 0.01414 0.01538
F25 0.00105 0.00331 -0.00242
F26 0.00018 -0.00149 0.00156
F27 -0.00282 0.00083 0.00476
F28 0.00222 0.00128 0.00340
F29 0.01556 -0.02115 -0.25002
F30 -0.00098 -0.00230 0.00093
F31 -0.01516 -0.01311 0.00700
F32 0.00124 0.00223 0.00147
F33 -0.00059 -0.00302 -0.00259
F34 -0.00179 0.00432 -0.00083
F35 0.01525 0.00910 0.00950
F36 0.00264 -0.00089 0.00326
F37 -0.00005 -0.00055 0.00255
F38 -0.00164 -0.00024 0.00241
F39 0.00257 0.00170 -0.01786
F40 -0.00061 0.00075 0.00340
V1 -0.00068 -0.00377 -0.01184
V2 -0.00595 0.00344 -0.01981
Co1 -0.01869 0.03418 0.10852
Co2 -0.00397 0.01248 0.00531
Co3 0.00272 -0.00799 -0.00954
Co4 -0.00183 -0.01542 0.00664
Co5 -0.00050 -0.00242 0.00669
Co6 -0.00029 0.00130 0.01056
Co7 0.00077 -0.01518 0.01164
Co8 0.00131 -0.00032 -0.00647
Co9 -0.00219 0.01516 0.01967
Co10 -0.00191 -0.01137 0.06757

F29 moved by -0.00156 -0.00264 -0.01468; energy -89503.856253
F1 0.00086 -0.00203 0.00019
F2 0.02219 -0.01673 0.00798
F3 -0.00343 -0.00334 -0.00870
F4 -0.00048 0.00110 0.00085
F5 0.00975 0.00986 0.00169
F6 0.00115 -0.00019 -0.00160
F7 -0.00012 -0.00154 -0.00191
F8 -0.00017 -0.00008 -0.00144
F9 -0.00072 -0.00067 0.00731
F10 -0.00139 -0.00197 -0.00119
F11 -0.00121 -0.00279 0.00050
F12 0.00035 0.00060 -0.00424
F13 -0.01191 -0.02290 -0.00018
F14 -0.01259 0.01964 -0.00237
F15 0.00049 0.00222 0.00084
F16 -0.00093 -0.00213 -0.00309
F17 0.00006 0.00033 -0.00037
F18 -0.00384 0.00740 -0.01450
F19 -0.00171 -0.00132 0.01392
F20 0.00033 -0.00160 -0.00172
F21 -0.03061 0.01671 -0.02172
F22 -0.00134 0.00189 0.00189
F23 -0.00056 0.00107 -0.00081
F24 0.01877 -0.01474 -0.01482
F25 -0.00140 -0.00307 0.00225
F26 -0.00050 0.00142 -0.00148
F27 0.00095 -0.00017 -0.00291
F28 -0.00147 -0.00042 -0.00196
F29 -0.01405 0.01257 0.24579
F30 0.00262 0.00681 -0.00424
F31 0.01546 0.01412 -0.00589
F32 0.00005 -0.00248 -0.00263
F33 0.00086 0.00430 0.00246
F34 0.00106 -0.00438 0.00088
F35 -0.01567 -0.00926 -0.00956
F36 -0.00358 0.00170 -0.00407
F37 0.00009 0.00035 -0.00165
F38 0.00177 0.00064 -0.00241
F39 -0.00322 -0.00142 0.01822
F40 0.00039 -0.00057 -0.00330
V1 0.00059 0.00153 0.01030
V2 0.00694 -0.00462 0.01634
Co1 0.01768 -0.03062 -0.09675
Co2 0.00405 -0.01144 -0.00709
Co3 -0.00004 0.00582 0.00969
Co4 0.00131 0.01716 -0.00583
Co5 -0.00119 0.00384 -0.00541
Co6 0.00082 -0.00052 -0.00618
Co7 -0.00031 0.01551 -0.01266
Co8 -0.00106 -0.00142 0.00624
Co9 0.00158 -0.01917 -0.01870
Co10 0.00330 0.01505 -0.07600

F30 moved by 0.01500 0.00000 -0.00001; energy -89503.857605
F1 0.00016 0.00506 0.00563
F2 -0.00108 0.00158 0.00008
F3 -0.00069 0.00222 0.00114
F4 0.00076 -0.00080 -0.00036
F5 -0.00019 0.00015 -0.00002
F6 0.00090 0.00008 -0.00089
F7 -0.00057 0.00007 -0.00050
F8 0.00034 0.00000 0.00004
F9 0.00041 -0.00072 -0.00144
F10 0.00124 0.00548 0.00038
F11 0.00030 0.00018 0.00158
F12 0.00005 0.00083 0.00003
F13 0.00082 0.00126 -0.00031
F14 0.00010 -0.00018 -0.00049
F15 -0.00027 0.00000 -0.00017
F16 -0.00002 -0.00010 -0.00012
F17 0.00026 0.00010 0.00034
F18 -0.00006 0.00014 -0.00016
F19 -0.00017 -0.00046 0.00017
F20 -0.00491 -0.00105 0.00060
F21 -0.00143 -0.00022 -0.00045
F22 0.00758 -0.00818 -0.01057
F23 0.01974 0.00531 0.00561
F24 0.00014 0.00000 0.00008
F25 -0.00019 0.00023 -0.00039
F26 -0.00012 0.00007 -0.00032
F27 -0.00062 0.00038 0.00036
F28 0.00002 0.00019 0.00033
F29 0.00066 0.00036 -0.00155
F30 -0.06299 -0.03487 0.02588
F31 0.01586 0.01447 0.00000
F32 0.00096 0.00044 0.00062
F33 -0.00117 -0.00226 0.00527
F34 -0.00029 -0.00008 -0.00049
F35 -0.00005 0.00003 -0.00008
F36 -0.00087 0.00071 -0.00115
F37 0.00038 -0.00035 -0.00049
F38 0.00013 0.00020 -0.00009
F39 -0.00356 -0.00139 0.00170
F40 -0.00020 0.00246 -0.00869
V1 0.00025 -0.00071 0.00054
V2 0.00045 -0.00149 0.00119
Co1 -0.00454 -0.00779 0.00244
Co2 -0.00004 0.00065 0.00037
Co3 -0.00010 -0.00483 -0.00246
Co4 0.00093 -0.00166 -0.00191
Co5 -0.00110 0.00105 0.00204
Co6 -0.00563 0.00358 -0.00545
Co7 0.00028 -0.00022 0.00045
Co8 0.03076 0.01958 -0.01762
Co9 0.00715 0.00083 -0.00241
Co10 0.00020 -0.00031 0.00167

F30 moved by -0.01500 0.00000 0.00001; energy -89503.857576
F1 -0.00031 -0.00514 -0.00436
F2 0.00072 -0.00153 0.00045
F3 0.00013 -0.00304 -0.00324
F4 0.00066 -0.00060 0.00006
F5 -0.00042 -0.00009 0.00049
F6 0.00046 -0.00016 0.00038
F7 -0.00058 0.00012 -0.00020
F8 0.00016 -0.00058 0.00051
F9 -0.00050 -0.00012 -0.00122
F10 -0.00204 -0.00676 0.00076
F11 -0.00040 -0.00015 -0.00076
F12 -0.00034 -0.00046 0.00011
F13 -0.00108 -0.00141 -0.00025
F14 0.00028 -0.00042 0.00004
F15 -0.00019 0.00016 0.00024
F16 0.00031 0.00028 0.00125
F17 0.00019 0.00042 0.00065
F18 0.00062 -0.00054 0.00201
F19 -0.00001 -0.00028 0.00018
F20 0.00441 0.00006 -0.00108
F21 0.00058 0.00151 0.00014
F22 -0.00783 0.00778 0.00909
F23 -0.02114 -0.00493 -0.00762
F24 0.00005 0.00005 0.00064
F25 -0.00016 0.00003 0.00015
F26 -0.00020 -0.00018 0.00040
F27 -0.00125 0.00028 0.00149
F28 0.00075 0.00068 0.00112
F29 -0.00047 -0.00016 0.00233
F30 0.06550 0.04113 -0.03062
F31 -0.01524 -0.01319 0.00078
F32 0.00043 -0.00068 -0.00147
F33 0.00179 0.00366 -0.00554
F34 -0.00043 0.00005 0.00048
F35 0.00013 0.00003 0.00028
F36 -0.00006 0.00008 0.00035
F37 -0.00032 0.00012 0.00134
F38 0.00002 0.00022 0.00006
F39 0.00290 0.00170 -0.00210
F40 0.00005 -0.00232 0.00897
V1 -0.00035 -0.00165 -0.00201
V2 0.00049 0.00042 -0.00463
Co1 0.00470 0.00743 -0.00198
Co2 0.00004 0.00043 -0.00198
Co3 0.00229 0.00340 0.00272
Co4 -0.00100 0.00273 0.00223
Co5 -0.00059 0.00036 -0.00062
Co6 0.00606 -0.00272 0.00991
Co7 0.00027 0.00044 -0.00079
Co8 -0.03072 -0.02225 0.01796
Co9 -0.00872 -0.00480 0.00496
Co10 0.00042 0.00064 -0.00211

F30 moved by 0.00000 0.01500 0.00000; energy -89503.857237
F1 0.00504 0.01510 0.01443
F2 -0.00198 0.00392 0.00066
F3 -0.00303 0.00695 0.00505
F4 0.00082 -0.00099 -0.00047
F5 0.00033 0.00100 -0.00039
F6 0.00108 0.00012 -0.00156
F7 -0.00059 0.00009 -0.00075
F8 0.00050 0.00057 -0.00041
F9 0.00004 -0.00113 -0.00053
F10 0.00585 0.00760 0.00093
F11 0.00029 0.00082 0.00311
F12 0.00010 0.00246 -0.00062
F13 0.00218 0.00413 -0.00010
F14 -0.00037 0.00060 -0.00076
F15 -0.00038 -0.00011 -0.00027
F16 -0.00049 -0.00076 -0.00175
F17 0.00036 -0.00037 0.00011
F18 -0.00069 0.00087 -0.00214
F19 -0.00028 0.00006 0.00135
F20 -0.01018 0.01390 -0.00507
F21 -0.01228 0.01883 -0.00763
F22 0.00186 -0.00789 0.00263
F23 0.00810 -0.00087 0.00853
F24 -0.00022 0.00032 -0.00060
F25 -0.00074 -0.00094 -0.00077
F26 -0.00014 0.00011 -0.00084
F27 0.00010 0.00033 -0.00074
F28 -0.00032 -0.00012 -0.00009
F29 0.00081 0.00073 -0.00445
F30 -0.03609 -0.11314 0.08876
F31 0.02052 0.01408 0.00040
F32 0.00165 0.00201 0.00200
F33 -0.01107 -0.01054 -0.00583
F34 0.00016 -0.00107 -0.00073
F35 0.00049 0.00060 -0.00081
F36 -0.00174 0.00119 -0.00243
F37 0.00086 -0.00061 -0.00180
F38 0.00025 0.00020 -0.00033
F39 -0.00170 -0.00463 -0.00644
F40 0.00381 -0.00101 -0.01064
V1 0.00061 0.00023 0.00256
V2 0.00064 -0.00281 0.00625
Co1 0.00170 -0.01652 0.00361
Co2 -0.00011 -0.00029 0.00105
Co3 0.00149 -0.01456 -0.00551
Co4 0.00158 -0.00848 -0.00589
Co5 -0.00087 0.00257 0.00267
Co6 -0.00072 0.00984 -0.01208
Co7 -0.00007 0.00233 0.00453
Co8 0.01937 0.03805 -0.02620
Co9 0.00337 0.04001 -0.04496
Co10 0.00007 -0.00273 0.00494

F30 moved by 0.00000 -0.01500 0.00000; energy -89503.857158
F1 -0.00546 -0.01562 -0.01356
F2 0.00166 -0.00389 -0.00010
F3 0.00244 -0.00779 -0.00716
F4 0.00058 -0.00040 0.00018
F5 -0.00094 -0.00092 0.00086
F6 0.00027 -0.00021 0.00107
F7 -0.00056 0.00009 0.00005
F8 0.00000 -0.00116 0.00096
F9 -0.00015 0.00035 -0.00205
F10 -0.00680 -0.00889 0.00025
F11 -0.00037 -0.00072 -0.00233
F12 -0.00039 -0.00211 0.00077
F13 -0.00245 -0.00430 -0.00045
F14 0.00074 -0.00117 0.00032
F15 -0.00007 0.00029 0.00035
F16 0.00078 0.00092 0.00286
F17 0.00009 0.00088 0.00089
F18 0.00125 -0.00127 0.00400
F19 0.00011 -0.00079 -0.00101
F20 0.00991 -0.01515 0.00473
F21 0.01095 -0.01726 0.00742
F22 -0.00226 0.00795 -0.00400
F23 -0.00915 0.00187 -0.01063
F24 0.00040 -0.00027 0.00132
F25 0.00035 0.00114 0.00056
F26 -0.00017 -0.00021 0.00093
F27 -0.00197 0.00032 0.00259
F28 0.00108 0.00099 0.00154
F29 -0.00063 -0.00056 0.00523
F30 0.03990 0.12033 -0.09112
F31 -0.02015 -0.01331 0.00021
F32 -0.00027 -0.00226 -0.00288
F33 0.01213 0.01212 0.00606
F34 -0.00085 0.00101 0.00075
F35 -0.00039 -0.00052 0.00100
F36 0.00082 -0.00040 0.00164
F37 -0.00082 0.00040 0.00267
F38 -0.00010 0.00022 0.00030
F39 0.00133 0.00508 0.00554
F40 -0.00416 0.00120 0.01095
V1 -0.00071 -0.00258 -0.00403
V2 0.00031 0.00173 -0.00973
Co1 -0.00129 0.01640 -0.00327
Co2 0.00010 0.00132 -0.00268
Co3 0.00070 0.01322 0.00586
Co4 -0.00172 0.00955 0.00628
Co5 -0.00081 -0.00116 -0.00136
Co6 0.00122 -0.00947 0.01660
Co7 0.00061 -0.00196 -0.00475
Co8 -0.02143 -0.04303 0.02870
Co9 -0.00419 -0.04301 0.04305
Co10 0.00055 0.00304 -0.00540

F30 moved by 0.00156 0.00264 0.01468; energy -89503.856916
F1 0.00117 0.00512 -0.00361
F2 0.00033 -0.00155 -0.00046
F3 0.00139 -0.00464 -0.00587
F4 0.00034 -0.00005 0.00062
F5 -0.00070 -0.00069 0.00090
F6 -0.00049 -0.00072 0.00306
F7 -0.00071 0.00063 0.00050
F8 -0.00001 -0.00108 0.00111
F9 -0.00052 0.00066 -0.00011
F10 -0.00520 -0.00688 -0.00046
F11 0.00012 0.00109 -0.00312
F12 -0.00029 -0.00085 0.00009
F13 -0.00095 -0.00148 -0.00073
F14 0.00049 -0.00079 0.00031
F15 0.00014 0.00058 0.00073
F16 0.00138 0.00147 0.00504
F17 0.00022 0.00056 0.00148
F18 0.00137 -0.00136 0.00439
F19 -0.00008 0.00020 -0.00022
F20 0.00479 -0.01106 -0.00046
F21 0.00606 -0.01071 0.00121
F22 -0.01689 0.01311 0.01138
F23 -0.00346 0.00025 -0.01381
F24 0.00094 -0.00080 0.00154
F25 0.00045 0.00110 0.00142
F26 -0.00024 -0.00039 0.00108
F27 -0.00205 0.00031 0.00268
F28 0.00236 0.00151 0.00346
F29 -0.00019 -0.00079 0.00215
F30 0.01451 0.06330 -0.16809
F31 -0.00871 -0.00799 -0.00319
F32 -0.00043 -0.00062 -0.00391
F33 0.01775 0.00761 0.01450
F34 -0.00110 0.00107 0.00165
F35 -0.00098 -0.00111 0.00147
F36 0.00095 -0.00058 0.00184
F37 -0.00106 0.00061 0.00336
F38 -0.00079 0.00017 0.00138
F39 0.00074 -0.00201 0.00899
F40 -0.00915 -0.00347 0.01316
V1 -0.00142 -0.00364 -0.01057
V2 0.00041 0.00207 -0.01092
Co1 -0.00136 0.00787 0.00246
Co2 0.00026 0.00021 -0.00392
Co3 0.00149 0.00718 0.00671
Co4 0.00040 0.00116 0.00508
Co5 -0.00065 -0.00145 -0.00479
Co6 0.00167 -0.01006 0.01735
Co7 0.00096 -0.00139 -0.00980
Co8 0.00649 0.00362 0.01805
Co9 -0.01029 -0.04837 0.10938
Co10 0.00051 0.00308 -0.00452

F30 moved by -0.00156 -0.00264 -0.01468; energy -89503.856912
F1 -0.00136 -0.00525 0.00499
F2 -0.00071 0.00164 0.00100
F3 -0.00197 0.00388 0.00381
F4 0.00108 -0.00135 -0.00092
F5 0.00009 0.00074 -0.00042
F6 0.00185 0.00064 -0.00357
F7 -0.00044 -0.00044 -0.00120
F8 0.00050 0.00050 -0.00056
F9 0.00043 -0.00151 -0.00260
F10 0.00439 0.00570 0.00161
F11 -0.00022 -0.00104 0.00398
F12 0.00001 0.00123 0.00005
F13 0.00071 0.00134 0.00018
F14 -0.00011 0.00019 -0.00076
F15 -0.00061 -0.00042 -0.00066
F16 -0.00109 -0.00130 -0.00392
F17 0.00023 -0.00005 -0.00049
F18 -0.00081 0.00096 -0.00256
F19 -0.00010 -0.00095 0.00059
F20 -0.00535 0.01007 -0.00010
F21 -0.00683 0.01179 -0.00112
F22 0.01701 -0.01355 -0.01333
F23 0.00256 0.00060 0.01203
F24 -0.00076 0.00085 -0.00082
F25 -0.00080 -0.00085 -0.00166
F26 -0.00008 0.00028 -0.00100
F27 0.00019 0.00034 -0.00085
F28 -0.00160 -0.00064 -0.00201
F29 0.00039 0.00100 -0.00139
F30 -0.01397 -0.06383 0.17344
F31 0.00961 0.00928 0.00418
F32 0.00181 0.00039 0.00308
F33 -0.01799 -0.00662 -0.01509
F34 0.00038 -0.00110 -0.00166
F35 0.00106 0.00118 -0.00127
F36 -0.00188 0.00137 -0.00266
F37 0.00112 -0.00083 -0.00252
F38 0.00094 0.00025 -0.00141
F39 -0.00117 0.00203 -0.00934
F40 0.00868 0.00357 -0.01273
V1 0.00131 0.00127 0.00911
V2 0.00053 -0.00314 0.00751
Co1 0.00143 -0.00835 -0.00202
Co2 -0.00026 0.00087 0.00232
Co3 0.00070 -0.00870 -0.00647
Co4 -0.00047 -0.00015 -0.00482
Co5 -0.00105 0.00287 0.00624
Co6 -0.00111 0.01108 -0.01329
Co7 -0.00041 0.00159 0.00942
Co8 -0.00622 -0.00552 -0.01833
Co9 0.01022 0.05087 -0.11610
Co10 0.00011 -0.00276 0.00411

F31 moved by 0.01500 0.00000 -0.00001; energy -89503.856879
F1 -0.00096 0.00299 0.00195
F2 -0.00577 0.00002 -0.00028
F3 -0.00112 0.01041 0.00705
F4 0.00011 0.00025 -0.00018
F5 0.00019 0.00019 -0.00042
F6 0.00064 -0.00001 0.00007
F7 -0.00046 -0.00021 -0.00025
F8 0.00023 -0.00033 0.00031
F9 -0.00037 0.00066 -0.00083
F10 0.00145 0.00221 0.00086
F11 0.00096 0.00292 -0.00004
F12 -0.00042 0.00055 0.00105
F13 0.00401 0.00765 -0.00357
F14 -0.00032 0.00021 -0.00100
F15 0.00040 0.00102 -0.00014
F16 0.00049 0.00059 0.00207
F17 0.00024 0.00031 0.00057
F18 0.00003 0.00002 -0.00014
F19 0.00034 0.00076 -0.00178
F20 -0.00217 0.00240 -0.00043
F21 0.04057 -0.01127 -0.00008
F22 -0.00487 0.00700 0.00012
F23 0.00007 -0.00064 -0.00060
F24 0.00223 -0.00202 0.00030
F25 0.00091 0.00154 0.00061
F26 -0.00008 0.00024 -0.00004
F27 -0.00097 0.00043 0.00088
F28 0.00039 0.00035 0.00073
F29 0.00396 0.00249 -0.01607
F30 0.01571 0.02167 -0.01539
F31 -0.15897 -0.09658 -0.00757
F32 0.00104 0.00080 0.00048
F33 0.00684 0.00212 -0.00342
F34 -0.00132 0.00078 0.00042
F35 -0.00217 -0.00207 0.00064
F36 -0.00060 0.00056 -0.00060
F37 0.00013 -0.00014 0.00001
F38 -0.00021 0.00006 0.00038
F39 -0.00026 -0.00505 0.02550
F40 0.00046 0.00045 -0.00122
V1 -0.00019 -0.00070 -0.00192
V2 0.00074 -0.00118 -0.00101
Co1 0.02931 0.03680 -0.00696
Co2 0.00011 -0.00088 0.00130
Co3 0.00320 -0.00762 -0.00336
Co4 -0.00252 -0.00629 -0.00085
Co5 -0.00125 -0.00155 -0.00016
Co6 0.00384 -0.00242 0.00317
Co7 0.00127 -0.00130 -0.00930
Co8 -0.00374 -0.00930 0.00264
Co9 0.06879 0.03998 0.02014
Co10 0.00009 0.00114 0.00633

F31 moved by -0.01500 0.00000 0.00001; energy -89503.856847
F1 0.00073 -0.00313 -0.00082
F2 0.00558 -0.00027 0.00096
F3 0.00041 -0.01138 -0.00919
F4 0.00131 -0.00166 -0.00010
F5 -0.00078 -0.00008 0.00091
F6 0.00071 -0.00009 -0.00057
F7 -0.00069 0.00040 -0.00046
F8 0.00027 -0.00025 0.00024
F9 0.00027 -0.00145 -0.00165
F10 -0.00235 -0.00356 0.00027
F11 -0.00105 -0.00290 0.00080
F12 0.00014 -0.00021 -0.00094
F13 -0.00438 -0.00780 0.00298
F14 0.00068 -0.00077 0.00059
F15 -0.00087 -0.00087 0.00023
F16 -0.00023 -0.00046 -0.00104
F17 0.00021 0.00019 0.00042
F18 0.00053 -0.00041 0.00198
F19 -0.00053 -0.00151 0.00225
F20 0.00180 -0.00356 -0.00007
F21 -0.04181 0.01283 0.00033
F22 0.00479 -0.00709 -0.00142
F23 -0.00118 0.00149 -0.00157
F24 -0.00213 0.00214 0.00041
F25 -0.00138 -0.00144 -0.00083
F26 -0.00024 -0.00035 0.00013
F27 -0.00089 0.00021 0.00096
F28 0.00037 0.00052 0.00072
F29 -0.00387 -0.00232 0.01695
F30 -0.01546 -0.01909 0.01411
F31 0.16358 0.09842 0.01095
F32 0.00033 -0.00108 -0.00140
F33 -0.00533 -0.00041 0.00398
F34 0.00072 -0.00091 -0.00040
F35 0.00236 0.00223 -0.00050
F36 -0.00032 0.00022 -0.00020
F37 -0.00008 -0.00007 0.00086
F38 0.00038 0.00037 -0.00044
F39 0.00039 0.00615 -0.02766
F40 -0.00075 -0.00032 0.00146
V1 0.00010 -0.00165 0.00053
V2 0.00021 0.00010 -0.00243
Co1 -0.02664 -0.03330 0.00602
Co2 -0.00012 0.00190 -0.00303
Co3 -0.00103 0.00643 0.00381
Co4 0.00235 0.00755 0.00120
Co5 -0.00040 0.00307 0.00142
Co6 -0.00362 0.00264 0.00145
Co7 -0.00076 0.00182 0.00954
Co8 0.00452 0.00850 -0.00317
Co9 -0.07637 -0.04783 -0.02171
Co10 0.00054 -0.00096 -0.00691

F31 moved by 0.00000 0.01500 0.00000; energy -89503.856903
F1 -0.00243 0.00531 0.00202
F2 -0.00854 0.01727 -0.00729
F3 0.00057 0.01752 0.01345
F4 -0.00021 0.00057 -0.00008
F5 0.00007 0.00037 -0.00070
F6 0.00054 -0.00007 0.00023
F7 -0.00042 -0.00039 -0.00028
F8 0.00027 -0.00020 0.00027
F9 -0.00064 0.00165 0.00110
F10 0.00201 0.00360 0.00073
F11 0.00223 0.00556 -0.00037
F12 -0.00047 0.00082 0.00149
F13 0.00771 0.00731 -0.00212
F14 -0.00016 0.00019 -0.00128
F15 0.00069 0.00137 -0.00013
F16 0.00037 0.00030 0.00161
F17 0.00024 0.00022 0.00054
F18 -0.00002 0.00009 -0.00029
F19 0.00039 0.00201 -0.00305
F20 -0.00276 0.00352 -0.00051
F21 0.01139 -0.01188 -0.00174
F22 -0.00016 0.01403 0.00506
F23 -0.00278 0.00548 -0.00235
F24 0.00198 -0.00199 0.00012
F25 0.00031 0.00071 0.00087
F26 -0.00004 0.00038 -0.00008
F27 -0.00097 0.00049 0.00085
F28 0.00026 0.00024 0.00058
F29 0.00448 -0.00023 -0.01390
F30 0.01444 0.01562 -0.01415
F31 -0.09891 -0.15762 0.02502
F32 0.00106 0.00183 0.00096
F33 0.00179 0.00304 0.00048
F34 -0.00087 0.00047 0.00093
F35 -0.00184 -0.00199 0.00038
F36 -0.00071 0.00066 -0.00075
F37 0.00020 -0.00012 -0.00018
F38 -0.00019 0.00001 0.00031
F39 -0.00107 -0.00497 0.01338
F40 0.00012 0.00071 -0.00151
V1 0.00006 -0.00014 -0.00150
V2 0.00075 -0.00168 -0.00057
Co1 0.04249 0.08438 -0.02728
Co2 0.00002 -0.00175 0.00226
Co3 0.00353 -0.01204 -0.00487
Co4 -0.00017 -0.01343 -0.00156
Co5 -0.00081 -0.00177 -0.00179
Co6 0.00493 -0.01426 0.00083
Co7 0.00056 0.00114 -0.00675
Co8 -0.00089 -0.01171 0.00464
Co9 0.02148 0.03804 0.01091
Co10 0.00010 0.00135 0.00604

F31 moved by 0.00000 -0.01500 0.00000; energy -89503.856911
F1 0.00223 -0.00538 -0.00073
F2 0.00797 -0.01681 0.00746
F3 -0.00119 -0.01804 -0.01498
F4 0.00163 -0.00197 -0.00022
F5 -0.00070 -0.00033 0.00117
F6 0.00082 -0.00001 -0.00074
F7 -0.00073 0.00057 -0.00042
F8 0.00022 -0.00038 0.00029
F9 0.00055 -0.00247 -0.00378
F10 -0.00280 -0.00481 0.00044
F11 -0.00233 -0.00550 0.00119
F12 0.00017 -0.00046 -0.00130
F13 -0.00792 -0.00750 0.00140
F14 0.00055 -0.00080 0.00084
F15 -0.00115 -0.00120 0.00020
F16 -0.00008 -0.00012 -0.00047
F17 0.00022 0.00029 0.00046
F18 0.00059 -0.00050 0.00215
F19 -0.00057 -0.00275 0.00333
F20 0.00228 -0.00451 0.00001
F21 -0.01209 0.01302 0.00170
F22 -0.00015 -0.01471 -0.00660
F23 0.00184 -0.00478 0.00047
F24 -0.00178 0.00203 0.00061
F25 -0.00065 -0.00043 -0.00111
F26 -0.00028 -0.00048 0.00016
F27 -0.00090 0.00017 0.00100
F28 0.00051 0.00062 0.00087
F29 -0.00423 0.00062 0.01467
F30 -0.01323 -0.01178 0.01139
F31 0.09616 0.15332 -0.02101
F32 0.00031 -0.00206 -0.00181
F33 -0.00126 -0.00174 -0.00040
F34 0.00015 -0.00048 -0.00092
F35 0.00192 0.00205 -0.00018
F36 -0.00021 0.00012 -0.00005
F37 -0.00014 -0.00011 0.00104
F38 0.00034 0.00042 -0.00034
F39 0.00072 0.00550 -0.01355
F40 -0.00036 -0.00054 0.00167
V1 -0.00017 -0.00222 0.00002
V2 0.00018 0.00059 -0.00291
Co1 -0.03701 -0.07866 0.02472
Co2 -0.00003 0.00284 -0.00383
Co3 -0.00130 0.01052 0.00505
Co4 0.00013 0.01444 0.00193
Co5 -0.00087 0.00315 0.00322
Co6 -0.00455 0.01501 0.00355
Co7 -0.00001 -0.00096 0.00637
Co8 0.00125 0.01027 -0.00511
Co9 -0.02456 -0.04206 -0.01042
Co10 0.00054 -0.00098 -0.00656

F31 moved by 0.00156 0.00264 0.01468; energy -89503.857623
F1 -0.00041 0.00074 0.00006
F2 0.00033 -0.00337 -0.00172
F3 -0.00045 0.01136 0.00470
F4 0.00051 -0.00030 -0.00006
F5 -0.00072 -0.00080 0.00029
F6 0.00022 -0.00029 0.00113
F7 -0.00058 0.00019 0.00013
F8 0.00025 -0.00033 0.00065
F9 -0.00016 -0.00011 -0.00249
F10 0.00060 0.00090 0.00079
F11 0.00012 0.00159 -0.00100
F12 -0.00038 0.00074 0.00097
F13 -0.00105 0.00078 -0.00385
F14 0.00053 -0.00095 -0.00033
F15 0.00003 0.00042 0.00010
F16 0.00088 0.00104 0.00329
F17 0.00031 0.00014 0.00096
F18 0.00070 -0.00068 0.00223
F19 0.00009 0.00006 -0.00159
F20 -0.00116 0.00085 -0.00033
F21 0.00528 -0.00114 -0.00715
F22 -0.00054 0.00787 -0.00119
F23 -0.00011 -0.00152 -0.00258
F24 0.00110 -0.00082 0.00114
F25 0.00098 0.00175 0.00051
F26 -0.00011 -0.00001 0.00033
F27 -0.00139 0.00051 0.00159
F28 0.00108 0.00068 0.00183
F29 -0.00265 -0.00293 0.00368
F30 0.00438 0.00662 -0.00865
F31 -0.04187 -0.01379 -0.05502
F32 0.00041 0.00109 -0.00217
F33 -0.00201 0.00146 -0.00406
F34 -0.00147 0.00130 0.00054
F35 -0.00104 -0.00097 0.00105
F36 0.00001 0.00024 0.00022
F37 -0.00025 0.00005 0.00124
F38 -0.00080 -0.00004 0.00122
F39 0.00585 -0.00187 0.02449
F40 0.00021 -0.00005 -0.00025
V1 -0.00028 -0.00130 -0.00606
V2 0.00025 -0.00048 -0.00477
Co1 -0.00800 -0.02187 0.02246
Co2 0.00001 0.00106 -0.00059
Co3 0.00316 -0.00695 -0.00176
Co4 -0.00067 -0.00177 0.00466
Co5 -0.00101 -0.00140 -0.00030
Co6 0.00299 -0.00123 0.00699
Co7 0.00113 -0.00323 -0.00939
Co8 -0.00138 -0.00270 0.00096
Co9 0.03680 0.02669 0.02883
Co10 0.00028 0.00282 -0.00176

F31 moved by -0.00156 -0.00264 -0.01468; energy -89503.857607
F1 0.00020 -0.00085 0.00119
F2 -0.00089 0.00349 0.00207
F3 0.00022 -0.01219 -0.00687
F4 0.00091 -0.00110 -0.00024
F5 0.00009 0.00085 0.00019
F6 0.00113 0.00020 -0.00163
F7 -0.00057 0.00001 -0.00082
F8 0.00024 -0.00025 -0.00009
F9 0.00007 -0.00072 -0.00015
F10 -0.00143 -0.00215 0.00037
F11 -0.00022 -0.00154 0.00181
F12 0.00010 -0.00037 -0.00084
F13 0.00059 -0.00111 0.00328
F14 -0.00014 0.00035 -0.00011
F15 -0.00049 -0.00026 -0.00002
F16 -0.00059 -0.00087 -0.00217
F17 0.00014 0.00037 0.00004
F18 -0.00014 0.00028 -0.00036
F19 -0.00029 -0.00080 0.00193
F20 0.00071 -0.00190 -0.00016
F21 -0.00591 0.00221 0.00740
F22 0.00031 -0.00826 -0.00029
F23 -0.00091 0.00230 0.00057
F24 -0.00095 0.00090 -0.00041
F25 -0.00136 -0.00153 -0.00074
F26 -0.00021 -0.00011 -0.00025
F27 -0.00047 0.00015 0.00026
F28 -0.00031 0.00019 -0.00037
F29 0.00284 0.00343 -0.00284
F30 -0.00292 -0.00260 0.00621
F31 0.04415 0.01618 0.05532
F32 0.00096 -0.00131 0.00130
F33 0.00272 0.00000 0.00401
F34 0.00077 -0.00135 -0.00054
F35 0.00116 0.00107 -0.00086
F36 -0.00093 0.00054 -0.00101
F37 0.00031 -0.00027 -0.00038
F38 0.00095 0.00046 -0.00124
F39 -0.00678 0.00205 -0.02571
F40 -0.00045 0.00019 0.00041
V1 0.00018 -0.00106 0.00456
V2 0.00068 -0.00060 0.00131
Co1 0.00751 0.02078 -0.02135
Co2 -0.00001 0.00002 -0.00103
Co3 -0.00101 0.00558 0.00206
Co4 0.00075 0.00278 -0.00430
Co5 -0.00067 0.00283 0.00169
Co6 -0.00254 0.00195 -0.00257
Co7 -0.00060 0.00351 0.00915
Co8 0.00182 0.00147 -0.00146
Co9 -0.03907 -0.03041 -0.02751
Co10 0.00035 -0.00249 0.00119

F32 moved by 0.01500 0.00000 -0.00001; energy -89503.857175
F1 0.00441 -0.01138 0.00305
F2 0.00006 -0.00226 -0.00519
F3 0.02084 -0.00979 -0.00815
F4 0.00107 -0.00103 0.00020
F5 -0.00022 0.00035 0.00085
F6 0.00035 -0.00036 0.00060
F7 -0.00052 -0.00026 -0.00008
F8 0.00038 0.00000 0.00064
F9 0.00046 -0.00083 -0.00221
F10 0.01063 0.00057 -0.00222
F11 0.01402 0.01784 -0.01585
F12 0.00176 0.00010 0.00975
F13 0.00968 0.00472 0.00688
F14 0.00007 0.00006 0.00015
F15 -0.00067 -0.00029 0.00056
F16 0.00038 0.00027 0.00141
F17 0.00027 0.00006 0.00076
F18 0.00066 -0.00043 0.00216
F19 -0.00344 -0.00287 0.00613
F20 -0.00656 0.00684 0.00113
F21 0.00032 0.00282 0.00077
F22 -0.00043 0.00019 -0.00107
F23 -0.00033 0.00047 -0.00208
F24 -0.00001 0.00023 0.00064
F25 -0.00022 -0.00008 0.00005
F26 -0.00006 0.00026 0.00041
F27 -0.00150 0.00058 0.00168
F28 0.00050 0.00044 0.00096
F29 0.00020 0.00064 0.00085
F30 0.00109 0.00313 -0.00293
F31 0.00079 0.00104 0.00003
F32 -0.12119 -0.03366 -0.01728
F33 0.00042 0.00062 -0.00031
F34 -0.00034 -0.00009 0.00012
F35 0.00013 0.00015 0.00034
F36 0.00004 0.00034 0.00030
F37 -0.00055 0.00037 0.00194
F38 -0.00035 -0.00006 0.00052
F39 -0.00035 0.00022 0.00007
F40 -0.00037 0.00065 0.00023
V1 0.00024 -0.00025 -0.00285
V2 0.00037 -0.00142 -0.00511
Co1 -0.00562 -0.00277 0.00528
Co2 0.00055 -0.00023 -0.00460
Co3 0.06329 0.01558 0.03726
Co4 0.01324 0.01395 -0.02348
Co5 -0.00082 0.00152 -0.00016
Co6 -0.00478 -0.00130 0.00492
Co7 0.00038 -0.00005 -0.00114
Co8 0.00164 -0.00106 0.00480
Co9 -0.00002 -0.00299 0.00138
Co10 0.00010 -0.00051 -0.00216

F32 moved by -0.01500 0.00000 0.00001; energy -89503.857177
F1 -0.00445 0.01131 -0.00179
F2 -0.00054 0.00241 0.00576
F3 -0.02105 0.00862 0.00592
F4 0.00035 -0.00036 -0.00051
F5 -0.00041 -0.00031 -0.00037
F6 0.00101 0.00027 -0.00110
F7 -0.00063 0.00044 -0.00061
F8 0.00012 -0.00058 -0.00008
F9 -0.00056 -0.00003 -0.00050
F10 -0.01142 -0.00155 0.00352
F11 -0.01403 -0.01741 0.01623
F12 -0.00201 0.00031 -0.00933
F13 -0.00972 -0.00463 -0.00783
F14 0.00031 -0.00066 -0.00060
F15 0.00021 0.00046 -0.00049
F16 -0.00007 -0.00008 -0.00024
F17 0.00018 0.00045 0.00024
F18 -0.00009 0.00003 -0.00029
F19 0.00317 0.00212 -0.00595
F20 0.00590 -0.00788 -0.00169
F21 -0.00121 -0.00152 -0.00088
F22 0.00023 -0.00047 -0.00038
F23 -0.00066 0.00030 0.00018
F24 0.00023 -0.00021 0.00009
F25 -0.00011 0.00038 -0.00028
F26 -0.00025 -0.00036 -0.00032
F27 -0.00037 0.00008 0.00017
F28 0.00027 0.00042 0.00050
F29 0.00000 -0.00044 -0.00014
F30 0.00057 0.00121 -0.00025
F31 0.00009 0.00028 0.00080
F32 0.11800 0.03156 0.01202
F33 -0.00023 0.00043 0.00018
F34 -0.00041 0.00009 -0.00013
F35 -0.00008 -0.00011 -0.00012
F36 -0.00096 0.00045 -0.00109
F37 0.00060 -0.00059 -0.00108
F38 0.00049 0.00047 -0.00053
F39 -0.00022 -0.00011 0.00005
F40 0.00015 -0.00047 -0.00009
V1 -0.00035 -0.00209 0.00133
V2 0.00056 0.00031 0.00162
Co1 0.00582 0.00221 -0.00454
Co2 -0.00054 0.00134 0.00301
Co3 -0.05634 -0.01509 -0.03343
Co4 -0.01398 -0.01347 0.02524
Co5 -0.00087 -0.00014 0.00159
Co6 0.00533 0.00233 -0.00063
Co7 0.00017 0.00017 0.00060
Co8 -0.00145 -0.00049 -0.00519
Co9 -0.00126 -0.00027 -0.00033
Co10 0.00052 0.00088 0.00172

F32 moved by 0.00000 0.01500 0.00000; energy -89503.857410
F1 -0.00820 0.01418 -0.00545
F2 -0.00463 0.00074 0.00801
F3 -0.00587 -0.00178 -0.00060
F4 0.00060 -0.00068 -0.00045
F5 -0.00084 -0.00089 0.00051
F6 0.00093 0.00022 -0.00082
F7 -0.00061 0.00020 -0.00046
F8 0.00019 -0.00063 0.00031
F9 0.00013 -0.00012 -0.00308
F10 -0.00249 -0.00142 0.00246
F11 0.01611 0.01098 -0.00903
F12 0.00037 -0.00396 -0.00067
F13 -0.00118 -0.00293 0.00040
F14 0.00060 -0.00102 0.00004
F15 -0.00005 0.00014 -0.00030
F16 0.00009 0.00015 0.00037
F17 0.00013 0.00062 0.00036
F18 0.00042 -0.00041 0.00138
F19 -0.00015 -0.00223 -0.00491
F20 0.00362 0.01072 0.00737
F21 0.00056 0.00553 0.00265
F22 -0.00124 0.00178 -0.00081
F23 -0.00058 0.00128 -0.00029
F24 -0.00004 0.00015 0.00054
F25 0.00014 0.00076 -0.00029
F26 -0.00016 -0.00016 0.00006
F27 -0.00089 0.00019 0.00097
F28 0.00022 0.00049 0.00040
F29 -0.00021 0.00060 0.00269
F30 0.00138 0.00430 -0.00254
F31 0.00137 0.00260 0.00119
F32 -0.03217 -0.08819 0.04681
F33 0.00102 0.00265 -0.00030
F34 -0.00066 0.00051 -0.00009
F35 0.00015 0.00017 0.00024
F36 -0.00018 0.00023 -0.00007
F37 0.00015 -0.00032 0.00017
F38 0.00038 0.00032 -0.00037
F39 -0.00037 0.00069 0.00075
F40 -0.00034 0.00071 0.00070
V1 -0.00017 -0.00197 0.00069
V2 -0.00001 0.00037 -0.00229
Co1 0.00104 -0.00288 -0.00580
Co2 -0.00025 0.00285 0.00082
Co3 0.02447 0.02955 0.01741
Co4 0.00478 0.03428 -0.05952
Co5 -0.00095 -0.00038 0.00203
Co6 0.00118 -0.00469 0.00474
Co7 0.00026 -0.00116 -0.00047
Co8 0.00210 -0.00477 -0.00268
Co9 -0.00064 -0.00831 -0.00083
Co10 0.00048 0.00099 -0.00194

F32 moved by 0.00000 -0.01500 0.00000; energy -89503.857414
F1 0.00769 -0.01375 0.00637
F2 0.00424 -0.00064 -0.00745
F3 0.00530 0.00112 -0.00143
F4 0.00083 -0.00071 0.00014
F5 0.00023 0.00094 -0.00004
F6 0.00043 -0.00030 0.00031
F7 -0.00054 -0.00001 -0.00024
F8 0.00031 0.00004 0.00025
F9 -0.00023 -0.00074 0.00035
F10 0.00161 0.00020 -0.00126
F11 -0.01585 -0.01082 0.00952
F12 -0.00067 0.00431 0.00079
F13 0.00110 0.00277 -0.00079
F14 -0.00022 0.00042 -0.00049
F15 -0.00041 0.00002 0.00037
F16 0.00021 0.00003 0.00078
F17 0.00032 -0.00010 0.00064
F18 0.00014 0.00001 0.00046
F19 0.00001 0.00167 0.00528
F20 -0.00392 -0.01130 -0.00753
F21 -0.00155 -0.00434 -0.00284
F22 0.00103 -0.00206 -0.00063
F23 -0.00040 -0.00051 -0.00158
F24 0.00026 -0.00013 0.00019
F25 -0.00046 -0.00046 0.00006
F26 -0.00016 0.00005 0.00002
F27 -0.00098 0.00047 0.00087
F28 0.00055 0.00038 0.00106
F29 0.00041 -0.00040 -0.00201
F30 0.00027 0.00003 -0.00062
F31 -0.00050 -0.00129 -0.00037
F32 0.03297 0.08793 -0.04671
F33 -0.00082 -0.00158 0.00017
F34 -0.00008 -0.00051 0.00008
F35 -0.00010 -0.00013 -0.00003
F36 -0.00074 0.00056 -0.00073
F37 -0.00010 0.00009 0.00068
F38 -0.00023 0.00010 0.00036
F39 -0.00020 -0.00058 -0.00065
F40 0.00012 -0.00056 -0.00056
V1 0.00005 -0.00039 -0.00220
V2 0.00094 -0.00146 -0.00114
Co1 -0.00090 0.00228 0.00642
Co2 0.00024 -0.00178 -0.00238
Co3 -0.02200 -0.03138 -0.01699
Co4 -0.00490 -0.03399 0.05888
Co5 -0.00074 0.00176 -0.00057
Co6 -0.00053 0.00568 -0.00044
Co7 0.00029 0.00129 -0.00004
Co8 -0.00181 0.00333 0.00218
Co9 -0.00064 0.00508 0.00188
Co10 0.00015 -0.00064 0.00155

F32 moved by 0.00156 0.00264 0.01468; energy -89503.856529
F1 0.00803 -0.01649 -0.00514
F2 -0.02074 0.01933 0.01080
F3 0.00750 -0.01129 -0.01766
F4 0.00172 -0.00162 0.00105
F5 0.00019 0.00072 0.00206
F6 -0.00056 -0.00114 0.00296
F7 -0.00036 -0.00079 0.00060
F8 0.00042 0.00027 0.00149
F9 0.00010 -0.00182 -0.00137
F10 0.00450 0.00950 -0.00068
F11 -0.01323 -0.00724 -0.00972
F12 0.00790 -0.00366 0.01423
F13 0.01713 0.00900 0.01107
F14 -0.00055 0.00070 0.00173
F15 -0.00137 -0.00104 0.00166
F16 0.00104 0.00081 0.00375
F17 0.00042 -0.00041 0.00146
F18 0.00161 -0.00111 0.00544
F19 -0.00055 -0.00557 0.01043
F20 -0.00194 0.01899 0.00273
F21 0.00065 0.00290 -0.00069
F22 0.00023 -0.00104 -0.00160
F23 -0.00160 -0.00014 -0.00646
F24 -0.00038 0.00080 0.00140
F25 -0.00033 -0.00050 0.00053
F26 0.00015 0.00097 0.00131
F27 -0.00319 0.00130 0.00389
F28 0.00121 0.00057 0.00212
F29 -0.00100 0.00231 0.00260
F30 0.00197 0.00503 -0.00592
F31 0.00155 0.00240 -0.00155
F32 -0.03372 0.02361 -0.20899
F33 -0.00029 -0.00016 -0.00080
F34 -0.00029 -0.00024 0.00055
F35 0.00041 0.00055 0.00101
F36 0.00117 0.00012 0.00203
F37 -0.00192 0.00145 0.00555
F38 -0.00136 -0.00055 0.00184
F39 -0.00026 0.00078 0.00001
F40 -0.00071 0.00181 0.00018
V1 0.00031 0.00133 -0.00909
V2 0.00087 -0.00310 -0.01422
Co1 0.00216 -0.00881 0.01888
Co2 0.00086 -0.00091 -0.01240
Co3 0.01857 0.00906 0.03731
Co4 0.00245 -0.03757 0.13527
Co5 -0.00057 0.00320 -0.00307
Co6 -0.00234 0.00578 0.00674
Co7 0.00054 -0.00066 -0.00379
Co8 0.00466 -0.01209 0.01204
Co9 -0.00151 -0.00337 0.00583
Co10 0.00045 -0.00191 -0.00747

F32 moved by -0.00156 -0.00264 -0.01468; energy -89503.856494
F1 -0.00796 0.01606 0.00661
F2 0.02063 -0.01920 -0.01080
F3 -0.00829 0.01065 0.01568
F4 -0.00034 0.00026 -0.00137
F5 -0.00085 -0.00074 -0.00159
F6 0.00193 0.00107 -0.00350
F7 -0.00079 0.00098 -0.00131
F8 0.00008 -0.00086 -0.00094
F9 -0.00020 0.00101 -0.00123
F10 -0.00525 -0.01064 0.00179
F11 0.01295 0.00718 0.01084
F12 -0.00794 0.00388 -0.01368
F13 -0.01798 -0.00920 -0.01200
F14 0.00097 -0.00134 -0.00219
F15 0.00096 0.00126 -0.00163
F16 -0.00074 -0.00062 -0.00260
F17 0.00003 0.00093 -0.00047
F18 -0.00105 0.00071 -0.00361
F19 0.00057 0.00479 -0.01102
F20 0.00151 -0.01969 -0.00324
F21 -0.00160 -0.00157 0.00061
F22 -0.00042 0.00076 0.00019
F23 0.00064 0.00089 0.00458
F24 0.00061 -0.00079 -0.00068
F25 0.00001 0.00082 -0.00075
F26 -0.00046 -0.00107 -0.00124
F27 0.00134 -0.00065 -0.00207
F28 -0.00045 0.00029 -0.00068
F29 0.00121 -0.00214 -0.00189
F30 -0.00032 -0.00070 0.00276
F31 -0.00069 -0.00108 0.00241
F32 0.03141 -0.03024 0.21919
F33 0.00049 0.00121 0.00071
F34 -0.00046 0.00025 -0.00055
F35 -0.00037 -0.00053 -0.00079
F36 -0.00210 0.00067 -0.00286
F37 0.00201 -0.00170 -0.00478
F38 0.00152 0.00097 -0.00187
F39 -0.00032 -0.00068 0.00017
F40 0.00049 -0.00165 -0.00007
V1 -0.00043 -0.00368 0.00765
V2 0.00004 0.00201 0.01086
Co1 -0.00189 0.00829 -0.01860
Co2 -0.00090 0.00215 0.01108
Co3 -0.01336 -0.00932 -0.03556
Co4 -0.00194 0.04377 -0.14648
Co5 -0.00113 -0.00191 0.00450
Co6 0.00281 -0.00472 -0.00268
Co7 0.00001 0.00078 0.00323
Co8 -0.00442 0.01068 -0.01235
Co9 0.00026 0.00009 -0.00490
Co10 0.00018 0.00235 0.00707

F33 moved by 0.01500 0.00000 -0.00001; energy -89503.856881
F1 -0.00419 -0.00143 0.00003
F2 -0.00096 0.00197 0.00061
F3 -0.00125 0.00162 0.00007
F4 -0.00013 -0.00019 0.00064
F5 0.00022 0.00125 0.00008
F6 -0.00001 -0.00058 0.00094
F7 -0.00063 0.00000 -0.00037
F8 0.00029 -0.00003 0.00017
F9 -0.00114 0.00801 0.01252
F10 -0.00110 -0.00055 -0.00003
F11 0.00197 0.00619 -0.00353
F12 -0.00011 0.00055 -0.00029
F13 0.00076 0.00210 -0.00053
F14 -0.00031 0.00095 -0.00003
F15 0.00041 0.00059 0.00058
F16 -0.00007 -0.00057 -0.00070
F17 0.00021 -0.00004 0.00060
F18 0.00013 0.00016 0.00048
F19 0.00005 0.00040 0.00069
F20 0.00060 -0.00118 -0.00059
F21 -0.00611 0.00885 0.00242
F22 0.03525 -0.00966 -0.00163
F23 0.00003 0.00476 -0.02101
F24 -0.00075 0.00061 -0.00016
F25 -0.00150 -0.00304 -0.00395
F26 -0.00015 0.00010 0.00009
F27 -0.00091 0.00034 0.00083
F28 0.00041 0.00043 0.00092
F29 0.00000 -0.00098 -0.00009
F30 -0.00110 -0.01002 0.01953
F31 0.00602 0.00196 -0.00320
F32 0.00101 0.00080 -0.00105
F33 -0.15973 -0.09593 -0.00448
F34 0.00283 -0.00188 0.00283
F35 0.00124 0.00082 -0.00090
F36 -0.00059 0.00044 -0.00050
F37 -0.00011 0.00019 0.00071
F38 -0.00007 0.00016 0.00002
F39 0.01422 0.01222 -0.02068
F40 -0.00110 -0.00045 0.00028
V1 0.00084 -0.00047 -0.00105
V2 0.00078 -0.00116 -0.00136
Co1 0.00436 -0.00330 0.00122
Co2 -0.00014 -0.00200 -0.00160
Co3 0.00115 -0.00318 0.00261
Co4 -0.00181 -0.00381 -0.00032
Co5 0.00181 0.00349 -0.00670
Co6 0.03458 0.03946 -0.00847
Co7 -0.00230 0.00516 0.00857
Co8 0.00941 0.00496 0.00095
Co9 0.06731 0.03453 0.02453
Co10 0.00041 -0.00259 0.00030

F33 moved by -0.01500 0.00000 0.00001; energy -89503.856900
F1 0.00388 0.00143 0.00113
F2 0.00062 -0.00195 -0.00004
F3 0.00068 -0.00249 -0.00223
F4 0.00156 -0.00122 -0.00094
F5 -0.00083 -0.00118 0.00040
F6 0.00136 0.00050 -0.00144
F7 -0.00053 0.00020 -0.00033
F8 0.00021 -0.00055 0.00038
F9 0.00127 -0.00871 -0.01546
F10 0.00025 -0.00075 0.00117
F11 -0.00192 -0.00608 0.00440
F12 -0.00018 -0.00019 0.00042
F13 -0.00103 -0.00228 -0.00001
F14 0.00069 -0.00154 -0.00040
F15 -0.00088 -0.00043 -0.00050
F16 0.00036 0.00073 0.00181
F17 0.00024 0.00055 0.00039
F18 0.00043 -0.00057 0.00138
F19 -0.00024 -0.00114 -0.00028
F20 -0.00102 0.00008 0.00008
F21 0.00495 -0.00759 -0.00249
F22 -0.03538 0.00907 0.00029
F23 -0.00098 -0.00403 0.01926
F24 0.00091 -0.00055 0.00089
F25 0.00104 0.00322 0.00376
F26 -0.00017 -0.00021 -0.00001
F27 -0.00096 0.00031 0.00102
F28 0.00037 0.00044 0.00055
F29 0.00019 0.00112 0.00097
F30 0.00191 0.01325 -0.02155
F31 -0.00617 -0.00104 0.00354
F32 0.00036 -0.00104 0.00015
F33 0.15561 0.09654 0.00109
F34 -0.00351 0.00183 -0.00285
F35 -0.00111 -0.00072 0.00107
F36 -0.00033 0.00034 -0.00029
F37 0.00016 -0.00040 0.00015
F38 0.00022 0.00026 -0.00004
F39 -0.01418 -0.01118 0.01937
F40 0.00084 0.00059 -0.00007
V1 -0.00095 -0.00189 -0.00044
V2 0.00016 0.00009 -0.00210
Co1 -0.00391 0.00331 -0.00089
Co2 0.00014 0.00306 -0.00006
Co3 0.00102 0.00185 -0.00222
Co4 0.00172 0.00486 0.00060
Co5 -0.00353 -0.00215 0.00803
Co6 -0.03603 -0.04211 0.01420
Co7 0.00289 -0.00474 -0.00865
Co8 -0.00891 -0.00600 -0.00137
Co9 -0.06151 -0.03377 -0.02101
Co10 0.00020 0.00289 -0.00083

F33 moved by 0.00000 0.01500 0.00000; energy -89503.856899
F1 -0.00641 0.01219 -0.00749
F2 -0.00209 0.00393 0.00066
F3 -0.00192 0.00367 0.00166
F4 -0.00036 0.00002 0.00096
F5 0.00082 0.00204 -0.00008
F6 0.00003 -0.00071 0.00102
F7 -0.00059 -0.00014 -0.00044
F8 0.00031 0.00010 0.00007
F9 0.00349 0.01278 0.02128
F10 -0.00025 0.00029 -0.00033
F11 0.00590 0.00565 -0.00352
F12 -0.00014 0.00087 -0.00034
F13 0.00196 0.00438 -0.00042
F14 -0.00096 0.00207 -0.00020
F15 0.00056 0.00067 0.00079
F16 -0.00028 -0.00076 -0.00077
F17 0.00023 -0.00017 0.00060
F18 -0.00014 0.00052 -0.00045
F19 -0.00011 0.00129 0.00131
F20 -0.00023 -0.00035 -0.00101
F21 -0.00061 0.01762 0.00647
F22 0.00987 -0.01017 -0.00182
F23 0.00190 0.00081 -0.02004
F24 -0.00016 0.00025 -0.00058
F25 -0.00318 -0.00376 0.00169
F26 -0.00013 0.00024 0.00001
F27 -0.00080 0.00036 0.00060
F28 0.00030 0.00034 0.00081
F29 -0.00108 0.00611 -0.00436
F30 -0.00226 -0.00925 0.00797
F31 0.00160 0.00296 0.00052
F32 0.00080 0.00200 -0.00152
F33 -0.09432 -0.15622 0.02344
F34 0.00188 -0.00367 -0.00002
F35 0.00058 0.00033 -0.00101
F36 -0.00080 0.00057 -0.00078
F37 -0.00011 0.00026 0.00058
F38 -0.00009 0.00013 0.00003
F39 0.01274 0.00677 -0.01575
F40 -0.00084 -0.00056 -0.00055
V1 0.00098 0.00001 -0.00080
V2 0.00109 -0.00174 -0.00021
Co1 0.00571 -0.01439 -0.00040
Co2 0.00005 -0.00371 -0.00207
Co3 0.00177 -0.00568 0.00239
Co4 -0.00009 -0.01013 -0.00165
Co5 0.00013 0.00694 -0.00851
Co6 0.04280 0.08594 -0.02378
Co7 -0.00080 0.00694 0.00827
Co8 0.00731 0.00389 0.00492
Co9 0.01563 0.03326 0.00848
Co10 0.00029 -0.00478 0.00435

F33 moved by 0.00000 -0.01500 0.00000; energy -89503.856859
F1 0.00620 -0.01259 0.00911
F2 0.00174 -0.00389 -0.00010
F3 0.00132 -0.00444 -0.00375
F4 0.00183 -0.00145 -0.00132
F5 -0.00145 -0.00203 0.00056
F6 0.00135 0.00066 -0.00159
F7 -0.00056 0.00034 -0.00026
F8 0.00019 -0.00069 0.00048
F9 -0.00351 -0.01382 -0.02568
F10 -0.00057 -0.00155 0.00148
F11 -0.00573 -0.00520 0.00446
F12 -0.00014 -0.00050 0.00047
F13 -0.00220 -0.00456 -0.00011
F14 0.00135 -0.00271 -0.00025
F15 -0.00107 -0.00052 -0.00075
F16 0.00058 0.00095 0.00194
F17 0.00022 0.00070 0.00039
F18 0.00070 -0.00093 0.00230
F19 -0.00007 -0.00207 -0.00090
F20 -0.00022 -0.00068 0.00049
F21 -0.00018 -0.01592 -0.00635
F22 -0.01030 0.00989 0.00041
F23 -0.00303 -0.00009 0.01902
F24 0.00037 -0.00024 0.00131
F25 0.00285 0.00412 -0.00183
F26 -0.00019 -0.00036 0.00007
F27 -0.00106 0.00029 0.00124
F28 0.00047 0.00053 0.00064
F29 0.00123 -0.00580 0.00502
F30 0.00367 0.01342 -0.01128
F31 -0.00101 -0.00183 0.00017
F32 0.00061 -0.00223 0.00066
F33 0.09815 0.16211 -0.02702
F34 -0.00266 0.00379 0.00008
F35 -0.00053 -0.00029 0.00123
F36 -0.00012 0.00021 -0.00002
F37 0.00017 -0.00050 0.00025
F38 0.00025 0.00030 -0.00006
F39 -0.01304 -0.00650 0.01559
F40 0.00064 0.00072 0.00070
V1 -0.00113 -0.00240 -0.00066
V2 -0.00016 0.00069 -0.00321
Co1 -0.00543 0.01408 0.00088
Co2 -0.00004 0.00488 0.00048
Co3 0.00040 0.00422 -0.00200
Co4 -0.00017 0.01117 0.00180
Co5 -0.00190 -0.00593 0.01023
Co6 -0.04734 -0.09082 0.03121
Co7 0.00139 -0.00675 -0.00883
Co8 -0.00730 -0.00530 -0.00536
Co9 -0.01491 -0.03570 -0.00662
Co10 0.00032 0.00523 -0.00478

F33 moved by 0.00156 0.00264 0.01468; energy -89503.857509
F1 0.00048 -0.00363 -0.00186
F2 -0.00025 0.00052 -0.00019
F3 -0.00090 0.00029 -0.00109
F4 -0.00031 0.00067 0.00057
F5 -0.00012 0.00059 0.00002
F6 -0.00019 -0.00056 0.00209
F7 -0.00057 -0.00004 0.00004
F8 0.00019 -0.00042 0.00057
F9 0.00292 0.01066 0.00609
F10 -0.00112 -0.00175 0.00074
F11 -0.00130 -0.00032 -0.00167
F12 -0.00024 -0.00010 0.00062
F13 0.00008 0.00096 -0.00119
F14 -0.00002 0.00027 -0.00026
F15 0.00073 0.00130 0.00044
F16 0.00047 0.00002 0.00222
F17 0.00020 0.00021 0.00100
F18 0.00059 -0.00041 0.00177
F19 0.00013 0.00059 -0.00191
F20 0.00057 -0.00195 0.00002
F21 -0.00169 0.01177 0.00071
F22 0.00668 -0.00274 -0.00621
F23 -0.00572 -0.00708 0.00439
F24 0.00036 -0.00089 0.00026
F25 -0.00559 -0.00039 0.00870
F26 -0.00009 0.00017 0.00047
F27 -0.00144 0.00044 0.00165
F28 0.00110 0.00076 0.00188
F29 0.00067 -0.00242 -0.00245
F30 0.00550 -0.00709 0.01817
F31 -0.00256 0.00144 -0.00370
F32 0.00050 0.00012 -0.00138
F33 -0.03692 -0.01339 -0.07044
F34 0.00295 -0.00054 0.00376
F35 -0.00010 -0.00067 -0.00006
F36 0.00006 0.00014 0.00042
F37 -0.00043 0.00038 0.00156
F38 -0.00058 0.00005 0.00083
F39 -0.00053 0.00161 -0.01157
F40 -0.00068 -0.00010 0.00165
V1 0.00014 -0.00114 -0.00556
V2 0.00057 -0.00047 -0.00512
Co1 0.00388 -0.00220 0.00512
Co2 0.00001 -0.00204 -0.00087
Co3 0.00152 0.00036 0.00030
Co4 -0.00034 -0.00085 0.00486
Co5 -0.00129 -0.00222 -0.00799
Co6 -0.01171 -0.01732 0.02373
Co7 0.00139 0.00744 0.00097
Co8 0.00350 0.00630 -0.00335
Co9 0.03928 0.02307 0.03094
Co10 0.00024 0.00063 0.00027

F33 moved by -0.00156 -0.00264 -0.01468; energy -89503.857506
F1 -0.00075 0.00358 0.00305
F2 -0.00010 -0.00048 0.00074
F3 0.00032 -0.00112 -0.00104
F4 0.00175 -0.00209 -0.00087
F5 -0.00050 -0.00054 0.00047
F6 0.00155 0.00049 -0.00261
F7 -0.00059 0.00023 -0.00074
F8 0.00031 -0.00017 -0.00001
F9 -0.00321 -0.01185 -0.00898
F10 0.00028 0.00049 0.00041
F11 0.00133 0.00046 0.00241
F12 -0.00004 0.00047 -0.00049
F13 -0.00033 -0.00113 0.00064
F14 0.00040 -0.00088 -0.00018
F15 -0.00121 -0.00115 -0.00037
F16 -0.00018 0.00016 -0.00111
F17 0.00025 0.00031 -0.00001
F18 -0.00002 0.00001 0.00008
F19 -0.00031 -0.00134 0.00232
F20 -0.00101 0.00089 -0.00053
F21 0.00075 -0.01032 -0.00071
F22 -0.00689 0.00254 0.00463
F23 0.00459 0.00767 -0.00603
F24 -0.00019 0.00096 0.00047
F25 0.00544 0.00057 -0.00927
F26 -0.00023 -0.00029 -0.00039
F27 -0.00042 0.00021 0.00019
F28 -0.00033 0.00011 -0.00043
F29 -0.00048 0.00259 0.00329
F30 -0.00377 0.01094 -0.02005
F31 0.00290 -0.00060 0.00439
F32 0.00089 -0.00035 0.00050
F33 0.03521 0.01329 0.07116
F34 -0.00377 0.00051 -0.00389
F35 0.00020 0.00076 0.00026
F36 -0.00099 0.00065 -0.00122
F37 0.00049 -0.00060 -0.00070
F38 0.00073 0.00038 -0.00087
F39 0.00006 -0.00134 0.01117
F40 0.00043 0.00024 -0.00148
V1 -0.00026 -0.00123 0.00410
V2 0.00036 -0.00059 0.00168
Co1 -0.00357 0.00200 -0.00472
Co2 -0.00001 0.00314 -0.00079
Co3 0.00065 -0.00174 0.00008
Co4 0.00022 0.00188 -0.00459
Co5 -0.00040 0.00365 0.00947
Co6 0.01278 0.01908 -0.01994
Co7 -0.00084 -0.00729 -0.00135
Co8 -0.00305 -0.00742 0.00289
Co9 -0.03883 -0.02536 -0.03034
Co10 0.00038 -0.00031 -0.00077

F34 moved by 0.01500 0.00000 -0.00001; energy -89503.856894
F1 0.00042 -0.00007 0.00118
F2 0.00034 -0.00109 0.00020
F3 -0.00020 -0.00094 -0.00150
F4 0.00724 -0.00961 0.00032
F5 -0.00207 -0.00352 0.00064
F6 0.00809 0.00291 -0.01837
F7 0.00017 0.00126 -0.00018
F8 0.00001 -0.00138 0.00068
F9 0.00020 -0.00828 0.01322
F10 -0.00042 -0.00067 0.00065
F11 -0.00055 -0.00054 0.00092
F12 -0.00013 0.00015 0.00005
F13 -0.00051 -0.00114 -0.00007
F14 0.00198 -0.00365 -0.00038
F15 -0.00432 0.00046 0.00077
F16 0.00814 0.00342 0.01547
F17 0.00115 0.00136 -0.00006
F18 0.00059 -0.00167 0.00261
F19 0.00000 -0.00082 0.00163
F20 -0.00025 -0.00049 -0.00019
F21 0.00001 0.00029 -0.00060
F22 -0.00114 0.00252 -0.00427
F23 -0.00041 0.00090 -0.00029
F24 0.01030 -0.00234 0.00021
F25 0.04951 0.01672 0.00064
F26 -0.00050 -0.00131 -0.00029
F27 -0.00082 0.00016 0.00097
F28 0.00159 0.00091 0.00064
F29 -0.00001 -0.00036 -0.00102
F30 0.00090 0.00267 -0.00244
F31 -0.00058 0.00014 -0.00053
F32 0.00073 -0.00040 -0.00029
F33 0.00325 0.00279 0.00263
F34 -0.15614 0.10554 0.00564
F35 -0.00380 -0.01301 0.00331
F36 -0.00026 0.00018 -0.00035
F37 0.00094 -0.00141 -0.00064
F38 0.00151 0.00078 -0.00007
F39 0.00522 -0.00314 -0.01085
F40 -0.00005 0.00009 -0.00001
V1 -0.01215 -0.00812 -0.00014
V2 -0.00032 0.00284 -0.00217
Co1 0.00031 0.00211 0.00141
Co2 -0.00415 0.00747 -0.00320
Co3 0.00098 -0.00014 -0.00004
Co4 -0.00021 0.00247 -0.00080
Co5 0.03933 -0.05812 -0.02187
Co6 0.00300 -0.00400 -0.00438
Co7 0.04282 -0.03394 0.01341
Co8 -0.00033 -0.00121 -0.00036
Co9 -0.00288 -0.00481 0.00646
Co10 0.00344 0.00807 0.00165

F34 moved by -0.01500 0.00000 0.00001; energy -89503.856884
F1 -0.00061 -0.00001 0.00012
F2 -0.00071 0.00116 0.00033
F3 -0.00039 0.00019 -0.00056
F4 -0.00554 0.00802 -0.00075
F5 0.00147 0.00358 -0.00016
F6 -0.00678 -0.00307 0.01779
F7 -0.00132 -0.00108 -0.00051
F8 0.00049 0.00080 -0.00013
F9 -0.00043 0.00751 -0.01600
F10 -0.00037 -0.00053 0.00052
F11 0.00044 0.00058 -0.00009
F12 -0.00016 0.00022 0.00010
F13 0.00028 0.00100 -0.00050
F14 -0.00161 0.00308 -0.00007
F15 0.00402 -0.00002 -0.00064
F16 -0.00782 -0.00327 -0.01452
F17 -0.00070 -0.00085 0.00106
F18 -0.00004 0.00128 -0.00080
F19 -0.00017 0.00008 -0.00129
F20 -0.00024 -0.00048 -0.00031
F21 -0.00093 0.00101 0.00050
F22 0.00099 -0.00282 0.00281
F23 -0.00058 -0.00013 -0.00160
F24 -0.01018 0.00255 0.00046
F25 -0.04990 -0.01687 -0.00084
F26 0.00018 0.00121 0.00037
F27 -0.00104 0.00050 0.00087
F28 -0.00083 -0.00005 0.00080
F29 0.00020 0.00052 0.00172
F30 0.00076 0.00166 -0.00072
F31 0.00145 0.00116 0.00137
F32 0.00066 0.00017 -0.00056
F33 -0.00308 -0.00175 -0.00275
F34 0.15956 -0.10542 -0.00228
F35 0.00399 0.01315 -0.00312
F36 -0.00067 0.00062 -0.00046
F37 -0.00087 0.00120 0.00148
F38 -0.00137 -0.00036 0.00004
F39 -0.00583 0.00332 0.01120
F40 -0.00017 0.00008 0.00014
V1 0.01210 0.00577 -0.00134
V2 0.00127 -0.00394 -0.00123
Co1 -0.00016 -0.00261 -0.00085
Co2 0.00400 -0.00646 0.00161
Co3 0.00121 -0.00133 0.00028
Co4 0.00012 -0.00144 0.00114
Co5 -0.03931 0.05539 0.02189
Co6 -0.00241 0.00496 0.00881
Co7 -0.04835 0.03811 -0.01569
Co8 0.00060 -0.00029 -0.00009
Co9 0.00161 0.00165 -0.00547
Co10 -0.00280 -0.00773 -0.00211

F34 moved by 0.00000 0.01500 0.00000; energy -89503.856794
F1 -0.00071 -0.00015 -0.00018
F2 -0.00144 0.00208 0.00016
F3 -0.00038 0.00049 -0.00023
F4 -0.00789 0.00839 -0.00042
F5 0.00324 0.00653 -0.00042
F6 -0.00627 -0.00565 0.01330
F7 -0.00089 -0.00168 -0.00057
F8 0.00061 0.00162 -0.00029
F9 -0.00500 0.01241 -0.02300
F10 -0.00036 -0.00050 0.00049
F11 0.00050 0.00085 -0.00036
F12 -0.00017 0.00028 0.00009
F13 0.00077 0.00196 -0.00065
F14 -0.00315 0.00596 -0.00028
F15 0.01235 0.02380 0.00633
F16 -0.00460 -0.00512 -0.00921
F17 -0.00014 -0.00171 0.00114
F18 -0.00036 0.00217 -0.00163
F19 0.00010 0.00066 -0.00315
F20 -0.00023 -0.00050 -0.00033
F21 -0.00054 0.00094 0.00089
F22 0.00218 -0.00367 -0.00157
F23 -0.00081 -0.00050 -0.00183
F24 -0.00238 0.00704 -0.00195
F25 -0.01730 -0.01357 -0.00017
F26 0.00024 0.00194 0.00074
F27 -0.00123 0.00067 0.00096
F28 -0.00053 -0.00008 0.00087
F29 0.00049 0.00379 0.00412
F30 0.00077 0.00113 -0.00029
F31 0.00127 0.00112 0.00159
F32 0.00060 0.00040 -0.00075
F33 -0.00177 -0.00319 0.00023
F34 0.10277 -0.16947 -0.02522
F35 -0.00091 0.02451 -0.00764
F36 -0.00074 0.00072 -0.00037
F37 -0.00133 0.00270 0.00294
F38 -0.00109 -0.00038 0.00008
F39 -0.00732 0.00174 0.01101
F40 -0.00020 0.00004 0.00019
V1 0.00906 0.00641 -0.00105
V2 0.00218 -0.00642 -0.00180
Co1 0.00008 -0.00463 -0.00318
Co2 0.00050 -0.01578 0.00439
Co3 0.00132 -0.00173 0.00042
Co4 -0.00001 -0.00312 0.00261
Co5 -0.05609 0.09730 0.03319
Co6 -0.00099 0.00840 0.01104
Co7 -0.01120 0.02653 -0.00168
Co8 0.00077 0.00011 -0.00003
Co9 0.00039 0.00319 -0.00667
Co10 -0.00416 -0.01797 -0.00193

F34 moved by 0.00000 -0.01500 0.00000; energy -89503.856761
F1 0.00052 0.00008 0.00150
F2 0.00107 -0.00202 0.00037
F3 -0.00021 -0.00124 -0.00183
F4 0.00946 -0.01001 -0.00001
F5 -0.00388 -0.00652 0.00091
F6 0.00762 0.00565 -0.01376
F7 -0.00026 0.00186 -0.00011
F8 -0.00011 -0.00221 0.00084
F9 0.00506 -0.01355 0.02076
F10 -0.00043 -0.00070 0.00068
F11 -0.00060 -0.00080 0.00120
F12 -0.00012 0.00009 0.00006
F13 -0.00101 -0.00211 0.00009
F14 0.00355 -0.00658 -0.00016
F15 -0.01314 -0.02428 -0.00654
F16 0.00497 0.00525 0.01046
F17 0.00058 0.00225 -0.00015
F18 0.00092 -0.00257 0.00345
F19 -0.00027 -0.00139 0.00352
F20 -0.00026 -0.00048 -0.00016
F21 -0.00037 0.00035 -0.00100
F22 -0.00236 0.00342 0.00002
F23 -0.00018 0.00129 -0.00005
F24 0.00268 -0.00712 0.00260
F25 0.01693 0.01403 -0.00004
F26 -0.00056 -0.00204 -0.00068
F27 -0.00062 -0.00002 0.00087
F28 0.00131 0.00095 0.00060
F29 -0.00027 -0.00357 -0.00337
F30 0.00089 0.00321 -0.00288
F31 -0.00041 0.00017 -0.00076
F32 0.00078 -0.00063 -0.00008
F33 0.00193 0.00425 -0.00042
F34 -0.10812 0.17607 0.02899
F35 0.00094 -0.02371 0.00753
F36 -0.00019 0.00007 -0.00045
F37 0.00141 -0.00294 -0.00214
F38 0.00124 0.00080 -0.00009
F39 0.00660 -0.00164 -0.01081
F40 -0.00002 0.00013 -0.00006
V1 -0.00917 -0.00881 -0.00054
V2 -0.00126 0.00534 -0.00156
Co1 0.00007 0.00416 0.00370
Co2 -0.00053 0.01694 -0.00605
Co3 0.00086 0.00026 -0.00020
Co4 -0.00008 0.00416 -0.00231
Co5 0.06099 -0.10305 -0.03506
Co6 0.00161 -0.00758 -0.00670
Co7 0.00992 -0.02560 0.00095
Co8 -0.00051 -0.00162 -0.00042
Co9 -0.00166 -0.00635 0.00775
Co10 0.00467 0.01841 0.00151

F34 moved by 0.00156 0.00264 0.01468; energy -89503.857479
F1 0.00030 -0.00075 0.00127
F2 -0.00049 0.00057 0.00009
F3 -0.00053 0.00025 -0.00015
F4 -0.00002 0.00009 -0.00348
F5 0.00054 0.00145 -0.00059
F6 -0.00896 -0.00054 0.01574
F7 -0.00041 -0.00132 0.00027
F8 0.00016 -0.00047 0.00026
F9 0.00281 -0.00648 -0.00313
F10 -0.00051 -0.00087 0.00109
F11 -0.00038 -0.00080 0.00106
F12 -0.00026 -0.00028 0.00114
F13 0.00016 0.00029 -0.00041
F14 -0.00056 0.00069 -0.00102
F15 0.00551 0.01353 0.00089
F16 0.00682 -0.00187 0.00578
F17 -0.00061 0.00086 0.00113
F18 0.00004 0.00024 -0.00005
F19 0.00016 -0.00075 -0.00219
F20 -0.00009 -0.00074 0.00025
F21 -0.00107 0.00158 0.00038
F22 -0.00261 -0.00211 0.00642
F23 0.00003 0.00004 0.00060
F24 0.00059 -0.00116 -0.00383
F25 0.00061 -0.00113 -0.00411
F26 0.00010 0.00101 0.00033
F27 -0.00130 0.00045 0.00137
F28 0.00124 0.00074 0.00238
F29 0.00055 0.00247 -0.00035
F30 0.00034 0.00131 0.00040
F31 0.00088 0.00159 0.00086
F32 0.00080 -0.00014 0.00008
F33 0.00294 0.00005 0.00388
F34 0.00510 -0.04534 -0.07339
F35 0.00018 -0.00260 -0.00221
F36 -0.00023 0.00035 0.00006
F37 -0.00007 0.00048 0.00055
F38 -0.00148 -0.00024 0.00127
F39 -0.00472 0.00307 0.00053
F40 -0.00022 0.00046 0.00136
V1 0.00387 0.00064 -0.00875
V2 0.00084 -0.00173 -0.00285
Co1 0.00034 -0.00263 -0.00074
Co2 -0.00146 -0.00359 0.00400
Co3 0.00121 -0.00034 -0.00223
Co4 -0.00013 0.00081 0.00088
Co5 -0.03509 0.05286 0.03259
Co6 -0.00160 0.00582 -0.00215
Co7 0.02668 -0.00897 0.02799
Co8 0.00006 0.00013 -0.00341
Co9 0.00002 -0.00409 -0.00385
Co10 -0.00008 -0.00291 0.00396

F34 moved by -0.00156 -0.00264 -0.01468; energy -89503.857485
F1 -0.00049 0.00066 0.00004
F2 0.00011 -0.00050 0.00043
F3 -0.00007 -0.00100 -0.00191
F4 0.00163 -0.00174 0.00308
F5 -0.00116 -0.00143 0.00106
F6 0.01055 0.00029 -0.01639
F7 -0.00076 0.00151 -0.00096
F8 0.00034 -0.00013 0.00030
F9 -0.00284 0.00558 0.00012
F10 -0.00028 -0.00033 0.00008
F11 0.00028 0.00084 -0.00023
F12 -0.00003 0.00064 -0.00098
F13 -0.00039 -0.00042 -0.00015
F14 0.00095 -0.00131 0.00056
F15 -0.00598 -0.01351 -0.00077
F16 -0.00678 0.00211 -0.00485
F17 0.00107 -0.00033 -0.00014
F18 0.00052 -0.00065 0.00190
F19 -0.00033 0.00001 0.00252
F20 -0.00041 -0.00024 -0.00074
F21 0.00015 -0.00027 -0.00048
F22 0.00230 0.00174 -0.00763
F23 -0.00101 0.00072 -0.00248
F24 -0.00041 0.00116 0.00457
F25 -0.00093 0.00140 0.00386
F26 -0.00042 -0.00112 -0.00025
F27 -0.00057 0.00020 0.00047
F28 -0.00048 0.00013 -0.00091
F29 -0.00033 -0.00224 0.00104
F30 0.00130 0.00301 -0.00355
F31 -0.00001 -0.00028 -0.00003
F32 0.00058 -0.00009 -0.00093
F33 -0.00264 0.00098 -0.00387
F34 -0.00688 0.04651 0.07227
F35 -0.00012 0.00255 0.00246
F36 -0.00069 0.00043 -0.00087
F37 0.00014 -0.00072 0.00028
F38 0.00163 0.00066 -0.00129
F39 0.00406 -0.00290 -0.00044
F40 0.00000 -0.00029 -0.00122
V1 -0.00392 -0.00302 0.00721
V2 0.00009 0.00066 -0.00058
Co1 -0.00019 0.00210 0.00128
Co2 0.00136 0.00471 -0.00561
Co3 0.00097 -0.00113 0.00245
Co4 0.00005 0.00023 -0.00053
Co5 0.03418 -0.05215 -0.03030
Co6 0.00213 -0.00471 0.00652
Co7 -0.02592 0.00920 -0.02796
Co8 0.00021 -0.00161 0.00294
Co9 -0.00128 0.00081 0.00486
Co10 0.00071 0.00333 -0.00430

F35 moved by 0.01500 0.00000 -0.00001; energy -89503.856838
F1 -0.00053 0.00073 0.00063
F2 -0.00107 0.00031 0.00063
F3 -0.00015 -0.00031 -0.00025
F4 -0.00131 0.00320 0.00013
F5 0.00990 0.00281 0.00013
F6 0.00131 0.00035 0.00031
F7 0.00036 -0.00145 -0.00011
F8 -0.00142 -0.00131 0.00007
F9 0.00048 0.00073 -0.00223
F10 -0.00026 -0.00030 0.00038
F11 0.00038 0.00079 0.00031
F12 -0.00016 0.00002 0.00008
F13 0.00039 0.00060 0.00029
F14 -0.00314 0.01140 0.00281
F15 0.00183 0.00382 -0.00024
F16 0.00370 0.00843 0.01293
F17 0.00029 0.00166 0.00099
F18 0.00296 0.00761 -0.01039
F19 -0.00042 0.00088 0.00125
F20 -0.00046 -0.00016 -0.00044
F21 0.00191 -0.00134 0.00050
F22 -0.00078 0.00077 -0.00126
F23 -0.00064 0.00060 -0.00148
F24 0.05123 -0.01810 -0.00007
F25 0.00686 0.00882 -0.00182
F26 -0.00035 0.00146 -0.00043
F27 -0.00076 0.00022 -0.00018
F28 0.00153 0.00090 0.00169
F29 0.00265 0.00090 0.01580
F30 0.00073 0.00260 -0.00269
F31 -0.00183 -0.00123 -0.00014
F32 0.00080 0.00001 -0.00005
F33 0.00127 0.00108 -0.00044
F34 -0.00436 -0.00079 0.00071
F35 -0.16537 -0.11618 -0.00115
F36 -0.00164 0.00101 -0.00147
F37 -0.00050 -0.00027 -0.00003
F38 -0.00009 0.00014 0.00102
F39 0.00374 0.00310 -0.01938
F40 -0.00006 0.00035 -0.00020
V1 -0.00549 -0.00238 -0.00758
V2 0.00580 -0.00307 0.00558
Co1 0.00071 0.00003 -0.00621
Co2 0.00294 -0.00780 0.00157
Co3 0.00109 -0.00111 0.00012
Co4 -0.00009 -0.00116 -0.00142
Co5 -0.00516 -0.00691 -0.00165
Co6 0.00023 -0.00149 0.00381
Co7 0.04015 0.06138 -0.01595
Co8 0.00016 -0.00194 0.00066
Co9 -0.00093 -0.00194 0.00756
Co10 0.05357 0.04258 0.01724

F35 moved by -0.01500 0.00000 0.00001; energy -89503.856860
F1 0.00034 -0.00081 0.00069
F2 0.00070 -0.00025 -0.00010
F3 -0.00045 -0.00043 -0.00180
F4 0.00270 -0.00458 -0.00045
F5 -0.01042 -0.00257 0.00040
F6 0.00005 -0.00042 -0.00083
F7 -0.00151 0.00164 -0.00059
F8 0.00190 0.00064 0.00057
F9 -0.00058 -0.00157 -0.00049
F10 -0.00053 -0.00090 0.00080
F11 -0.00049 -0.00075 0.00053
F12 -0.00013 0.00034 0.00008
F13 -0.00062 -0.00075 -0.00085
F14 0.00344 -0.01189 -0.00323
F15 -0.00227 -0.00362 0.00030
F16 -0.00334 -0.00829 -0.01179
F17 0.00016 -0.00114 0.00000
F18 -0.00238 -0.00786 0.01201
F19 0.00024 -0.00162 -0.00091
F20 -0.00004 -0.00082 -0.00005
F21 -0.00282 0.00265 -0.00060
F22 0.00059 -0.00104 -0.00019
F23 -0.00034 0.00017 -0.00040
F24 -0.05098 0.01762 0.00082
F25 -0.00743 -0.00872 0.00154
F26 0.00003 -0.00158 0.00050
F27 -0.00111 0.00044 0.00202
F28 -0.00076 -0.00004 -0.00023
F29 -0.00249 -0.00073 -0.01493
F30 0.00092 0.00172 -0.00047
F31 0.00269 0.00253 0.00096
F32 0.00059 -0.00024 -0.00079
F33 -0.00107 -0.00002 0.00031
F34 0.00344 0.00105 -0.00076
F35 0.16100 0.11625 -0.00197
F36 0.00071 -0.00023 0.00067
F37 0.00056 0.00001 0.00086
F38 0.00024 0.00029 -0.00104
F39 -0.00420 -0.00294 0.01953
F40 -0.00016 -0.00019 0.00034
V1 0.00536 0.00001 0.00608
V2 -0.00477 0.00209 -0.00900
Co1 -0.00056 -0.00054 0.00674
Co2 -0.00296 0.00888 -0.00307
Co3 0.00110 -0.00036 0.00009
Co4 0.00000 0.00221 0.00175
Co5 0.00359 0.00820 0.00310
Co6 0.00034 0.00247 0.00048
Co7 -0.04131 -0.06556 0.01672
Co8 0.00011 0.00045 -0.00114
Co9 -0.00034 -0.00131 -0.00651
Co10 -0.04676 -0.03784 -0.01573

F35 moved by 0.00000 0.01500 0.00000; energy -89503.856719
F1 -0.00077 0.00104 0.00052
F2 -0.00077 0.00021 0.00127
F3 -0.00014 -0.00047 -0.00032
F4 -0.00333 0.00653 0.00027
F5 0.00220 0.00687 0.00254
F6 0.00082 0.00071 0.00146
F7 0.00077 -0.00221 0.00026
F8 -0.00010 -0.00060 -0.00334
F9 0.00042 0.00182 -0.00372
F10 -0.00025 -0.00022 0.00020
F11 0.00061 0.00114 0.00022
F12 -0.00016 -0.00011 -0.00003
F13 0.00028 0.00042 0.00063
F14 0.00047 0.02166 0.00679
F15 0.00361 0.00718 -0.00020
F16 0.00874 0.01196 0.02046
F17 0.00015 0.00273 0.00137
F18 0.00440 0.00619 -0.01066
F19 -0.00053 0.00157 0.00194
F20 -0.00052 -0.00006 -0.00059
F21 0.00180 -0.00147 0.00032
F22 -0.00063 0.00068 -0.00175
F23 -0.00077 0.00066 -0.00183
F24 0.01813 -0.01449 -0.00031
F25 0.00832 0.00820 -0.00293
F26 0.00034 0.00269 -0.00053
F27 0.00001 0.00017 -0.00088
F28 0.00212 0.00114 0.00236
F29 0.00068 -0.00218 0.00997
F30 0.00082 0.00273 -0.00286
F31 -0.00173 -0.00137 -0.00005
F32 0.00083 0.00003 0.00009
F33 0.00089 0.00086 -0.00091
F34 -0.01330 0.02374 -0.00543
F35 -0.11361 -0.17927 0.03012
F36 -0.00199 0.00125 -0.00220
F37 -0.00044 0.00386 -0.00254
F38 -0.00042 0.00009 0.00165
F39 0.00529 -0.00019 -0.01668
F40 -0.00004 0.00053 -0.00036
V1 -0.00709 -0.00333 -0.01204
V2 0.00266 -0.00577 0.01014
Co1 0.00002 0.00148 -0.00584
Co2 0.00459 -0.01886 0.00119
Co3 0.00104 -0.00102 0.00044
Co4 0.00006 -0.00193 -0.00237
Co5 -0.00128 -0.01674 -0.00406
Co6 0.00033 -0.00206 0.00550
Co7 0.06158 0.10958 -0.02936
Co8 0.00025 -0.00244 0.00122
Co9 -0.00081 -0.00101 0.00727
Co10 0.01645 0.02816 0.00353

F35 moved by 0.00000 -0.01500 0.00000; energy -89503.856679
F1 0.00059 -0.00112 0.00080
F2 0.00042 -0.00018 -0.00074
F3 -0.00045 -0.00030 -0.00175
F4 0.00477 -0.00799 -0.00059
F5 -0.00290 -0.00695 -0.00199
F6 0.00056 -0.00074 -0.00207
F7 -0.00192 0.00244 -0.00094
F8 0.00057 -0.00011 0.00397
F9 -0.00052 -0.00268 0.00109
F10 -0.00054 -0.00098 0.00098
F11 -0.00073 -0.00112 0.00063
F12 -0.00013 0.00048 0.00019
F13 -0.00053 -0.00060 -0.00119
F14 -0.00012 -0.02157 -0.00697
F15 -0.00410 -0.00703 0.00024
F16 -0.00874 -0.01210 -0.01933
F17 0.00030 -0.00220 -0.00040
F18 -0.00374 -0.00654 0.01232
F19 0.00034 -0.00234 -0.00157
F20 0.00003 -0.00092 0.00010
F21 -0.00272 0.00278 -0.00045
F22 0.00041 -0.00092 0.00033
F23 -0.00020 0.00012 -0.00002
F24 -0.01790 0.01475 0.00105
F25 -0.00894 -0.00847 0.00244
F26 -0.00067 -0.00283 0.00059
F27 -0.00187 0.00048 0.00272
F28 -0.00136 -0.00028 -0.00091
F29 -0.00059 0.00225 -0.00945
F30 0.00082 0.00161 -0.00031
F31 0.00258 0.00267 0.00086
F32 0.00056 -0.00027 -0.00093
F33 -0.00065 0.00024 0.00081
F34 0.01289 -0.02448 0.00571
F35 0.11883 0.18717 -0.03323
F36 0.00107 -0.00047 0.00139
F37 0.00049 -0.00403 0.00327
F38 0.00058 0.00034 -0.00167
F39 -0.00563 0.00066 0.01644
F40 -0.00018 -0.00036 0.00050
V1 0.00690 0.00082 0.01056
V2 -0.00168 0.00485 -0.01353
Co1 0.00013 -0.00189 0.00646
Co2 -0.00449 0.02004 -0.00273
Co3 0.00115 -0.00043 -0.00023
Co4 -0.00015 0.00304 0.00266
Co5 -0.00031 0.01825 0.00569
Co6 0.00024 0.00301 -0.00130
Co7 -0.06830 -0.11760 0.03191
Co8 0.00000 0.00093 -0.00170
Co9 -0.00046 -0.00235 -0.00617
Co10 -0.01371 -0.02703 -0.00356

F35 moved by 0.00156 0.00264 0.01468; energy -89503.857585
F1 -0.00016 0.00018 0.00122
F2 -0.00092 0.00100 0.00060
F3 -0.00053 0.00057 0.00058
F4 0.00005 0.00033 -0.00086
F5 0.00114 0.00392 -0.00307
F6 0.00179 0.00125 -0.00232
F7 -0.00024 0.00029 0.00004
F8 -0.00105 -0.00680 0.00932
F9 0.00018 -0.00018 -0.00245
F10 -0.00035 -0.00057 0.00110
F11 0.00009 0.00014 0.00097
F12 -0.00023 -0.00014 0.00124
F13 0.00045 0.00081 0.00006
F14 0.00046 0.01012 0.00036
F15 0.00037 0.00152 -0.00086
F16 0.00466 0.00893 0.01106
F17 0.00027 0.00155 0.00069
F18 -0.00323 -0.00244 -0.00198
F19 -0.00011 0.00002 -0.00027
F20 -0.00023 -0.00045 0.00022
F21 0.00022 0.00025 0.00090
F22 0.00032 -0.00076 -0.00068
F23 -0.00029 0.00028 -0.00020
F24 0.00828 -0.00377 -0.00380
F25 -0.00022 -0.00074 -0.00425
F26 -0.00054 -0.00124 -0.00031
F27 -0.00152 0.00020 0.00134
F28 0.00159 0.00104 0.00177
F29 0.00688 0.00272 0.01221
F30 0.00064 0.00143 -0.00038
F31 0.00035 0.00036 0.00112
F32 0.00095 0.00005 0.00056
F33 -0.00059 -0.00044 -0.00011
F34 0.00001 -0.00323 -0.00227
F35 -0.03775 -0.01404 -0.05989
F36 -0.00004 -0.00018 0.00009
F37 0.00086 -0.00198 -0.00179
F38 -0.00006 0.00031 0.00101
F39 -0.00553 -0.00419 0.00972
F40 -0.00023 0.00036 0.00110
V1 -0.00504 -0.00513 -0.00645
V2 0.00281 0.00649 -0.00175
Co1 0.00048 -0.00235 -0.00513
Co2 0.00116 -0.00300 0.00466
Co3 0.00111 -0.00124 -0.00261
Co4 -0.00003 -0.00104 -0.00113
Co5 -0.00119 -0.00158 0.00484
Co6 0.00017 0.00129 0.00177
Co7 -0.00726 -0.01019 0.01256
Co8 0.00022 -0.00048 -0.00265
Co9 -0.00058 0.00062 -0.00297
Co10 0.03241 0.02017 0.02707

F35 moved by -0.00156 -0.00264 -0.01468; energy -89503.857580
F1 -0.00002 -0.00026 0.00010
F2 0.00054 -0.00094 -0.00008
F3 -0.00006 -0.00133 -0.00264
F4 0.00136 -0.00174 0.00054
F5 -0.00174 -0.00386 0.00350
F6 -0.00042 -0.00130 0.00175
F7 -0.00087 -0.00013 -0.00072
F8 0.00156 0.00641 -0.00923
F9 -0.00029 -0.00066 -0.00022
F10 -0.00044 -0.00063 0.00007
F11 -0.00019 -0.00010 -0.00013
F12 -0.00006 0.00051 -0.00109
F13 -0.00068 -0.00096 -0.00061
F14 -0.00008 -0.01055 -0.00081
F15 -0.00083 -0.00134 0.00092
F16 -0.00439 -0.00874 -0.00950
F17 0.00019 -0.00101 0.00031
F18 0.00380 0.00204 0.00383
F19 -0.00007 -0.00078 0.00062
F20 -0.00026 -0.00053 -0.00071
F21 -0.00110 0.00102 -0.00100
F22 -0.00054 0.00053 -0.00076
F23 -0.00069 0.00050 -0.00168
F24 -0.00803 0.00381 0.00454
F25 -0.00045 0.00057 0.00410
F26 0.00023 0.00117 0.00038
F27 -0.00032 0.00045 0.00050
F28 -0.00080 -0.00016 -0.00029
F29 -0.00638 -0.00246 -0.01110
F30 0.00101 0.00291 -0.00280
F31 0.00047 0.00092 -0.00031
F32 0.00043 -0.00028 -0.00140
F33 0.00082 0.00152 -0.00001
F34 -0.00088 0.00334 0.00221
F35 0.03620 0.01257 0.06103
F36 -0.00090 0.00098 -0.00091
F37 -0.00080 0.00176 0.00263
F38 0.00022 0.00011 -0.00101
F39 0.00480 0.00401 -0.00987
F40 0.00001 -0.00019 -0.00096
V1 0.00473 0.00268 0.00484
V2 -0.00191 -0.00767 -0.00166
Co1 -0.00032 0.00188 0.00561
Co2 -0.00114 0.00409 -0.00624
Co3 0.00108 -0.00022 0.00284
Co4 -0.00006 0.00211 0.00144
Co5 -0.00032 0.00297 -0.00330
Co6 0.00042 -0.00035 0.00249
Co7 0.00884 0.01177 -0.01379
Co8 0.00004 -0.00104 0.00219
Co9 -0.00073 -0.00395 0.00419
Co10 -0.03096 -0.01943 -0.02781

F36 moved by 0.01500 0.00000 -0.00001; energy -89503.856135
F1 -0.00008 0.00037 0.00208
F2 -0.00036 0.00033 0.00094
F3 -0.00067 0.00077 0.00056
F4 0.00065 0.00022 0.00042
F5 0.00089 0.00098 0.00122
F6 0.00137 0.00029 -0.00121
F7 0.00013 -0.00184 -0.00099
F8 -0.00849 -0.00808 0.00103
F9 -0.00020 -0.00024 0.00060
F10 -0.00117 -0.00016 0.00165
F11 0.00011 0.00004 0.00166
F12 0.00056 0.00261 0.00132
F13 0.00007 0.00019 0.00040
F14 -0.00109 0.00083 0.00082
F15 -0.00024 0.00055 0.00045
F16 -0.00043 -0.00079 -0.00073
F17 0.00113 -0.00252 -0.00017
F18 0.01197 -0.00753 0.02206
F19 -0.00020 -0.00024 0.00220
F20 0.00194 -0.00003 0.00269
F21 -0.00020 0.00044 0.00052
F22 0.00007 -0.00032 -0.00011
F23 -0.00008 0.00041 0.00104
F24 0.00137 -0.00186 0.00113
F25 -0.00031 -0.00021 0.00025
F26 0.01124 0.01300 0.01250
F27 0.02857 -0.01016 -0.00192
F28 -0.00002 -0.00009 -0.00022
F29 -0.00027 -0.00011 0.00361
F30 0.00042 0.00088 0.00016
F31 0.00030 0.00040 0.00095
F32 0.00120 0.00016 0.00115
F33 -0.00003 0.00019 0.00055
F34 -0.00017 -0.00028 0.00026
F35 -0.00115 -0.00151 0.00095
F36 -0.25974 0.08824 -0.20002
F37 -0.00555 0.00123 -0.00486
F38 0.00046 -0.00003 -0.00070
F39 -0.00045 -0.00028 0.00206
F40 0.00084 0.00177 -0.00134
V1 -0.00167 0.00441 0.00352
V2 0.21775 -0.08124 0.18055
Co1 0.00022 -0.00109 -0.00333
Co2 -0.00010 -0.00150 -0.00207
Co3 0.00039 -0.00521 -0.00608
Co4 -0.00001 -0.00009 -0.00351
Co5 -0.00078 -0.00029 -0.00075
Co6 0.00033 0.00035 -0.00169
Co7 0.00025 0.00252 -0.00188
Co8 0.00017 0.00072 -0.00437
Co9 -0.00049 -0.00019 -0.00264
Co10 0.00157 0.00404 -0.01074

F36 moved by -0.01500 0.00000 0.00001; energy -89503.856202
F1 -0.00010 -0.00044 -0.00074
F2 -0.00001 -0.00026 -0.00041
F3 0.00007 -0.00151 -0.00261
F4 0.00077 -0.00161 -0.00072
F5 -0.00149 -0.00093 -0.00073
F6 -0.00001 -0.00036 0.00069
F7 -0.00127 0.00200 0.00029
F8 0.00871 0.00755 -0.00068
F9 0.00011 -0.00061 -0.00329
F10 0.00039 -0.00101 -0.00042
F11 -0.00022 -0.00001 -0.00081
F12 -0.00082 -0.00223 -0.00119
F13 -0.00031 -0.00032 -0.00096
F14 0.00145 -0.00141 -0.00127
F15 -0.00022 -0.00038 -0.00038
F16 0.00073 0.00098 0.00188
F17 -0.00067 0.00304 0.00117
F18 -0.01113 0.00703 -0.01990
F19 0.00002 -0.00050 -0.00185
F20 -0.00247 -0.00093 -0.00324
F21 -0.00071 0.00086 -0.00061
F22 -0.00026 0.00004 -0.00133
F23 -0.00088 0.00036 -0.00288
F24 -0.00115 0.00187 -0.00039
F25 -0.00001 0.00051 -0.00047
F26 -0.01139 -0.01271 -0.01211
F27 -0.02960 0.01032 0.00375
F28 0.00077 0.00095 0.00166
F29 0.00047 0.00029 -0.00289
F30 0.00122 0.00343 -0.00329
F31 0.00057 0.00090 -0.00012
F32 0.00019 -0.00039 -0.00198
F33 0.00022 0.00086 -0.00067
F34 -0.00057 0.00027 -0.00026
F35 0.00119 0.00154 -0.00073
F36 0.24825 -0.08148 0.18585
F37 0.00561 -0.00144 0.00546
F38 -0.00030 0.00045 0.00067
F39 -0.00013 0.00038 -0.00192
F40 -0.00109 -0.00157 0.00152
V1 0.00154 -0.00674 -0.00497
V2 -0.20726 0.07426 -0.17065
Co1 -0.00007 0.00057 0.00384
Co2 0.00009 0.00259 0.00050
Co3 0.00171 0.00369 0.00628
Co4 -0.00007 0.00113 0.00381
Co5 -0.00092 0.00165 0.00218
Co6 0.00024 0.00063 0.00593
Co7 0.00030 -0.00236 0.00135
Co8 0.00019 -0.00222 0.00374
Co9 -0.00077 -0.00303 0.00362
Co10 -0.00093 -0.00363 0.01022

F36 moved by 0.00000 0.01500 0.00000; energy -89503.857440
F1 -0.00002 -0.00046 -0.00009
F2 -0.00008 -0.00009 0.00004
F3 -0.00029 -0.00056 -0.00128
F4 0.00092 -0.00095 -0.00008
F5 -0.00080 -0.00051 -0.00012
F6 0.00042 0.00011 0.00026
F7 -0.00128 0.00218 0.00006
F8 -0.01031 0.01803 -0.01747
F9 -0.00001 -0.00052 -0.00209
F10 -0.00112 -0.00171 0.00092
F11 -0.00019 -0.00023 0.00015
F12 0.00031 0.00104 0.00191
F13 -0.00021 -0.00021 -0.00050
F14 0.00072 -0.00092 -0.00068
F15 -0.00046 -0.00030 0.00007
F16 0.00061 0.00088 0.00136
F17 -0.00075 0.00343 0.00096
F18 -0.00347 0.00389 -0.00741
F19 -0.00002 -0.00051 -0.00055
F20 -0.00010 -0.00163 -0.00091
F21 -0.00069 0.00092 -0.00032
F22 -0.00017 -0.00007 -0.00102
F23 -0.00081 0.00026 -0.00205
F24 -0.00045 0.00083 -0.00005
F25 0.00003 0.00050 -0.00027
F26 0.01281 -0.00557 0.01136
F27 -0.01204 -0.00028 0.00165
F28 0.00075 0.00097 0.00130
F29 0.00025 0.00015 -0.00103
F30 0.00114 0.00297 -0.00277
F31 0.00061 0.00093 0.00019
F32 0.00064 -0.00029 -0.00067
F33 0.00015 0.00071 -0.00036
F34 -0.00059 0.00033 -0.00008
F35 0.00065 0.00089 -0.00071
F36 0.08398 -0.08491 0.08109
F37 0.00133 -0.00474 0.00095
F38 0.00020 0.00067 0.00009
F39 -0.00020 0.00026 -0.00093
F40 0.00369 0.00151 -0.00429
V1 0.00074 -0.00781 -0.00268
V2 -0.07567 0.06862 -0.07211
Co1 0.00007 -0.00022 0.00152
Co2 -0.00009 0.00215 -0.00049
Co3 0.00132 0.00211 -0.00005
Co4 -0.00014 0.00109 0.00129
Co5 -0.00081 0.00051 0.00071
Co6 0.00035 0.00081 0.00388
Co7 0.00009 -0.00173 0.00079
Co8 -0.00033 0.00088 0.00368
Co9 -0.00074 -0.00259 0.00219
Co10 0.00005 -0.00078 0.00458

F36 moved by 0.00000 -0.01500 0.00000; energy -89503.857435
F1 -0.00016 0.00036 0.00139
F2 -0.00029 0.00016 0.00047
F3 -0.00030 -0.00020 -0.00079
F4 0.00051 -0.00046 -0.00023
F5 0.00017 0.00055 0.00057
F6 0.00093 -0.00020 -0.00075
F7 0.00012 -0.00196 -0.00075
F8 0.01115 -0.01939 0.01878
F9 -0.00009 -0.00033 -0.00064
F10 0.00032 0.00049 0.00026
F11 0.00007 0.00025 0.00068
F12 -0.00063 -0.00075 -0.00179
F13 -0.00003 0.00007 -0.00007
F14 -0.00033 0.00031 0.00021
F15 -0.00002 0.00045 0.00000
F16 -0.00030 -0.00068 -0.00018
F17 0.00117 -0.00283 0.00007
F18 0.00391 -0.00423 0.00892
F19 -0.00015 -0.00024 0.00084
F20 -0.00038 0.00063 0.00042
F21 -0.00023 0.00039 0.00021
F22 -0.00003 -0.00021 -0.00044
F23 -0.00018 0.00051 0.00015
F24 0.00064 -0.00077 0.00078
F25 -0.00036 -0.00020 0.00003
F26 -0.01292 0.00542 -0.01110
F27 0.01020 0.00105 0.00022
F28 0.00002 -0.00010 0.00016
F29 -0.00004 0.00004 0.00167
F30 0.00051 0.00138 -0.00042
F31 0.00027 0.00039 0.00063
F32 0.00074 0.00005 -0.00018
F33 0.00005 0.00035 0.00023
F34 -0.00015 -0.00033 0.00007
F35 -0.00059 -0.00083 0.00092
F36 -0.08573 0.08443 -0.08274
F37 -0.00125 0.00448 -0.00031
F38 -0.00005 -0.00024 -0.00010
F39 -0.00037 -0.00015 0.00103
F40 -0.00380 -0.00132 0.00432
V1 -0.00082 0.00536 0.00113
V2 0.07693 -0.06776 0.06908
Co1 0.00008 -0.00028 -0.00092
Co2 0.00008 -0.00099 -0.00104
Co3 0.00086 -0.00355 0.00025
Co4 0.00005 -0.00003 -0.00092
Co5 -0.00089 0.00089 0.00074
Co6 0.00022 0.00019 0.00045
Co7 0.00047 0.00184 -0.00131
Co8 0.00059 -0.00234 -0.00408
Co9 -0.00053 -0.00067 -0.00113
Co10 0.00054 0.00106 -0.00484

F36 moved by 0.00156 0.00264 0.01468; energy -89503.856332
F1 -0.00013 0.00059 0.00293
F2 -0.00028 0.00029 0.00130
F3 -0.00084 0.00131 0.00126
F4 -0.00013 0.00098 0.00070
F5 -0.00046 -0.00014 0.00193
F6 0.00142 0.00053 -0.00140
F7 -0.00010 -0.00117 -0.00099
F8 0.00009 -0.01305 -0.00007
F9 -0.00028 -0.00010 0.00178
F10 -0.00277 0.00104 0.00595
F11 0.00025 0.00001 0.00230
F12 0.00112 0.00370 0.00167
F13 0.00005 0.00014 0.00078
F14 0.00031 -0.00016 0.00160
F15 0.00063 0.00175 0.00065
F16 -0.00043 -0.00060 -0.00064
F17 0.00050 -0.00031 -0.00017
F18 0.00462 -0.00410 0.01622
F19 -0.00060 -0.00009 0.00429
F20 0.00235 0.00007 0.00368
F21 -0.00018 0.00039 0.00070
F22 0.00008 -0.00029 0.00021
F23 0.00027 0.00038 0.00192
F24 0.00108 -0.00162 0.00097
F25 -0.00014 0.00008 0.00042
F26 0.01601 0.01011 0.00840
F27 0.00329 -0.00112 -0.01589
F28 -0.00042 -0.00014 -0.00072
F29 -0.00025 -0.00013 0.00417
F30 0.00011 0.00019 0.00107
F31 0.00026 0.00033 0.00113
F32 0.00142 0.00021 0.00200
F33 -0.00001 0.00016 0.00084
F34 -0.00034 0.00006 0.00046
F35 -0.00103 -0.00175 0.00098
F36 -0.20689 0.07739 -0.22988
F37 -0.00448 0.00191 0.02962
F38 0.00083 0.00022 -0.00113
F39 -0.00051 -0.00034 0.00280
F40 -0.00365 -0.00217 0.00310
V1 -0.00092 0.00171 0.00500
V2 0.18769 -0.07093 0.19609
Co1 0.00024 -0.00122 -0.00464
Co2 0.00186 -0.00484 -0.00921
Co3 -0.00084 -0.00681 -0.00829
Co4 0.00008 0.00000 -0.00582
Co5 -0.00100 -0.00152 -0.00183
Co6 0.00030 0.00015 -0.00365
Co7 0.00052 0.00222 -0.00252
Co8 0.00099 0.00166 -0.00770
Co9 -0.00040 0.00026 -0.00399
Co10 0.00071 0.00482 -0.00842

F36 moved by -0.00156 -0.00264 -0.01468; energy -89503.856381
F1 -0.00005 -0.00068 -0.00163
F2 -0.00008 -0.00022 -0.00079
F3 0.00025 -0.00208 -0.00334
F4 0.00154 -0.00237 -0.00101
F5 -0.00016 0.00017 -0.00146
F6 -0.00005 -0.00060 0.00086
F7 -0.00105 0.00135 0.00029
F8 0.00028 0.01240 0.00045
F9 0.00018 -0.00075 -0.00452
F10 0.00209 -0.00230 -0.00499
F11 -0.00036 0.00003 -0.00148
F12 -0.00144 -0.00343 -0.00153
F13 -0.00029 -0.00029 -0.00136
F14 0.00008 -0.00045 -0.00205
F15 -0.00108 -0.00157 -0.00060
F16 0.00072 0.00078 0.00177
F17 -0.00002 0.00076 0.00116
F18 -0.00408 0.00375 -0.01433
F19 0.00042 -0.00066 -0.00399
F20 -0.00296 -0.00104 -0.00430
F21 -0.00074 0.00091 -0.00081
F22 -0.00028 0.00002 -0.00166
F23 -0.00125 0.00040 -0.00381
F24 -0.00087 0.00165 -0.00026
F25 -0.00019 0.00022 -0.00067
F26 -0.01589 -0.00991 -0.00820
F27 -0.00521 0.00183 0.01745
F28 0.00120 0.00100 0.00218
F29 0.00045 0.00032 -0.00351
F30 0.00155 0.00416 -0.00425
F31 0.00062 0.00098 -0.00030
F32 -0.00004 -0.00044 -0.00287
F33 0.00021 0.00090 -0.00098
F34 -0.00041 -0.00007 -0.00047
F35 0.00109 0.00179 -0.00078
F36 0.19401 -0.07093 0.22166
F37 0.00436 -0.00214 -0.02778
F38 -0.00070 0.00019 0.00112
F39 -0.00006 0.00045 -0.00271
F40 0.00345 0.00238 -0.00290
V1 0.00076 -0.00397 -0.00650
V2 -0.17488 0.06397 -0.19261
Co1 -0.00010 0.00073 0.00523
Co2 -0.00183 0.00590 0.00766
Co3 0.00305 0.00542 0.00860
Co4 -0.00017 0.00106 0.00620
Co5 -0.00070 0.00288 0.00333
Co6 0.00027 0.00083 0.00799
Co7 0.00003 -0.00208 0.00205
Co8 -0.00073 -0.00324 0.00723
Co9 -0.00087 -0.00352 0.00504
Co10 -0.00011 -0.00445 0.00811

F37 moved by 0.01500 0.00000 -0.00001; energy -89503.857355
F1 0.00011 -0.00068 -0.00076
F2 -0.00083 0.00059 -0.00051
F3 0.00009 -0.00126 -0.00252
F4 0.00858 -0.00966 -0.00359
F5 0.00738 0.00702 -0.01000
F6 -0.00002 -0.00126 0.00247
F7 -0.00007 -0.00161 -0.00007
F8 -0.00213 -0.01115 -0.00367
F9 0.00016 -0.00080 -0.00342
F10 -0.00061 -0.00067 -0.00074
F11 -0.00046 0.00002 -0.00098
F12 -0.00002 0.00001 -0.00147
F13 0.00037 0.00037 -0.00122
F14 -0.00064 0.00196 0.00591
F15 -0.00235 0.00048 0.00191
F16 0.00043 0.00005 0.00213
F17 0.00067 -0.00163 0.00167
F18 0.02992 -0.01106 0.01049
F19 -0.00161 -0.00014 -0.00738
F20 -0.00027 -0.00054 -0.00140
F21 -0.00045 0.00077 -0.00036
F22 -0.00004 -0.00041 -0.00123
F23 -0.00094 0.00031 -0.00248
F24 0.00072 -0.00002 0.00134
F25 -0.00107 -0.00116 -0.00009
F26 0.02195 0.01508 -0.01578
F27 0.01229 -0.00349 -0.00452
F28 0.00098 0.00060 0.00147
F29 0.00037 0.00017 0.00022
F30 0.00118 0.00301 -0.00290
F31 0.00054 0.00083 0.00008
F32 0.00011 0.00001 -0.00240
F33 -0.00004 0.00039 -0.00050
F34 0.00054 -0.00137 0.00004
F35 -0.00051 -0.00043 0.00109
F36 -0.00611 0.00170 -0.00451
F37 -0.09615 0.00640 0.05506
F38 -0.00063 -0.00019 0.00066
F39 -0.00028 0.00023 -0.00049
F40 0.00008 0.00028 -0.00167
V1 -0.00041 0.00204 -0.00492
V2 0.02291 0.00110 -0.02774
Co1 0.00002 -0.00072 0.00260
Co2 0.01246 0.00078 0.00834
Co3 0.00153 0.00045 0.00472
Co4 -0.00019 -0.00046 0.00599
Co5 -0.00266 0.00638 0.00050
Co6 0.00026 0.00139 0.00537
Co7 0.00053 0.00103 -0.00196
Co8 0.00022 -0.00165 0.00433
Co9 -0.00078 -0.00203 0.00253
Co10 -0.00515 -0.00102 -0.00973

F37 moved by -0.01500 0.00000 0.00001; energy -89503.857368
F1 -0.00029 0.00058 0.00205
F2 0.00046 -0.00052 0.00103
F3 -0.00067 0.00050 0.00044
F4 -0.00723 0.00840 0.00339
F5 -0.00793 -0.00699 0.01052
F6 0.00136 0.00117 -0.00295
F7 -0.00107 0.00178 -0.00063
F8 0.00246 0.01052 0.00429
F9 -0.00026 -0.00006 0.00068
F10 -0.00018 -0.00054 0.00190
F11 0.00035 0.00001 0.00180
F12 -0.00027 0.00036 0.00161
F13 -0.00060 -0.00051 0.00065
F14 0.00095 -0.00248 -0.00630
F15 0.00174 -0.00045 -0.00176
F16 -0.00012 0.00014 -0.00095
F17 -0.00021 0.00214 -0.00066
F18 -0.02867 0.01019 -0.00849
F19 0.00152 -0.00057 0.00766
F20 -0.00022 -0.00044 0.00089
F21 -0.00047 0.00054 0.00025
F22 -0.00016 0.00013 -0.00023
F23 -0.00005 0.00046 0.00058
F24 -0.00049 0.00003 -0.00060
F25 0.00074 0.00144 -0.00015
F26 -0.02163 -0.01458 0.01527
F27 -0.01389 0.00411 0.00631
F28 -0.00021 0.00026 -0.00001
F29 -0.00017 0.00002 0.00046
F30 0.00048 0.00133 -0.00029
F31 0.00033 0.00048 0.00074
F32 0.00127 -0.00024 0.00154
F33 0.00024 0.00066 0.00036
F34 -0.00128 0.00136 -0.00004
F35 0.00055 0.00050 -0.00088
F36 0.00505 -0.00088 0.00383
F37 0.09348 -0.00590 -0.05058
F38 0.00077 0.00061 -0.00068
F39 -0.00030 -0.00013 0.00060
F40 -0.00030 -0.00012 0.00178
V1 0.00028 -0.00438 0.00337
V2 -0.02039 -0.00291 0.02142
Co1 0.00012 0.00021 -0.00202
Co2 -0.01262 0.00013 -0.01052
Co3 0.00066 -0.00191 -0.00444
Co4 0.00010 0.00150 -0.00559
Co5 0.00105 -0.00496 0.00095
Co6 0.00031 -0.00039 -0.00103
Co7 0.00000 -0.00089 0.00143
Co8 0.00004 0.00015 -0.00474
Co9 -0.00049 -0.00122 -0.00147
Co10 0.00586 0.00135 0.00915

F37 moved by 0.00000 0.01500 0.00000; energy -89503.857461
F1 -0.00018 0.00035 0.00176
F2 0.00036 -0.00062 0.00071
F3 -0.00059 0.00026 0.00004
F4 -0.00541 0.00338 0.00274
F5 -0.00315 -0.00579 -0.00035
F6 0.00190 0.00152 -0.00289
F7 -0.00151 0.00314 -0.00038
F8 -0.01234 0.01907 0.02046
F9 -0.00001 -0.00004 0.00126
F10 -0.00039 -0.00078 0.00164
F11 0.00018 -0.00018 0.00158
F12 -0.00022 0.00020 0.00161
F13 -0.00053 -0.00064 0.00024
F14 0.00300 -0.00569 -0.00125
F15 0.01158 0.01694 0.00575
F16 0.00012 0.00103 -0.00019
F17 -0.00098 0.00431 -0.00121
F18 -0.01035 0.00225 -0.00482
F19 -0.00032 -0.00210 0.00579
F20 -0.00005 -0.00065 0.00062
F21 -0.00058 0.00071 0.00009
F22 -0.00029 0.00029 -0.00022
F23 -0.00014 0.00047 0.00029
F24 -0.00021 0.00062 -0.00074
F25 0.00136 0.00257 -0.00015
F26 0.01387 -0.00362 -0.01302
F27 -0.00795 0.00378 0.00481
F28 0.00006 0.00061 0.00017
F29 0.00000 -0.00005 -0.00007
F30 0.00059 0.00165 -0.00072
F31 0.00040 0.00065 0.00059
F32 0.00117 -0.00032 0.00118
F33 0.00039 0.00091 0.00034
F34 -0.00169 0.00284 0.00025
F35 -0.00010 0.00392 -0.00247
F36 0.00084 -0.00419 0.00245
F37 0.00592 -0.08140 -0.06058
F38 0.00094 0.00085 -0.00073
F39 -0.00021 0.00029 -0.00005
F40 -0.00028 -0.00023 0.00096
V1 0.00014 -0.00846 0.00291
V2 0.01428 0.02732 -0.00219
Co1 0.00011 0.00010 -0.00098
Co2 -0.00742 0.02694 0.03643
Co3 0.00074 -0.00118 -0.00383
Co4 0.00007 0.00212 -0.00399
Co5 -0.00468 -0.00691 -0.00091
Co6 0.00035 -0.00047 -0.00108
Co7 -0.00048 -0.00603 0.00243
Co8 -0.00003 0.00030 -0.00340
Co9 -0.00057 -0.00199 -0.00070
Co10 0.00226 0.00194 0.00979

F37 moved by 0.00000 -0.01500 0.00000; energy -89503.857460
F1 0.00001 -0.00044 -0.00043
F2 -0.00074 0.00071 -0.00019
F3 -0.00001 -0.00101 -0.00209
F4 0.00673 -0.00478 -0.00295
F5 0.00238 0.00570 0.00095
F6 -0.00051 -0.00158 0.00231
F7 0.00035 -0.00292 -0.00033
F8 0.01325 -0.02036 -0.02066
F9 -0.00008 -0.00081 -0.00390
F10 -0.00040 -0.00042 -0.00045
F11 -0.00030 0.00020 -0.00073
F12 -0.00007 0.00018 -0.00144
F13 0.00030 0.00051 -0.00080
F14 -0.00268 0.00509 0.00073
F15 -0.01151 -0.01606 -0.00558
F16 0.00016 -0.00084 0.00130
F17 0.00141 -0.00373 0.00216
F18 0.01088 -0.00253 0.00656
F19 0.00015 0.00121 -0.00559
F20 -0.00044 -0.00033 -0.00110
F21 -0.00034 0.00060 -0.00019
F22 0.00009 -0.00057 -0.00121
F23 -0.00083 0.00029 -0.00214
F24 0.00041 -0.00058 0.00146
F25 -0.00166 -0.00224 -0.00008
F26 -0.01408 0.00343 0.01305
F27 0.00598 -0.00319 -0.00291
F28 0.00069 0.00024 0.00127
F29 0.00019 0.00025 0.00078
F30 0.00106 0.00266 -0.00242
F31 0.00047 0.00066 0.00025
F32 0.00022 0.00009 -0.00201
F33 -0.00020 0.00014 -0.00046
F34 0.00093 -0.00280 -0.00024
F35 0.00019 -0.00397 0.00273
F36 -0.00183 0.00503 -0.00304
F37 -0.00624 0.08194 0.06093
F38 -0.00078 -0.00043 0.00070
F39 -0.00037 -0.00019 0.00020
F40 0.00005 0.00039 -0.00080
V1 -0.00026 0.00609 -0.00430
V2 -0.01306 -0.02851 -0.00144
Co1 0.00005 -0.00063 0.00151
Co2 0.00704 -0.02616 -0.03700
Co3 0.00144 -0.00031 0.00401
Co4 -0.00017 -0.00110 0.00437
Co5 0.00280 0.00817 0.00233
Co6 0.00022 0.00146 0.00529
Co7 0.00106 0.00611 -0.00293
Co8 0.00029 -0.00176 0.00287
Co9 -0.00070 -0.00125 0.00168
Co10 -0.00156 -0.00162 -0.01006

F37 moved by 0.00156 0.00264 0.01468; energy -89503.856385
F1 -0.00065 0.00162 0.00430
F2 0.00095 -0.00114 0.00243
F3 -0.00126 0.00195 0.00300
F4 -0.00913 0.00790 -0.00046
F5 -0.01860 -0.01400 0.01593
F6 0.00349 0.00265 -0.00761
F7 -0.00133 0.00293 -0.00159
F8 -0.00959 0.02583 0.01081
F9 -0.00009 0.00077 0.00295
F10 -0.00005 -0.00045 0.00392
F11 0.00091 0.00004 0.00387
F12 -0.00040 0.00043 0.00420
F13 -0.00088 -0.00097 0.00211
F14 0.01534 -0.00993 0.00925
F15 0.01382 0.02167 0.00141
F16 -0.00120 -0.00047 -0.00502
F17 0.00069 -0.00156 -0.00122
F18 -0.00612 0.00403 -0.02100
F19 -0.00345 0.00111 0.01563
F20 -0.00006 -0.00035 0.00264
F21 -0.00022 0.00021 0.00093
F22 -0.00018 0.00046 0.00055
F23 0.00060 0.00058 0.00296
F24 0.00078 -0.00187 -0.00202
F25 0.00143 0.00259 -0.00044
F26 -0.01614 -0.01413 -0.00134
F27 -0.02095 0.00712 0.01511
F28 -0.00043 0.00009 -0.00052
F29 -0.00034 -0.00084 0.00256
F30 -0.00007 -0.00002 0.00186
F31 0.00002 0.00007 0.00137
F32 0.00220 -0.00039 0.00471
F33 0.00041 0.00074 0.00103
F34 -0.00155 0.00286 -0.00016
F35 -0.00050 -0.00215 -0.00193
F36 -0.00576 0.00038 0.02810
F37 0.04229 -0.07528 -0.22275
F38 0.00134 0.00076 -0.00124
F39 -0.00033 -0.00049 0.00140
F40 -0.00071 -0.00028 0.00418
V1 -0.00112 -0.00310 0.00983
V2 0.02786 -0.00084 0.03150
Co1 0.00014 0.00070 -0.00709
Co2 -0.00813 0.04173 0.10856
Co3 -0.00001 -0.00367 -0.01194
Co4 0.00023 0.00262 -0.01405
Co5 -0.00544 -0.01049 0.00285
Co6 0.00038 -0.00167 -0.00588
Co7 0.00023 -0.00115 0.00513
Co8 -0.00006 0.00138 -0.01172
Co9 -0.00026 -0.00028 -0.00466
Co10 0.00189 0.01235 0.01751

F37 moved by -0.00156 -0.00264 -0.01468; energy -89503.856414
F1 0.00047 -0.00170 -0.00298
F2 -0.00131 0.00121 -0.00191
F3 0.00067 -0.00271 -0.00506
F4 0.01051 -0.00938 0.00008
F5 0.01744 0.01364 -0.01490
F6 -0.00209 -0.00272 0.00704
F7 0.00018 -0.00275 0.00088
F8 0.01038 -0.02716 -0.01034
F9 0.00000 -0.00162 -0.00566
F10 -0.00074 -0.00075 -0.00276
F11 -0.00102 -0.00001 -0.00304
F12 0.00011 -0.00007 -0.00403
F13 0.00063 0.00082 -0.00267
F14 -0.01467 0.00917 -0.00946
F15 -0.01387 -0.02098 -0.00167
F16 0.00149 0.00065 0.00614
F17 -0.00020 0.00196 0.00223
F18 0.00643 -0.00425 0.02284
F19 0.00316 -0.00198 -0.01527
F20 -0.00044 -0.00062 -0.00314
F21 -0.00069 0.00110 -0.00103
F22 -0.00002 -0.00074 -0.00199
F23 -0.00158 0.00020 -0.00483
F24 -0.00056 0.00189 0.00271
F25 -0.00173 -0.00225 0.00020
F26 0.01580 0.01417 0.00180
F27 0.01928 -0.00660 -0.01369
F28 0.00120 0.00078 0.00198
F29 0.00053 0.00101 -0.00189
F30 0.00172 0.00435 -0.00502
F31 0.00085 0.00123 -0.00054
F32 -0.00081 0.00015 -0.00554
F33 -0.00021 0.00032 -0.00116
F34 0.00079 -0.00282 0.00016
F35 0.00054 0.00224 0.00208
F36 0.00500 0.00048 -0.03025
F37 -0.04348 0.07142 0.21598
F38 -0.00121 -0.00035 0.00123
F39 -0.00024 0.00059 -0.00131
F40 0.00049 0.00046 -0.00402
V1 0.00096 0.00085 -0.01131
V2 -0.02412 -0.00124 -0.03828
Co1 0.00001 -0.00119 0.00764
Co2 0.00620 -0.03526 -0.09851
Co3 0.00220 0.00222 0.01216
Co4 -0.00034 -0.00156 0.01441
Co5 0.00358 0.01182 -0.00137
Co6 0.00020 0.00265 0.01016
Co7 0.00031 0.00118 -0.00556
Co8 0.00032 -0.00290 0.01125
Co9 -0.00101 -0.00297 0.00569
Co10 -0.00115 -0.01197 -0.01749

F38 moved by 0.01500 0.00000 -0.00001; energy -89503.855927
F1 -0.00025 -0.00001 -0.00007
F2 -0.00037 0.00014 -0.00036
F3 0.00000 -0.00086 -0.00296
F4 -0.00041 0.00100 -0.00086
F5 -0.00017 0.00039 -0.00007
F6 0.01397 0.00700 -0.02099
F7 0.01226 -0.01387 -0.01059
F8 0.00105 0.00229 0.00091
F9 0.00023 -0.00034 -0.00438
F10 0.00022 0.00014 0.00041
F11 0.00002 0.00056 -0.00065
F12 -0.00060 0.00196 -0.00162
F13 -0.00002 0.00014 -0.00089
F14 0.00001 -0.00002 -0.00052
F15 0.00085 0.00151 -0.00065
F16 -0.00591 -0.00113 0.00339
F17 -0.00778 0.00926 -0.00192
F18 0.00091 -0.00048 0.00186
F19 0.00003 -0.00010 -0.00176
F20 -0.00074 0.00015 -0.00037
F21 -0.00026 0.00036 -0.00070
F22 0.00000 -0.00030 -0.00137
F23 -0.00069 0.00016 -0.00207
F24 0.00032 -0.00090 -0.00035
F25 -0.00126 -0.00083 -0.00090
F26 0.00044 0.00166 0.00084
F27 -0.00122 0.00066 0.00167
F28 0.03066 0.01136 0.00515
F29 0.00024 -0.00005 -0.00137
F30 0.00088 0.00234 -0.00250
F31 0.00014 0.00039 -0.00040
F32 0.00027 0.00019 -0.00189
F33 -0.00004 0.00036 -0.00068
F34 0.00105 -0.00116 -0.00153
F35 -0.00014 -0.00048 0.00007
F36 -0.00009 0.00052 0.00031
F37 -0.00067 0.00075 0.00164
F38 -0.28373 -0.07353 0.19540
F39 -0.00010 -0.00004 -0.00171
F40 0.00026 -0.00003 0.00023
V1 0.24155 0.06266 -0.17635
V2 -0.00100 -0.00515 -0.00598
Co1 -0.00014 0.00035 0.00399
Co2 0.00044 -0.00177 0.00086
Co3 0.00124 -0.00355 0.00378
Co4 -0.00003 -0.00037 0.00323
Co5 -0.00122 -0.00320 0.01079
Co6 0.00011 0.00078 0.00554
Co7 0.00026 0.00236 0.00097
Co8 0.00017 -0.00103 0.00079
Co9 -0.00054 -0.00118 0.00355
Co10 -0.00023 0.00101 0.00100

F38 moved by -0.01500 0.00000 0.00001; energy -89503.855853
F1 0.00008 -0.00008 0.00139
F2 0.00000 -0.00007 0.00089
F3 -0.00060 0.00011 0.00092
F4 0.00185 -0.00241 0.00055
F5 -0.00045 -0.00035 0.00054
F6 -0.01294 -0.00720 0.02085
F7 -0.01363 0.01452 0.01016
F8 -0.00057 -0.00288 -0.00035
F9 -0.00033 -0.00051 0.00170
F10 -0.00103 -0.00135 0.00077
F11 -0.00013 -0.00054 0.00150
F12 0.00031 -0.00166 0.00184
F13 -0.00022 -0.00028 0.00034
F14 0.00037 -0.00058 0.00006
F15 -0.00133 -0.00136 0.00072
F16 0.00627 0.00131 -0.00253
F17 0.00855 -0.00874 0.00273
F18 -0.00036 0.00008 -0.00002
F19 -0.00021 -0.00065 0.00211
F20 0.00026 -0.00114 -0.00012
F21 -0.00066 0.00095 0.00061
F22 -0.00020 0.00002 -0.00007
F23 -0.00029 0.00062 0.00021
F24 -0.00011 0.00093 0.00108
F25 0.00096 0.00114 0.00067
F26 -0.00076 -0.00179 -0.00077
F27 -0.00064 -0.00001 0.00016
F28 -0.03077 -0.01099 -0.00383
F29 -0.00004 0.00024 0.00208
F30 0.00077 0.00199 -0.00066
F31 0.00073 0.00092 0.00124
F32 0.00112 -0.00042 0.00107
F33 0.00024 0.00070 0.00056
F34 -0.00183 0.00117 0.00154
F35 0.00019 0.00052 0.00014
F36 -0.00085 0.00027 -0.00113
F37 0.00073 -0.00098 -0.00081
F38 0.29819 0.07973 -0.21067
F39 -0.00048 0.00014 0.00185
F40 -0.00048 0.00019 -0.00011
V1 -0.25492 -0.07064 0.19013
V2 0.00196 0.00410 0.00259
Co1 0.00029 -0.00086 -0.00348
Co2 -0.00045 0.00289 -0.00246
Co3 0.00096 0.00214 -0.00363
Co4 -0.00006 0.00143 -0.00294
Co5 -0.00048 0.00463 -0.00949
Co6 0.00047 0.00021 -0.00129
Co7 0.00029 -0.00223 -0.00145
Co8 0.00008 -0.00044 -0.00125
Co9 -0.00074 -0.00207 -0.00256
Co10 0.00085 -0.00065 -0.00141

F38 moved by 0.00000 0.01500 0.00000; energy -89503.857546
F1 -0.00020 0.00012 0.00050
F2 -0.00027 0.00007 0.00002
F3 -0.00007 -0.00080 -0.00194
F4 0.00048 -0.00011 -0.00082
F5 -0.00014 0.00036 0.00011
F6 0.00431 0.00291 -0.00633
F7 -0.01502 -0.00410 0.01057
F8 0.00102 0.00242 0.00059
F9 0.00006 -0.00041 -0.00241
F10 0.00022 0.00009 0.00050
F11 0.00001 0.00039 -0.00016
F12 -0.00098 0.00439 -0.00322
F13 -0.00008 0.00002 -0.00052
F14 0.00001 0.00000 -0.00032
F15 0.00009 0.00064 -0.00040
F16 -0.00109 -0.00397 0.00369
F17 0.01184 0.01521 -0.01713
F18 0.00040 0.00001 0.00121
F19 -0.00004 -0.00023 -0.00064
F20 -0.00081 0.00029 -0.00026
F21 -0.00030 0.00043 -0.00021
F22 -0.00006 -0.00019 -0.00089
F23 -0.00053 0.00042 -0.00110
F24 0.00022 -0.00014 0.00041
F25 -0.00069 -0.00043 -0.00026
F26 0.00040 0.00175 0.00054
F27 -0.00122 0.00074 0.00132
F28 0.01138 -0.00088 0.00093
F29 0.00013 0.00006 -0.00012
F30 0.00082 0.00216 -0.00162
F31 0.00028 0.00045 0.00021
F32 0.00042 0.00000 -0.00120
F33 0.00005 0.00044 -0.00022
F34 0.00021 -0.00060 -0.00043
F35 -0.00006 -0.00011 0.00023
F36 -0.00070 0.00085 -0.00044
F37 -0.00038 0.00054 0.00093
F38 -0.07666 -0.07077 0.06596
F39 -0.00024 -0.00001 -0.00036
F40 -0.00011 0.00046 0.00060
V1 0.06691 0.05858 -0.05737
V2 0.00001 -0.00624 -0.00320
Co1 -0.00003 0.00020 0.00156
Co2 0.00024 -0.00094 0.00034
Co3 0.00092 -0.00251 0.00254
Co4 0.00002 0.00003 0.00149
Co5 -0.00116 0.00037 0.00453
Co6 0.00018 0.00039 0.00314
Co7 0.00029 0.00099 -0.00067
Co8 0.00030 -0.00188 -0.00062
Co9 -0.00059 -0.00126 0.00112
Co10 0.00023 -0.00015 -0.00024

F38 moved by 0.00000 -0.01500 0.00000; energy -89503.857547
F1 0.00001 -0.00020 0.00081
F2 -0.00010 0.00000 0.00049
F3 -0.00052 0.00004 -0.00015
F4 0.00091 -0.00125 0.00051
F5 -0.00047 -0.00031 0.00036
F6 -0.00277 -0.00291 0.00545
F7 0.01359 0.00428 -0.01108
F8 -0.00050 -0.00292 0.00000
F9 -0.00015 -0.00044 -0.00035
F10 -0.00100 -0.00128 0.00067
F11 -0.00012 -0.00035 0.00098
F12 0.00064 -0.00385 0.00324
F13 -0.00016 -0.00016 -0.00005
F14 0.00037 -0.00059 -0.00014
F15 -0.00052 -0.00044 0.00046
F16 0.00139 0.00410 -0.00272
F17 -0.01175 -0.01528 0.01883
F18 0.00017 -0.00042 0.00065
F19 -0.00013 -0.00051 0.00094
F20 0.00030 -0.00125 -0.00024
F21 -0.00061 0.00087 0.00009
F22 -0.00014 -0.00009 -0.00056
F23 -0.00045 0.00035 -0.00079
F24 0.00001 0.00014 0.00032
F25 0.00036 0.00073 0.00001
F26 -0.00071 -0.00183 -0.00045
F27 -0.00065 -0.00008 0.00054
F28 -0.01063 0.00187 0.00057
F29 0.00008 0.00012 0.00078
F30 0.00083 0.00218 -0.00155
F31 0.00059 0.00086 0.00061
F32 0.00095 -0.00023 0.00033
F33 0.00015 0.00061 0.00008
F34 -0.00094 0.00059 0.00040
F35 0.00010 0.00013 -0.00002
F36 -0.00022 -0.00006 -0.00036
F37 0.00042 -0.00075 -0.00006
F38 0.07659 0.06954 -0.06588
F39 -0.00033 0.00010 0.00045
F40 -0.00011 -0.00029 -0.00046
V1 -0.06629 -0.05900 0.05536
V2 0.00090 0.00508 -0.00030
Co1 0.00017 -0.00069 -0.00096
Co2 -0.00024 0.00199 -0.00191
Co3 0.00126 0.00101 -0.00226
Co4 -0.00011 0.00101 -0.00111
Co5 -0.00054 0.00090 -0.00293
Co6 0.00039 0.00059 0.00120
Co7 0.00026 -0.00079 0.00021
Co8 -0.00003 0.00036 0.00016
Co9 -0.00067 -0.00198 -0.00006
Co10 0.00038 0.00054 -0.00015

F38 moved by 0.00156 0.00264 0.01468; energy -89503.857000
F1 0.00005 -0.00002 0.00149
F2 -0.00006 0.00003 0.00093
F3 -0.00062 0.00017 0.00092
F4 0.00122 -0.00175 0.00028
F5 -0.00023 0.00006 0.00053
F6 -0.00162 -0.00180 0.00821
F7 -0.01210 0.00686 0.00143
F8 0.00013 -0.00050 -0.00019
F9 -0.00034 -0.00058 0.00117
F10 -0.00094 -0.00116 0.00071
F11 -0.00011 -0.00050 0.00153
F12 0.00031 -0.00367 0.00254
F13 -0.00017 -0.00020 0.00036
F14 0.00015 -0.00014 0.00011
F15 -0.00080 -0.00100 0.00046
F16 0.00009 0.00348 0.03125
F17 -0.00265 -0.01087 0.00110
F18 -0.00024 0.00025 -0.00012
F19 -0.00022 -0.00062 0.00208
F20 0.00015 -0.00098 -0.00010
F21 -0.00062 0.00093 0.00077
F22 -0.00008 -0.00010 0.00002
F23 -0.00025 0.00063 0.00038
F24 -0.00091 0.00153 0.00102
F25 -0.00086 -0.00061 0.00135
F26 -0.00044 -0.00075 -0.00053
F27 -0.00034 0.00006 -0.00005
F28 0.00533 0.00115 -0.01680
F29 -0.00005 0.00032 0.00245
F30 0.00076 0.00187 -0.00023
F31 0.00078 0.00091 0.00142
F32 0.00112 -0.00042 0.00114
F33 0.00010 0.00054 0.00068
F34 -0.00016 -0.00016 0.00103
F35 0.00101 0.00158 0.00074
F36 -0.00113 0.00058 -0.00140
F37 0.00054 -0.00061 -0.00054
F38 0.15814 0.04554 -0.17136
F39 -0.00046 0.00036 0.00321
F40 -0.00035 0.00055 0.00020
V1 -0.14656 -0.04152 0.15273
V2 0.00099 0.00058 0.00278
Co1 0.00028 -0.00096 -0.00386
Co2 -0.00012 0.00190 -0.00221
Co3 0.00116 0.00188 -0.00349
Co4 -0.00003 0.00127 -0.00310
Co5 0.00008 0.00410 -0.00374
Co6 0.00044 0.00041 -0.00144
Co7 -0.00007 -0.00422 -0.00860
Co8 0.00001 -0.00100 -0.00178
Co9 -0.00069 -0.00168 -0.00373
Co10 0.00039 -0.00165 -0.00180

F38 moved by -0.00156 -0.00264 -0.01468; energy -89503.857005
F1 -0.00023 -0.00007 -0.00019
F2 -0.00031 0.00004 -0.00042
F3 0.00003 -0.00092 -0.00300
F4 0.00018 0.00037 -0.00060
F5 -0.00038 0.00000 -0.00007
F6 0.00312 0.00183 -0.00895
F7 0.01081 -0.00659 -0.00220
F8 0.00036 -0.00011 0.00075
F9 0.00025 -0.00028 -0.00393
F10 0.00016 -0.00003 0.00047
F11 -0.00001 0.00053 -0.00071
F12 -0.00060 0.00409 -0.00237
F13 -0.00006 0.00007 -0.00094
F14 0.00023 -0.00045 -0.00058
F15 0.00036 0.00119 -0.00041
F16 0.00019 -0.00322 -0.02894
F17 0.00312 0.01133 -0.00022
F18 0.00080 -0.00065 0.00195
F19 0.00005 -0.00012 -0.00179
F20 -0.00065 0.00000 -0.00039
F21 -0.00029 0.00037 -0.00089
F22 -0.00011 -0.00018 -0.00147
F23 -0.00073 0.00013 -0.00227
F24 0.00111 -0.00150 -0.00030
F25 0.00051 0.00088 -0.00159
F26 0.00013 0.00064 0.00061
F27 -0.00153 0.00060 0.00190
F28 -0.00455 -0.00026 0.01820
F29 0.00025 -0.00013 -0.00180
F30 0.00089 0.00246 -0.00294
F31 0.00009 0.00040 -0.00060
F32 0.00027 0.00019 -0.00200
F33 0.00009 0.00051 -0.00082
F34 -0.00056 0.00013 -0.00106
F35 -0.00095 -0.00153 -0.00052
F36 0.00022 0.00020 0.00061
F37 -0.00049 0.00039 0.00138
F38 -0.15156 -0.04282 0.16899
F39 -0.00011 -0.00025 -0.00312
F40 0.00013 -0.00039 -0.00006
V1 0.13999 0.03668 -0.15265
V2 -0.00004 -0.00163 -0.00626
Co1 -0.00014 0.00045 0.00447
Co2 0.00012 -0.00084 0.00068
Co3 0.00103 -0.00338 0.00373
Co4 -0.00005 -0.00023 0.00348
Co5 -0.00176 -0.00276 0.00536
Co6 0.00013 0.00059 0.00578
Co7 0.00061 0.00434 0.00807
Co8 0.00026 -0.00047 0.00132
Co9 -0.00058 -0.00155 0.00481
Co10 0.00022 0.00201 0.00145

F39 moved by 0.01500 0.00000 -0.00001; energy -89503.857701
F1 -0.00049 0.00044 0.00042
F2 -0.00035 0.00119 0.00103
F3 0.00031 -0.00112 -0.00157
F4 0.00112 -0.00117 0.00001
F5 -0.00040 -0.00038 0.00065
F6 0.00097 0.00010 -0.00079
F7 -0.00055 0.00017 -0.00036
F8 0.00034 0.00004 0.00003
F9 0.00015 -0.00020 0.00078
F10 -0.00045 -0.00065 0.00042
F11 0.00034 0.00037 0.00031
F12 -0.00010 0.00025 -0.00025
F13 -0.00016 -0.00024 -0.00003
F14 0.00034 -0.00005 0.00003
F15 -0.00057 -0.00036 0.00009
F16 -0.00326 0.00027 -0.00018
F17 0.00029 0.00020 0.00042
F18 0.00041 -0.00014 0.00081
F19 -0.00021 -0.00036 0.00083
F20 -0.00023 -0.00055 -0.00038
F21 0.00370 -0.00387 -0.00394
F22 0.00021 -0.00592 0.00383
F23 -0.00036 0.00070 -0.00193
F24 0.00262 -0.00064 0.00672
F25 -0.00025 0.00304 0.00222
F26 -0.00015 -0.00001 -0.00002
F27 -0.00076 0.00030 0.00069
F28 0.00007 0.00031 0.00040
F29 0.01097 0.00058 0.00212
F30 -0.00236 0.00064 0.00003
F31 0.00006 -0.00027 0.00714
F32 0.00063 -0.00020 -0.00037
F33 0.01422 0.01331 -0.00409
F34 0.00519 -0.00703 -0.00388
F35 0.00404 0.00556 -0.00661
F36 -0.00063 0.00048 -0.00064
F37 0.00004 -0.00003 0.00035
F38 0.00027 0.00026 -0.00021
F39 -0.04934 -0.00440 0.02016
F40 -0.00015 -0.00001 -0.00021
V1 0.00008 -0.00113 0.00032
V2 0.00032 -0.00107 -0.00074
Co1 -0.00380 0.00082 -0.00249
Co2 0.00034 0.00049 -0.00157
Co3 0.00093 -0.00046 0.00084
Co4 0.00060 0.00039 -0.00075
Co5 -0.00319 0.00328 0.00020
Co6 -0.00418 -0.00373 0.00221
Co7 0.01358 -0.00416 -0.00364
Co8 0.00068 -0.00052 0.00067
Co9 0.01347 0.00533 -0.01742
Co10 -0.00440 0.00019 -0.00170

F39 moved by -0.01500 0.00000 0.00001; energy -89503.857710
F1 0.00030 -0.00052 0.00090
F2 -0.00003 -0.00112 -0.00050
F3 -0.00090 0.00036 -0.00049
F4 0.00030 -0.00023 -0.00033
F5 -0.00021 0.00043 -0.00018
F6 0.00040 -0.00016 0.00024
F7 -0.00059 0.00001 -0.00033
F8 0.00015 -0.00062 0.00052
F9 -0.00025 -0.00065 -0.00347
F10 -0.00034 -0.00055 0.00076
F11 -0.00045 -0.00034 0.00053
F12 -0.00019 0.00011 0.00041
F13 -0.00008 0.00010 -0.00053
F14 0.00004 -0.00053 -0.00048
F15 0.00011 0.00054 -0.00002
F16 0.00354 -0.00005 0.00148
F17 0.00016 0.00033 0.00057
F18 0.00014 -0.00025 0.00101
F19 0.00003 -0.00039 -0.00050
F20 -0.00027 -0.00043 -0.00011
F21 -0.00462 0.00523 0.00383
F22 -0.00054 0.00565 -0.00522
F23 -0.00062 0.00007 0.00006
F24 -0.00241 0.00067 -0.00614
F25 -0.00011 -0.00286 -0.00250
F26 -0.00017 -0.00009 0.00010
F27 -0.00110 0.00036 0.00115
F28 0.00071 0.00056 0.00106
F29 -0.01076 -0.00013 -0.00138
F30 0.00410 0.00367 -0.00315
F31 0.00070 0.00152 -0.00609
F32 0.00076 -0.00003 -0.00047
F33 -0.01418 -0.01247 0.00414
F34 -0.00587 0.00690 0.00375
F35 -0.00391 -0.00536 0.00675
F36 -0.00030 0.00031 -0.00017
F37 0.00002 -0.00020 0.00048
F38 -0.00012 0.00016 0.00020
F39 0.04872 0.00390 -0.02035
F40 -0.00007 0.00017 0.00034
V1 -0.00028 -0.00126 -0.00187
V2 0.00062 -0.00003 -0.00266
Co1 0.00397 -0.00131 0.00294
Co2 -0.00034 0.00059 -0.00001
Co3 0.00125 -0.00102 -0.00062
Co4 -0.00069 0.00065 0.00107
Co5 0.00150 -0.00188 0.00129
Co6 0.00479 0.00470 0.00206
Co7 -0.01316 0.00468 0.00407
Co8 -0.00041 -0.00099 -0.00114
Co9 -0.01431 -0.00830 0.01761
Co10 0.00496 0.00013 0.00134

F39 moved by 0.00000 0.01500 0.00000; energy -89503.857442
F1 -0.00116 0.00169 0.00022
F2 0.00084 0.00595 0.00377
F3 -0.00055 0.00028 0.00008
F4 -0.00043 0.00133 0.00007
F5 0.00011 0.00384 -0.00161
F6 0.00063 -0.00013 0.00054
F7 -0.00025 -0.00062 -0.00035
F8 0.00027 -0.00014 -0.00001
F9 -0.00025 0.00065 0.00046
F10 -0.00010 0.00001 0.00038
F11 0.00083 0.00214 -0.00011
F12 -0.00012 0.00032 0.00008
F13 0.00025 0.00126 0.00026
F14 -0.00039 0.00106 -0.00062
F15 0.00094 0.00192 0.00003
F16 0.00118 -0.00121 0.00417
F17 0.00019 0.00040 0.00060
F18 -0.00022 0.00039 -0.00055
F19 -0.00005 0.00094 0.00019
F20 -0.00054 0.00004 -0.00045
F21 -0.00266 0.00027 0.00317
F22 -0.00857 0.01553 -0.00821
F23 -0.00100 0.00091 -0.00292
F24 -0.00058 -0.00240 -0.00256
F25 0.00579 0.00957 0.00635
F26 -0.00003 0.00046 -0.00006
F27 -0.00074 0.00033 0.00057
F28 0.00063 0.00046 0.00100
F29 -0.00039 0.00211 0.00170
F30 -0.00076 -0.00282 -0.00220
F31 -0.00525 -0.00476 -0.00003
F32 0.00086 0.00051 0.00019
F33 0.01181 0.00725 -0.00098
F34 -0.00358 0.00169 0.00306
F35 0.00310 -0.00039 -0.00444
F36 -0.00079 0.00060 -0.00081
F37 0.00021 0.00013 -0.00020
F38 -0.00001 0.00016 0.00032
F39 -0.00443 -0.08430 0.00450
F40 -0.00016 0.00015 -0.00036
V1 -0.00110 -0.00084 -0.00258
V2 0.00075 -0.00168 0.00036
Co1 0.00107 0.00022 -0.00721
Co2 -0.00063 -0.00537 0.00081
Co3 0.00097 -0.00248 0.00003
Co4 0.00068 -0.00536 -0.00162
Co5 -0.00246 -0.00255 -0.00204
Co6 0.00166 -0.00609 0.00455
Co7 -0.00650 0.03198 0.04257
Co8 0.00103 -0.00179 0.00166
Co9 0.00916 0.03108 -0.04631
Co10 0.00078 -0.00263 0.00450

F39 moved by 0.00000 -0.01500 0.00000; energy -89503.857444
F1 0.00096 -0.00180 0.00104
F2 -0.00113 -0.00571 -0.00312
F3 0.00001 -0.00114 -0.00221
F4 0.00184 -0.00272 -0.00038
F5 -0.00074 -0.00371 0.00204
F6 0.00073 0.00006 -0.00107
F7 -0.00089 0.00081 -0.00035
F8 0.00022 -0.00046 0.00057
F9 0.00014 -0.00147 -0.00313
F10 -0.00073 -0.00126 0.00078
F11 -0.00093 -0.00209 0.00093
F12 -0.00016 0.00003 0.00007
F13 -0.00052 -0.00145 -0.00080
F14 0.00078 -0.00167 0.00017
F15 -0.00140 -0.00174 0.00004
F16 -0.00080 0.00156 -0.00296
F17 0.00027 0.00014 0.00041
F18 0.00079 -0.00080 0.00239
F19 -0.00012 -0.00168 0.00016
F20 0.00010 -0.00109 -0.00004
F21 0.00200 0.00048 -0.00311
F22 0.00845 -0.01599 0.00708
F23 -0.00002 -0.00015 0.00096
F24 0.00084 0.00238 0.00331
F25 -0.00641 -0.00975 -0.00667
F26 -0.00028 -0.00057 0.00014
F27 -0.00113 0.00033 0.00127
F28 0.00015 0.00042 0.00047
F29 0.00058 -0.00193 -0.00086
F30 0.00233 0.00688 -0.00011
F31 0.00588 0.00568 0.00093
F32 0.00052 -0.00076 -0.00103
F33 -0.01153 -0.00601 0.00087
F34 0.00287 -0.00169 -0.00311
F35 -0.00294 0.00048 0.00442
F36 -0.00013 0.00019 0.00001
F37 -0.00015 -0.00035 0.00104
F38 0.00016 0.00026 -0.00034
F39 0.00389 0.08375 -0.00514
F40 -0.00008 0.00000 0.00054
V1 0.00092 -0.00156 0.00105
V2 0.00019 0.00061 -0.00380
Co1 -0.00108 -0.00043 0.00755
Co2 0.00061 0.00641 -0.00240
Co3 0.00119 0.00113 0.00026
Co4 -0.00073 0.00642 0.00194
Co5 0.00085 0.00393 0.00345
Co6 -0.00103 0.00689 -0.00008
Co7 0.00717 -0.03117 -0.04371
Co8 -0.00060 0.00057 -0.00222
Co9 -0.01070 -0.03324 0.04770
Co10 -0.00019 0.00302 -0.00494

F39 moved by 0.00156 0.00264 0.01468; energy -89503.856245
F1 0.00056 -0.00230 0.00001
F2 -0.00016 0.00537 -0.00083
F3 -0.00230 0.00425 0.00199
F4 -0.00035 0.00212 -0.00089
F5 -0.00154 -0.00301 -0.00125
F6 0.00059 0.00035 0.00214
F7 -0.00016 0.00013 0.00129
F8 -0.00024 -0.00222 0.00178
F9 0.00152 -0.00089 -0.01410
F10 -0.00106 -0.00174 0.00194
F11 -0.00070 -0.00124 0.00042
F12 -0.00053 -0.00078 0.00329
F13 0.00112 0.00227 -0.00260
F14 0.00125 -0.00308 -0.00254
F15 0.00134 0.00251 -0.00090
F16 0.00438 0.00714 0.01593
F17 0.00049 0.00177 0.00196
F18 0.00137 -0.00234 0.00412
F19 0.00057 -0.00020 -0.00827
F20 0.00082 -0.00203 0.00112
F21 -0.01744 0.01457 0.00774
F22 0.00906 -0.01760 -0.00346
F23 -0.00022 -0.00167 -0.00021
F24 0.01499 -0.00979 0.00856
F25 0.01460 0.02336 0.00497
F26 -0.00004 -0.00010 0.00100
F27 -0.00257 0.00061 0.00342
F28 0.00348 0.00183 0.00465
F29 0.00275 -0.00094 -0.01717
F30 0.00175 -0.00521 0.00883
F31 0.02512 0.01262 0.02101
F32 0.00072 0.00066 -0.00055
F33 -0.01555 -0.01206 -0.00705
F34 -0.01110 0.01021 -0.00008
F35 -0.01777 -0.01536 0.01329
F36 0.00141 -0.00052 0.00222
F37 -0.00048 -0.00018 0.00176
F38 -0.00166 -0.00018 0.00344
F39 0.01389 -0.00623 -0.24904
F40 -0.00086 0.00055 0.00435
V1 -0.00640 -0.00525 -0.01878
V2 -0.00003 0.00287 -0.01257
Co1 -0.00025 -0.01599 0.01609
Co2 0.00012 0.00159 0.00565
Co3 0.00211 -0.00128 -0.00568
Co4 -0.00039 -0.00209 0.00800
Co5 -0.00554 -0.01229 0.00540
Co6 -0.00147 0.01328 0.01001
Co7 -0.00422 0.02321 0.08121
Co8 0.00273 0.00636 -0.00881
Co9 -0.01489 -0.02553 0.09360
Co10 0.00118 0.01451 0.01352

F39 moved by -0.00156 -0.00264 -0.01468; energy -89503.856231
F1 -0.00077 0.00220 0.00118
F2 -0.00013 -0.00542 0.00136
F3 0.00168 -0.00508 -0.00412
F4 0.00178 -0.00357 0.00060
F5 0.00095 0.00305 0.00180
F6 0.00076 -0.00044 -0.00264
F7 -0.00099 0.00005 -0.00199
F8 0.00075 0.00166 -0.00123
F9 -0.00162 0.00008 0.01156
F10 0.00021 0.00047 -0.00079
F11 0.00060 0.00128 0.00035
F12 0.00024 0.00115 -0.00316
F13 -0.00139 -0.00247 0.00203
F14 -0.00089 0.00253 0.00214
F15 -0.00183 -0.00236 0.00098
F16 -0.00422 -0.00718 -0.01475
F17 -0.00004 -0.00127 -0.00097
F18 -0.00081 0.00196 -0.00228
F19 -0.00076 -0.00056 0.00869
F20 -0.00125 0.00096 -0.00162
F21 0.01598 -0.01289 -0.00757
F22 -0.00921 0.01740 0.00197
F23 -0.00082 0.00247 -0.00187
F24 -0.01518 0.01003 -0.00804
F25 -0.01534 -0.02378 -0.00544
F26 -0.00027 0.00000 -0.00092
F27 0.00071 0.00004 -0.00159
F28 -0.00272 -0.00097 -0.00320
F29 -0.00257 0.00094 0.01797
F30 -0.00082 0.00848 -0.01111
F31 -0.02483 -0.01174 -0.02021
F32 0.00065 -0.00091 -0.00037
F33 0.01656 0.01363 0.00725
F34 0.01047 -0.01032 0.00021
F35 0.01845 0.01608 -0.01317
F36 -0.00234 0.00131 -0.00303
F37 0.00052 -0.00003 -0.00088
F38 0.00182 0.00061 -0.00347
F39 -0.01395 0.01501 0.25016
F40 0.00060 -0.00040 -0.00417
V1 0.00630 0.00289 0.01732
V2 0.00097 -0.00399 0.00914
Co1 0.00090 0.01595 -0.01547
Co2 -0.00011 -0.00049 -0.00739
Co3 0.00008 -0.00007 0.00607
Co4 0.00026 0.00330 -0.00761
Co5 0.00399 0.01377 -0.00406
Co6 0.00178 -0.01280 -0.00548
Co7 0.00593 -0.02716 -0.09251
Co8 -0.00218 -0.00748 0.00837
Co9 0.01275 0.01843 -0.08375
Co10 -0.00069 -0.01432 -0.01435

F40 moved by 0.01500 0.00000 -0.00001; energy -89503.857877
F1 -0.00084 -0.00017 -0.00062
F2 -0.00014 0.00002 0.00013
F3 -0.00008 -0.00067 -0.00130
F4 0.00069 -0.00072 -0.00024
F5 -0.00028 0.00007 0.00008
F6 0.00072 -0.00005 -0.00043
F7 -0.00052 0.00011 -0.00034
F8 0.00021 0.00026 0.00014
F9 -0.00008 -0.00016 -0.00106
F10 -0.00019 0.00536 0.00016
F11 0.00062 0.00050 -0.00018
F12 0.00019 -0.00048 0.00078
F13 -0.00016 -0.00006 -0.00044
F14 0.00018 -0.00027 -0.00037
F15 -0.00020 0.00008 -0.00008
F16 0.00011 0.00004 0.00036
F17 0.00039 -0.00004 0.00046
F18 0.00004 0.00006 0.00032
F19 -0.00003 -0.00035 -0.00042
F20 0.01129 -0.01268 -0.00218
F21 -0.00079 0.00102 -0.00023
F22 0.00075 -0.00073 -0.00088
F23 0.00140 -0.00002 0.00691
F24 0.00007 0.00005 0.00025
F25 -0.00021 0.00009 -0.00021
F26 -0.00049 0.00004 -0.00026
F27 -0.00210 -0.00005 0.00229
F28 0.00105 0.00244 0.00228
F29 0.00015 0.00008 -0.00016
F30 0.00067 0.00617 -0.01139
F31 0.00104 0.00089 0.00065
F32 0.00044 -0.00035 -0.00096
F33 -0.00087 -0.00021 -0.00039
F34 -0.00031 -0.00009 -0.00010
F35 0.00007 0.00009 -0.00003
F36 0.00049 0.00408 -0.00474
F37 0.00021 -0.00028 -0.00018
F38 0.00044 0.00021 -0.00029
F39 -0.00033 0.00001 -0.00067
F40 -0.02580 0.02672 0.05685
V1 -0.00122 -0.00100 -0.00079
V2 0.00402 -0.00306 0.00073
Co1 0.00009 -0.00026 0.00077
Co2 -0.00010 0.00064 0.00004
Co3 -0.00338 0.00251 0.00044
Co4 -0.00016 0.00059 0.00128
Co5 -0.00083 0.00084 0.00107
Co6 0.00035 -0.00034 -0.00042
Co7 0.00022 0.00019 0.00036
Co8 0.01381 -0.02829 -0.05118
Co9 -0.00088 -0.00274 0.00355
Co10 0.00029 -0.00006 0.00060

F40 moved by -0.01500 0.00000 0.00001; energy -89503.857873
F1 0.00066 0.00010 0.00193
F2 -0.00023 0.00004 0.00039
F3 -0.00051 -0.00007 -0.00076
F4 0.00073 -0.00067 -0.00006
F5 -0.00034 -0.00002 0.00039
F6 0.00063 -0.00003 -0.00006
F7 -0.00063 0.00009 -0.00036
F8 0.00029 -0.00086 0.00042
F9 -0.00002 -0.00069 -0.00164
F10 -0.00055 -0.00645 0.00106
F11 -0.00073 -0.00046 0.00103
F12 -0.00047 0.00086 -0.00064
F13 -0.00007 -0.00008 -0.00012
F14 0.00021 -0.00033 -0.00008
F15 -0.00026 0.00009 0.00015
F16 0.00020 0.00016 0.00081
F17 0.00006 0.00057 0.00054
F18 0.00053 -0.00047 0.00154
F19 -0.00015 -0.00039 0.00076
F20 -0.01185 0.01167 0.00158
F21 -0.00013 0.00028 0.00012
F22 -0.00095 0.00045 -0.00055
F23 -0.00228 0.00077 -0.00872
F24 0.00014 -0.00002 0.00048
F25 -0.00011 0.00021 -0.00002
F26 0.00017 -0.00015 0.00032
F27 0.00025 0.00070 -0.00048
F28 -0.00028 -0.00154 -0.00080
F29 0.00005 0.00011 0.00087
F30 0.00092 -0.00180 0.00825
F31 -0.00017 0.00041 0.00019
F32 0.00095 0.00012 0.00013
F33 0.00107 0.00126 0.00027
F34 -0.00043 0.00009 0.00010
F35 -0.00002 -0.00005 0.00024
F36 -0.00144 -0.00341 0.00407
F37 -0.00016 0.00005 0.00104
F38 -0.00029 0.00021 0.00028
F39 -0.00025 0.00009 0.00081
F40 0.02700 -0.02731 -0.05825
V1 0.00111 -0.00140 -0.00075
V2 -0.00316 0.00202 -0.00419
Co1 0.00006 -0.00025 -0.00023
Co2 0.00010 0.00045 -0.00165
Co3 0.00555 -0.00403 -0.00022
Co4 0.00006 0.00046 -0.00097
Co5 -0.00087 0.00053 0.00036
Co6 0.00024 0.00129 0.00463
Co7 0.00034 -0.00006 -0.00090
Co8 -0.01489 0.02756 0.05224
Co9 -0.00038 -0.00048 -0.00256
Co10 0.00033 0.00042 -0.00101

F40 moved by 0.00000 0.01500 0.00000; energy -89503.857211
F1 0.00039 0.00021 0.00377
F2 -0.00052 0.00070 0.00066
F3 -0.00094 0.00190 0.00051
F4 0.00095 -0.00111 0.00017
F5 -0.00025 0.00009 0.00043
F6 -0.00014 -0.00060 0.00183
F7 -0.00114 0.00205 0.00014
F8 0.00041 0.00005 0.00006
F9 -0.00010 -0.00072 -0.00017
F10 0.00940 0.01317 0.00600
F11 -0.00011 -0.00045 0.00202
F12 0.00043 0.00205 -0.00162
F13 0.00030 0.00055 0.00014
F14 0.00014 -0.00019 -0.00002
F15 -0.00050 -0.00040 0.00042
F16 0.00095 0.00101 0.00298
F17 0.00035 -0.00003 0.00119
F18 0.00011 -0.00015 0.00051
F19 -0.00024 -0.00043 0.00177
F20 -0.01163 0.00353 0.00287
F21 -0.00095 0.00141 -0.00051
F22 0.00043 -0.00089 -0.00062
F23 -0.00013 -0.00364 0.00241
F24 -0.00019 0.00050 0.00064
F25 -0.00023 0.00000 0.00026
F26 -0.00082 -0.00236 -0.00058
F27 0.00043 0.00227 -0.00318
F28 0.00478 0.00574 0.00657
F29 0.00006 0.00034 0.00097
F30 0.00318 0.00101 -0.00516
F31 0.00081 0.00127 0.00013
F32 0.00126 0.00052 0.00117
F33 -0.00042 -0.00011 -0.00006
F34 -0.00037 -0.00005 0.00039
F35 0.00030 0.00046 0.00028
F36 0.00117 0.00180 -0.00315
F37 0.00023 -0.00042 0.00007
F38 -0.00003 0.00058 0.00042
F39 -0.00037 0.00012 0.00054
F40 0.02617 -0.11497 -0.15921
V1 -0.00234 -0.00562 -0.00838
V2 -0.00046 0.00335 0.00289
Co1 0.00044 -0.00297 -0.00053
Co2 0.00002 0.00108 -0.00216
Co3 -0.00194 -0.00797 -0.00126
Co4 0.00034 -0.00062 -0.00332
Co5 -0.00059 0.00187 -0.00169
Co6 -0.00015 0.00307 -0.00030
Co7 0.00034 -0.00080 -0.00216
Co8 -0.02829 0.09641 0.15015
Co9 -0.00093 -0.00193 0.00255
Co10 0.00038 -0.00065 -0.00088

F40 moved by 0.00000 -0.01500 0.00000; energy -89503.857204
F1 -0.00058 -0.00036 -0.00254
F2 0.00016 -0.00064 -0.00014
F3 0.00035 -0.00265 -0.00258
F4 0.00047 -0.00028 -0.00048
F5 -0.00037 -0.00004 0.00004
F6 0.00149 0.00051 -0.00233
F7 -0.00002 -0.00184 -0.00084
F8 0.00009 -0.00062 0.00049
F9 0.00000 -0.00012 -0.00254
F10 -0.01032 -0.01461 -0.00499
F11 0.00000 0.00049 -0.00119
F12 -0.00072 -0.00167 0.00177
F13 -0.00054 -0.00069 -0.00071
F14 0.00024 -0.00041 -0.00044
F15 0.00004 0.00057 -0.00035
F16 -0.00064 -0.00082 -0.00180
F17 0.00010 0.00053 -0.00018
F18 0.00045 -0.00025 0.00132
F19 0.00007 -0.00032 -0.00146
F20 0.01125 -0.00451 -0.00333
F21 0.00004 -0.00012 0.00041
F22 -0.00063 0.00062 -0.00082
F23 -0.00085 0.00449 -0.00411
F24 0.00040 -0.00047 0.00009
F25 -0.00009 0.00030 -0.00049
F26 0.00051 0.00227 0.00063
F27 -0.00228 -0.00172 0.00511
F28 -0.00391 -0.00470 -0.00496
F29 0.00014 -0.00016 -0.00029
F30 -0.00160 0.00322 0.00215
F31 0.00005 0.00002 0.00069
F32 0.00013 -0.00075 -0.00201
F33 0.00062 0.00117 -0.00006
F34 -0.00038 0.00004 -0.00039
F35 -0.00024 -0.00042 -0.00007
F36 -0.00217 -0.00103 0.00237
F37 -0.00017 0.00020 0.00076
F38 0.00018 -0.00016 -0.00043
F39 -0.00020 -0.00002 -0.00042
F40 -0.02768 0.11592 0.16568
V1 0.00220 0.00326 0.00681
V2 0.00140 -0.00453 -0.00621
Co1 -0.00029 0.00248 0.00109
Co2 -0.00002 0.00002 0.00060
Co3 0.00415 0.00647 0.00146
Co4 -0.00045 0.00170 0.00368
Co5 -0.00110 -0.00049 0.00314
Co6 0.00077 -0.00214 0.00455
Co7 0.00022 0.00092 0.00163
Co8 0.02984 -0.09833 -0.15730
Co9 -0.00034 -0.00128 -0.00157
Co10 0.00023 0.00101 0.00051

F40 moved by 0.00156 0.00264 0.01468; energy -89503.855524
F1 -0.00052 0.00308 0.00585
F2 -0.00062 0.00056 0.00099
F3 -0.00039 0.00060 -0.00070
F4 0.00055 -0.00037 0.00115
F5 -0.00041 -0.00010 0.00142
F6 -0.00060 -0.00077 0.00345
F7 -0.00107 0.00184 0.00039
F8 -0.00062 -0.00273 0.00109
F9 -0.00038 0.00003 0.00393
F10 0.00695 0.01245 -0.00019
F11 0.00070 0.00130 0.00110
F12 0.00055 0.00214 -0.00345
F13 0.00029 0.00061 0.00049
F14 0.00017 -0.00015 0.00095
F15 -0.00018 0.00014 0.00134
F16 0.00135 0.00149 0.00472
F17 -0.00007 0.00151 0.00137
F18 0.00157 -0.00177 0.00506
F19 -0.00057 -0.00001 0.00425
F20 -0.00974 0.00693 -0.00183
F21 0.00051 -0.00064 0.00043
F22 0.00022 -0.00038 0.00095
F23 0.00927 0.00064 0.01421
F24 0.00019 -0.00005 0.00146
F25 -0.00021 -0.00001 0.00121
F26 -0.00174 -0.00454 0.00528
F27 -0.00099 -0.00262 0.00233
F28 0.00469 0.00581 0.00574
F29 -0.00023 0.00009 0.00378
F30 -0.00731 -0.00802 0.01241
F31 -0.00073 -0.00076 0.00049
F32 0.00092 0.00058 -0.00020
F33 0.00007 -0.00026 0.00155
F34 -0.00044 0.00011 0.00133
F35 -0.00018 -0.00031 0.00125
F36 -0.00149 -0.00317 0.00253
F37 -0.00160 0.00068 0.00440
F38 0.00027 0.00080 0.00004
F39 -0.00058 -0.00038 0.00442
F40 0.05501 -0.16887 -0.31853
V1 -0.00277 -0.00818 -0.00946
V2 0.00291 0.01167 -0.01125
Co1 0.00006 -0.00038 -0.00239
Co2 0.00052 -0.00053 -0.00764
Co3 -0.00162 -0.00701 0.00402
Co4 0.00120 -0.00283 -0.00454
Co5 -0.00035 0.00115 -0.00672
Co6 -0.00104 -0.00148 -0.00797
Co7 0.00063 -0.00038 -0.00687
Co8 -0.05286 0.15726 0.28958
Co9 0.00012 0.00403 -0.00686
Co10 0.00055 0.00125 -0.00642

F40 moved by -0.00156 -0.00264 -0.01468; energy -89503.855393
F1 0.00033 -0.00329 -0.00479
F2 0.00026 -0.00050 -0.00047
F3 -0.00020 -0.00137 -0.00136
F4 0.00087 -0.00102 -0.00147
F5 -0.00021 0.00014 -0.00096
F6 0.00197 0.00070 -0.00400
F7 -0.00008 -0.00165 -0.00110
F8 0.00112 0.00215 -0.00054
F9 0.00028 -0.00088 -0.00669
F10 -0.00793 -0.01386 0.00152
F11 -0.00081 -0.00129 -0.00027
F12 -0.00085 -0.00180 0.00365
F13 -0.00053 -0.00077 -0.00107
F14 0.00021 -0.00045 -0.00141
F15 -0.00028 0.00003 -0.00128
F16 -0.00106 -0.00131 -0.00360
F17 0.00053 -0.00101 -0.00039
F18 -0.00102 0.00137 -0.00325
F19 0.00040 -0.00075 -0.00397
F20 0.00948 -0.00797 0.00155
F21 -0.00144 0.00196 -0.00052
F22 -0.00043 0.00011 -0.00241
F23 -0.01060 0.00021 -0.01641
F24 0.00003 0.00007 -0.00075
F25 -0.00011 0.00031 -0.00145
F26 0.00140 0.00438 -0.00501
F27 -0.00085 0.00326 -0.00054
F28 -0.00391 -0.00484 -0.00429
F29 0.00043 0.00009 -0.00312
F30 0.00915 0.01265 -0.01577
F31 0.00162 0.00208 0.00036
F32 0.00046 -0.00082 -0.00064
F33 0.00012 0.00133 -0.00169
F34 -0.00031 -0.00011 -0.00134
F35 0.00023 0.00035 -0.00105
F36 0.00051 0.00398 -0.00340
F37 0.00166 -0.00091 -0.00359
F38 -0.00011 -0.00038 -0.00008
F39 0.00000 0.00048 -0.00434
F40 -0.06158 0.18474 0.34280
V1 0.00267 0.00586 0.00809
V2 -0.00195 -0.01278 0.00799
Co1 0.00009 -0.00010 0.00295
Co2 -0.00052 0.00163 0.00612
Co3 0.00381 0.00561 -0.00384
Co4 -0.00132 0.00396 0.00494
Co5 -0.00136 0.00021 0.00824
Co6 0.00165 0.00245 0.01235
Co7 -0.00008 0.00052 0.00641
Co8 0.05955 -0.17453 -0.31413
Co9 -0.00140 -0.00733 0.00792
Co10 0.00007 -0.00089 0.00608

V1 moved by 0.01500 0.00000 -0.00001; energy -89503.853509
F1 0.00016 -0.00040 0.00050
F2 0.00021 -0.00058 0.00035
F3 -0.00053 -0.00041 -0.00025
F4 0.00802 -0.00884 -0.00009
F5 -0.00108 -0.00170 0.00035
F6 0.01639 -0.01558 0.02857
F7 0.06226 -0.11092 -0.01321
F8 -0.00152 -0.00367 0.00052
F9 -0.00113 -0.00049 0.00454
F10 -0.00149 -0.00170 0.00067
F11 -0.00029 -0.00061 0.00098
F12 0.00108 -0.00235 0.00200
F13 -0.00041 -0.00063 -0.00009
F14 0.00099 -0.00206 -0.00030
F15 -0.00585 -0.00156 -0.00101
F16 0.02589 -0.00923 -0.02091
F17 0.04903 -0.08809 0.01767
F18 -0.00067 0.00002 0.00167
F19 0.00006 -0.00060 0.00098
F20 0.00089 -0.00158 -0.00017
F21 -0.00060 0.00078 -0.00052
F22 -0.00083 0.00075 -0.00064
F23 -0.00070 0.00068 -0.00095
F24 0.00495 -0.00197 0.00174
F25 0.01168 0.01006 -0.00119
F26 -0.00212 -0.00297 -0.00055
F27 -0.00267 0.00097 0.00198
F28 0.19934 0.06975 0.17715
F29 -0.00003 -0.00016 -0.00024
F30 0.00112 0.00282 -0.00311
F31 0.00029 0.00077 0.00018
F32 0.00099 -0.00023 -0.00005
F33 0.00099 0.00158 -0.00014
F34 -0.01254 0.00915 0.00367
F35 -0.00536 -0.00690 -0.00303
F36 -0.00206 0.00117 -0.00123
F37 -0.00030 0.00008 -0.00066
F38 0.25515 0.06959 -0.19258
F39 -0.00009 -0.00092 -0.00625
F40 -0.00128 -0.00216 -0.00215
V1 -0.60933 0.06206 0.00412
V2 0.00887 0.00146 -0.00164
Co1 0.00047 0.00029 -0.00011
Co2 -0.00335 0.00320 0.00088
Co3 0.00090 0.00207 -0.00241
Co4 -0.00024 0.00190 -0.00055
Co5 0.00488 0.01604 -0.04585
Co6 0.00061 -0.00114 0.00017
Co7 -0.00354 0.01150 0.04585
Co8 -0.00001 0.00173 0.00226
Co9 -0.00122 -0.00411 0.00417
Co10 0.00402 0.00313 -0.00113

V1 moved by -0.01500 0.00000 0.00001; energy -89503.853538
F1 -0.00034 0.00032 0.00083
F2 -0.00058 0.00065 0.00018
F3 -0.00006 -0.00034 -0.00179
F4 -0.00647 0.00734 -0.00038
F5 0.00046 0.00173 0.00012
F6 -0.01713 0.01476 -0.02709
F7 -0.06188 0.11308 0.01194
F8 0.00202 0.00301 0.00003
F9 0.00102 -0.00032 -0.00723
F10 0.00070 0.00051 0.00051
F11 0.00018 0.00064 -0.00014
F12 -0.00135 0.00269 -0.00183
F13 0.00017 0.00049 -0.00047
F14 -0.00061 0.00146 -0.00015
F15 0.00538 0.00178 0.00105
F16 -0.02410 0.01005 0.02386
F17 -0.04970 0.08803 -0.01737
F18 0.00122 -0.00043 0.00013
F19 -0.00023 -0.00015 -0.00064
F20 -0.00139 0.00061 -0.00032
F21 -0.00032 0.00053 0.00042
F22 0.00063 -0.00102 -0.00079
F23 -0.00027 0.00009 -0.00091
F24 -0.00477 0.00199 -0.00106
F25 -0.01211 -0.00990 0.00082
F26 0.00181 0.00291 0.00063
F27 0.00080 -0.00031 -0.00013
F28 -0.20667 -0.07399 -0.18875
F29 0.00024 0.00034 0.00094
F30 0.00052 0.00150 -0.00003
F31 0.00058 0.00054 0.00065
F32 0.00040 -0.00001 -0.00078
F33 -0.00080 -0.00053 0.00002
F34 0.01171 -0.00908 -0.00361
F35 0.00549 0.00707 0.00330
F36 0.00116 -0.00039 0.00043
F37 0.00039 -0.00031 0.00147
F38 -0.24133 -0.06362 0.17716
F39 -0.00045 0.00110 0.00638
F40 0.00105 0.00237 0.00234
V1 0.60390 -0.06631 0.01999
V2 -0.00795 -0.00251 -0.00177
Co1 -0.00033 -0.00080 0.00062
Co2 0.00328 -0.00210 -0.00245
Co3 0.00128 -0.00353 0.00260
Co4 0.00015 -0.00084 0.00086
Co5 -0.00665 -0.01474 0.04768
Co6 -0.00005 0.00213 0.00410
Co7 0.00418 -0.01130 -0.04618
Co8 0.00028 -0.00325 -0.00278
Co9 -0.00004 0.00086 -0.00318
Co10 -0.00343 -0.00276 0.00076

V1 moved by 0.00000 0.01500 0.00000; energy -89503.852205
F1 0.00037 -0.00126 0.00000
F2 0.00064 -0.00087 0.00074
F3 -0.00107 0.00086 0.00134
F4 -0.00022 -0.00246 0.00700
F5 -0.00359 -0.00568 0.00099
F6 -0.00219 0.02861 0.00531
F7 -0.11771 0.31680 0.03381
F8 -0.00692 -0.02416 0.00216
F9 -0.00071 -0.00005 0.00263
F10 -0.00370 -0.00495 0.00088
F11 -0.00049 -0.00168 0.00216
F12 -0.00198 -0.00548 0.00861
F13 -0.00063 -0.00105 0.00028
F14 0.00358 -0.00581 -0.00038
F15 0.00032 -0.00274 0.00525
F16 0.00172 0.02938 -0.00460
F17 -0.08806 0.27730 -0.05609
F18 0.00346 -0.00745 0.00279
F19 -0.00030 -0.00141 0.00372
F20 0.00296 -0.00523 -0.00066
F21 -0.00138 0.00177 -0.00056
F22 -0.00071 0.00071 -0.00080
F23 -0.00088 0.00003 -0.00243
F24 0.00260 -0.00513 -0.00781
F25 0.00632 0.00877 -0.00070
F26 -0.00697 -0.02297 -0.00353
F27 0.00353 -0.00557 -0.00215
F28 0.07253 0.06869 0.07786
F29 0.00059 -0.00072 -0.00229
F30 0.00129 0.00357 -0.00439
F31 0.00091 0.00170 0.00005
F32 0.00161 -0.00090 0.00218
F33 0.00081 0.00173 -0.00031
F34 -0.00733 0.00762 0.00124
F35 -0.00115 -0.00201 -0.00338
F36 0.00509 -0.00616 0.00309
F37 0.00325 -0.00740 -0.00068
F38 0.06632 0.05813 -0.05724
F39 -0.00022 0.00043 -0.00418
F40 0.00008 -0.00437 -0.00631
V1 0.06595 -0.78160 -0.00138
V2 -0.00313 0.06882 -0.00065
Co1 0.00037 -0.00073 -0.00026
Co2 -0.00209 0.01745 -0.01398
Co3 0.00216 0.00884 -0.00988
Co4 -0.00043 0.00403 -0.00370
Co5 0.00545 -0.00908 -0.02590
Co6 0.00083 0.00020 0.00119
Co7 0.00357 -0.00715 0.02925
Co8 -0.00064 0.00753 0.00772
Co9 -0.00103 -0.00560 0.00467
Co10 -0.00281 0.01677 0.00926

V1 moved by 0.00000 -0.01500 0.00000; energy -89503.852244
F1 -0.00055 0.00116 0.00132
F2 -0.00101 0.00094 -0.00023
F3 0.00047 -0.00159 -0.00341
F4 0.00170 0.00099 -0.00739
F5 0.00297 0.00572 -0.00054
F6 0.00408 -0.02843 -0.00649
F7 0.10384 -0.28989 -0.03044
F8 0.00736 0.02340 -0.00161
F9 0.00060 -0.00082 -0.00532
F10 0.00290 0.00375 0.00031
F11 0.00037 0.00171 -0.00132
F12 0.00165 0.00585 -0.00836
F13 0.00040 0.00091 -0.00085
F14 -0.00320 0.00521 -0.00011
F15 -0.00082 0.00286 -0.00522
F16 -0.00177 -0.02960 0.00525
F17 0.09921 -0.30262 0.06456
F18 -0.00291 0.00705 -0.00105
F19 0.00012 0.00066 -0.00343
F20 -0.00344 0.00424 0.00019
F21 0.00045 -0.00046 0.00043
F22 0.00051 -0.00099 -0.00065
F23 -0.00010 0.00073 0.00056
F24 -0.00241 0.00519 0.00845
F25 -0.00666 -0.00851 0.00045
F26 0.00670 0.02300 0.00360
F27 -0.00537 0.00619 0.00400
F28 -0.07181 -0.06604 -0.07627
F29 -0.00038 0.00090 0.00292
F30 0.00036 0.00076 0.00122
F31 -0.00004 -0.00038 0.00076
F32 -0.00023 0.00068 -0.00303
F33 -0.00061 -0.00068 0.00018
F34 0.00656 -0.00760 -0.00124
F35 0.00124 0.00213 0.00359
F36 -0.00606 0.00700 -0.00389
F37 -0.00318 0.00716 0.00142
F38 -0.06696 -0.05946 0.05801
F39 -0.00034 -0.00029 0.00428
F40 -0.00031 0.00451 0.00648
V1 -0.06335 0.77846 -0.01141
V2 0.00408 -0.06989 -0.00275
Co1 -0.00022 0.00021 0.00088
Co2 0.00208 -0.01631 0.01255
Co3 0.00004 -0.01033 0.01002
Co4 0.00034 -0.00298 0.00406
Co5 -0.00712 0.01062 0.02741
Co6 -0.00026 0.00081 0.00310
Co7 -0.00301 0.00713 -0.02972
Co8 0.00089 -0.00896 -0.00823
Co9 -0.00024 0.00235 -0.00360
Co10 0.00339 -0.01644 -0.00949

V1 moved by 0.00156 0.00264 0.01468; energy -89503.853344
F1 -0.00083 -0.00126 -0.00569
F2 -0.00039 -0.00038 -0.00310
F3 0.00099 -0.00323 -0.00984
F4 -0.00500 0.00907 -0.00067
F5 -0.00130 -0.00088 -0.00052
F6 -0.01941 0.00357 0.03946
F7 -0.03886 0.10465 0.04072
F8 -0.00109 -0.00328 0.00443
F9 0.00162 0.00051 -0.01635
F10 -0.00055 -0.00096 -0.00085
F11 0.00008 0.00192 -0.00533
F12 0.00065 0.00665 -0.00555
F13 -0.00017 0.00020 -0.00357
F14 0.00079 -0.00186 -0.00141
F15 0.00476 0.00892 -0.00170
F16 0.03297 0.00986 0.04025
F17 0.01840 -0.04986 0.04341
F18 0.00424 -0.00467 0.01200
F19 0.00055 0.00100 -0.00976
F20 0.00062 -0.00168 -0.00207
F21 -0.00033 -0.00004 -0.00493
F22 -0.00025 -0.00016 -0.00549
F23 -0.00291 -0.00093 -0.01054
F24 0.00811 -0.01228 -0.00370
F25 0.00359 0.00429 -0.00902
F26 -0.00126 -0.00388 0.00345
F27 -0.00449 0.00105 0.00605
F28 0.20373 0.09042 0.24067
F29 0.00096 -0.00163 -0.01106
F30 0.00219 0.00572 -0.01278
F31 -0.00070 0.00010 -0.00472
F32 -0.00117 0.00114 -0.00834
F33 0.00002 0.00079 -0.00491
F34 -0.00228 0.00205 -0.00741
F35 -0.00743 -0.01213 -0.00377
F36 0.00452 -0.00255 0.00576
F37 -0.00351 0.00217 0.01054
F38 -0.13824 -0.03639 0.15099
F39 0.00081 -0.00175 -0.01924
F40 -0.00021 -0.00833 -0.00871
V1 -0.05479 -0.12577 -0.61211
V2 0.00065 0.01043 -0.03077
Co1 -0.00040 0.00308 0.02056
Co2 0.00090 -0.00891 -0.00005
Co3 0.00102 -0.00545 0.01537
Co4 -0.00055 -0.00183 0.01782
Co5 -0.00881 -0.02888 0.03435
Co6 -0.00006 0.00134 0.02471
Co7 0.00343 0.03070 0.06174
Co8 0.00082 0.00705 0.01943
Co9 -0.00118 -0.00406 0.02775
Co10 -0.00030 0.01639 0.00447

V1 moved by -0.00156 -0.00264 -0.01468; energy -89503.853293
F1 0.00064 0.00118 0.00699
F2 0.00002 0.00044 0.00361
F3 -0.00157 0.00244 0.00775
F4 0.00642 -0.01043 0.00034
F5 0.00066 0.00089 0.00102
F6 0.01846 -0.00440 -0.03819
F7 0.03746 -0.10556 -0.04439
F8 0.00158 0.00269 -0.00383
F9 -0.00171 -0.00135 0.01361
F10 -0.00023 -0.00022 0.00200
F11 -0.00019 -0.00187 0.00614
F12 -0.00095 -0.00632 0.00567
F13 -0.00007 -0.00035 0.00300
F14 -0.00040 0.00125 0.00097
F15 -0.00520 -0.00866 0.00176
F16 -0.02798 -0.00765 -0.03344
F17 -0.01917 0.05242 -0.04502
F18 -0.00364 0.00422 -0.01006
F19 -0.00073 -0.00174 0.01008
F20 -0.00113 0.00072 0.00156
F21 -0.00057 0.00133 0.00483
F22 0.00005 -0.00010 0.00404
F23 0.00192 0.00172 0.00866
F24 -0.00783 0.01219 0.00438
F25 -0.00397 -0.00408 0.00864
F26 0.00093 0.00375 -0.00336
F27 0.00262 -0.00038 -0.00420
F28 -0.22146 -0.09666 -0.25367
F29 -0.00075 0.00180 0.01174
F30 -0.00052 -0.00136 0.00962
F31 0.00156 0.00119 0.00556
F32 0.00254 -0.00138 0.00748
F33 0.00018 0.00028 0.00477
F34 0.00151 -0.00202 0.00739
F35 0.00748 0.01217 0.00402
F36 -0.00542 0.00333 -0.00657
F37 0.00354 -0.00237 -0.00960
F38 0.14514 0.03937 -0.15364
F39 -0.00137 0.00190 0.01925
F40 0.00001 0.00858 0.00888
V1 0.06537 0.12558 0.62519
V2 0.00027 -0.01146 0.02718
Co1 0.00054 -0.00354 -0.01997
Co2 -0.00091 0.00995 -0.00164
Co3 0.00117 0.00399 -0.01506
Co4 0.00046 0.00288 -0.01745
Co5 0.00699 0.02994 -0.03266
Co6 0.00062 -0.00038 -0.02037
Co7 -0.00259 -0.03020 -0.06160
Co8 -0.00056 -0.00863 -0.01987
Co9 -0.00010 0.00080 -0.02666
Co10 0.00088 -0.01587 -0.00491

V2 moved by 0.01500 0.00000 -0.00001; energy -89503.853577
F1 -0.00020 0.00025 0.00106
F2 0.00088 -0.00109 0.00040
F3 -0.00027 -0.00077 -0.00158
F4 -0.00505 0.00124 -0.00115
F5 -0.01228 -0.00896 0.00387
F6 0.00010 -0.00034 -0.00102
F7 -0.00272 0.00351 -0.00011
F8 0.05874 0.10415 -0.01187
F9 0.00007 -0.00027 -0.00052
F10 0.00431 -0.00070 0.00070
F11 0.00011 -0.00001 0.00066
F12 -0.00299 -0.00086 -0.00242
F13 -0.00090 -0.00105 -0.00003
F14 0.01191 -0.00980 -0.00174
F15 0.00664 0.00772 0.00022
F16 -0.00065 0.00002 0.00172
F17 -0.00182 0.00422 0.00008
F18 0.02554 0.00924 -0.02146
F19 -0.00115 -0.00020 0.00657
F20 -0.00400 -0.00031 0.00017
F21 -0.00106 0.00097 -0.00050
F22 -0.00035 0.00039 -0.00061
F23 -0.00022 0.00029 -0.00095
F24 -0.00553 0.00693 -0.00234
F25 0.00066 0.00192 -0.00015
F26 0.05410 0.09986 0.02053
F27 0.22921 -0.06825 -0.18663
F28 -0.00110 -0.00001 -0.00009
F29 0.00049 0.00083 -0.00638
F30 0.00081 0.00232 -0.00166
F31 0.00070 0.00094 0.00012
F32 0.00060 -0.00059 0.00012
F33 0.00040 0.00115 -0.00010
F34 -0.00117 0.00172 0.00016
F35 0.00529 0.00219 0.00154
F36 0.20711 -0.07304 0.16912
F37 0.02069 0.01393 0.02324
F38 -0.00142 -0.00024 0.00076
F39 -0.00044 0.00033 -0.00047
F40 0.00349 -0.00086 0.00235
V1 0.00835 -0.00478 -0.00077
V2 -0.60010 -0.06278 0.00641
Co1 -0.00020 0.00158 0.00300
Co2 0.00498 -0.01533 -0.04720
Co3 0.00287 0.00061 0.00497
Co4 0.00016 0.00276 -0.00264
Co5 -0.00376 -0.00180 0.00228
Co6 0.00019 -0.00036 0.00174
Co7 0.00391 -0.00300 -0.00168
Co8 -0.00205 0.00064 -0.00543
Co9 -0.00052 -0.00288 0.00093
Co10 -0.00237 -0.01141 0.04675

V2 moved by -0.01500 0.00000 0.00001; energy -89503.853569
F1 0.00002 -0.00034 0.00027
F2 -0.00125 0.00116 0.00013
F3 -0.00033 0.00003 -0.00046
F4 0.00645 -0.00269 0.00080
F5 0.01162 0.00896 -0.00336
F6 0.00128 0.00026 0.00047
F7 0.00157 -0.00327 -0.00059
F8 -0.05684 -0.10620 0.01177
F9 -0.00017 -0.00059 -0.00218
F10 -0.00511 -0.00051 0.00046
F11 -0.00022 0.00004 0.00019
F12 0.00267 0.00125 0.00263
F13 0.00066 0.00091 -0.00053
F14 -0.01159 0.00926 0.00117
F15 -0.00702 -0.00748 -0.00028
F16 0.00094 0.00017 -0.00060
F17 0.00228 -0.00377 0.00091
F18 -0.02322 -0.01034 0.02521
F19 0.00095 -0.00058 -0.00620
F20 0.00353 -0.00067 -0.00062
F21 0.00015 0.00033 0.00040
F22 0.00015 -0.00067 -0.00083
F23 -0.00076 0.00048 -0.00091
F24 0.00580 -0.00698 0.00309
F25 -0.00099 -0.00163 -0.00009
F26 -0.05570 -0.09867 -0.02100
F27 -0.21986 0.06371 0.17417
F28 0.00187 0.00088 0.00155
F29 -0.00027 -0.00072 0.00713
F30 0.00085 0.00200 -0.00149
F31 0.00017 0.00037 0.00071
F32 0.00079 0.00036 -0.00094
F33 -0.00021 -0.00010 -0.00003
F34 0.00042 -0.00172 -0.00016
F35 -0.00527 -0.00214 -0.00138
F36 -0.21791 0.07959 -0.18339
F37 -0.02268 -0.01339 -0.02030
F38 0.00155 0.00065 -0.00077
F39 -0.00014 -0.00023 0.00060
F40 -0.00369 0.00100 -0.00219
V1 -0.00847 0.00243 -0.00071
V2 0.59992 0.06134 0.01468
Co1 0.00036 -0.00210 -0.00250
Co2 -0.00503 0.01652 0.04600
Co3 -0.00064 -0.00209 -0.00484
Co4 -0.00025 -0.00171 0.00295
Co5 0.00200 0.00318 -0.00080
Co6 0.00038 0.00135 0.00253
Co7 -0.00337 0.00313 0.00119
Co8 0.00226 -0.00211 0.00492
Co9 -0.00075 -0.00035 0.00008
Co10 0.00306 0.01171 -0.04692

V2 moved by 0.00000 0.01500 0.00000; energy -89503.852212
F1 -0.00043 0.00138 0.00193
F2 -0.00123 0.00117 -0.00018
F3 0.00042 -0.00150 -0.00315
F4 0.00002 -0.00342 -0.00517
F5 0.00671 0.00773 -0.00121
F6 -0.00262 -0.00745 0.00097
F7 0.00696 -0.02334 -0.00214
F8 0.10190 0.29048 -0.03194
F9 0.00014 -0.00093 -0.00362
F10 0.00225 0.00578 -0.00046
F11 0.00026 0.00164 -0.00112
F12 -0.00043 0.00379 -0.00938
F13 0.00059 0.00111 -0.00081
F14 -0.00622 0.00826 0.00040
F15 0.00094 -0.00167 -0.00729
F16 -0.00289 -0.00730 -0.00108
F17 0.00708 -0.02374 0.00389
F18 -0.00075 0.03026 0.00683
F19 0.00053 0.00053 -0.00452
F20 -0.00330 0.00502 0.00011
F21 0.00064 -0.00057 0.00050
F22 0.00045 -0.00099 -0.00052
F23 0.00042 0.00072 0.00138
F24 0.00130 -0.00196 0.00390
F25 -0.00361 -0.00545 0.00030
F26 0.10738 0.30155 0.06301
F27 -0.06706 0.06033 0.06470
F28 -0.00366 -0.00540 -0.00215
F29 -0.00013 0.00033 0.00444
F30 -0.00013 -0.00009 0.00159
F31 -0.00021 -0.00049 0.00075
F32 -0.00017 0.00080 -0.00311
F33 -0.00053 -0.00068 0.00028
F34 0.00302 -0.00588 -0.00054
F35 -0.00256 -0.00531 0.00852
F36 -0.07837 0.06771 -0.07330
F37 0.00233 0.02765 -0.00498
F38 -0.00453 -0.00543 0.00262
F39 -0.00080 -0.00109 0.00380
F40 -0.00266 0.00407 0.01222
V1 0.00191 0.06816 -0.00219
V2 -0.06144 -0.78087 -0.02362
Co1 -0.00010 -0.00020 -0.00006
Co2 -0.00635 -0.00905 0.02677
Co3 0.00078 -0.01134 0.01122
Co4 0.00035 -0.00363 0.00427
Co5 0.00139 0.01790 0.01282
Co6 -0.00031 0.00051 0.00169
Co7 0.00360 0.01738 -0.01101
Co8 0.00265 -0.01177 -0.01240
Co9 -0.00027 0.00260 -0.00340
Co10 -0.00328 -0.00730 -0.02961

V2 moved by 0.00000 -0.01500 0.00000; energy -89503.852219
F1 0.00024 -0.00146 -0.00064
F2 0.00087 -0.00111 0.00069
F3 -0.00100 0.00072 0.00107
F4 0.00134 0.00208 0.00482
F5 -0.00735 -0.00771 0.00168
F6 0.00399 0.00738 -0.00160
F7 -0.00817 0.02370 0.00144
F8 -0.11379 -0.31810 0.03681
F9 -0.00024 0.00008 0.00086
F10 -0.00304 -0.00698 0.00157
F11 -0.00037 -0.00161 0.00194
F12 0.00016 -0.00350 0.00960
F13 -0.00083 -0.00126 0.00024
F14 0.00661 -0.00885 -0.00087
F15 -0.00133 0.00192 0.00729
F16 0.00319 0.00749 0.00213
F17 -0.00658 0.02412 -0.00290
F18 0.00097 -0.03032 -0.00549
F19 -0.00071 -0.00126 0.00486
F20 0.00279 -0.00598 -0.00064
F21 -0.00155 0.00187 -0.00060
F22 -0.00066 0.00072 -0.00094
F23 -0.00141 0.00006 -0.00327
F24 -0.00106 0.00191 -0.00318
F25 0.00329 0.00575 -0.00056
F26 -0.09619 -0.27630 -0.05566
F27 0.06466 -0.05804 -0.06222
F28 0.00441 0.00624 0.00361
F29 0.00035 -0.00019 -0.00376
F30 0.00178 0.00444 -0.00476
F31 0.00107 0.00179 0.00008
F32 0.00155 -0.00103 0.00225
F33 0.00073 0.00174 -0.00042
F34 -0.00377 0.00588 0.00051
F35 0.00259 0.00531 -0.00840
F36 0.07710 -0.06869 0.07241
F37 -0.00172 -0.02820 0.00509
F38 0.00472 0.00589 -0.00265
F39 0.00023 0.00119 -0.00373
F40 0.00241 -0.00382 -0.01188
V1 -0.00205 -0.07055 0.00075
V2 0.06389 0.78164 0.00908
Co1 0.00024 -0.00027 0.00063
Co2 0.00638 0.00997 -0.02831
Co3 0.00143 0.01000 -0.01093
Co4 -0.00043 0.00469 -0.00390
Co5 -0.00309 -0.01659 -0.01120
Co6 0.00088 0.00046 0.00266
Co7 -0.00308 -0.01722 0.01067
Co8 -0.00237 0.01009 0.01197
Co9 -0.00100 -0.00586 0.00447
Co10 0.00390 0.00783 0.02928

V2 moved by 0.00156 0.00264 0.01468; energy -89503.853341
F1 -0.00004 -0.00222 -0.00834
F2 0.00020 -0.00102 -0.00487
F3 0.00239 -0.00829 -0.01283
F4 0.00599 -0.01110 -0.00400
F5 0.00073 0.00084 -0.00812
F6 -0.00401 -0.00490 0.01002
F7 0.00090 -0.00523 0.00315
F8 0.00130 -0.00034 0.03050
F9 0.00081 -0.00207 -0.01431
F10 -0.00152 -0.00020 -0.01088
F11 -0.00120 0.00093 -0.00851
F12 -0.00058 -0.00321 -0.00945
F13 -0.00084 -0.00086 -0.00550
F14 0.00098 -0.00102 -0.00952
F15 -0.00579 -0.01071 -0.00347
F16 0.00283 0.00201 0.01123
F17 0.00149 -0.00391 0.00557
F18 0.03039 0.00150 0.03952
F19 0.00197 -0.00141 -0.01874
F20 -0.00159 0.00005 -0.00890
F21 -0.00152 0.00136 -0.00364
F22 -0.00071 0.00033 -0.00446
F23 -0.00359 0.00087 -0.01197
F24 -0.00690 0.01130 -0.00214
F25 -0.00074 -0.00014 -0.00160
F26 0.05730 0.15349 0.05974
F27 -0.16031 0.06395 0.17927
F28 0.00335 0.00112 0.00597
F29 0.00131 0.00166 -0.01813
F30 0.00350 0.00960 -0.01195
F31 0.00105 0.00163 -0.00287
F32 -0.00278 -0.00057 -0.01293
F33 0.00038 0.00185 -0.00371
F34 -0.00032 -0.00098 -0.00113
F35 0.00728 0.01094 -0.00112
F36 0.17373 -0.06161 0.18965
F37 -0.02304 0.00641 0.04082
F38 -0.00510 -0.00225 0.00575
F39 0.00054 0.00192 -0.01065
F40 0.00219 0.00508 -0.00821
V1 0.00123 0.01172 -0.03026
V2 -0.07770 -0.16450 -0.60339
Co1 -0.00080 0.00472 0.02459
Co2 -0.01078 0.02891 0.04761
Co3 0.00604 0.01185 0.03541
Co4 -0.00039 0.00150 0.02849
Co5 0.00088 0.01638 0.00724
Co6 -0.00002 0.00145 0.02542
Co7 0.00059 -0.01105 0.00155
Co8 -0.00086 -0.01470 0.03373
Co9 -0.00151 -0.00834 0.01884
Co10 0.00325 -0.03267 0.05149

V2 moved by -0.00156 -0.00264 -0.01468; energy -89503.853349
F1 -0.00013 0.00213 0.00965
F2 -0.00057 0.00109 0.00537
F3 -0.00297 0.00754 0.01076
F4 -0.00456 0.00959 0.00365
F5 -0.00136 -0.00081 0.00857
F6 0.00532 0.00475 -0.01042
F7 -0.00204 0.00536 -0.00384
F8 0.00009 0.00222 -0.03126
F9 -0.00091 0.00121 0.01157
F10 0.00073 -0.00102 0.01213
F11 0.00109 -0.00091 0.00934
F12 0.00033 0.00363 0.00958
F13 0.00061 0.00072 0.00491
F14 -0.00064 0.00049 0.00897
F15 0.00535 0.01084 0.00348
F16 -0.00251 -0.00181 -0.00996
F17 -0.00104 0.00439 -0.00452
F18 -0.02620 -0.00338 -0.03390
F19 -0.00214 0.00065 0.01901
F20 0.00110 -0.00102 0.00839
F21 0.00060 -0.00005 0.00353
F22 0.00051 -0.00061 0.00301
F23 0.00261 -0.00010 0.01010
F24 0.00709 -0.01123 0.00289
F25 0.00040 0.00041 0.00138
F26 -0.05650 -0.15024 -0.06244
F27 0.16955 -0.06622 -0.18347
F28 -0.00258 -0.00026 -0.00452
F29 -0.00111 -0.00148 0.01877
F30 -0.00185 -0.00527 0.00879
F31 -0.00017 -0.00032 0.00370
F32 0.00415 0.00034 0.01208
F33 -0.00019 -0.00079 0.00358
F34 -0.00043 0.00097 0.00115
F35 -0.00718 -0.01081 0.00136
F36 -0.18708 0.06858 -0.19841
F37 0.01987 -0.00557 -0.03698
F38 0.00522 0.00266 -0.00577
F39 -0.00112 -0.00180 0.01077
F40 -0.00246 -0.00502 0.00844
V1 -0.00132 -0.01394 0.02860
V2 0.07762 0.15496 0.61055
Co1 0.00094 -0.00524 -0.02398
Co2 0.01055 -0.02758 -0.04877
Co3 -0.00393 -0.01336 -0.03518
Co4 0.00030 -0.00045 -0.02809
Co5 -0.00257 -0.01483 -0.00582
Co6 0.00059 -0.00044 -0.02112
Co7 -0.00003 0.01113 -0.00220
Co8 0.00119 0.01325 -0.03425
Co9 0.00023 0.00510 -0.01780
Co10 -0.00245 0.03259 -0.05145

Co1 moved by 0.01500 0.00000 -0.00001; energy -89503.855822
F1 -0.00193 0.00042 0.00041
F2 0.06178 -0.01393 0.02933
F3 0.00742 -0.00370 -0.01312
F4 0.00036 -0.00048 -0.00008
F5 -0.00244 -0.00091 0.00099
F6 0.00057 -0.00010 0.00005
F7 -0.00056 -0.00002 -0.00027
F8 0.00029 -0.00024 0.00037
F9 0.00042 -0.00078 -0.00013
F10 0.00076 0.00091 0.00075
F11 0.00138 0.00368 0.00029
F12 -0.00046 0.00048 0.00104
F13 0.02183 0.02832 -0.01407
F14 0.00221 -0.00117 -0.00165
F15 0.00007 0.00045 -0.00014
F16 0.00022 0.00013 0.00084
F17 0.00021 0.00025 0.00055
F18 0.00039 -0.00049 0.00147
F19 -0.00295 0.00160 -0.00434
F20 -0.00124 0.00073 -0.00037
F21 0.07562 -0.02459 0.02725
F22 -0.00278 0.00100 -0.00020
F23 0.00016 0.00041 -0.00184
F24 -0.00001 0.00000 0.00054
F25 -0.00044 0.00004 0.00005
F26 -0.00010 0.00004 0.00011
F27 -0.00106 0.00041 0.00113
F28 0.00027 0.00039 0.00065
F29 0.01438 -0.01022 -0.01831
F30 -0.00387 0.00369 -0.00271
F31 0.02742 0.03875 -0.01708
F32 -0.00510 0.00078 0.00200
F33 0.00431 0.00621 0.00236
F34 -0.00013 -0.00002 0.00025
F35 0.00061 -0.00007 0.00044
F36 -0.00032 0.00040 -0.00025
F37 -0.00003 -0.00008 0.00050
F38 -0.00014 0.00011 0.00024
F39 -0.00417 0.00120 -0.00024
F40 -0.00009 0.00046 -0.00002
V1 0.00035 -0.00086 -0.00130
V2 0.00021 -0.00075 -0.00252
Co1 -0.30012 0.01081 0.01509
Co2 0.00180 0.00058 0.00186
Co3 0.00376 -0.00850 -0.00538
Co4 0.05092 -0.01344 -0.00166
Co5 -0.00088 0.00043 -0.00074
Co6 -0.00461 -0.00221 0.00544
Co7 0.00054 0.00075 0.00043
Co8 -0.00028 -0.00333 0.00165
Co9 0.05745 -0.02014 -0.00496
Co10 -0.00199 0.00260 -0.00471

Co1 moved by -0.01500 0.00000 0.00001; energy -89503.855816
F1 0.00179 -0.00053 0.00088
F2 -0.06862 0.01763 -0.03155
F3 -0.00831 0.00332 0.01050
F4 0.00104 -0.00089 -0.00021
F5 0.00194 0.00104 -0.00047
F6 0.00079 0.00001 -0.00055
F7 -0.00058 0.00018 -0.00044
F8 0.00021 -0.00033 0.00018
F9 -0.00052 -0.00007 -0.00247
F10 -0.00148 -0.00201 0.00042
F11 -0.00154 -0.00366 0.00041
F12 0.00013 -0.00010 -0.00084
F13 -0.02118 -0.02600 0.01297
F14 -0.00196 0.00073 0.00123
F15 -0.00052 -0.00026 0.00022
F16 0.00008 0.00004 0.00030
F17 0.00025 0.00026 0.00044
F18 0.00014 0.00013 0.00026
F19 0.00284 -0.00242 0.00470
F20 0.00069 -0.00164 -0.00015
F21 -0.06995 0.02152 -0.02532
F22 0.00254 -0.00121 -0.00126
F23 -0.00116 0.00039 -0.00011
F24 0.00034 -0.00007 0.00010
F25 0.00010 0.00022 -0.00025
F26 -0.00021 -0.00013 -0.00003
F27 -0.00080 0.00025 0.00070
F28 0.00048 0.00047 0.00078
F29 -0.01418 0.01004 0.01834
F30 0.00537 0.00069 -0.00030
F31 -0.02854 -0.04071 0.01898
F32 0.00635 -0.00117 -0.00296
F33 -0.00393 -0.00494 -0.00237
F34 -0.00060 -0.00003 -0.00024
F35 -0.00066 0.00004 -0.00026
F36 -0.00061 0.00040 -0.00057
F37 0.00008 -0.00014 0.00036
F38 0.00029 0.00031 -0.00027
F39 0.00360 -0.00097 0.00047
F40 -0.00013 -0.00028 0.00014
V1 -0.00045 -0.00145 -0.00014
V2 0.00077 -0.00040 -0.00085
Co1 0.30102 -0.00927 -0.01349
Co2 -0.00176 0.00044 -0.00359
Co3 -0.00119 0.00663 0.00561
Co4 -0.05146 0.01544 0.00208
Co5 -0.00083 0.00099 0.00209
Co6 0.00513 0.00305 -0.00114
Co7 0.00003 -0.00047 -0.00110
Co8 0.00057 0.00174 -0.00197
Co9 -0.05791 0.01583 0.00565
Co10 0.00255 -0.00260 0.00504

Co1 moved by 0.00000 0.01500 0.00000; energy -89503.855505
F1 0.00477 -0.01355 -0.00312
F2 -0.03557 0.03463 -0.01524
F3 -0.00364 0.04101 0.05736
F4 0.00243 -0.00326 0.00056
F5 0.00296 0.00474 0.00324
F6 0.00076 -0.00051 -0.00096
F7 -0.00083 0.00072 -0.00096
F8 0.00016 0.00011 -0.00043
F9 0.00035 -0.00669 -0.00091
F10 -0.00514 -0.00860 -0.00148
F11 -0.00421 -0.01507 0.00038
F12 0.00084 0.00011 -0.00572
F13 0.02516 0.06791 -0.02900
F14 -0.00360 0.00662 0.00295
F15 -0.00225 -0.00235 0.00122
F16 -0.00086 -0.00139 -0.00314
F17 0.00029 -0.00029 0.00032
F18 -0.00110 0.00203 -0.00284
F19 -0.00338 -0.00510 0.01480
F20 0.00448 -0.00850 -0.00126
F21 -0.04368 0.04096 -0.01696
F22 0.00554 -0.01284 -0.00170
F23 0.00093 -0.00639 -0.00039
F24 0.00025 0.00106 -0.00200
F25 -0.00241 -0.00394 -0.00141
F26 -0.00054 -0.00047 -0.00028
F27 -0.00004 -0.00014 -0.00056
F28 0.00027 0.00051 0.00071
F29 -0.00663 0.03287 0.02787
F30 -0.00687 -0.01444 0.01062
F31 0.03270 0.07906 -0.03829
F32 -0.00182 -0.00267 -0.00843
F33 -0.00317 -0.01360 0.00076
F34 0.00200 -0.00441 -0.00186
F35 0.00031 0.00170 -0.00239
F36 -0.00129 0.00043 -0.00132
F37 -0.00044 0.00026 0.00138
F38 0.00067 0.00065 -0.00087
F39 0.00082 0.00047 -0.01657
F40 -0.00012 -0.00264 0.00042
V1 0.00050 -0.00164 0.00266
V2 0.00232 -0.00052 0.00317
Co1 0.01038 -0.34222 -0.01879
Co2 0.00126 -0.00048 -0.01307
Co3 -0.00506 0.02292 0.02415
Co4 0.01624 0.03836 0.00320
Co5 -0.00085 0.01104 0.00143
Co6 -0.00059 0.03716 -0.00183
Co7 -0.00005 0.00655 0.01353
Co8 0.00174 0.02246 -0.00303
Co9 0.01652 0.03896 0.01161
Co10 -0.00050 -0.02161 0.01243

Co1 moved by 0.00000 -0.01500 0.00000; energy -89503.855513
F1 -0.00499 0.01346 0.00441
F2 0.03324 -0.03427 0.01473
F3 0.00260 -0.04155 -0.05635
F4 -0.00103 0.00187 -0.00086
F5 -0.00358 -0.00467 -0.00275
F6 0.00060 0.00042 0.00046
F7 -0.00032 -0.00054 0.00026
F8 0.00033 -0.00070 0.00098
F9 -0.00045 0.00584 -0.00173
F10 0.00436 0.00741 0.00263
F11 0.00421 0.01508 0.00042
F12 -0.00114 0.00027 0.00592
F13 -0.02127 -0.06261 0.02571
F14 0.00398 -0.00718 -0.00337
F15 0.00180 0.00254 -0.00115
F16 0.00116 0.00157 0.00428
F17 0.00016 0.00080 0.00067
F18 0.00165 -0.00241 0.00465
F19 0.00320 0.00439 -0.01456
F20 -0.00498 0.00754 0.00075
F21 0.04529 -0.04014 0.01761
F22 -0.00570 0.01256 0.00029
F23 -0.00195 0.00721 -0.00155
F24 -0.00002 -0.00106 0.00273
F25 0.00206 0.00419 0.00119
F26 0.00022 0.00037 0.00036
F27 -0.00182 0.00080 0.00240
F28 0.00049 0.00036 0.00074
F29 0.00704 -0.03173 -0.02789
F30 0.00835 0.01849 -0.01350
F31 -0.03749 -0.08396 0.04209
F32 0.00317 0.00250 0.00758
F33 0.00347 0.01487 -0.00077
F34 -0.00272 0.00439 0.00189
F35 -0.00026 -0.00166 0.00259
F36 0.00037 0.00036 0.00051
F37 0.00049 -0.00048 -0.00053
F38 -0.00053 -0.00023 0.00085
F39 -0.00128 -0.00020 0.01639
F40 -0.00011 0.00281 -0.00027
V1 -0.00060 -0.00070 -0.00414
V2 -0.00136 -0.00059 -0.00659
Co1 -0.00927 0.34155 0.01669
Co2 -0.00127 0.00154 0.01149
Co3 0.00723 -0.02460 -0.02380
Co4 -0.01617 -0.03750 -0.00293
Co5 -0.00083 -0.00966 -0.00007
Co6 0.00107 -0.03637 0.00615
Co7 0.00059 -0.00630 -0.01397
Co8 -0.00136 -0.02390 0.00262
Co9 -0.01776 -0.04208 -0.01049
Co10 0.00114 0.02190 -0.01281

Co1 moved by 0.00156 0.00264 0.01468; energy -89503.855436
F1 0.00012 0.00037 0.00679
F2 0.02187 -0.00242 0.02735
F3 -0.00491 0.05111 0.13157
F4 -0.00093 0.00166 -0.00050
F5 0.00580 0.00765 -0.00276
F6 0.00277 0.00129 -0.00579
F7 -0.00038 -0.00049 -0.00269
F8 -0.00016 -0.00086 -0.00220
F9 -0.00082 0.00024 0.00670
F10 -0.00655 -0.01015 -0.00136
F11 0.00226 -0.00664 0.01164
F12 0.00275 -0.00181 -0.00881
F13 0.00063 -0.00616 0.02351
F14 -0.00629 0.00901 -0.00475
F15 0.00107 0.00282 -0.00072
F16 -0.00221 -0.00276 -0.00709
F17 -0.00021 0.00137 -0.00150
F18 -0.00371 0.00399 -0.01360
F19 -0.00067 0.00109 0.00757
F20 0.00451 -0.00747 -0.00044
F21 0.02010 -0.00546 0.02409
F22 -0.00062 -0.00002 0.00342
F23 0.00064 0.00054 0.00450
F24 0.00689 -0.00620 -0.00588
F25 -0.00136 -0.00264 0.00025
F26 -0.00047 0.00005 -0.00226
F27 0.00255 -0.00098 -0.00451
F28 -0.00242 -0.00049 -0.00366
F29 -0.01590 0.04834 0.09374
F30 0.00115 0.00270 0.00191
F31 0.00354 -0.00580 0.01827
F32 0.00449 -0.00648 0.01788
F33 0.00098 -0.00203 0.00519
F34 0.00116 -0.00411 -0.00083
F35 -0.00617 -0.00568 -0.00389
F36 -0.00410 0.00159 -0.00532
F37 0.00221 -0.00127 -0.00680
F38 0.00382 0.00151 -0.00492
F39 -0.00311 -0.00696 0.01434
F40 0.00038 -0.00115 -0.00243
V1 -0.00028 -0.00181 0.02021
V2 0.00346 -0.00086 0.02310
Co1 -0.01584 -0.07869 -0.34387
Co2 0.00255 -0.01294 0.00473
Co3 -0.02252 0.04584 0.02104
Co4 0.00465 -0.00624 -0.04091
Co5 -0.00174 0.00251 0.00108
Co6 0.00331 0.00478 -0.01514
Co7 0.00091 0.01425 0.00310
Co8 -0.00123 0.00676 -0.00332
Co9 0.00320 -0.00643 -0.03371
Co10 -0.00513 -0.01445 0.05762

Co1 moved by -0.00156 -0.00264 -0.01468; energy -89503.855431
F1 -0.00031 -0.00044 -0.00539
F2 -0.02338 0.00307 -0.02703
F3 0.00306 -0.04495 -0.12138
F4 0.00234 -0.00306 0.00017
F5 -0.00653 -0.00774 0.00324
F6 -0.00140 -0.00136 0.00525
F7 -0.00077 0.00070 0.00199
F8 0.00065 0.00025 0.00276
F9 0.00073 -0.00107 -0.00953
F10 0.00573 0.00882 0.00254
F11 -0.00232 0.00664 -0.01064
F12 -0.00303 0.00212 0.00901
F13 -0.00125 0.00562 -0.02379
F14 0.00676 -0.00975 0.00439
F15 -0.00151 -0.00265 0.00076
F16 0.00252 0.00296 0.00823
F17 0.00066 -0.00085 0.00249
F18 0.00430 -0.00441 0.01546
F19 0.00055 -0.00180 -0.00758
F20 -0.00498 0.00645 -0.00002
F21 -0.02015 0.00593 -0.02396
F22 0.00047 -0.00031 -0.00491
F23 -0.00161 0.00021 -0.00633
F24 -0.00670 0.00624 0.00661
F25 0.00105 0.00298 -0.00051
F26 0.00015 -0.00017 0.00234
F27 -0.00440 0.00162 0.00635
F28 0.00319 0.00137 0.00511
F29 0.01818 -0.05236 -0.10470
F30 0.00045 0.00144 -0.00489
F31 -0.00189 0.00812 -0.01816
F32 -0.00307 0.00618 -0.01842
F33 -0.00081 0.00306 -0.00541
F34 -0.00192 0.00418 0.00083
F35 0.00628 0.00578 0.00414
F36 0.00319 -0.00081 0.00452
F37 -0.00213 0.00103 0.00763
F38 -0.00365 -0.00108 0.00487
F39 0.00262 0.00715 -0.01450
F40 -0.00061 0.00132 0.00262
V1 0.00014 -0.00060 -0.02167
V2 -0.00255 -0.00017 -0.02657
Co1 0.01527 0.07482 0.34460
Co2 -0.00261 0.01420 -0.00612
Co3 0.02442 -0.04674 -0.02074
Co4 -0.00457 0.00666 0.04093
Co5 0.00005 -0.00123 0.00048
Co6 -0.00275 -0.00379 0.01946
Co7 -0.00041 -0.01427 -0.00356
Co8 0.00154 -0.00809 0.00267
Co9 -0.00486 0.00382 0.03520
Co10 0.00588 0.01496 -0.05889

Co2 moved by 0.01500 0.00000 -0.00001; energy -89503.855790
F1 -0.00046 0.00055 0.00109
F2 0.00253 -0.00098 -0.00069
F3 -0.00058 -0.00023 -0.00073
F4 0.04645 -0.00970 0.02612
F5 0.03794 0.05613 -0.02779
F6 -0.00103 0.00398 -0.00441
F7 -0.00026 0.00080 -0.00048
F8 -0.00015 0.00088 0.00040
F9 -0.00406 -0.00171 -0.00041
F10 -0.00033 -0.00051 0.00099
F11 0.00073 0.00023 0.00120
F12 -0.00013 0.00019 0.00056
F13 -0.00259 -0.00113 0.00154
F14 0.05601 -0.01624 0.03194
F15 0.03618 0.06157 -0.02701
F16 0.00124 -0.00026 0.00100
F17 0.00145 0.00077 0.00003
F18 -0.00579 0.00069 0.00242
F19 0.01407 -0.00755 -0.00413
F20 -0.00025 -0.00039 0.00008
F21 -0.00091 0.00063 -0.00021
F22 0.00002 -0.00001 -0.00071
F23 -0.00044 0.00045 -0.00059
F24 -0.00430 0.00069 0.00013
F25 0.00283 0.00467 0.00025
F26 -0.00145 0.00138 0.00177
F27 -0.00121 0.00063 0.00199
F28 0.00052 0.00041 0.00057
F29 -0.00251 0.00199 -0.00381
F30 0.00079 0.00206 -0.00129
F31 0.00055 0.00068 0.00041
F32 0.00124 -0.00037 0.00048
F33 -0.00005 0.00056 -0.00005
F34 -0.00448 0.00056 -0.00107
F35 0.00296 0.00458 0.00015
F36 -0.00055 0.00031 0.00151
F37 0.01250 -0.00727 -0.00654
F38 0.00051 0.00045 -0.00022
F39 0.00005 -0.00057 0.00025
F40 -0.00021 0.00011 0.00061
V1 -0.00336 -0.00322 0.00089
V2 0.00531 -0.00694 -0.01202
Co1 0.00185 0.00101 0.00251
Co2 -0.30440 -0.04992 0.02725
Co3 0.00075 -0.00106 -0.00132
Co4 -0.00302 0.00232 -0.00752
Co5 0.05946 -0.01846 -0.00410
Co6 0.00055 0.00036 0.00268
Co7 -0.00382 -0.00101 0.00318
Co8 0.00019 -0.00086 -0.00164
Co9 -0.00065 -0.00151 -0.00037
Co10 0.06032 -0.01971 -0.00493

Co2 moved by -0.01500 0.00000 0.00001; energy -89503.855787
F1 0.00024 -0.00060 0.00023
F2 -0.00286 0.00101 0.00119
F3 0.00000 -0.00053 -0.00134
F4 -0.05159 0.01252 -0.02863
F5 -0.04029 -0.06025 0.02968
F6 0.00243 -0.00414 0.00392
F7 -0.00089 -0.00062 -0.00022
F8 0.00068 -0.00148 0.00015
F9 0.00397 0.00078 -0.00244
F10 -0.00046 -0.00068 0.00019
F11 -0.00081 -0.00018 -0.00036
F12 -0.00016 0.00018 -0.00040
F13 0.00231 0.00097 -0.00214
F14 -0.04905 0.01135 -0.02967
F15 -0.03534 -0.05739 0.02593
F16 -0.00095 0.00043 0.00013
F17 -0.00100 -0.00028 0.00099
F18 0.00638 -0.00099 -0.00049
F19 -0.01400 0.00660 0.00418
F20 -0.00024 -0.00059 -0.00057
F21 0.00000 0.00067 0.00011
F22 -0.00020 -0.00027 -0.00073
F23 -0.00054 0.00032 -0.00130
F24 0.00456 -0.00074 0.00058
F25 -0.00315 -0.00443 -0.00049
F26 0.00120 -0.00140 -0.00165
F27 -0.00061 0.00001 -0.00017
F28 0.00025 0.00045 0.00090
F29 0.00268 -0.00180 0.00452
F30 0.00086 0.00227 -0.00188
F31 0.00032 0.00063 0.00042
F32 0.00015 0.00012 -0.00130
F33 0.00024 0.00048 -0.00009
F34 0.00366 -0.00047 0.00115
F35 -0.00293 -0.00449 0.00007
F36 -0.00036 0.00049 -0.00232
F37 -0.01258 0.00723 0.00816
F38 -0.00037 -0.00003 0.00020
F39 -0.00063 0.00068 -0.00013
F40 -0.00001 0.00006 -0.00047
V1 0.00327 0.00093 -0.00242
V2 -0.00475 0.00583 0.00860
Co1 -0.00171 -0.00153 -0.00193
Co2 0.30486 0.05110 -0.03011
Co3 0.00142 -0.00041 0.00153
Co4 0.00300 -0.00113 0.00765
Co5 -0.06147 0.02042 0.00546
Co6 0.00000 0.00067 0.00173
Co7 0.00439 0.00115 -0.00367
Co8 0.00007 -0.00065 0.00116
Co9 -0.00061 -0.00173 0.00140
Co10 -0.05939 0.01953 0.00465

Co2 moved by 0.00000 0.01500 0.00000; energy -89503.855332
F1 -0.00010 -0.00040 -0.00197
F2 -0.00315 0.00661 0.00456
F3 -0.00038 0.00072 0.00110
F4 -0.03776 0.02691 -0.01190
F5 0.05302 0.09572 -0.03879
F6 -0.00489 -0.00741 0.01022
F7 0.00118 -0.00678 -0.00024
F8 0.00049 -0.00167 -0.00226
F9 -0.00048 -0.00184 -0.01640
F10 -0.00016 0.00006 -0.00082
F11 -0.00046 0.00222 -0.00244
F12 -0.00022 -0.00004 -0.00095
F13 0.00370 0.00612 0.00344
F14 -0.03781 0.02657 -0.01268
F15 0.06036 0.11235 -0.04188
F16 0.00003 -0.00580 -0.00039
F17 0.00175 -0.00439 0.00491
F18 -0.00340 0.00103 -0.01079
F19 -0.00417 0.02907 0.01255
F20 -0.00067 0.00001 -0.00151
F21 0.00206 -0.00197 0.00164
F22 0.00177 -0.00413 -0.00316
F23 -0.00145 -0.00044 -0.00400
F24 0.00767 -0.01752 -0.00129
F25 -0.00777 -0.01788 -0.00022
F26 0.00492 0.01210 0.00121
F27 0.00328 -0.00015 -0.00370
F28 0.00131 0.00012 0.00285
F29 -0.00244 -0.00326 0.01343
F30 0.00093 0.00137 -0.00180
F31 -0.00096 -0.00165 0.00150
F32 -0.00009 0.00219 -0.00227
F33 -0.00242 -0.00376 -0.00168
F34 0.00655 -0.01633 -0.00204
F35 -0.00836 -0.01939 0.00085
F36 -0.00252 0.00196 -0.00596
F37 0.00058 0.02653 0.03406
F38 -0.00226 -0.00125 0.00190
F39 -0.00033 -0.00582 0.00215
F40 -0.00002 0.00061 -0.00114
V1 0.00255 0.01572 -0.01373
V2 -0.01551 -0.00999 0.03056
Co1 0.00015 -0.00125 -0.01339
Co2 -0.05095 -0.36624 0.01795
Co3 0.00223 -0.00254 0.00366
Co4 -0.00273 -0.02299 0.01150
Co5 0.01828 0.04720 0.01316
Co6 0.00030 0.00623 0.01612
Co7 -0.00027 0.04706 -0.00529
Co8 0.00111 -0.00163 0.00465
Co9 -0.00045 0.00861 0.00014
Co10 0.01794 0.04945 0.00852

Co2 moved by 0.00000 -0.01500 0.00000; energy -89503.855321
F1 -0.00008 0.00032 0.00330
F2 0.00276 -0.00654 -0.00410
F3 -0.00021 -0.00148 -0.00318
F4 0.03713 -0.02794 0.01116
F5 -0.06045 -0.10295 0.04267
F6 0.00627 0.00735 -0.01076
F7 -0.00233 0.00698 -0.00045
F8 -0.00001 0.00101 0.00283
F9 0.00035 0.00100 0.01365
F10 -0.00063 -0.00125 0.00199
F11 0.00037 -0.00217 0.00328
F12 -0.00006 0.00040 0.00111
F13 -0.00397 -0.00628 -0.00403
F14 0.04004 -0.02738 0.01273
F15 -0.05367 -0.10395 0.03856
F16 0.00030 0.00597 0.00158
F17 -0.00127 0.00487 -0.00386
F18 0.00400 -0.00145 0.01267
F19 0.00386 -0.03007 -0.01148
F20 0.00018 -0.00098 0.00101
F21 -0.00298 0.00327 -0.00176
F22 -0.00199 0.00387 0.00170
F23 0.00047 0.00122 0.00212
F24 -0.00738 0.01747 0.00200
F25 0.00755 0.01810 0.00001
F26 -0.00522 -0.01214 -0.00109
F27 -0.00508 0.00078 0.00550
F28 -0.00053 0.00075 -0.00139
F29 0.00264 0.00341 -0.01273
F30 0.00072 0.00297 -0.00138
F31 0.00182 0.00295 -0.00068
F32 0.00149 -0.00243 0.00152
F33 0.00263 0.00482 0.00154
F34 -0.00738 0.01639 0.00205
F35 0.00832 0.01951 -0.00066
F36 0.00158 -0.00117 0.00513
F37 -0.00009 -0.02658 -0.03475
F38 0.00240 0.00167 -0.00191
F39 -0.00024 0.00596 -0.00209
F40 -0.00020 -0.00044 0.00127
V1 -0.00274 -0.01805 0.01216
V2 0.01628 0.00902 -0.03391
Co1 0.00002 0.00077 0.01399
Co2 0.05059 0.36618 -0.01882
Co3 -0.00008 0.00106 -0.00345
Co4 0.00267 0.02410 -0.01131
Co5 -0.01991 -0.04596 -0.01183
Co6 0.00027 -0.00529 -0.01177
Co7 0.00082 -0.04692 0.00479
Co8 -0.00085 0.00011 -0.00510
Co9 -0.00082 -0.01187 0.00096
Co10 -0.01735 -0.04897 -0.00878

Co2 moved by 0.00156 0.00264 0.01468; energy -89503.855837
F1 0.00429 -0.00698 -0.00698
F2 -0.00794 0.01055 -0.00577
F3 0.00122 -0.00279 -0.00695
F4 0.01755 -0.00035 0.02709
F5 -0.00676 -0.00784 0.01740
F6 -0.00074 0.00083 0.00351
F7 -0.00066 0.00005 0.00031
F8 0.00172 -0.00951 -0.00333
F9 -0.00145 -0.00627 0.00650
F10 -0.00118 -0.00152 -0.00396
F11 -0.00511 -0.00261 -0.00699
F12 0.00005 0.00119 -0.00703
F13 0.00660 0.00757 -0.00351
F14 0.02066 0.00040 0.02986
F15 -0.00381 -0.00629 0.01560
F16 0.00141 0.00201 0.00679
F17 -0.00236 0.00908 -0.00109
F18 0.00629 -0.00814 0.01732
F19 -0.00384 0.03970 0.06270
F20 0.00007 -0.00185 -0.00437
F21 -0.00064 0.00257 0.00002
F22 0.00030 -0.00402 -0.00172
F23 -0.00167 -0.00088 -0.00567
F24 -0.00158 0.00221 0.00508
F25 0.00139 -0.00054 0.00440
F26 0.00561 0.00195 -0.00425
F27 0.01011 -0.00377 -0.00782
F28 -0.00074 0.00048 -0.00099
F29 -0.00131 0.00264 0.00802
F30 0.00199 0.00383 -0.00515
F31 0.00231 0.00324 0.00008
F32 -0.00312 0.00184 -0.01224
F33 -0.00111 -0.00148 -0.00008
F34 -0.00195 0.00233 0.00368
F35 0.00112 -0.00102 0.00509
F36 -0.00212 0.00095 -0.00956
F37 0.01164 0.03713 0.09592
F38 0.00134 0.00108 -0.00152
F39 -0.00102 0.00052 0.00681
F40 0.00072 -0.00118 -0.00681
V1 0.00166 -0.01136 0.00019
V2 -0.04735 0.02399 0.05093
Co1 0.00298 -0.01237 0.00536
Co2 -0.01298 -0.05023 -0.29306
Co3 0.00431 0.00240 0.02020
Co4 -0.00666 -0.01676 0.05931
Co5 0.00365 -0.00659 -0.02676
Co6 0.00147 0.01068 0.00738
Co7 0.00344 0.00132 -0.01511
Co8 0.00003 0.00158 0.01746
Co9 -0.00209 -0.00091 0.00041
Co10 0.00423 -0.00682 -0.03673

Co2 moved by -0.00156 -0.00264 -0.01468; energy -89503.855844
F1 -0.00444 0.00685 0.00829
F2 0.00750 -0.01033 0.00620
F3 -0.00182 0.00206 0.00491
F4 -0.01623 -0.00091 -0.02697
F5 0.00680 0.00896 -0.01752
F6 0.00217 -0.00086 -0.00415
F7 -0.00049 0.00014 -0.00104
F8 -0.00124 0.00890 0.00391
F9 0.00133 0.00535 -0.00910
F10 0.00039 0.00032 0.00514
F11 0.00499 0.00263 0.00781
F12 -0.00034 -0.00082 0.00721
F13 -0.00680 -0.00763 0.00291
F14 -0.01989 -0.00133 -0.03061
F15 0.00275 0.00537 -0.01514
F16 -0.00113 -0.00183 -0.00571
F17 0.00285 -0.00871 0.00210
F18 -0.00577 0.00781 -0.01555
F19 0.00241 -0.03689 -0.05331
F20 -0.00056 0.00087 0.00388
F21 -0.00029 -0.00125 -0.00012
F22 -0.00049 0.00369 0.00028
F23 0.00069 0.00164 0.00380
F24 0.00183 -0.00227 -0.00436
F25 -0.00167 0.00086 -0.00458
F26 -0.00597 -0.00201 0.00438
F27 -0.01192 0.00440 0.00961
F28 0.00150 0.00038 0.00243
F29 0.00150 -0.00248 -0.00720
F30 -0.00034 0.00049 0.00201
F31 -0.00145 -0.00192 0.00076
F32 0.00451 -0.00205 0.01149
F33 0.00130 0.00251 -0.00004
F34 0.00116 -0.00225 -0.00364
F35 -0.00110 0.00104 -0.00492
F36 0.00114 -0.00012 0.00869
F37 -0.00955 -0.04281 -0.10686
F38 -0.00118 -0.00066 0.00148
F39 0.00044 -0.00043 -0.00661
F40 -0.00094 0.00134 0.00696
V1 -0.00185 0.00911 -0.00151
V2 0.04840 -0.02531 -0.05464
Co1 -0.00276 0.01175 -0.00489
Co2 0.01196 0.05361 0.29392
Co3 -0.00214 -0.00390 -0.01997
Co4 0.00647 0.01773 -0.05838
Co5 -0.00555 0.00765 0.02798
Co6 -0.00088 -0.00960 -0.00308
Co7 -0.00289 -0.00120 0.01458
Co8 0.00023 -0.00306 -0.01793
Co9 0.00082 -0.00230 0.00054
Co10 -0.00349 0.00748 0.03653

Co3 moved by 0.01500 0.00000 -0.00001; energy -89503.856004
F1 -0.00754 0.00525 0.00403
F2 0.00940 -0.00755 0.00159
F3 0.02997 -0.02009 -0.00200
F4 0.00033 -0.00041 -0.00037
F5 -0.00070 -0.00055 0.00000
F6 0.00069 -0.00002 -0.00032
F7 -0.00048 -0.00027 -0.00025
F8 0.00041 -0.00004 -0.00005
F9 -0.00012 0.00002 -0.00054
F10 0.09620 0.03129 0.01737
F11 0.01550 0.00357 0.00349
F12 0.01428 0.02662 -0.05026
F13 -0.00841 -0.00483 -0.00121
F14 0.00062 -0.00087 -0.00056
F15 0.00019 0.00041 -0.00034
F16 0.00021 0.00015 0.00069
F17 0.00030 0.00006 0.00051
F18 0.00002 -0.00005 0.00028
F19 0.00019 0.00184 -0.00594
F20 0.02252 -0.03172 -0.00468
F21 -0.00514 0.00209 -0.00128
F22 -0.00017 0.00061 -0.00020
F23 0.00085 -0.00143 0.00292
F24 0.00011 -0.00005 0.00039
F25 -0.00005 0.00049 -0.00007
F26 -0.00026 -0.00022 -0.00024
F27 -0.00204 0.00033 0.00046
F28 0.00021 0.00024 0.00063
F29 0.00078 -0.00103 0.00183
F30 -0.00037 0.00258 -0.00114
F31 0.00254 0.00307 0.00189
F32 0.05782 0.02209 0.00375
F33 0.00017 0.00121 0.00025
F34 -0.00048 0.00023 0.00009
F35 0.00002 -0.00004 0.00014
F36 -0.00111 0.00063 -0.00237
F37 0.00047 -0.00046 -0.00069
F38 0.00020 0.00003 0.00009
F39 -0.00045 -0.00006 0.00115
F40 -0.00462 -0.00296 -0.00167
V1 -0.00023 -0.00008 -0.00103
V2 0.00218 -0.00089 0.00329
Co1 0.00254 -0.00643 -0.02282
Co2 -0.00033 0.00170 0.00232
Co3 -0.27768 -0.02504 0.01442
Co4 0.00191 -0.01129 0.04682
Co5 -0.00081 -0.00006 0.00058
Co6 0.00086 -0.00064 -0.00357
Co7 0.00024 -0.00037 -0.00083
Co8 0.04968 0.01534 -0.00578
Co9 -0.00086 -0.00357 -0.00099
Co10 0.00044 0.00123 0.00019

Co3 moved by -0.01500 0.00000 0.00001; energy -89503.855994
F1 0.00739 -0.00549 -0.00263
F2 -0.00978 0.00766 -0.00103
F3 -0.02999 0.01754 -0.00087
F4 0.00109 -0.00098 0.00007
F5 0.00009 0.00060 0.00047
F6 0.00066 -0.00007 -0.00017
F7 -0.00067 0.00045 -0.00045
F8 0.00010 -0.00051 0.00061
F9 0.00003 -0.00087 -0.00216
F10 -0.08761 -0.02699 -0.01471
F11 -0.01561 -0.00351 -0.00263
F12 -0.01357 -0.02547 0.04847
F13 0.00820 0.00472 0.00070
F14 -0.00025 0.00028 0.00011
F15 -0.00065 -0.00024 0.00041
F16 0.00010 0.00004 0.00049
F17 0.00016 0.00044 0.00050
F18 0.00053 -0.00034 0.00156
F19 -0.00034 -0.00261 0.00622
F20 -0.02459 0.03383 0.00474
F21 0.00416 -0.00073 0.00114
F22 -0.00003 -0.00088 -0.00124
F23 -0.00183 0.00215 -0.00474
F24 0.00011 0.00007 0.00034
F25 -0.00027 -0.00019 -0.00016
F26 -0.00005 0.00011 0.00031
F27 0.00021 0.00031 0.00131
F28 0.00055 0.00062 0.00082
F29 -0.00054 0.00117 -0.00127
F30 0.00202 0.00179 -0.00205
F31 -0.00169 -0.00177 -0.00105
F32 -0.06178 -0.02442 -0.00787
F33 0.00003 -0.00016 -0.00037
F34 -0.00026 -0.00023 -0.00009
F35 0.00003 0.00007 0.00008
F36 0.00021 0.00016 0.00154
F37 -0.00041 0.00024 0.00153
F38 -0.00008 0.00037 -0.00008
F39 -0.00013 0.00016 -0.00101
F40 0.00432 0.00313 0.00184
V1 0.00014 -0.00221 -0.00052
V2 -0.00133 -0.00022 -0.00661
Co1 -0.00238 0.00590 0.02345
Co2 0.00033 -0.00060 -0.00390
Co3 0.27533 0.01758 -0.00988
Co4 -0.00180 0.01247 -0.04696
Co5 -0.00089 0.00144 0.00085
Co6 -0.00046 0.00158 0.00777
Co7 0.00032 0.00051 0.00028
Co8 -0.04892 -0.01625 0.00536
Co9 -0.00037 0.00028 0.00199
Co10 0.00018 -0.00090 -0.00055

Co3 moved by 0.00000 0.01500 0.00000; energy -89503.855574
F1 -0.00213 0.00769 0.01095
F2 -0.00612 0.00489 -0.00565
F3 -0.01843 0.03673 0.00163
F4 0.00014 -0.00034 -0.00001
F5 0.00026 0.00098 -0.00101
F6 -0.00025 -0.00106 0.00165
F7 -0.00019 -0.00158 0.00043
F8 0.00200 0.00468 -0.00013
F9 -0.00099 0.00017 0.00572
F10 0.05299 0.04449 0.01186
F11 0.00757 0.01260 0.01093
F12 0.02473 0.09341 -0.15021
F13 0.00443 0.00718 -0.00520
F14 -0.00025 0.00062 -0.00132
F15 0.00028 0.00048 -0.00004
F16 0.00050 0.00000 0.00179
F17 0.00102 -0.00290 0.00101
F18 -0.00104 0.00145 -0.00304
F19 0.00070 0.00346 -0.00183
F20 -0.03399 0.09436 0.02161
F21 0.00903 -0.01060 -0.00064
F22 0.00289 -0.00466 0.00159
F23 0.00000 -0.00363 0.01007
F24 0.00053 -0.00034 -0.00009
F25 -0.00082 -0.00084 0.00048
F26 -0.00012 0.00028 -0.00108
F27 0.00031 0.00139 -0.00212
F28 -0.00022 -0.00095 0.00067
F29 -0.00021 -0.00046 -0.00672
F30 -0.00328 -0.01174 0.00950
F31 -0.00662 -0.01065 -0.00319
F32 0.01568 0.03035 0.00165
F33 -0.00242 -0.00441 0.00218
F34 0.00022 -0.00100 0.00051
F35 -0.00035 -0.00029 -0.00032
F36 -0.00494 0.00323 -0.00672
F37 0.00121 -0.00055 -0.00264
F38 -0.00276 -0.00154 0.00327
F39 -0.00001 -0.00175 -0.00025
F40 0.00314 -0.00711 -0.00540
V1 0.00273 0.00841 -0.00752
V2 0.00184 -0.01125 0.01295
Co1 -0.00739 0.02354 0.04400
Co2 -0.00033 -0.00126 0.00281
Co3 -0.01910 -0.33308 0.07698
Co4 -0.00896 -0.03679 0.00844
Co5 -0.00040 0.00246 -0.00333
Co6 0.00500 0.00825 -0.02212
Co7 0.00016 0.00229 -0.00097
Co8 -0.01759 0.03549 -0.01377
Co9 0.00148 0.02156 -0.00336
Co10 0.00007 -0.00161 0.00596

Co3 moved by 0.00000 -0.01500 0.00000; energy -89503.855614
F1 0.00196 -0.00771 -0.00958
F2 0.00592 -0.00494 0.00626
F3 0.02051 -0.04153 -0.00673
F4 0.00127 -0.00104 -0.00031
F5 -0.00086 -0.00093 0.00147
F6 0.00162 0.00099 -0.00220
F7 -0.00095 0.00176 -0.00114
F8 -0.00150 -0.00526 0.00068
F9 0.00090 -0.00100 -0.00841
F10 -0.05125 -0.04527 -0.01015
F11 -0.00763 -0.01224 -0.01043
F12 -0.02609 -0.09344 0.15644
F13 -0.00474 -0.00735 0.00463
F14 0.00061 -0.00121 0.00085
F15 -0.00073 -0.00029 0.00010
F16 -0.00021 0.00018 -0.00067
F17 -0.00057 0.00342 -0.00003
F18 0.00159 -0.00184 0.00485
F19 -0.00086 -0.00418 0.00207
F20 0.02800 -0.08774 -0.02057
F21 -0.01006 0.01193 0.00052
F22 -0.00309 0.00440 -0.00300
F23 -0.00109 0.00439 -0.01180
F24 -0.00030 0.00035 0.00080
F25 0.00050 0.00113 -0.00071
F26 -0.00018 -0.00037 0.00115
F27 -0.00217 -0.00072 0.00395
F28 0.00097 0.00180 0.00075
F29 0.00048 0.00054 0.00715
F30 0.00494 0.01603 -0.01258
F31 0.00740 0.01190 0.00407
F32 -0.01493 -0.03058 -0.00291
F33 0.00263 0.00549 -0.00228
F34 -0.00097 0.00099 -0.00052
F35 0.00039 0.00031 0.00053
F36 0.00397 -0.00242 0.00584
F37 -0.00114 0.00032 0.00347
F38 0.00293 0.00198 -0.00334
F39 -0.00057 0.00186 0.00038
F40 -0.00339 0.00733 0.00559
V1 -0.00287 -0.01075 0.00617
V2 -0.00088 0.01009 -0.01632
Co1 0.00767 -0.02397 -0.04363
Co2 0.00033 0.00234 -0.00433
Co3 0.02317 0.32797 -0.08111
Co4 0.00895 0.03782 -0.00773
Co5 -0.00130 -0.00111 0.00479
Co6 -0.00445 -0.00742 0.02617
Co7 0.00039 -0.00212 0.00047
Co8 0.01783 -0.03699 0.01327
Co9 -0.00269 -0.02481 0.00424
Co10 0.00055 0.00195 -0.00623

Co3 moved by 0.00156 0.00264 0.01468; energy -89503.855171
F1 -0.00358 0.00917 0.01060
F2 0.00083 -0.00475 -0.00491
F3 -0.01721 0.03023 0.02476
F4 0.00045 -0.00078 -0.00310
F5 -0.00039 -0.00016 -0.00353
F6 0.00348 0.00228 -0.00781
F7 -0.00146 0.00364 -0.00243
F8 -0.00052 -0.00162 -0.00340
F9 0.00184 0.00219 -0.01000
F10 0.02725 0.01316 0.02258
F11 0.00272 0.01470 -0.00102
F12 -0.04302 -0.13483 0.26281
F13 -0.00123 -0.00210 -0.00580
F14 0.00064 -0.00123 -0.00410
F15 0.00024 0.00049 -0.00307
F16 -0.00186 -0.00152 -0.00711
F17 0.00003 0.00116 -0.00144
F18 -0.00356 0.00271 -0.01150
F19 -0.00046 0.00097 -0.01515
F20 -0.00207 0.02111 0.02057
F21 0.00364 -0.00589 -0.00024
F22 -0.00186 0.00355 -0.00101
F23 0.00448 0.00188 0.01286
F24 0.00049 -0.00048 -0.00247
F25 0.00012 0.00094 -0.00245
F26 -0.00186 -0.00449 -0.00334
F27 0.00421 -0.00254 -0.00616
F28 -0.00021 0.00071 -0.00058
F29 0.00098 -0.00170 -0.01016
F30 -0.00254 -0.00577 0.00824
F31 -0.00409 -0.00594 -0.00075
F32 0.04257 0.02388 0.02963
F33 0.00202 0.00188 -0.00018
F34 -0.00044 0.00015 -0.00229
F35 -0.00002 0.00030 -0.00276
F36 -0.00742 0.00075 -0.00955
F37 0.00477 -0.00408 -0.01210
F38 0.00322 0.00225 -0.00385
F39 0.00046 -0.00038 -0.00586
F40 0.00030 -0.00279 0.00312
V1 -0.00204 -0.00918 0.01526
V2 0.00579 0.00847 0.03432
Co1 -0.00632 0.02668 0.02291
Co2 -0.00148 0.00385 0.01981
Co3 -0.01675 0.02378 -0.39892
Co4 0.02581 -0.00808 0.04380
Co5 -0.00178 -0.00201 0.01463
Co6 -0.01148 -0.02490 0.00416
Co7 -0.00039 0.00090 0.01251
Co8 -0.00309 0.01911 -0.03114
Co9 0.00123 0.00496 -0.00280
Co10 -0.00045 -0.00060 0.01844

Co3 moved by -0.00156 -0.00264 -0.01468; energy -89503.855201
F1 0.00342 -0.00930 -0.00937
F2 -0.00123 0.00488 0.00542
F3 0.01806 -0.03362 -0.02792
F4 0.00098 -0.00063 0.00278
F5 -0.00023 0.00021 0.00399
F6 -0.00212 -0.00235 0.00727
F7 0.00030 -0.00339 0.00172
F8 0.00098 0.00099 0.00392
F9 -0.00193 -0.00306 0.00720
F10 -0.02739 -0.01410 -0.02186
F11 -0.00273 -0.01394 0.00012
F12 0.03877 0.12357 -0.24748
F13 0.00100 0.00199 0.00522
F14 -0.00026 0.00063 0.00364
F15 -0.00071 -0.00032 0.00312
F16 0.00216 0.00171 0.00824
F17 0.00042 -0.00064 0.00244
F18 0.00410 -0.00309 0.01328
F19 0.00031 -0.00169 0.01542
F20 0.00131 -0.02207 -0.02143
F21 -0.00449 0.00716 0.00014
F22 0.00166 -0.00387 -0.00046
F23 -0.00551 -0.00112 -0.01481
F24 -0.00028 0.00051 0.00318
F25 -0.00045 -0.00064 0.00220
F26 0.00152 0.00433 0.00341
F27 -0.00606 0.00316 0.00798
F28 0.00099 0.00017 0.00206
F29 -0.00078 0.00192 0.01080
F30 0.00421 0.01016 -0.01146
F31 0.00493 0.00723 0.00156
F32 -0.04443 -0.02537 -0.03186
F33 -0.00182 -0.00085 0.00003
F34 -0.00031 -0.00015 0.00227
F35 0.00008 -0.00024 0.00295
F36 0.00639 0.00000 0.00862
F37 -0.00469 0.00383 0.01288
F38 -0.00306 -0.00179 0.00381
F39 -0.00103 0.00050 0.00588
F40 -0.00057 0.00304 -0.00285
V1 0.00190 0.00670 -0.01673
V2 -0.00469 -0.00942 -0.03753
Co1 0.00655 -0.02734 -0.02217
Co2 0.00147 -0.00273 -0.02131
Co3 0.02454 -0.01051 0.38933
Co4 -0.02652 0.00909 -0.04380
Co5 0.00007 0.00338 -0.01310
Co6 0.01213 0.02609 0.00024
Co7 0.00093 -0.00077 -0.01293
Co8 0.00350 -0.02093 0.03071
Co9 -0.00251 -0.00822 0.00398
Co10 0.00107 0.00093 -0.01876

Co4 moved by 0.01500 0.00000 -0.00001; energy -89503.855798
F1 0.01923 -0.01306 -0.00086
F2 0.03567 -0.04675 -0.02534
F3 -0.00593 0.00046 0.00039
F4 0.00131 -0.00067 0.00013
F5 0.00221 0.00110 -0.00171
F6 0.00064 -0.00007 -0.00013
F7 -0.00060 0.00022 -0.00034
F8 0.00019 -0.00042 0.00029
F9 -0.00440 0.00063 0.00004
F10 -0.00517 -0.00190 0.00060
F11 0.04484 0.01379 0.01371
F12 0.00002 0.00070 -0.00121
F13 0.10714 0.03405 0.03620
F14 -0.00232 0.00070 0.00075
F15 -0.00054 -0.00017 0.00040
F16 0.00020 0.00013 0.00070
F17 0.00023 0.00030 0.00054
F18 0.00025 -0.00020 0.00094
F19 0.01329 0.00978 -0.02047
F20 0.00464 -0.00276 -0.00153
F21 0.00373 -0.00454 0.00156
F22 0.00138 -0.00336 -0.00065
F23 -0.00566 -0.00067 -0.00338
F24 0.00004 -0.00002 0.00022
F25 -0.00003 -0.00001 -0.00008
F26 -0.00020 -0.00016 0.00012
F27 -0.00096 0.00029 0.00097
F28 0.00056 0.00055 0.00095
F29 -0.00444 -0.00111 -0.00061
F30 0.00180 0.00383 -0.00155
F31 -0.00200 0.00051 0.00000
F32 0.01450 0.00522 -0.00128
F33 -0.00168 0.00054 -0.00017
F34 -0.00054 0.00004 -0.00008
F35 -0.00002 0.00012 0.00011
F36 -0.00043 0.00030 -0.00026
F37 -0.00010 0.00000 0.00068
F38 0.00009 0.00027 -0.00002
F39 0.00036 0.00076 -0.00045
F40 -0.00022 0.00048 0.00129
V1 -0.00026 -0.00157 -0.00116
V2 0.00066 -0.00015 -0.00215
Co1 0.05122 0.01566 -0.00341
Co2 -0.00305 -0.00202 -0.00651
Co3 0.00280 -0.00979 0.02842
Co4 -0.30241 -0.00810 -0.00669
Co5 -0.00059 0.00059 0.00160
Co6 0.03658 0.01232 -0.00318
Co7 0.00014 0.00004 -0.00049
Co8 0.00064 -0.00582 -0.01360
Co9 -0.00557 -0.00044 0.00447
Co10 0.00279 0.00041 0.00217

Co4 moved by -0.01500 0.00000 0.00001; energy -89503.855769
F1 -0.02005 0.01437 0.00301
F2 -0.03455 0.04356 0.02470
F3 0.00530 -0.00107 -0.00241
F4 0.00004 -0.00069 -0.00046
F5 -0.00292 -0.00116 0.00223
F6 0.00072 0.00000 -0.00039
F7 -0.00055 -0.00003 -0.00036
F8 0.00031 -0.00018 0.00027
F9 0.00431 -0.00156 -0.00264
F10 0.00438 0.00070 0.00053
F11 -0.04006 -0.01096 -0.01057
F12 -0.00029 -0.00034 0.00137
F13 -0.11838 -0.04001 -0.04058
F14 0.00276 -0.00134 -0.00116
F15 0.00016 0.00040 -0.00038
F16 0.00010 0.00007 0.00046
F17 0.00022 0.00023 0.00045
F18 0.00031 -0.00020 0.00090
F19 -0.01406 -0.01130 0.02081
F20 -0.00510 0.00181 0.00098
F21 -0.00473 0.00596 -0.00170
F22 -0.00154 0.00305 -0.00077
F23 0.00464 0.00143 0.00154
F24 0.00018 0.00004 0.00051
F25 -0.00029 0.00035 -0.00015
F26 -0.00011 0.00005 -0.00005
F27 -0.00090 0.00036 0.00086
F28 0.00020 0.00032 0.00049
F29 0.00470 0.00131 0.00122
F30 -0.00014 0.00051 -0.00163
F31 0.00286 0.00081 0.00089
F32 -0.01273 -0.00450 -0.00102
F33 0.00185 0.00047 0.00004
F34 -0.00021 -0.00003 0.00008
F35 0.00007 -0.00009 0.00011
F36 -0.00050 0.00049 -0.00056
F37 0.00019 -0.00025 0.00009
F38 0.00006 0.00015 -0.00001
F39 -0.00094 -0.00065 0.00062
F40 0.00000 -0.00032 -0.00116
V1 0.00013 -0.00080 -0.00029
V2 0.00024 -0.00092 -0.00122
Co1 -0.05117 -0.01674 0.00379
Co2 0.00297 0.00339 0.00534
Co3 -0.00088 0.00813 -0.02780
Co4 0.30820 0.01381 0.00978
Co5 -0.00110 0.00071 -0.00024
Co6 -0.03594 -0.01083 0.00744
Co7 0.00040 0.00006 -0.00007
Co8 -0.00040 0.00435 0.01318
Co9 0.00435 -0.00285 -0.00348
Co10 -0.00214 -0.00005 -0.00262

Co4 moved by 0.00000 0.01500 0.00000; energy -89503.855867
F1 -0.01423 0.04240 0.01049
F2 -0.03775 0.08572 0.03913
F3 -0.00395 0.00998 0.01277
F4 0.00109 0.00031 0.00210
F5 0.00418 0.00797 -0.00412
F6 -0.00044 -0.00123 0.00229
F7 -0.00037 -0.00091 -0.00020
F8 0.00036 0.00071 0.00017
F9 0.00053 -0.00208 0.00771
F10 0.00489 0.00770 -0.00367
F11 0.02233 0.03437 0.00128
F12 0.00074 0.00275 0.00243
F13 0.05535 0.04144 0.01834
F14 -0.00339 0.00509 -0.00387
F15 -0.00118 0.00067 0.00260
F16 0.00004 -0.00078 0.00065
F17 0.00040 -0.00076 0.00097
F18 -0.00059 0.00098 -0.00241
F19 0.00765 0.04370 -0.04302
F20 -0.00452 0.00671 -0.00442
F21 0.00111 -0.01324 -0.00173
F22 0.00334 -0.01343 -0.00076
F23 0.00136 -0.00482 -0.00721
F24 0.00203 -0.00236 -0.00122
F25 -0.00219 -0.00447 0.00147
F26 0.00001 0.00113 0.00011
F27 -0.00126 0.00082 0.00085
F28 0.00040 0.00011 0.00114
F29 0.00444 -0.00669 -0.01564
F30 -0.00135 -0.00681 0.00089
F31 -0.00650 -0.01326 0.00132
F32 0.01433 0.03441 -0.04888
F33 -0.00422 -0.01011 0.00093
F34 0.00157 -0.00362 0.00076
F35 -0.00167 -0.00248 -0.00087
F36 -0.00108 0.00096 -0.00098
F37 -0.00093 0.00149 0.00234
F38 -0.00083 -0.00029 0.00094
F39 -0.00042 -0.00582 -0.00155
F40 -0.00005 -0.00106 -0.00320
V1 0.00131 0.00233 -0.00393
V2 0.00269 -0.00470 -0.00021
Co1 -0.01424 0.03764 -0.01159
Co2 0.00170 -0.02287 -0.01421
Co3 -0.01093 -0.03812 -0.00082
Co4 -0.01191 -0.29445 0.03020
Co5 -0.00062 0.00663 -0.00867
Co6 -0.01049 0.02662 -0.00586
Co7 0.00061 0.01126 0.00070
Co8 0.00116 0.00739 0.02842
Co9 0.00227 0.03466 0.00213
Co10 -0.00081 -0.00155 0.01590

Co4 moved by 0.00000 -0.01500 0.00000; energy -89503.855846
F1 0.01138 -0.03847 -0.00694
F2 0.04309 -0.09180 -0.04162
F3 0.00323 -0.01063 -0.01472
F4 0.00025 -0.00165 -0.00243
F5 -0.00486 -0.00806 0.00468
F6 0.00180 0.00117 -0.00280
F7 -0.00078 0.00109 -0.00050
F8 0.00014 -0.00131 0.00039
F9 -0.00061 0.00128 -0.01031
F10 -0.00558 -0.00880 0.00481
F11 -0.02117 -0.03395 0.00024
F12 -0.00101 -0.00240 -0.00220
F13 -0.05764 -0.04132 -0.01933
F14 0.00380 -0.00575 0.00346
F15 0.00082 -0.00042 -0.00259
F16 0.00027 0.00098 0.00053
F17 0.00005 0.00128 0.00002
F18 0.00116 -0.00139 0.00427
F19 -0.00740 -0.04493 0.04063
F20 0.00395 -0.00756 0.00388
F21 -0.00218 0.01481 0.00153
F22 -0.00365 0.01309 -0.00067
F23 -0.00235 0.00563 0.00530
F24 -0.00179 0.00236 0.00196
F25 0.00189 0.00480 -0.00167
F26 -0.00032 -0.00124 -0.00004
F27 -0.00060 -0.00016 0.00099
F28 0.00036 0.00075 0.00030
F29 -0.00419 0.00676 0.01614
F30 0.00303 0.01121 -0.00414
F31 0.00733 0.01460 -0.00050
F32 -0.01308 -0.03386 0.04931
F33 0.00445 0.01120 -0.00104
F34 -0.00234 0.00366 -0.00073
F35 0.00170 0.00250 0.00110
F36 0.00015 -0.00017 0.00017
F37 0.00103 -0.00174 -0.00157
F38 0.00097 0.00070 -0.00096
F39 -0.00017 0.00597 0.00181
F40 -0.00018 0.00125 0.00333
V1 -0.00143 -0.00468 0.00244
V2 -0.00179 0.00362 -0.00320
Co1 0.01467 -0.03822 0.01216
Co2 -0.00174 0.02425 0.01298
Co3 0.01284 0.03649 0.00081
Co4 0.00967 0.29649 -0.02805
Co5 -0.00109 -0.00540 0.01002
Co6 0.01097 -0.02572 0.01014
Co7 -0.00005 -0.01117 -0.00137
Co8 -0.00096 -0.00898 -0.02862
Co9 -0.00348 -0.03809 -0.00115
Co10 0.00143 0.00197 -0.01633

Co4 moved by 0.00156 0.00264 0.01468; energy -89503.855037
F1 -0.00185 0.01865 0.02573
F2 -0.01442 0.03823 0.03353
F3 -0.00947 0.01600 0.02071
F4 -0.00507 0.00494 -0.00341
F5 -0.00564 -0.00704 -0.00608
F6 0.00315 0.00260 -0.00652
F7 -0.00071 0.00092 -0.00218
F8 0.00016 -0.00124 -0.00217
F9 -0.00250 0.00592 0.01681
F10 -0.00240 -0.00644 -0.00362
F11 0.02151 0.00783 0.03098
F12 -0.00271 0.00303 -0.00893
F13 0.04885 0.02203 0.02815
F14 0.00524 -0.00675 -0.00428
F15 0.00621 0.00611 -0.00549
F16 -0.00143 -0.00100 -0.00479
F17 -0.00025 0.00185 -0.00170
F18 -0.00251 0.00116 -0.00819
F19 -0.01528 -0.05298 0.10405
F20 0.00204 -0.00879 -0.00584
F21 0.00056 -0.00075 0.00461
F22 0.00284 -0.00216 0.00565
F23 0.00201 -0.00316 0.00189
F24 0.00194 -0.00350 -0.00101
F25 0.00067 0.00344 -0.00020
F26 -0.00038 -0.00143 -0.00299
F27 0.00380 -0.00136 -0.00545
F28 -0.00199 -0.00037 -0.00306
F29 0.00065 -0.00385 0.00397
F30 -0.00148 -0.00520 0.00511
F31 -0.00206 -0.00356 0.00543
F32 -0.01962 -0.05453 0.15086
F33 -0.00130 -0.00303 0.00516
F34 -0.00099 0.00176 0.00049
F35 -0.00183 -0.00286 -0.00075
F36 -0.00415 0.00157 -0.00632
F37 0.00550 -0.00391 -0.01329
F38 0.00294 0.00140 -0.00369
F39 -0.00113 -0.00266 0.00790
F40 0.00099 -0.00351 -0.00460
V1 -0.00051 -0.00439 0.01704
V2 -0.00182 0.00277 0.02636
Co1 0.00089 0.01120 -0.04354
Co2 -0.00734 0.00735 0.05360
Co3 0.04543 -0.00033 0.04057
Co4 -0.04292 -0.02412 -0.40579
Co5 -0.00029 -0.01110 0.00160
Co6 -0.00273 0.01352 -0.04034
Co7 -0.00051 0.00085 -0.00037
Co8 -0.00596 0.02433 0.01023
Co9 0.00279 0.00843 -0.01594
Co10 0.00312 0.01419 0.01006

Co4 moved by -0.00156 -0.00264 -0.01468; energy -89503.855057
F1 0.00075 -0.01736 -0.02449
F2 0.01491 -0.03924 -0.03221
F3 0.00874 -0.01650 -0.02249
F4 0.00654 -0.00639 0.00313
F5 0.00506 0.00717 0.00668
F6 -0.00179 -0.00269 0.00600
F7 -0.00044 -0.00072 0.00148
F8 0.00033 0.00065 0.00272
F9 0.00243 -0.00684 -0.01972
F10 0.00163 0.00519 0.00482
F11 -0.01988 -0.00694 -0.03016
F12 0.00241 -0.00267 0.00915
F13 -0.05022 -0.02296 -0.02769
F14 -0.00492 0.00624 0.00385
F15 -0.00667 -0.00594 0.00553
F16 0.00173 0.00118 0.00593
F17 0.00070 -0.00134 0.00270
F18 0.00306 -0.00154 0.01002
F19 0.01712 0.05799 -0.11243
F20 -0.00253 0.00772 0.00531
F21 -0.00157 0.00211 -0.00475
F22 -0.00310 0.00188 -0.00714
F23 -0.00300 0.00396 -0.00361
F24 -0.00171 0.00352 0.00172
F25 -0.00100 -0.00318 -0.00004
F26 0.00006 0.00133 0.00308
F27 -0.00566 0.00201 0.00728
F28 0.00275 0.00124 0.00451
F29 -0.00036 0.00392 -0.00361
F30 0.00313 0.00954 -0.00825
F31 0.00288 0.00479 -0.00458
F32 0.02032 0.04846 -0.13942
F33 0.00149 0.00410 -0.00533
F34 0.00025 -0.00178 -0.00050
F35 0.00188 0.00291 0.00095
F36 0.00322 -0.00078 0.00550
F37 -0.00545 0.00370 0.01417
F38 -0.00279 -0.00098 0.00366
F39 0.00055 0.00276 -0.00783
F40 -0.00121 0.00367 0.00478
V1 0.00040 0.00204 -0.01854
V2 0.00279 -0.00387 -0.02981
Co1 -0.00095 -0.01150 0.04393
Co2 0.00748 -0.00619 -0.05564
Co3 -0.04265 -0.00120 -0.04000
Co4 0.04057 0.02474 0.40086
Co5 -0.00145 0.01257 -0.00012
Co6 0.00352 -0.01268 0.04484
Co7 0.00107 -0.00068 -0.00008
Co8 0.00608 -0.02566 -0.01092
Co9 -0.00398 -0.01172 0.01697
Co10 -0.00255 -0.01400 -0.01030

Co5 moved by 0.01500 0.00000 -0.00001; energy -89503.855778
F1 0.00066 -0.00024 0.00141
F2 -0.00032 -0.00003 0.00027
F3 -0.00030 -0.00038 -0.00077
F4 0.03724 -0.06362 -0.02645
F5 -0.00450 -0.00061 -0.00073
F6 0.01414 0.00770 -0.00924
F7 -0.00100 -0.00111 -0.00024
F8 0.00054 -0.00103 0.00016
F9 0.01419 0.00624 -0.00488
F10 -0.00042 -0.00070 0.00077
F11 -0.00044 -0.00057 0.00080
F12 -0.00020 -0.00010 0.00051
F13 -0.00003 -0.00024 -0.00027
F14 0.00312 -0.00485 0.00015
F15 0.04483 0.00892 0.02548
F16 -0.00652 -0.00080 0.00214
F17 -0.00125 -0.00103 0.00212
F18 0.00131 0.00011 0.00128
F19 -0.00396 0.00076 0.00101
F20 -0.00023 -0.00054 -0.00005
F21 -0.00031 0.00061 -0.00003
F22 -0.00262 0.00096 0.00107
F23 0.00004 0.00068 -0.00005
F24 0.00306 -0.00454 0.00037
F25 0.05455 0.01548 0.03205
F26 0.00099 -0.00068 -0.00048
F27 -0.00057 0.00007 0.00072
F28 0.00014 0.00047 0.00245
F29 0.00043 0.00068 0.00055
F30 0.00057 0.00214 -0.00134
F31 0.00001 0.00069 0.00028
F32 0.00072 -0.00022 -0.00012
F33 0.00279 0.00156 -0.00099
F34 0.03808 -0.05644 -0.02837
F35 -0.00432 -0.00042 0.00021
F36 -0.00039 0.00044 -0.00057
F37 -0.00181 -0.00382 -0.00331
F38 -0.00027 -0.00010 0.00102
F39 -0.00264 -0.00159 -0.00426
F40 -0.00009 0.00034 0.00054
V1 0.00552 0.00512 -0.01059
V2 -0.00240 0.00166 -0.00007
Co1 0.00005 -0.00026 -0.00063
Co2 0.06031 0.01932 -0.00594
Co3 0.00114 -0.00027 -0.00093
Co4 0.00020 0.00075 0.00075
Co5 -0.30510 0.05362 0.03046
Co6 -0.00254 -0.00140 -0.00558
Co7 0.06050 0.01998 -0.00530
Co8 -0.00017 -0.00088 -0.00142
Co9 0.00107 -0.00300 0.00272
Co10 -0.00378 0.00121 0.00329

Co5 moved by -0.01500 0.00000 0.00001; energy -89503.855800
F1 -0.00080 0.00014 -0.00009
F2 -0.00006 0.00011 0.00025
F3 -0.00029 -0.00038 -0.00129
F4 -0.03459 0.05820 0.02510
F5 0.00382 0.00058 0.00127
F6 -0.01295 -0.00787 0.00940
F7 -0.00011 0.00131 -0.00047
F8 -0.00004 0.00046 0.00040
F9 -0.01405 -0.00692 0.00195
F10 -0.00037 -0.00051 0.00041
F11 0.00030 0.00057 0.00005
F12 -0.00009 0.00047 -0.00035
F13 -0.00020 0.00010 -0.00029
F14 -0.00273 0.00431 -0.00062
F15 -0.05184 -0.01299 -0.02745
F16 0.00685 0.00088 -0.00086
F17 0.00177 0.00146 -0.00109
F18 -0.00075 -0.00050 0.00054
F19 0.00379 -0.00143 -0.00081
F20 -0.00027 -0.00045 -0.00044
F21 -0.00060 0.00070 -0.00008
F22 0.00237 -0.00122 -0.00255
F23 -0.00101 0.00010 -0.00180
F24 -0.00286 0.00452 0.00036
F25 -0.04841 -0.01098 -0.02953
F26 -0.00130 0.00061 0.00059
F27 -0.00130 0.00059 0.00113
F28 0.00065 0.00040 -0.00100
F29 -0.00023 -0.00049 0.00014
F30 0.00108 0.00219 -0.00182
F31 0.00086 0.00062 0.00055
F32 0.00066 -0.00001 -0.00073
F33 -0.00256 -0.00047 0.00084
F34 -0.04054 0.06058 0.02978
F35 0.00443 0.00056 0.00001
F36 -0.00053 0.00035 -0.00023
F37 0.00191 0.00366 0.00416
F38 0.00048 0.00053 -0.00106
F39 0.00205 0.00171 0.00438
F40 -0.00013 -0.00018 -0.00040
V1 -0.00605 -0.00746 0.00908
V2 0.00336 -0.00281 -0.00341
Co1 0.00011 -0.00024 0.00119
Co2 -0.06061 -0.01883 0.00432
Co3 0.00105 -0.00118 0.00115
Co4 -0.00031 0.00027 -0.00029
Co5 0.30407 -0.05225 -0.03055
Co6 0.00317 0.00224 0.00964
Co7 -0.05963 -0.01931 0.00488
Co8 0.00042 -0.00061 0.00093
Co9 -0.00235 -0.00023 -0.00166
Co10 0.00440 -0.00086 -0.00366

Co5 moved by 0.00000 0.01500 0.00000; energy -89503.855332
F1 0.00025 0.00213 0.00309
F2 0.00248 -0.00441 0.00188
F3 -0.00027 -0.00162 -0.00083
F4 -0.05385 0.10573 0.03708
F5 -0.00740 -0.01647 0.00230
F6 0.00153 0.02473 -0.03284
F7 -0.00082 -0.00129 0.00218
F8 -0.00142 -0.00745 0.00027
F9 0.00347 0.02860 -0.01143
F10 -0.00032 -0.00036 0.00075
F11 -0.00003 -0.00028 0.00264
F12 -0.00021 -0.00099 0.00114
F13 -0.00205 -0.00410 0.00206
F14 0.00794 -0.01822 -0.00009
F15 0.03588 0.02742 0.01066
F16 0.00382 0.00143 0.01258
F17 -0.00469 0.01252 -0.00081
F18 0.00051 -0.00602 0.00197
F19 0.00029 -0.00175 0.01488
F20 -0.00058 0.00007 -0.00007
F21 0.00088 -0.00155 -0.00101
F22 -0.00404 0.00615 -0.00459
F23 0.00009 0.00285 0.00057
F24 0.00839 -0.01956 -0.00058
F25 0.03915 0.02724 0.01295
F26 -0.00185 -0.00489 -0.00428
F27 0.00125 -0.00122 -0.00109
F28 0.00193 0.00184 0.00569
F29 0.00016 -0.00584 -0.00183
F30 0.00117 0.00403 -0.00416
F31 -0.00187 -0.00180 -0.00107
F32 0.00152 -0.00119 0.00229
F33 0.00291 0.00696 -0.00454
F34 -0.06056 0.10384 0.04346
F35 -0.00749 -0.01744 0.00172
F36 -0.00142 0.00020 -0.00250
F37 0.00571 -0.00767 -0.01024
F38 -0.00381 -0.00004 0.00394
F39 0.00228 -0.00317 -0.01294
F40 0.00004 0.00126 0.00033
V1 0.01525 -0.01109 -0.03063
V2 -0.00205 0.01669 0.01135
Co1 -0.00021 0.01010 0.00039
Co2 -0.01939 0.04719 -0.01441
Co3 0.00034 0.00106 -0.00289
Co4 -0.00011 0.00657 -0.01297
Co5 0.05205 -0.36591 -0.02198
Co6 0.00317 -0.02288 -0.00822
Co7 -0.01731 0.04923 -0.00820
Co8 -0.00087 -0.00471 -0.00129
Co9 -0.00076 -0.00317 0.01411
Co10 0.00088 0.04728 0.00519

Co5 moved by 0.00000 -0.01500 0.00000; energy -89503.855304
F1 -0.00040 -0.00224 -0.00176
F2 -0.00284 0.00447 -0.00137
F3 -0.00032 0.00086 -0.00125
F4 0.06254 -0.11561 -0.04057
F5 0.00670 0.01644 -0.00181
F6 0.00023 -0.02504 0.03105
F7 -0.00035 0.00155 -0.00286
F8 0.00192 0.00685 0.00030
F9 -0.00369 -0.02925 0.00943
F10 -0.00048 -0.00085 0.00043
F11 -0.00009 0.00030 -0.00179
F12 -0.00008 0.00136 -0.00098
F13 0.00180 0.00395 -0.00265
F14 -0.00745 0.01769 -0.00035
F15 -0.03844 -0.02766 -0.01101
F16 -0.00349 -0.00122 -0.01138
F17 0.00516 -0.01207 0.00184
F18 0.00007 0.00564 -0.00010
F19 -0.00050 0.00099 -0.01460
F20 0.00009 -0.00106 -0.00042
F21 -0.00181 0.00287 0.00089
F22 0.00382 -0.00641 0.00312
F23 -0.00105 -0.00207 -0.00235
F24 -0.00827 0.01951 0.00129
F25 -0.03763 -0.02671 -0.01267
F26 0.00156 0.00481 0.00441
F27 -0.00312 0.00188 0.00294
F28 -0.00117 -0.00098 -0.00426
F29 0.00004 0.00599 0.00246
F30 0.00048 0.00031 0.00099
F31 0.00274 0.00311 0.00189
F32 -0.00014 0.00096 -0.00313
F33 -0.00273 -0.00589 0.00435
F34 0.05300 -0.09651 -0.03997
F35 0.00762 0.01755 -0.00152
F36 0.00051 0.00058 0.00172
F37 -0.00562 0.00741 0.01105
F38 0.00402 0.00048 -0.00400
F39 -0.00286 0.00331 0.01306
F40 -0.00026 -0.00110 -0.00018
V1 -0.01553 0.00861 0.02921
V2 0.00292 -0.01780 -0.01488
Co1 0.00036 -0.01059 0.00023
Co2 0.01949 -0.04597 0.01272
Co3 0.00184 -0.00251 0.00311
Co4 0.00003 -0.00547 0.01336
Co5 -0.05418 0.36877 0.02359
Co6 -0.00258 0.02380 0.01235
Co7 0.01783 -0.04923 0.00782
Co8 0.00110 0.00323 0.00079
Co9 -0.00049 -0.00010 -0.01304
Co10 -0.00027 -0.04692 -0.00556

Co5 moved by 0.00156 0.00264 0.01468; energy -89503.855840
F1 -0.00482 0.00311 -0.00562
F2 -0.00065 0.00069 0.00078
F3 0.00074 -0.00199 -0.00447
F4 -0.02160 0.04145 0.02873
F5 -0.00431 -0.00788 0.00462
F6 0.01006 -0.02560 0.08521
F7 0.00080 0.00886 -0.00287
F8 -0.00024 -0.00208 0.00090
F9 -0.00152 -0.02766 0.05107
F10 0.00003 0.00074 -0.00258
F11 0.00433 0.00663 -0.00582
F12 0.00043 0.00264 -0.00558
F13 -0.00031 0.00240 -0.00045
F14 0.00432 -0.00568 0.00423
F15 0.02788 0.00833 0.03023
F16 0.00735 0.00903 0.02278
F17 0.00442 0.00195 -0.00388
F18 0.00158 -0.00390 0.00716
F19 -0.00134 0.00487 0.01290
F20 -0.00083 0.00041 -0.00329
F21 0.00193 -0.00271 -0.00088
F22 0.00535 -0.00565 -0.00519
F23 -0.00388 -0.00092 -0.01190
F24 0.00394 -0.00550 0.00514
F25 0.03468 0.00897 0.03475
F26 -0.00344 -0.01048 -0.00322
F27 0.00134 -0.00088 -0.00188
F28 -0.00014 0.00038 -0.00581
F29 -0.00061 -0.00234 0.00641
F30 0.00216 0.00445 -0.00801
F31 -0.00080 -0.00224 -0.00032
F32 -0.00001 0.00096 -0.00383
F33 -0.00635 -0.00744 -0.00732
F34 -0.02813 0.04529 0.03169
F35 -0.00405 -0.00782 0.00559
F36 -0.00206 0.00035 -0.00323
F37 0.00065 -0.00343 0.00051
F38 0.00931 0.00379 -0.00549
F39 -0.00061 -0.00336 0.00264
F40 0.00026 -0.00205 -0.00692
V1 -0.04254 -0.02822 0.03597
V2 0.00119 0.01439 0.00509
Co1 -0.00136 0.00230 0.00048
Co2 -0.00194 0.02306 -0.03282
Co3 0.00084 -0.00435 0.01407
Co4 0.00088 -0.00757 0.00031
Co5 0.00605 -0.08159 -0.29077
Co6 -0.00562 0.00963 0.05619
Co7 -0.00165 0.02406 -0.04048
Co8 0.00257 -0.00236 0.01765
Co9 0.00222 0.01022 0.01059
Co10 0.00352 0.01476 -0.01310

Co5 moved by -0.00156 -0.00264 -0.01468; energy -89503.855815
F1 0.00464 -0.00317 0.00692
F2 0.00028 -0.00062 -0.00025
F3 -0.00133 0.00124 0.00243
F4 0.02375 -0.04343 -0.02842
F5 0.00365 0.00783 -0.00410
F6 -0.00701 0.02980 -0.09390
F7 -0.00195 -0.00865 0.00217
F8 0.00075 0.00151 -0.00037
F9 0.00063 0.02399 -0.04731
F10 -0.00082 -0.00193 0.00375
F11 -0.00443 -0.00658 0.00665
F12 -0.00071 -0.00227 0.00574
F13 0.00007 -0.00253 -0.00011
F14 -0.00390 0.00505 -0.00466
F15 -0.02943 -0.00863 -0.02978
F16 -0.00708 -0.00891 -0.02161
F17 -0.00398 -0.00151 0.00492
F18 -0.00105 0.00352 -0.00540
F19 0.00115 -0.00556 -0.01248
F20 0.00033 -0.00139 0.00280
F21 -0.00284 0.00400 0.00078
F22 -0.00553 0.00533 0.00371
F23 0.00290 0.00170 0.01006
F24 -0.00376 0.00554 -0.00443
F25 -0.03321 -0.00790 -0.03499
F26 0.00319 0.01057 0.00335
F27 -0.00319 0.00154 0.00371
F28 0.00087 0.00045 0.00721
F29 0.00081 0.00251 -0.00566
F30 -0.00051 -0.00013 0.00485
F31 0.00167 0.00353 0.00117
F32 0.00140 -0.00118 0.00300
F33 0.00650 0.00841 0.00708
F34 0.02642 -0.04449 -0.03237
F35 0.00416 0.00798 -0.00535
F36 0.00114 0.00045 0.00240
F37 -0.00052 0.00316 0.00019
F38 -0.00910 -0.00335 0.00542
F39 0.00004 0.00350 -0.00243
F40 -0.00049 0.00222 0.00708
V1 0.04238 0.02609 -0.03757
V2 -0.00036 -0.01567 -0.00838
Co1 0.00151 -0.00280 0.00001
Co2 0.00172 -0.02173 0.03115
Co3 0.00134 0.00287 -0.01385
Co4 -0.00095 0.00857 0.00001
Co5 -0.00894 0.08085 0.29333
Co6 0.00610 -0.00876 -0.05145
Co7 0.00231 -0.02412 0.03996
Co8 -0.00231 0.00085 -0.01812
Co9 -0.00343 -0.01335 -0.00960
Co10 -0.00291 -0.01437 0.01271

Co6 moved by 0.01500 0.00000 -0.00001; energy -89503.855830
F1 0.04135 -0.01223 0.01217
F2 -0.00182 -0.00018 0.00018
F3 0.00068 -0.00208 -0.00095
F4 0.00029 -0.00035 0.00025
F5 -0.00047 0.00001 0.00013
F6 0.00051 -0.00019 0.00005
F7 -0.00056 -0.00003 -0.00030
F8 0.00031 -0.00013 0.00031
F9 0.01343 -0.01095 -0.02181
F10 0.00427 0.00158 -0.00063
F11 0.01889 0.01276 -0.00184
F12 -0.00028 -0.00023 0.00123
F13 0.00125 0.00302 -0.00018
F14 0.00033 -0.00011 -0.00020
F15 0.00045 0.00009 0.00032
F16 0.00010 0.00002 0.00059
F17 0.00025 0.00012 0.00057
F18 0.00031 -0.00017 0.00098
F19 -0.00446 -0.00144 0.00139
F20 -0.00516 0.00090 -0.00030
F21 -0.00291 0.00070 -0.00029
F22 0.10725 -0.03435 0.03618
F23 0.01307 -0.00446 -0.00165
F24 0.00003 -0.00007 0.00036
F25 -0.00275 -0.00094 0.00079
F26 -0.00009 0.00013 0.00004
F27 -0.00102 0.00042 0.00100
F28 0.00032 0.00035 0.00073
F29 0.00074 -0.00065 -0.00013
F30 -0.00503 0.00114 0.00065
F31 0.00412 0.00533 0.00198
F32 -0.00439 0.00074 -0.00265
F33 0.03619 0.04723 -0.02499
F34 0.00229 -0.00125 -0.00194
F35 -0.00002 0.00006 -0.00002
F36 -0.00041 0.00046 -0.00040
F37 0.00001 -0.00005 0.00050
F38 -0.00010 0.00011 0.00018
F39 -0.00474 0.00138 -0.00142
F40 -0.00005 -0.00037 -0.00122
V1 0.00026 -0.00065 -0.00121
V2 0.00037 -0.00112 -0.00190
Co1 -0.00478 -0.00106 0.00403
Co2 0.00028 0.00059 0.00033
Co3 0.00174 0.00399 -0.01286
Co4 0.03626 -0.01047 -0.00493
Co5 -0.00375 0.00344 -0.00530
Co6 -0.29842 0.00777 -0.00477
Co7 0.00273 -0.00003 0.00235
Co8 0.00260 0.00861 0.02858
Co9 0.05032 -0.01752 -0.00358
Co10 0.00019 0.00015 -0.00040

Co6 moved by -0.01500 0.00000 0.00001; energy -89503.855792
F1 -0.03687 0.00954 -0.00864
F2 0.00141 0.00031 0.00034
F3 -0.00127 0.00132 -0.00112
F4 0.00121 -0.00110 -0.00060
F5 -0.00014 0.00002 0.00035
F6 0.00088 0.00013 -0.00063
F7 -0.00059 0.00023 -0.00040
F8 0.00018 -0.00046 0.00025
F9 -0.01415 0.01085 0.01911
F10 -0.00503 -0.00280 0.00176
F11 -0.01963 -0.01413 0.00354
F12 -0.00001 0.00060 -0.00108
F13 -0.00145 -0.00313 -0.00036
F14 0.00006 -0.00053 -0.00025
F15 -0.00098 0.00004 -0.00028
F16 0.00020 0.00017 0.00056
F17 0.00021 0.00040 0.00042
F18 0.00025 -0.00023 0.00085
F19 0.00429 0.00078 -0.00096
F20 0.00465 -0.00188 -0.00023
F21 0.00199 0.00059 0.00026
F22 -0.11834 0.03989 -0.04151
F23 -0.01366 0.00428 -0.00171
F24 0.00017 0.00010 0.00038
F25 0.00248 0.00128 -0.00099
F26 -0.00023 -0.00024 0.00003
F27 -0.00083 0.00024 0.00083
F28 0.00044 0.00051 0.00071
F29 -0.00054 0.00083 0.00087
F30 0.00664 0.00305 -0.00376
F31 -0.00332 -0.00414 -0.00118
F32 0.00573 -0.00096 0.00184
F33 -0.03442 -0.04286 0.02376
F34 -0.00313 0.00136 0.00198
F35 0.00008 -0.00001 0.00024
F36 -0.00052 0.00033 -0.00041
F37 0.00006 -0.00018 0.00033
F38 0.00026 0.00032 -0.00021
F39 0.00423 -0.00130 0.00147
F40 -0.00016 0.00055 0.00136
V1 -0.00040 -0.00174 -0.00023
V2 0.00056 0.00006 -0.00149
Co1 0.00497 0.00059 -0.00351
Co2 -0.00027 0.00057 -0.00201
Co3 0.00043 -0.00548 0.01312
Co4 -0.03626 0.01100 0.00526
Co5 0.00196 -0.00232 0.00716
Co6 0.30491 -0.01173 0.01189
Co7 -0.00215 0.00017 -0.00292
Co8 -0.00259 -0.00992 -0.02863
Co9 -0.05173 0.01485 0.00442
Co10 0.00042 0.00026 -0.00003

Co6 moved by 0.00000 0.01500 0.00000; energy -89503.855875
F1 -0.01942 0.03291 0.00119
F2 0.00413 -0.01066 -0.00068
F3 0.00197 -0.00946 -0.00362
F4 0.00169 -0.00010 -0.00286
F5 -0.00229 -0.00362 -0.00049
F6 0.00190 0.00151 -0.00262
F7 -0.00028 -0.00029 -0.00026
F8 0.00026 -0.00071 0.00042
F9 -0.00769 0.04382 0.03981
F10 0.00348 0.00616 0.00439
F11 0.01066 0.03807 -0.00801
F12 -0.00020 -0.00112 0.00317
F13 -0.00377 -0.01345 -0.00008
F14 0.00224 -0.00494 -0.00179
F15 -0.00059 0.00120 -0.00227
F16 0.00078 0.00103 0.00327
F17 0.00019 0.00098 0.00012
F18 0.00056 -0.00111 0.00143
F19 -0.00071 -0.00203 -0.00876
F20 -0.00536 0.00766 0.00389
F21 0.00642 -0.01331 -0.00092
F22 -0.05776 0.04127 -0.02004
F23 -0.01393 0.03494 0.04941
F24 0.00183 -0.00262 0.00138
F25 0.00338 0.00553 0.00363
F26 -0.00001 0.00006 -0.00032
F27 -0.00100 0.00051 0.00110
F28 0.00003 0.00017 -0.00011
F29 0.00022 -0.00585 0.00238
F30 0.00391 0.01177 -0.01442
F31 -0.00218 -0.01410 0.00164
F32 -0.00113 -0.00532 0.00605
F33 0.04380 0.09202 -0.04034
F34 -0.00487 0.00806 0.00446
F35 -0.00194 -0.00250 0.00161
F36 -0.00059 0.00070 -0.00078
F37 0.00092 -0.00108 -0.00170
F38 0.00036 0.00012 -0.00012
F39 -0.00447 -0.00638 0.01490
F40 -0.00092 0.00270 -0.00229
V1 -0.00171 -0.00151 0.00037
V2 -0.00039 -0.00050 -0.00069
Co1 -0.00253 0.03660 -0.00168
Co2 -0.00016 0.00637 0.00850
Co3 -0.00006 0.00715 -0.02711
Co4 0.01150 0.02675 0.00765
Co5 -0.00268 -0.02278 0.01465
Co6 0.00873 -0.29369 -0.02832
Co7 0.00144 -0.00119 -0.01584
Co8 0.01225 -0.03799 0.00025
Co9 0.01396 0.03653 0.01226
Co10 -0.00002 0.01171 -0.00178

Co6 moved by 0.00000 -0.01500 0.00000; energy -89503.855866
F1 0.02043 -0.03338 0.00077
F2 -0.00446 0.01070 0.00122
F3 -0.00253 0.00864 0.00147
F4 -0.00018 -0.00137 0.00250
F5 0.00165 0.00363 0.00099
F6 -0.00051 -0.00156 0.00204
F7 -0.00087 0.00049 -0.00044
F8 0.00023 0.00012 0.00014
F9 0.00801 -0.04417 -0.04510
F10 -0.00434 -0.00747 -0.00326
F11 -0.01346 -0.04209 0.01114
F12 -0.00008 0.00146 -0.00301
F13 0.00342 0.01337 -0.00048
F14 -0.00183 0.00431 0.00137
F15 0.00006 -0.00108 0.00232
F16 -0.00048 -0.00083 -0.00211
F17 0.00026 -0.00045 0.00087
F18 0.00001 0.00069 0.00044
F19 0.00055 0.00123 0.00919
F20 0.00497 -0.00873 -0.00440
F21 -0.00738 0.01459 0.00081
F22 0.05549 -0.04181 0.01815
F23 0.01284 -0.03492 -0.05003
F24 -0.00164 0.00266 -0.00063
F25 -0.00368 -0.00517 -0.00382
F26 -0.00031 -0.00019 0.00040
F27 -0.00087 0.00014 0.00074
F28 0.00074 0.00070 0.00156
F29 -0.00002 0.00598 -0.00157
F30 -0.00239 -0.00754 0.01133
F31 0.00293 0.01518 -0.00092
F32 0.00250 0.00505 -0.00692
F33 -0.03787 -0.08477 0.03734
F34 0.00407 -0.00793 -0.00438
F35 0.00202 0.00257 -0.00139
F36 -0.00032 0.00008 -0.00001
F37 -0.00086 0.00085 0.00255
F38 -0.00020 0.00031 0.00008
F39 0.00395 0.00661 -0.01494
F40 0.00071 -0.00252 0.00249
V1 0.00156 -0.00090 -0.00182
V2 0.00132 -0.00054 -0.00278
Co1 0.00274 -0.03694 0.00220
Co2 0.00015 -0.00515 -0.01018
Co3 0.00219 -0.00852 0.02756
Co4 -0.01167 -0.02560 -0.00728
Co5 0.00094 0.02390 -0.01287
Co6 -0.01031 0.29351 0.03427
Co7 -0.00088 0.00127 0.01529
Co8 -0.01226 0.03663 -0.00096
Co9 -0.01499 -0.03972 -0.01122
Co10 0.00064 -0.01130 0.00124

Co6 moved by 0.00156 0.00264 0.01468; energy -89503.854894
F1 0.01228 0.00496 0.03031
F2 -0.00004 -0.00015 0.00520
F3 -0.00183 0.00384 0.00476
F4 0.00775 -0.00703 -0.00657
F5 -0.00160 -0.00302 0.00041
F6 0.00599 0.00351 -0.01317
F7 -0.00055 0.00099 -0.00232
F8 0.00062 0.00055 -0.00170
F9 -0.01813 0.06699 0.11733
F10 0.00313 0.00989 -0.00390
F11 0.00267 -0.00427 0.02244
F12 0.00074 0.00358 -0.00335
F13 0.00167 -0.00250 0.00611
F14 0.00168 -0.00521 -0.00104
F15 -0.00622 -0.00542 -0.00400
F16 -0.00190 -0.00069 -0.00665
F17 0.00042 0.00057 -0.00221
F18 -0.00177 0.00111 -0.00530
F19 -0.00272 -0.00734 0.01546
F20 -0.00415 0.00833 -0.00267
F21 -0.00045 -0.00009 0.00468
F22 0.03039 -0.00816 0.02163
F23 -0.02503 0.06844 0.17162
F24 -0.00130 0.00228 0.00004
F25 0.00617 0.00859 -0.00264
F26 -0.00060 -0.00151 -0.00286
F27 0.00248 -0.00041 -0.00407
F28 -0.00291 -0.00118 -0.00465
F29 -0.00064 0.00073 0.00876
F30 -0.00679 -0.01033 0.01514
F31 0.00124 -0.00277 0.00575
F32 0.00255 0.00158 0.00453
F33 -0.00046 -0.00644 0.01876
F34 -0.00733 0.00991 -0.00458
F35 0.00131 0.00292 -0.00078
F36 -0.00422 0.00214 -0.00621
F37 0.00331 -0.00339 -0.00774
F38 0.00345 0.00113 -0.00415
F39 -0.00139 0.00134 0.00978
F40 -0.00273 -0.00187 -0.00993
V1 -0.00221 -0.00208 0.02230
V2 -0.00006 -0.00109 0.02185
Co1 0.00233 0.00222 -0.01660
Co2 0.00044 0.01516 0.00370
Co3 -0.00463 -0.02254 0.00060
Co4 0.00065 -0.00375 -0.03951
Co5 -0.00882 -0.01314 0.05866
Co6 -0.03909 -0.08040 -0.41763
Co7 0.00344 -0.01518 0.00353
Co8 0.04845 -0.01392 0.04036
Co9 0.00490 0.00040 -0.03922
Co10 -0.00050 0.00276 -0.00029

Co6 moved by -0.00156 -0.00264 -0.01468; energy -89503.854849
F1 -0.01181 -0.00533 -0.02916
F2 -0.00034 0.00022 -0.00474
F3 0.00125 -0.00461 -0.00680
F4 -0.00630 0.00560 0.00622
F5 0.00099 0.00308 0.00006
F6 -0.00463 -0.00362 0.01269
F7 -0.00060 -0.00082 0.00163
F8 -0.00012 -0.00113 0.00226
F9 0.02083 -0.07499 -0.13347
F10 -0.00391 -0.01097 0.00506
F11 -0.00292 0.00425 -0.02202
F12 -0.00103 -0.00322 0.00356
F13 -0.00196 0.00237 -0.00675
F14 -0.00131 0.00466 0.00059
F15 0.00580 0.00564 0.00410
F16 0.00219 0.00085 0.00779
F17 0.00003 -0.00007 0.00322
F18 0.00232 -0.00150 0.00712
F19 0.00259 0.00668 -0.01535
F20 0.00368 -0.00924 0.00221
F21 -0.00049 0.00143 -0.00474
F22 -0.03004 0.00820 -0.02210
F23 0.02326 -0.06109 -0.15673
F24 0.00150 -0.00225 0.00068
F25 -0.00656 -0.00839 0.00242
F26 0.00029 0.00142 0.00295
F27 -0.00434 0.00107 0.00591
F28 0.00367 0.00204 0.00610
F29 0.00084 -0.00052 -0.00813
F30 0.00834 0.01455 -0.01809
F31 -0.00035 0.00406 -0.00488
F32 -0.00119 -0.00184 -0.00522
F33 0.00000 0.00682 -0.01823
F34 0.00660 -0.00999 0.00469
F35 -0.00125 -0.00287 0.00099
F36 0.00329 -0.00134 0.00538
F37 -0.00325 0.00318 0.00858
F38 -0.00331 -0.00071 0.00412
F39 0.00086 -0.00120 -0.00982
F40 0.00250 0.00206 0.01013
V1 0.00213 -0.00024 -0.02381
V2 0.00101 -0.00003 -0.02527
Co1 -0.00216 -0.00270 0.01718
Co2 -0.00050 -0.01417 -0.00529
Co3 0.00673 0.02099 -0.00067
Co4 -0.00052 0.00498 0.04018
Co5 0.00725 0.01455 -0.05771
Co6 0.03659 0.08286 0.41760
Co7 -0.00290 0.01542 -0.00392
Co8 -0.04756 0.01221 -0.04044
Co9 -0.00633 -0.00386 0.03997
Co10 0.00113 -0.00246 -0.00004

Co7 moved by 0.01500 0.00000 -0.00001; energy -89503.855866
F1 -0.00019 -0.00011 0.00079
F2 -0.00006 0.00005 0.00022
F3 -0.00043 -0.00009 -0.00072
F4 -0.00321 -0.00008 -0.00140
F5 0.00279 0.00439 0.00035
F6 -0.00452 -0.00198 0.00129
F7 0.00012 -0.00250 -0.00165
F8 -0.00053 -0.00292 0.00183
F9 -0.00297 0.00212 -0.00541
F10 -0.00042 -0.00064 0.00075
F11 0.00002 0.00006 0.00047
F12 -0.00014 0.00013 0.00037
F13 -0.00023 -0.00003 -0.00030
F14 -0.00405 0.00047 -0.00048
F15 0.00279 0.00485 0.00031
F16 0.01563 -0.00463 -0.00043
F17 -0.00008 0.00008 0.00055
F18 -0.00392 0.00193 -0.00266
F19 0.00029 -0.00115 0.00044
F20 -0.00020 -0.00053 -0.00010
F21 -0.00076 0.00092 -0.00001
F22 0.00193 -0.00053 -0.00211
F23 -0.00068 0.00021 -0.00076
F24 0.04588 -0.01263 0.02390
F25 0.03161 0.05577 -0.02581
F26 -0.00050 -0.00038 -0.00018
F27 -0.00147 0.00038 0.00115
F28 0.00180 0.00069 0.00126
F29 -0.00435 -0.00063 0.00143
F30 0.00084 0.00182 -0.00081
F31 0.00148 0.00095 0.00115
F32 0.00080 -0.00013 -0.00016
F33 -0.00253 -0.00058 0.00152
F34 0.04842 -0.01266 0.02489
F35 0.04163 0.06711 -0.02473
F36 -0.00048 0.00020 -0.00012
F37 0.00029 -0.00089 0.00048
F38 0.00005 0.00022 -0.00037
F39 0.01311 -0.00699 -0.00562
F40 -0.00017 0.00014 0.00043
V1 -0.00376 0.00208 0.00216
V2 0.00411 0.00281 -0.00238
Co1 0.00032 -0.00057 0.00102
Co2 -0.00411 0.00000 0.00298
Co3 0.00105 -0.00085 -0.00054
Co4 -0.00017 0.00085 -0.00069
Co5 0.05937 -0.01718 -0.00449
Co6 0.00273 0.00164 0.00495
Co7 -0.29469 -0.06256 0.01876
Co8 0.00027 -0.00044 -0.00115
Co9 -0.00290 -0.00068 -0.00512
Co10 0.06019 -0.01746 -0.00528

Co7 moved by -0.01500 0.00000 0.00001; energy -89503.855860
F1 0.00001 0.00003 0.00052
F2 -0.00030 0.00002 0.00031
F3 -0.00017 -0.00065 -0.00135
F4 0.00468 -0.00139 0.00104
F5 -0.00339 -0.00439 0.00012
F6 0.00581 0.00196 -0.00169
F7 -0.00131 0.00276 0.00099
F8 0.00102 0.00232 -0.00126
F9 0.00284 -0.00292 0.00269
F10 -0.00037 -0.00056 0.00042
F11 -0.00013 -0.00003 0.00036
F12 -0.00015 0.00024 -0.00021
F13 -0.00001 -0.00012 -0.00027
F14 0.00441 -0.00100 0.00005
F15 -0.00325 -0.00460 -0.00022
F16 -0.01561 0.00527 0.00241
F17 0.00050 0.00043 0.00043
F18 0.00451 -0.00235 0.00447
F19 -0.00047 0.00041 -0.00011
F20 -0.00029 -0.00045 -0.00039
F21 -0.00020 0.00041 -0.00010
F22 -0.00209 0.00023 0.00063
F23 -0.00030 0.00056 -0.00112
F24 -0.05201 0.01704 -0.02528
F25 -0.03311 -0.05918 0.02687
F26 0.00018 0.00027 0.00026
F27 -0.00039 0.00028 0.00069
F28 -0.00107 0.00016 0.00018
F29 0.00458 0.00070 -0.00083
F30 0.00082 0.00251 -0.00234
F31 -0.00056 0.00037 -0.00030
F32 0.00059 -0.00010 -0.00069
F33 0.00267 0.00162 -0.00171
F34 -0.04277 0.00858 -0.02301
F35 -0.03982 -0.06264 0.02367
F36 -0.00044 0.00059 -0.00069
F37 -0.00023 0.00066 0.00035
F38 0.00008 0.00019 0.00032
F39 -0.01364 0.00672 0.00518
F40 -0.00005 0.00002 -0.00030
V1 0.00400 -0.00448 -0.00358
V2 -0.00317 -0.00388 -0.00104
Co1 -0.00019 0.00007 -0.00038
Co2 0.00410 0.00108 -0.00456
Co3 0.00113 -0.00062 0.00077
Co4 0.00009 0.00019 0.00103
Co5 -0.06075 0.01797 0.00596
Co6 -0.00216 -0.00069 -0.00058
Co7 0.29468 0.06152 -0.01924
Co8 0.00000 -0.00105 0.00068
Co9 0.00167 -0.00243 0.00598
Co10 -0.05998 0.01840 0.00484

Co7 moved by 0.00000 0.01500 0.00000; energy -89503.855211
F1 0.00130 -0.00163 0.00194
F2 0.00256 -0.00485 -0.00132
F3 -0.00008 -0.00244 -0.00411
F4 0.00866 -0.01842 -0.00157
F5 -0.00820 -0.01817 0.00094
F6 0.00162 0.00136 -0.01196
F7 -0.00475 0.00969 -0.00070
F8 -0.00076 -0.00434 0.00417
F9 -0.00249 -0.00465 0.01166
F10 -0.00069 -0.00133 0.00107
F11 -0.00138 -0.00269 0.00163
F12 0.00000 0.00075 -0.00042
F13 -0.00226 -0.00423 -0.00104
F14 0.00721 -0.01659 -0.00170
F15 -0.00902 -0.01922 0.00071
F16 -0.01224 0.02697 0.03229
F17 0.00046 -0.00096 -0.00230
F18 0.00304 -0.00787 0.01292
F19 -0.00008 -0.00650 0.00351
F20 0.00013 -0.00109 0.00015
F21 -0.00169 0.00197 -0.00266
F22 -0.00196 0.00534 0.00492
F23 0.00033 0.00093 0.00166
F24 -0.04056 0.02800 -0.01131
F25 0.05076 0.10179 -0.03719
F26 -0.00177 -0.00704 -0.00029
F27 -0.00192 0.00000 0.00305
F28 -0.00336 -0.00033 -0.00393
F29 -0.00003 -0.00270 -0.01485
F30 0.00048 0.00426 -0.00340
F31 -0.00110 0.00171 -0.00305
F32 0.00058 -0.00134 -0.00093
F33 0.00504 0.00735 0.00569
F34 -0.03537 0.02591 -0.00994
F35 0.06729 0.11776 -0.04000
F36 0.00198 -0.00139 0.00186
F37 0.00098 -0.00619 0.00024
F38 0.00237 0.00110 -0.00482
F39 -0.00486 0.03139 0.02096
F40 0.00001 -0.00078 -0.00024
V1 0.01149 -0.00821 0.03052
V2 -0.00258 0.01678 -0.01589
Co1 0.00070 0.00614 0.01366
Co2 -0.00109 0.04755 -0.00782
Co3 0.00066 0.00147 0.00062
Co4 -0.00006 0.01173 -0.00101
Co5 0.01875 0.04995 0.01444
Co6 0.00018 -0.00072 -0.01322
Co7 -0.06226 -0.38178 0.00446
Co8 -0.00131 0.00001 -0.00129
Co9 -0.00325 -0.02316 0.01213
Co10 0.01850 0.04875 0.01172

Co7 moved by 0.00000 -0.01500 0.00000; energy -89503.855211
F1 -0.00147 0.00153 -0.00065
F2 -0.00294 0.00493 0.00182
F3 -0.00052 0.00170 0.00205
F4 -0.00717 0.01697 0.00126
F5 0.00767 0.01813 -0.00045
F6 -0.00028 -0.00149 0.01153
F7 0.00356 -0.00944 -0.00001
F8 0.00124 0.00373 -0.00356
F9 0.00238 0.00378 -0.01439
F10 -0.00011 0.00013 0.00011
F11 0.00126 0.00272 -0.00081
F12 -0.00029 -0.00038 0.00058
F13 0.00203 0.00410 0.00046
F14 -0.00689 0.01604 0.00124
F15 0.00846 0.01946 -0.00065
F16 0.01260 -0.02642 -0.03274
F17 0.00001 0.00139 0.00332
F18 -0.00247 0.00748 -0.01108
F19 -0.00010 0.00578 -0.00325
F20 -0.00061 0.00010 -0.00064
F21 0.00071 -0.00061 0.00255
F22 0.00177 -0.00568 -0.00642
F23 -0.00132 -0.00017 -0.00355
F24 0.03867 -0.02763 0.01158
F25 -0.05787 -0.10950 0.04042
F26 0.00144 0.00693 0.00038
F27 0.00004 0.00066 -0.00119
F28 0.00406 0.00117 0.00533
F29 0.00021 0.00288 0.01546
F30 0.00114 -0.00001 0.00033
F31 0.00198 -0.00040 0.00388
F32 0.00080 0.00111 0.00007
F33 -0.00484 -0.00632 -0.00586
F34 0.03658 -0.02623 0.01035
F35 -0.05975 -0.10940 0.03675
F36 -0.00290 0.00218 -0.00265
F37 -0.00094 0.00595 0.00065
F38 -0.00222 -0.00068 0.00472
F39 0.00396 -0.03176 -0.01988
F40 -0.00024 0.00094 0.00039
V1 -0.01132 0.00607 -0.03180
V2 0.00357 -0.01782 0.01233
Co1 -0.00052 -0.00671 -0.01303
Co2 0.00109 -0.04643 0.00623
Co3 0.00154 -0.00294 -0.00038
Co4 -0.00004 -0.01070 0.00145
Co5 -0.02059 -0.04851 -0.01296
Co6 0.00039 0.00173 0.01758
Co7 0.06236 0.38152 -0.00428
Co8 0.00159 -0.00145 0.00083
Co9 0.00202 0.02005 -0.01128
Co10 -0.01776 -0.04842 -0.01217

Co7 moved by 0.00156 0.00264 0.01468; energy -89503.855730
F1 -0.00120 0.00183 -0.00187
F2 0.00063 -0.00499 -0.00042
F3 0.00152 -0.00530 -0.00699
F4 0.00001 0.00018 0.00375
F5 0.00044 -0.00112 0.00464
F6 -0.00925 -0.00978 0.01489
F7 -0.00609 0.00203 -0.00487
F8 0.00258 0.00670 -0.00023
F9 -0.00162 0.00163 0.00772
F10 0.00001 0.00031 -0.00190
F11 0.00069 0.00217 -0.00235
F12 0.00049 0.00270 -0.00594
F13 -0.00146 -0.00276 0.00019
F14 -0.00071 0.00105 0.00369
F15 0.00050 -0.00185 0.00495
F16 -0.02172 0.03475 0.08800
F17 -0.00114 -0.01012 -0.00250
F18 0.00071 -0.00002 0.00502
F19 -0.00080 0.00025 0.00719
F20 -0.00090 0.00039 -0.00265
F21 0.00601 -0.00535 -0.00396
F22 -0.00632 0.00969 -0.00436
F23 -0.00209 0.00196 -0.00658
F24 0.01392 -0.00012 0.02675
F25 -0.00273 -0.00236 0.01699
F26 -0.00035 -0.00108 0.00044
F27 0.00025 0.00052 -0.00084
F28 -0.00988 -0.00420 -0.00835
F29 -0.00174 -0.00507 0.01097
F30 0.00129 0.00691 -0.01217
F31 -0.00907 -0.00563 -0.00733
F32 -0.00017 -0.00055 -0.00386
F33 0.00922 0.01007 -0.00007
F34 0.01230 0.00217 0.02722
F35 -0.00100 -0.00384 0.01147
F36 -0.00163 0.00109 -0.00229
F37 -0.00142 0.00136 0.00541
F38 0.00168 -0.00004 -0.00929
F39 -0.00405 0.04952 0.08821
F40 0.00051 -0.00192 -0.00631
V1 0.04653 0.02662 0.05651
V2 -0.00107 -0.00774 -0.00025
Co1 0.00102 0.01441 0.00351
Co2 0.00272 0.00381 -0.01595
Co3 0.00047 -0.00103 0.01304
Co4 -0.00027 0.00358 -0.00048
Co5 0.00394 -0.00017 -0.03553
Co6 0.00310 -0.01495 0.00589
Co7 -0.02215 -0.06891 -0.30420
Co8 -0.00037 -0.00480 0.01479
Co9 -0.00640 -0.01709 0.05918
Co10 0.00501 -0.00490 -0.02892

Co7 moved by -0.00156 -0.00264 -0.01468; energy -89503.855732
F1 0.00101 -0.00191 0.00318
F2 -0.00097 0.00498 0.00095
F3 -0.00211 0.00451 0.00492
F4 0.00146 -0.00168 -0.00412
F5 -0.00102 0.00118 -0.00413
F6 0.01070 0.00980 -0.01553
F7 0.00498 -0.00176 0.00426
F8 -0.00212 -0.00737 0.00078
F9 0.00150 -0.00248 -0.01027
F10 -0.00081 -0.00154 0.00307
F11 -0.00080 -0.00214 0.00319
F12 -0.00077 -0.00235 0.00611
F13 0.00120 0.00258 -0.00074
F14 0.00106 -0.00157 -0.00411
F15 -0.00101 0.00201 -0.00493
F16 0.02240 -0.03990 -0.09854
F17 0.00161 0.01064 0.00353
F18 -0.00018 -0.00033 -0.00331
F19 0.00061 -0.00102 -0.00676
F20 0.00043 -0.00140 0.00216
F21 -0.00695 0.00666 0.00384
F22 0.00608 -0.00984 0.00288
F23 0.00109 -0.00117 0.00468
F24 -0.01369 0.00045 -0.02568
F25 0.00294 0.00347 -0.01801
F26 0.00004 0.00098 -0.00038
F27 -0.00210 0.00012 0.00266
F28 0.01061 0.00505 0.00975
F29 0.00191 0.00517 -0.01014
F30 0.00022 -0.00285 0.00928
F31 0.00967 0.00677 0.00803
F32 0.00156 0.00031 0.00302
F33 -0.00879 -0.00882 0.00003
F34 -0.01297 -0.00224 -0.02757
F35 0.00019 0.00268 -0.01051
F36 0.00068 -0.00030 0.00146
F37 0.00150 -0.00159 -0.00463
F38 -0.00148 0.00050 0.00923
F39 0.00226 -0.04484 -0.07723
F40 -0.00074 0.00209 0.00647
V1 -0.04684 -0.02932 -0.05847
V2 0.00206 0.00671 -0.00301
Co1 -0.00075 -0.01470 -0.00300
Co2 -0.00274 -0.00272 0.01436
Co3 0.00171 -0.00038 -0.01281
Co4 0.00017 -0.00245 0.00074
Co5 -0.00544 0.00189 0.03732
Co6 -0.00253 0.01572 -0.00165
Co7 0.02385 0.07023 0.30426
Co8 0.00070 0.00338 -0.01528
Co9 0.00518 0.01389 -0.05768
Co10 -0.00451 0.00492 0.02826

Co8 moved by 0.01500 0.00000 -0.00001; energy -89503.855989
F1 0.01577 -0.00395 0.00350
F2 -0.00015 -0.00060 0.00061
F3 -0.00157 -0.00051 -0.00038
F4 0.00120 -0.00113 -0.00048
F5 -0.00044 -0.00025 0.00036
F6 0.00095 0.00019 -0.00084
F7 -0.00066 0.00047 -0.00044
F8 0.00027 -0.00049 0.00027
F9 0.00030 -0.00274 -0.00744
F10 0.02118 0.02868 -0.00361
F11 -0.00765 -0.00537 0.00407
F12 -0.00459 0.00351 -0.00192
F13 -0.00016 -0.00082 0.00032
F14 0.00032 -0.00067 -0.00017
F15 -0.00067 -0.00030 -0.00012
F16 0.00015 0.00023 0.00054
F17 0.00016 0.00032 0.00037
F18 0.00029 -0.00030 0.00087
F19 -0.00014 -0.00083 0.00117
F20 0.09660 -0.03171 0.01813
F21 0.00179 -0.00182 0.00144
F22 -0.00838 0.00466 -0.00148
F23 0.05618 -0.02202 0.00319
F24 0.00006 0.00016 0.00047
F25 0.00032 0.00079 -0.00034
F26 -0.00026 -0.00070 0.00014
F27 0.00094 -0.00018 -0.00016
F28 0.00054 0.00057 0.00064
F29 -0.00006 0.00025 0.00156
F30 0.03184 0.02350 -0.00241
F31 -0.00370 -0.00044 -0.00061
F32 0.00225 0.00187 0.00373
F33 0.00922 0.00779 0.00103
F34 -0.00083 0.00064 -0.00014
F35 0.00005 0.00015 0.00017
F36 -0.00050 -0.00007 0.00054
F37 0.00012 -0.00027 0.00025
F38 0.00012 0.00038 -0.00017
F39 0.00027 0.00089 0.00232
F40 0.01477 -0.02935 -0.05451
V1 -0.00022 -0.00197 0.00007
V2 -0.00165 0.00200 -0.00300
Co1 -0.00033 0.00132 -0.00138
Co2 0.00006 0.00152 -0.00109
Co3 0.05066 -0.01877 -0.00527
Co4 0.00037 0.00161 -0.00627
Co5 -0.00114 -0.00030 0.00341
Co6 0.00302 0.01269 0.04840
Co7 0.00041 -0.00138 -0.00056
Co8 -0.27876 0.02744 0.01888
Co9 0.00138 0.00479 -0.02289
Co10 0.00029 0.00055 -0.00082

Co8 moved by -0.01500 0.00000 0.00001; energy -89503.856007
F1 -0.01594 0.00382 -0.00217
F2 -0.00021 0.00067 -0.00008
F3 0.00097 -0.00026 -0.00170
F4 0.00022 -0.00027 0.00018
F5 -0.00018 0.00029 0.00012
F6 0.00041 -0.00028 0.00034
F7 -0.00049 -0.00027 -0.00026
F8 0.00023 -0.00010 0.00028
F9 -0.00038 0.00191 0.00469
F10 -0.02360 -0.03288 0.00542
F11 0.00757 0.00555 -0.00313
F12 0.00422 -0.00314 0.00212
F13 -0.00009 0.00067 -0.00088
F14 0.00006 0.00007 -0.00028
F15 0.00021 0.00047 0.00019
F16 0.00016 -0.00004 0.00063
F17 0.00029 0.00019 0.00063
F18 0.00027 -0.00010 0.00097
F19 -0.00002 0.00008 -0.00084
F20 -0.08783 0.02529 -0.01697
F21 -0.00273 0.00313 -0.00154
F22 0.00820 -0.00498 0.00009
F23 -0.06250 0.02487 -0.00823
F24 0.00014 -0.00013 0.00026
F25 -0.00065 -0.00050 0.00012
F26 -0.00007 0.00056 -0.00006
F27 -0.00280 0.00082 0.00199
F28 0.00026 0.00032 0.00085
F29 0.00026 -0.00006 -0.00085
F30 -0.02964 -0.01728 -0.00153
F31 0.00453 0.00170 0.00141
F32 -0.00085 -0.00205 -0.00450
F33 -0.00906 -0.00678 -0.00112
F34 0.00009 -0.00065 0.00014
F35 0.00001 -0.00010 0.00004
F36 -0.00048 0.00086 -0.00139
F37 -0.00006 0.00005 0.00059
F38 0.00003 0.00005 0.00015
F39 -0.00082 -0.00074 -0.00231
F40 -0.01392 0.02890 0.05295
V1 0.00007 -0.00043 -0.00162
V2 0.00267 -0.00302 -0.00042
Co1 0.00052 -0.00178 0.00190
Co2 -0.00006 -0.00043 -0.00050
Co3 -0.04795 0.01667 0.00554
Co4 -0.00067 -0.00048 0.00652
Co5 -0.00056 0.00167 -0.00197
Co6 -0.00221 -0.01185 -0.04463
Co7 0.00014 0.00153 0.00006
Co8 0.27454 -0.02332 -0.01565
Co9 -0.00265 -0.00801 0.02400
Co10 0.00033 -0.00019 0.00041

Co8 moved by 0.00000 0.01500 0.00000; energy -89503.855586
F1 -0.00799 0.01347 -0.00785
F2 0.00214 -0.00480 -0.00206
F3 0.00392 -0.01429 -0.01224
F4 -0.00041 0.00085 -0.00021
F5 -0.00094 -0.00093 0.00008
F6 0.00115 0.00028 -0.00128
F7 0.00044 -0.00337 -0.00045
F8 0.00029 -0.00002 0.00131
F9 -0.00082 0.00357 0.00004
F10 0.02691 0.08220 -0.02035
F11 0.00222 0.00767 -0.00956
F12 -0.00298 -0.00721 0.00568
F13 -0.00320 -0.00471 -0.00264
F14 0.00077 -0.00116 -0.00048
F15 0.00095 0.00167 -0.00033
F16 -0.00019 -0.00041 0.00009
F17 0.00022 0.00002 -0.00012
F18 0.00127 -0.00094 0.00381
F19 0.00081 0.00033 -0.00691
F20 -0.05083 0.04351 -0.01199
F21 0.00713 -0.01107 0.00369
F22 -0.00476 0.00720 0.00394
F23 -0.01660 0.03058 -0.00345
F24 0.00120 -0.00152 0.00078
F25 0.00029 0.00108 0.00060
F26 0.00145 0.00472 0.00028
F27 -0.00534 0.00325 0.00681
F28 -0.00257 -0.00162 -0.00327
F29 -0.00021 -0.00176 0.00127
F30 0.02316 0.04479 -0.00798
F31 -0.00847 -0.01034 0.00119
F32 0.00035 -0.00416 -0.01122
F33 0.00563 0.00518 0.00558
F34 -0.00083 0.00086 0.00078
F35 -0.00116 -0.00166 0.00081
F36 0.00102 0.00200 0.00164
F37 -0.00087 0.00092 0.00251
F38 -0.00021 -0.00091 -0.00006
F39 -0.00002 -0.00108 0.00721
F40 -0.02862 0.09775 0.15792
V1 0.00245 0.00706 0.00559
V2 0.00183 -0.01143 -0.01416
Co1 -0.00243 0.02292 0.00390
Co2 -0.00011 -0.00032 0.00174
Co3 0.01690 0.03550 0.01238
Co4 -0.00513 0.00879 0.02464
Co5 -0.00099 -0.00329 -0.00015
Co6 0.00959 -0.03682 -0.00531
Co7 0.00058 0.00081 -0.00454
Co8 0.02619 -0.33043 -0.08222
Co9 0.00645 0.02271 -0.04336
Co10 0.00037 0.00455 -0.00210

Co8 moved by 0.00000 -0.01500 0.00000; energy -89503.855594
F1 0.00788 -0.01391 0.00872
F2 -0.00248 0.00484 0.00262
F3 -0.00451 0.01358 0.01027
F4 0.00183 -0.00225 -0.00011
F5 0.00033 0.00098 0.00040
F6 0.00022 -0.00035 0.00072
F7 -0.00159 0.00356 -0.00027
F8 0.00020 -0.00059 -0.00076
F9 0.00073 -0.00444 -0.00285
F10 -0.03304 -0.09058 0.02327
F11 -0.00233 -0.00769 0.01046
F12 0.00266 0.00753 -0.00548
F13 0.00296 0.00454 0.00211
F14 -0.00039 0.00056 0.00003
F15 -0.00142 -0.00150 0.00039
F16 0.00048 0.00058 0.00102
F17 0.00023 0.00051 0.00110
F18 -0.00071 0.00054 -0.00198
F19 -0.00098 -0.00110 0.00725
F20 0.05276 -0.04481 0.01202
F21 -0.00813 0.01242 -0.00374
F22 0.00448 -0.00745 -0.00538
F23 0.01504 -0.02979 0.00120
F24 -0.00100 0.00155 -0.00006
F25 -0.00062 -0.00079 -0.00084
F26 -0.00177 -0.00484 -0.00021
F27 0.00350 -0.00262 -0.00504
F28 0.00329 0.00246 0.00467
F29 0.00042 0.00193 -0.00058
F30 -0.01874 -0.03630 0.00175
F31 0.00927 0.01164 -0.00037
F32 0.00093 0.00395 0.01053
F33 -0.00531 -0.00402 -0.00563
F34 0.00009 -0.00087 -0.00079
F35 0.00123 0.00171 -0.00061
F36 -0.00193 -0.00122 -0.00247
F37 0.00093 -0.00115 -0.00168
F38 0.00038 0.00134 0.00001
F39 -0.00050 0.00126 -0.00732
F40 0.02708 -0.09699 -0.15136
V1 -0.00254 -0.00943 -0.00693
V2 -0.00091 0.01042 0.01078
Co1 0.00262 -0.02343 -0.00349
Co2 0.00011 0.00142 -0.00332
Co3 -0.01471 -0.03698 -0.01218
Co4 0.00501 -0.00757 -0.02455
Co5 -0.00072 0.00466 0.00168
Co6 -0.00891 0.03781 0.00995
Co7 -0.00003 -0.00065 0.00415
Co8 -0.02408 0.33177 0.07695
Co9 -0.00760 -0.02601 0.04420
Co10 0.00024 -0.00421 0.00172

Co8 moved by 0.00156 0.00264 0.01468; energy -89503.854736
F1 -0.00023 -0.00828 0.00097
F2 0.00277 -0.00312 -0.00066
F3 -0.00236 0.00300 0.00535
F4 0.00135 -0.00181 -0.00341
F5 -0.00043 -0.00033 -0.00255
F6 0.00374 0.00189 -0.00883
F7 -0.00009 -0.00149 -0.00205
F8 0.00193 0.00403 -0.00216
F9 -0.00068 -0.00059 -0.01588
F10 0.00763 0.00764 0.01466
F11 -0.00292 -0.00659 0.00674
F12 -0.00072 0.00061 0.00481
F13 -0.00301 -0.00556 -0.00137
F14 0.00061 -0.00131 -0.00306
F15 -0.00060 -0.00043 -0.00317
F16 -0.00226 -0.00237 -0.00817
F17 0.00078 -0.00209 -0.00178
F18 -0.00310 0.00320 -0.01008
F19 0.00227 -0.00302 -0.01156
F20 0.01083 0.00064 0.01858
F21 -0.00280 0.00351 0.00002
F22 -0.00272 0.00446 -0.00443
F23 0.03577 -0.01294 0.02802
F24 -0.00028 0.00051 -0.00209
F25 0.00038 0.00127 -0.00336
F26 0.00066 0.00166 -0.00397
F27 0.00413 0.00159 -0.00671
F28 -0.00420 -0.00275 -0.00529
F29 0.00079 -0.00004 -0.00588
F30 -0.00962 -0.01512 0.02244
F31 0.00132 0.00341 0.00050
F32 0.00566 -0.00298 0.01014
F33 0.00313 0.00709 -0.00313
F34 -0.00064 0.00040 -0.00308
F35 0.00070 0.00117 -0.00254
F36 -0.00417 0.00446 -0.00769
F37 0.00433 -0.00303 -0.01067
F38 0.00102 -0.00036 -0.00162
F39 0.00069 0.00182 -0.00749
F40 -0.05734 0.17290 0.31398
V1 0.00287 0.00809 0.01849
V2 -0.00463 -0.01426 0.03275
Co1 0.00135 0.00119 -0.00186
Co2 -0.00138 0.00527 0.01666
Co3 0.00358 -0.00924 -0.02620
Co4 -0.01392 0.02985 0.01080
Co5 -0.00205 -0.00113 0.01908
Co6 0.02988 -0.00406 0.04283
Co7 -0.00055 -0.00098 0.01431
Co8 -0.00291 -0.14318 -0.43202
Co9 -0.00443 -0.02067 0.00740
Co10 -0.00016 -0.00189 0.01417

Co8 moved by -0.00156 -0.00264 -0.01468; energy -89503.854856
F1 0.00027 0.00686 -0.00261
F2 -0.00316 0.00323 0.00115
F3 0.00179 -0.00382 -0.00749
F4 0.00006 0.00041 0.00308
F5 -0.00018 0.00038 0.00301
F6 -0.00237 -0.00197 0.00827
F7 -0.00105 0.00165 0.00135
F8 -0.00141 -0.00457 0.00271
F9 0.00061 -0.00030 0.01311
F10 -0.00821 -0.00817 -0.01348
F11 0.00281 0.00664 -0.00600
F12 0.00040 -0.00034 -0.00453
F13 0.00278 0.00547 0.00078
F14 -0.00023 0.00071 0.00258
F15 0.00014 0.00061 0.00321
F16 0.00254 0.00254 0.00927
F17 -0.00032 0.00255 0.00276
F18 0.00365 -0.00357 0.01185
F19 -0.00245 0.00229 0.01178
F20 -0.01176 -0.00149 -0.01939
F21 0.00184 -0.00217 -0.00016
F22 0.00254 -0.00479 0.00295
F23 -0.03876 0.01467 -0.03051
F24 0.00050 -0.00048 0.00279
F25 -0.00070 -0.00099 0.00311
F26 -0.00094 -0.00167 0.00400
F27 -0.00596 -0.00086 0.00847
F28 0.00489 0.00354 0.00666
F29 -0.00058 0.00022 0.00647
F30 0.01144 0.02006 -0.02548
F31 -0.00039 -0.00206 0.00033
F32 -0.00435 0.00278 -0.01109
F33 -0.00296 -0.00609 0.00297
F34 -0.00010 -0.00041 0.00306
F35 -0.00065 -0.00112 0.00273
F36 0.00327 -0.00360 0.00684
F37 -0.00425 0.00280 0.01144
F38 -0.00088 0.00076 0.00161
F39 -0.00126 -0.00173 0.00752
F40 0.05068 -0.15685 -0.28965
V1 -0.00292 -0.01028 -0.01987
V2 0.00544 0.01289 -0.03594
Co1 -0.00120 -0.00173 0.00257
Co2 0.00137 -0.00418 -0.01813
Co3 -0.00129 0.00819 0.02655
Co4 0.01398 -0.02911 -0.01042
Co5 0.00034 0.00250 -0.01754
Co6 -0.02997 0.00530 -0.03880
Co7 0.00110 0.00114 -0.01473
Co8 0.01191 0.12452 0.41126
Co9 0.00318 0.01743 -0.00602
Co10 0.00078 0.00222 -0.01444

Co9 moved by 0.01500 0.00000 -0.00001; energy -89503.855830
F1 0.00141 -0.00368 0.00057
F2 0.00450 -0.00600 0.00274
F3 -0.00527 -0.00140 -0.00131
F4 0.00101 -0.00103 -0.00032
F5 -0.00001 0.00006 0.00049
F6 0.00067 -0.00004 -0.00026
F7 -0.00056 0.00013 -0.00030
F8 0.00020 -0.00042 0.00037
F9 -0.00287 -0.00254 -0.00576
F10 -0.00124 -0.00163 0.00052
F11 -0.00199 -0.00053 0.00014
F12 -0.00015 -0.00015 0.00006
F13 -0.00274 -0.00121 0.00013
F14 -0.00014 -0.00014 -0.00005
F15 -0.00055 -0.00007 0.00012
F16 0.00029 0.00045 0.00105
F17 0.00024 0.00035 0.00054
F18 0.00038 -0.00028 0.00122
F19 0.00039 -0.00001 0.00142
F20 0.00078 -0.00183 -0.00008
F21 0.02561 -0.03577 -0.01823
F22 0.02181 -0.02796 -0.01460
F23 -0.00632 -0.00039 0.00170
F24 0.00083 -0.00003 0.00067
F25 0.00190 0.00111 -0.00145
F26 -0.00019 -0.00012 0.00015
F27 -0.00106 0.00031 0.00111
F28 0.00063 0.00055 0.00096
F29 -0.00366 -0.00110 -0.00095
F30 0.00862 0.00584 -0.01398
F31 0.07643 0.02595 0.02837
F32 0.00130 -0.00013 -0.00143
F33 0.06125 0.01402 0.02890
F34 -0.00257 0.00099 0.00074
F35 -0.00022 -0.00011 0.00021
F36 -0.00032 0.00029 -0.00016
F37 -0.00012 -0.00004 0.00082
F38 0.00018 0.00025 -0.00010
F39 0.01359 0.01014 -0.01755
F40 -0.00038 -0.00022 0.00095
V1 -0.00063 -0.00157 -0.00113
V2 0.00058 -0.00018 -0.00269
Co1 0.05813 0.01736 -0.00491
Co2 -0.00002 0.00071 -0.00236
Co3 0.00087 0.00139 0.00173
Co4 -0.00503 0.00347 0.00365
Co5 0.00088 0.00057 0.00339
Co6 0.05109 0.01450 -0.00008
Co7 -0.00204 -0.00241 -0.00516
Co8 0.00233 0.00648 -0.00560
Co9 -0.29836 -0.01339 0.01481
Co10 0.00057 -0.00052 0.00086

Co9 moved by -0.01500 0.00000 0.00001; energy -89503.855846
F1 -0.00162 0.00360 0.00063
F2 -0.00469 0.00586 -0.00211
F3 0.00454 0.00064 -0.00058
F4 0.00042 -0.00037 0.00002
F5 -0.00059 0.00003 -0.00001
F6 0.00068 -0.00005 -0.00025
F7 -0.00059 0.00006 -0.00040
F8 0.00030 -0.00016 0.00018
F9 0.00283 0.00176 0.00306
F10 0.00040 0.00038 0.00063
F11 0.00190 0.00058 0.00068
F12 -0.00014 0.00051 0.00008
F13 0.00247 0.00102 -0.00071
F14 0.00051 -0.00043 -0.00037
F15 0.00008 0.00023 -0.00004
F16 -0.00001 -0.00030 0.00001
F17 0.00021 0.00016 0.00045
F18 0.00018 -0.00011 0.00062
F19 -0.00057 -0.00074 -0.00100
F20 -0.00122 0.00077 -0.00042
F21 -0.02848 0.04033 0.01925
F22 -0.02111 0.02524 0.01259
F23 0.00523 0.00133 -0.00368
F24 -0.00070 0.00011 0.00004
F25 -0.00235 -0.00095 0.00124
F26 -0.00013 0.00001 -0.00007
F27 -0.00080 0.00034 0.00072
F28 0.00013 0.00031 0.00049
F29 0.00386 0.00114 0.00169
F30 -0.00721 -0.00170 0.01003
F31 -0.06876 -0.02017 -0.02545
F32 0.00007 -0.00013 0.00052
F33 -0.06760 -0.01668 -0.03180
F34 0.00192 -0.00107 -0.00070
F35 0.00037 0.00024 -0.00007
F36 -0.00060 0.00050 -0.00065
F37 0.00017 -0.00018 0.00004
F38 -0.00002 0.00017 0.00005
F39 -0.01420 -0.00978 0.01730
F40 0.00012 0.00037 -0.00077
V1 0.00054 -0.00077 -0.00028
V2 0.00036 -0.00092 -0.00074
Co1 -0.05723 -0.01691 0.00524
Co2 0.00001 0.00034 0.00068
Co3 0.00135 -0.00280 -0.00140
Co4 0.00489 -0.00229 -0.00330
Co5 -0.00254 0.00085 -0.00205
Co6 -0.05094 -0.01439 0.00441
Co7 0.00253 0.00287 0.00527
Co8 -0.00173 -0.00764 0.00514
Co9 0.29767 0.00807 -0.01288
Co10 0.00006 0.00076 -0.00138

Co9 moved by 0.00000 0.01500 0.00000; energy -89503.855501
F1 0.00405 -0.01493 0.00089
F2 0.00247 -0.01387 -0.00078
F3 0.00766 -0.01716 -0.01377
F4 0.00268 -0.00298 -0.00131
F5 -0.00279 -0.00452 0.00220
F6 0.00150 0.00067 -0.00188
F7 -0.00072 0.00107 -0.00004
F8 0.00000 -0.00145 0.00099
F9 0.00321 -0.00516 -0.01623
F10 -0.00510 -0.00862 0.00186
F11 -0.00502 -0.01354 0.00424
F12 -0.00012 -0.00245 -0.00022
F13 -0.00581 -0.01280 0.00064
F14 0.00250 -0.00446 0.00105
F15 -0.00188 -0.00229 -0.00061
F16 0.00127 0.00231 0.00335
F17 0.00018 0.00126 0.00059
F18 0.00168 -0.00209 0.00562
F19 -0.00053 -0.00662 -0.00023
F20 0.00471 -0.00875 0.00193
F21 -0.03599 0.08293 0.04210
F22 -0.02078 0.06208 0.02510
F23 0.00207 -0.00229 0.00695
F24 -0.00004 0.00141 0.00293
F25 0.00370 0.00724 -0.00314
F26 -0.00035 -0.00107 0.00065
F27 -0.00161 0.00010 0.00230
F28 0.00122 0.00118 0.00146
F29 -0.00096 0.00065 0.01771
F30 0.00339 0.04357 -0.05835
F31 0.04556 0.04093 0.01814
F32 -0.00068 -0.00684 -0.00088
F33 0.03322 0.03488 0.01432
F34 -0.00361 0.00476 -0.00301
F35 -0.00028 0.00071 0.00236
F36 0.00096 -0.00057 0.00155
F37 -0.00038 -0.00048 0.00192
F38 0.00051 0.00057 -0.00019
F39 0.00664 0.03169 -0.02923
F40 -0.00125 -0.00025 0.00608
V1 -0.00254 -0.00516 -0.00226
V2 -0.00080 0.00368 -0.00922
Co1 -0.01789 0.04021 -0.01028
Co2 0.00012 0.01077 -0.00198
Co3 -0.00077 0.02242 0.00292
Co4 0.00112 0.03701 0.00384
Co5 -0.00224 -0.00083 0.01318
Co6 -0.01580 0.03870 -0.00080
Co7 0.00116 -0.02150 -0.01232
Co8 0.00653 0.02375 -0.02469
Co9 -0.01077 -0.34118 0.01926
Co10 0.00060 0.00736 -0.01475

Co9 moved by 0.00000 -0.01500 0.00000; energy -89503.855549
F1 -0.00412 0.01485 0.00037
F2 -0.00269 0.01369 0.00140
F3 -0.00843 0.01668 0.01206
F4 -0.00125 0.00157 0.00100
F5 0.00221 0.00458 -0.00170
F6 -0.00014 -0.00076 0.00137
F7 -0.00043 -0.00088 -0.00066
F8 0.00050 0.00086 -0.00043
F9 -0.00331 0.00428 0.01343
F10 0.00431 0.00740 -0.00070
F11 0.00487 0.01358 -0.00344
F12 -0.00019 0.00282 0.00039
F13 0.00562 0.01265 -0.00118
F14 -0.00216 0.00391 -0.00148
F15 0.00140 0.00246 0.00069
F16 -0.00098 -0.00214 -0.00222
F17 0.00027 -0.00075 0.00040
F18 -0.00112 0.00170 -0.00379
F19 0.00035 0.00587 0.00063
F20 -0.00519 0.00776 -0.00245
F21 0.02950 -0.07556 -0.03914
F22 0.02464 -0.06774 -0.02933
F23 -0.00309 0.00300 -0.00884
F24 0.00026 -0.00139 -0.00221
F25 -0.00403 -0.00699 0.00294
F26 0.00003 0.00097 -0.00057
F27 -0.00025 0.00055 -0.00046
F28 -0.00045 -0.00032 -0.00001
F29 0.00126 -0.00061 -0.01735
F30 -0.00218 -0.03942 0.05842
F31 -0.04222 -0.03917 -0.01650
F32 0.00203 0.00656 -0.00003
F33 -0.03498 -0.03410 -0.01551
F34 0.00286 -0.00479 0.00302
F35 0.00035 -0.00064 -0.00214
F36 -0.00189 0.00136 -0.00236
F37 0.00043 0.00026 -0.00106
F38 -0.00037 -0.00015 0.00016
F39 -0.00699 -0.03260 0.02859
F40 0.00101 0.00040 -0.00590
V1 0.00244 0.00280 0.00077
V2 0.00175 -0.00478 0.00578
Co1 0.01806 -0.04083 0.01090
Co2 -0.00010 -0.00970 0.00030
Co3 0.00308 -0.02396 -0.00264
Co4 -0.00130 -0.03575 -0.00344
Co5 0.00053 0.00223 -0.01173
Co6 0.01654 -0.03755 0.00505
Co7 -0.00059 0.02172 0.01180
Co8 -0.00627 -0.02500 0.02435
Co9 0.01041 0.33822 -0.02104
Co10 0.00000 -0.00712 0.01444

Co9 moved by 0.00156 0.00264 0.01468; energy -89503.855489
F1 0.00374 0.00160 0.01207
F2 0.00142 -0.00219 0.00515
F3 0.00295 -0.00710 -0.00229
F4 0.00258 -0.00415 -0.00121
F5 0.00037 0.00264 0.00016
F6 0.00315 0.00123 -0.00809
F7 -0.00058 -0.00038 -0.00262
F8 0.00066 0.00109 -0.00162
F9 0.00046 -0.00350 0.00107
F10 0.00253 0.00341 0.00051
F11 -0.00162 -0.00514 0.00788
F12 0.00024 0.00075 -0.00253
F13 -0.00269 -0.00468 0.00417
F14 -0.00028 0.00115 0.00057
F15 -0.00234 -0.00299 -0.00058
F16 -0.00349 -0.00392 -0.01314
F17 0.00008 -0.00013 -0.00187
F18 -0.00174 0.00214 -0.00482
F19 -0.00102 -0.00319 0.00815
F20 -0.00460 0.00618 -0.00118
F21 -0.00988 0.03650 0.03186
F22 -0.00686 0.02782 0.03268
F23 0.00416 0.00581 0.01999
F24 -0.00618 0.00623 -0.00263
F25 -0.00530 -0.00687 -0.00615
F26 -0.00026 -0.00008 -0.00185
F27 0.00156 -0.00013 -0.00277
F28 -0.00395 -0.00156 -0.00567
F29 -0.00320 0.00746 0.02127
F30 -0.00194 -0.03599 0.11174
F31 0.03702 0.02108 0.03041
F32 0.00135 -0.00262 0.00492
F33 0.03398 0.01508 0.03259
F34 0.00463 -0.00608 -0.00415
F35 0.00682 0.00669 -0.00497
F36 -0.00326 0.00184 -0.00452
F37 0.00190 -0.00133 -0.00445
F38 0.00315 0.00085 -0.00475
F39 -0.01392 -0.03728 0.08742
F40 0.00265 0.00203 -0.00683
V1 0.00305 0.00214 0.02506
V2 0.00068 -0.00361 0.01583
Co1 -0.00229 0.01932 -0.03789
Co2 -0.00085 0.00197 -0.00103
Co3 -0.00069 -0.00020 -0.00186
Co4 0.00351 0.00885 -0.01597
Co5 0.00120 0.01362 0.01073
Co6 -0.00121 0.02030 -0.03986
Co7 -0.00516 0.00753 0.05376
Co8 -0.02151 -0.03871 0.01173
Co9 -0.02018 -0.04178 -0.34218
Co10 0.00115 -0.01163 -0.00227

Co9 moved by -0.00156 -0.00264 -0.01468; energy -89503.855474
F1 -0.00389 -0.00169 -0.01069
F2 -0.00169 0.00219 -0.00461
F3 -0.00366 0.00657 0.00049
F4 -0.00116 0.00276 0.00088
F5 -0.00098 -0.00262 0.00031
F6 -0.00178 -0.00129 0.00756
F7 -0.00057 0.00056 0.00192
F8 -0.00016 -0.00168 0.00219
F9 -0.00049 0.00265 -0.00405
F10 -0.00332 -0.00460 0.00068
F11 0.00151 0.00517 -0.00701
F12 -0.00054 -0.00040 0.00274
F13 0.00249 0.00458 -0.00474
F14 0.00065 -0.00175 -0.00103
F15 0.00188 0.00318 0.00064
F16 0.00380 0.00409 0.01430
F17 0.00037 0.00065 0.00287
F18 0.00231 -0.00255 0.00665
F19 0.00084 0.00243 -0.00788
F20 0.00411 -0.00711 0.00070
F21 0.00821 -0.03434 -0.03269
F22 0.00738 -0.02922 -0.03397
F23 -0.00515 -0.00496 -0.02169
F24 0.00643 -0.00625 0.00337
F25 0.00503 0.00722 0.00601
F26 -0.00006 -0.00002 0.00193
F27 -0.00342 0.00078 0.00462
F28 0.00470 0.00242 0.00709
F29 0.00347 -0.00745 -0.02089
F30 0.00258 0.03484 -0.10695
F31 -0.03443 -0.01867 -0.02953
F32 0.00002 0.00237 -0.00576
F33 -0.03598 -0.01504 -0.03285
F34 -0.00544 0.00614 0.00417
F35 -0.00678 -0.00665 0.00519
F36 0.00234 -0.00105 0.00371
F37 -0.00184 0.00111 0.00529
F38 -0.00300 -0.00044 0.00472
F39 0.01505 0.04147 -0.09629
F40 -0.00288 -0.00181 0.00703
V1 -0.00317 -0.00449 -0.02652
V2 0.00026 0.00252 -0.01928
Co1 0.00247 -0.02009 0.03856
Co2 0.00085 -0.00087 -0.00050
Co3 0.00295 -0.00135 0.00198
Co4 -0.00365 -0.00773 0.01635
Co5 -0.00296 -0.01240 -0.00918
Co6 0.00175 -0.01906 0.04410
Co7 0.00583 -0.00729 -0.05482
Co8 0.02170 0.03696 -0.01221
Co9 0.01858 0.04015 0.34508
Co10 -0.00056 0.01206 0.00196

Co10 moved by 0.01500 0.00000 -0.00001; energy -89503.855869
F1 -0.00001 -0.00010 0.00067
F2 -0.00280 0.00114 0.00180
F3 -0.00028 -0.00009 -0.00037
F4 0.00368 -0.00542 0.00022
F5 0.04824 0.01279 0.02541
F6 0.00089 0.00068 -0.00011
F7 -0.00142 0.00261 0.00111
F8 0.00074 0.00219 -0.00108
F9 0.00034 0.00036 -0.00112
F10 -0.00036 -0.00056 0.00069
F11 -0.00017 0.00009 0.00050
F12 -0.00021 0.00011 0.00039
F13 0.00188 0.00032 -0.00168
F14 0.03119 -0.05483 -0.02577
F15 -0.00424 -0.00069 -0.00096
F16 -0.00371 -0.00198 -0.00325
F17 -0.00009 0.00058 0.00029
F18 0.01551 0.00410 0.00025
F19 -0.00299 -0.00289 -0.00383
F20 -0.00026 -0.00045 -0.00013
F21 0.00059 0.00036 0.00066
F22 -0.00022 -0.00019 -0.00076
F23 -0.00040 0.00040 -0.00073
F24 0.04134 -0.06529 -0.02538
F25 -0.00429 -0.00040 -0.00011
F26 -0.00053 0.00028 0.00007
F27 -0.00101 0.00034 0.00052
F28 0.00032 0.00063 0.00097
F29 0.01344 0.00709 -0.00527
F30 0.00071 0.00192 -0.00132
F31 0.00019 0.00041 0.00045
F32 0.00048 0.00005 -0.00029
F33 0.00021 0.00051 -0.00014
F34 0.00276 -0.00439 0.00005
F35 0.04697 0.01294 0.02342
F36 0.00078 0.00016 -0.00008
F37 -0.00550 0.00176 0.00225
F38 -0.00047 0.00013 0.00015
F39 -0.00494 0.00060 0.00136
F40 -0.00013 0.00016 0.00030
V1 0.00367 -0.00429 -0.00118
V2 -0.00209 -0.00409 0.00211
Co1 -0.00218 -0.00114 -0.00507
Co2 0.06001 0.01847 -0.00632
Co3 0.00122 -0.00098 -0.00064
Co4 0.00242 -0.00058 0.00304
Co5 -0.00494 0.00127 0.00435
Co6 0.00017 0.00017 0.00138
Co7 0.06015 0.01789 -0.00504
Co8 0.00011 -0.00068 -0.00073
Co9 -0.00039 -0.00132 0.00135
Co10 -0.29433 0.05992 0.01754

Co10 moved by -0.01500 0.00000 0.00001; energy -89503.855861
F1 -0.00016 0.00001 0.00064
F2 0.00237 -0.00105 -0.00135
F3 -0.00030 -0.00067 -0.00169
F4 -0.00227 0.00396 -0.00051
F5 -0.04254 -0.00868 -0.02299
F6 0.00047 -0.00075 -0.00042
F7 0.00027 -0.00241 -0.00180
F8 -0.00028 -0.00285 0.00169
F9 -0.00043 -0.00121 -0.00159
F10 -0.00043 -0.00064 0.00048
F11 0.00006 -0.00006 0.00033
F12 -0.00008 0.00026 -0.00023
F13 -0.00208 -0.00044 0.00109
F14 -0.03195 0.05791 0.02656
F15 0.00384 0.00094 0.00097
F16 0.00403 0.00217 0.00439
F17 0.00054 -0.00007 0.00070
F18 -0.01524 -0.00494 0.00245
F19 0.00277 0.00210 0.00416
F20 -0.00023 -0.00053 -0.00037
F21 -0.00145 0.00093 -0.00074
F22 0.00001 -0.00008 -0.00069
F23 -0.00058 0.00037 -0.00115
F24 -0.03934 0.06090 0.02479
F25 0.00392 0.00060 -0.00012
F26 0.00019 -0.00038 0.00000
F27 -0.00088 0.00031 0.00130
F28 0.00045 0.00024 0.00048
F29 -0.01317 -0.00655 0.00537
F30 0.00093 0.00241 -0.00185
F31 0.00065 0.00087 0.00039
F32 0.00090 -0.00028 -0.00056
F33 0.00000 0.00054 0.00002
F34 -0.00348 0.00443 -0.00006
F35 -0.05336 -0.01734 -0.02530
F36 -0.00174 0.00065 -0.00074
F37 0.00549 -0.00205 -0.00131
F38 0.00062 0.00029 -0.00017
F39 0.00441 -0.00036 -0.00135
F40 -0.00009 0.00001 -0.00017
V1 -0.00379 0.00191 -0.00030
V2 0.00339 0.00306 -0.00551
Co1 0.00236 0.00052 0.00545
Co2 -0.05969 -0.01679 0.00479
Co3 0.00097 -0.00049 0.00087
Co4 -0.00251 0.00167 -0.00263
Co5 0.00324 0.00012 -0.00289
Co6 0.00041 0.00083 0.00291
Co7 -0.06001 -0.01834 0.00447
Co8 0.00015 -0.00081 0.00026
Co9 -0.00089 -0.00193 -0.00023
Co10 0.29456 -0.05825 -0.01787

Co10 moved by 0.00000 0.01500 0.00000; energy -89503.855258
F1 0.00122 -0.00270 -0.00017
F2 -0.00552 0.00723 -0.00567
F3 0.00002 0.00198 0.00059
F4 0.00944 -0.02011 -0.00051
F5 0.03679 0.02682 0.01083
F6 -0.00041 -0.00613 0.00033
F7 0.00039 -0.00362 -0.00399
F8 0.00426 0.00939 0.00041
F9 -0.00009 -0.00662 -0.00450
F10 -0.00043 -0.00098 0.00131
F11 -0.00141 -0.00155 -0.00053
F12 -0.00024 0.00095 0.00045
F13 0.00180 0.00558 -0.00587
F14 -0.05560 0.10768 0.04020
F15 -0.00819 -0.01754 0.00186
F16 -0.00233 -0.00756 -0.01140
F17 0.00172 -0.00670 0.00090
F18 0.01207 0.02495 -0.03083
F19 0.00230 -0.00456 -0.01261
F20 0.00016 -0.00115 0.00036
F21 0.00149 0.00142 0.00342
F22 0.00219 -0.00451 0.00009
F23 -0.00021 -0.00106 -0.00004
F24 -0.05880 0.10671 0.03800
F25 -0.00715 -0.01604 0.00144
F26 -0.00024 -0.00090 0.00293
F27 -0.00306 0.00136 0.00572
F28 -0.00164 -0.00116 -0.00129
F29 0.00440 0.03151 -0.01879
F30 0.00035 -0.00072 0.00197
F31 0.00145 0.00179 0.00281
F32 -0.00001 0.00071 -0.00268
F33 -0.00264 -0.00448 0.00159
F34 0.00757 -0.01815 -0.00075
F35 0.03914 0.02746 0.01090
F36 0.00335 -0.00051 0.00407
F37 -0.00115 0.00168 0.01267
F38 0.00090 -0.00014 -0.00190
F39 -0.00026 -0.00277 0.01524
F40 -0.00035 -0.00075 0.00133
V1 0.00292 0.01541 0.01239
V2 -0.01101 -0.00820 -0.03239
Co1 0.00270 -0.02207 -0.01121
Co2 -0.01967 0.04971 -0.01480
Co3 0.00217 -0.00254 -0.00046
Co4 0.00020 -0.00124 0.01489
Co5 0.00018 0.04777 0.00704
Co6 0.00023 0.01200 0.00280
Co7 -0.01761 0.04867 -0.01212
Co8 0.00050 0.00362 -0.00315
Co9 -0.00126 0.00564 -0.01279
Co10 0.05939 -0.37553 -0.00813

Co10 moved by 0.00000 -0.01500 0.00000; energy -89503.855251
F1 -0.00141 0.00262 0.00147
F2 0.00516 -0.00714 0.00616
F3 -0.00064 -0.00266 -0.00256
F4 -0.00812 0.01864 0.00019
F5 -0.03541 -0.02641 -0.00991
F6 0.00176 0.00607 -0.00080
F7 -0.00155 0.00383 0.00333
F8 -0.00380 -0.01003 0.00015
F9 0.00000 0.00574 0.00172
F10 -0.00036 -0.00022 -0.00014
F11 0.00130 0.00160 0.00135
F12 -0.00005 -0.00058 -0.00030
F13 -0.00203 -0.00568 0.00525
F14 0.04924 -0.10021 -0.03723
F15 0.00781 0.01778 -0.00180
F16 0.00264 0.00773 0.01255
F17 -0.00128 0.00721 0.00011
F18 -0.01150 -0.02578 0.03135
F19 -0.00249 0.00384 0.01294
F20 -0.00066 0.00018 -0.00086
F21 -0.00241 -0.00012 -0.00352
F22 -0.00239 0.00422 -0.00155
F23 -0.00078 0.00183 -0.00186
F24 0.06643 -0.11485 -0.04076
F25 0.00676 0.01628 -0.00168
F26 -0.00005 0.00087 -0.00283
F27 0.00120 -0.00070 -0.00394
F28 0.00241 0.00203 0.00276
F29 -0.00449 -0.03088 0.02025
F30 0.00130 0.00505 -0.00513
F31 -0.00063 -0.00053 -0.00198
F32 0.00139 -0.00093 0.00182
F33 0.00283 0.00553 -0.00175
F34 -0.00823 0.01824 0.00077
F35 -0.04118 -0.02775 -0.01110
F36 -0.00433 0.00133 -0.00492
F37 0.00120 -0.00187 -0.01177
F38 -0.00077 0.00055 0.00189
F39 -0.00033 0.00288 -0.01519
F40 0.00013 0.00091 -0.00120
V1 -0.00298 -0.01780 -0.01398
V2 0.01218 0.00692 0.02914
Co1 -0.00252 0.02146 0.01161
Co2 0.01957 -0.04871 0.01329
Co3 0.00004 0.00103 0.00070
Co4 -0.00028 0.00228 -0.01449
Co5 -0.00188 -0.04643 -0.00560
Co6 0.00034 -0.01101 0.00159
Co7 0.01824 -0.04848 0.01152
Co8 -0.00023 -0.00513 0.00272
Co9 0.00003 -0.00884 0.01388
Co10 -0.05917 0.37611 0.00832

Co10 moved by 0.00156 0.00264 0.01468; energy -89503.855717
F1 0.00105 -0.00311 -0.00293
F2 0.00778 -0.00768 -0.00167
F3 0.00026 -0.00455 -0.01058
F4 0.00469 -0.00574 0.00453
F5 0.02602 0.00735 0.03109
F6 -0.00127 -0.00364 0.00502
F7 0.00201 -0.00750 -0.00207
F8 -0.00378 0.00134 -0.00401
F9 -0.00076 -0.00318 0.00439
F10 -0.00123 -0.00147 -0.00311
F11 -0.00170 -0.00242 -0.00286
F12 0.00031 0.00105 -0.00671
F13 -0.00573 -0.00809 -0.00589
F14 -0.02225 0.04059 0.03067
F15 -0.00403 -0.00732 0.00472
F16 -0.00022 -0.00269 0.00043
F17 0.00040 -0.00085 0.00121
F18 -0.01718 -0.02462 0.07877
F19 -0.00081 -0.00391 0.00449
F20 -0.00003 -0.00139 -0.00348
F21 -0.01015 0.00779 -0.00655
F22 -0.00077 0.00123 0.00006
F23 -0.00143 0.00061 -0.00439
F24 -0.02300 0.04320 0.02649
F25 -0.00350 -0.00687 0.00451
F26 -0.00163 0.00983 -0.00229
F27 0.00029 0.00077 -0.00733
F28 -0.00147 -0.00083 -0.00174
F29 -0.00185 -0.03784 0.08020
F30 0.00258 0.00670 -0.00635
F31 0.00705 0.00702 -0.00242
F32 -0.00136 -0.00168 -0.00758
F33 0.00020 0.00414 -0.00011
F34 0.00320 -0.00536 0.00412
F35 0.02782 0.00955 0.02978
F36 -0.00995 0.00483 -0.00761
F37 -0.00995 0.01008 0.01944
F38 0.00135 0.00010 -0.00208
F39 -0.00225 0.00427 0.01618
F40 0.00063 -0.00074 -0.00589
V1 -0.00004 0.01054 0.00473
V2 0.04400 -0.03090 0.04492
Co1 -0.00446 0.00812 0.05441
Co2 -0.00186 0.01935 -0.04141
Co3 0.00169 0.00487 0.01741
Co4 0.00263 0.01598 0.01013
Co5 0.00230 0.01429 -0.01200
Co6 0.00008 0.00099 0.00229
Co7 -0.00166 0.02232 -0.03305
Co8 -0.00040 -0.00184 0.01391
Co9 0.00042 -0.01468 -0.00144
Co10 -0.00204 -0.06794 -0.30837

Co10 moved by -0.00156 -0.00264 -0.01468; energy -89503.855721
F1 -0.00122 0.00301 0.00424
F2 -0.00799 0.00760 0.00222
F3 -0.00093 0.00397 0.00874
F4 -0.00332 0.00437 -0.00486
F5 -0.02543 -0.00678 -0.03090
F6 0.00265 0.00359 -0.00561
F7 -0.00321 0.00780 0.00138
F8 0.00431 -0.00204 0.00465
F9 0.00066 0.00233 -0.00702
F10 0.00045 0.00028 0.00429
F11 0.00157 0.00243 0.00369
F12 -0.00061 -0.00068 0.00690
F13 0.00544 0.00784 0.00523
F14 0.02181 -0.04037 -0.03203
F15 0.00363 0.00759 -0.00470
F16 0.00049 0.00282 0.00061
F17 0.00004 0.00138 -0.00024
F18 0.01770 0.02861 -0.08542
F19 0.00061 0.00316 -0.00400
F20 -0.00047 0.00042 0.00299
F21 0.00905 -0.00634 0.00639
F22 0.00055 -0.00148 -0.00149
F23 0.00046 0.00017 0.00252
F24 0.02373 -0.04372 -0.02469
F25 0.00312 0.00706 -0.00472
F26 0.00132 -0.00993 0.00238
F27 -0.00210 -0.00015 0.00914
F28 0.00222 0.00170 0.00318
F29 0.00119 0.03411 -0.07132
F30 -0.00093 -0.00236 0.00319
F31 -0.00621 -0.00569 0.00326
F32 0.00273 0.00143 0.00671
F33 0.00002 -0.00303 0.00000
F34 -0.00391 0.00532 -0.00410
F35 -0.02895 -0.01025 -0.02935
F36 0.00897 -0.00402 0.00675
F37 0.01007 -0.01039 -0.01870
F38 -0.00119 0.00033 0.00204
F39 0.00167 -0.00408 -0.01596
F40 -0.00085 0.00090 0.00603
V1 -0.00001 -0.01300 -0.00608
V2 -0.04314 0.03015 -0.04863
Co1 0.00462 -0.00880 -0.05355
Co2 0.00203 -0.01852 0.03999
Co3 0.00055 -0.00640 -0.01721
Co4 -0.00267 -0.01472 -0.00981
Co5 -0.00400 -0.01291 0.01345
Co6 0.00048 -0.00003 0.00192
Co7 0.00210 -0.02190 0.03243
Co8 0.00066 0.00034 -0.01437
Co9 -0.00161 0.01128 0.00242
Co10 0.00385 0.06764 0.30798
```

The force constants are Φ(iα, jβ) = −ΔF(jβ)/Δu(iα), with the forces at rest taken off. In the first cell the force on F1 changes by -0.12966 eV/Å along its shift, so its spring that way is 0.12966/0.015 = 8.644 eV/Å² from this one sense. The two senses are averaged, and symmetry supplies the other atoms.

An exact Φ is symmetric, and each row sums to zero over the atoms, since moving the whole crystal costs nothing. The raw one is asymmetric by 0.0012 eV/Å² in root mean square and 0.036 at most, and its sums miss zero by up to 0.0026. Both faults were taken out. That repair, weighted by the masses and applied to a mode's eigenvector, measures the mode's noise, which is taken as no less than the root-mean-square asymmetry divided by the mode's mean mass, weighted by the squared displacements. For the lowest mode its size is 4.6e-05 eV/Å²/amu, which is worth 521.47 × √4.6e-05 = 3.5 cm⁻¹. A mode whose frequency is under its own noise can't be told from zero.

Each site's own block of Φ gives the springs that hold it when all other atoms stand still, and the frequencies at which it would rattle alone:

| Site | Atoms | Principal springs (eV/Å²) | Lone frequencies (cm⁻¹) |
| --- | --- | --- | --- |
| F1 | 1 | 4.30 6.12 12.78 | 248 296 428 |
| F2 | 1 | 3.18 5.99 17.02 | 213 293 494 |
| F3 | 1 | 2.68 4.73 17.09 | 196 260 495 |
| F4 | 1 | 2.95 5.46 18.57 | 205 280 516 |
| F5 | 1 | 3.21 5.26 18.21 | 214 274 511 |
| F6 | 1 | 3.51 5.55 16.15 | 224 282 481 |
| F7 | 1 | 2.93 3.76 28.09 | 205 232 634 |
| F8 | 1 | 2.96 3.86 28.06 | 206 235 634 |
| F9 | 1 | 3.08 5.86 17.07 | 210 290 494 |
| F10 | 1 | 2.84 5.10 17.56 | 202 270 501 |
| F11 | 1 | 4.29 5.84 12.88 | 248 289 429 |
| F12 | 1 | 0.92 1.34 27.66 | 115 138 629 |
| F13 | 1 | 3.19 5.79 18.32 | 214 288 512 |
| F14 | 1 | 3.16 6.05 18.23 | 213 294 511 |
| F15 | 1 | 2.94 5.49 18.37 | 205 280 513 |
| F16 | 1 | 3.83 5.86 16.65 | 234 290 488 |
| F17 | 1 | 3.13 3.64 27.42 | 212 228 626 |
| F18 | 1 | 3.88 5.89 16.33 | 236 290 483 |
| F19 | 1 | 3.06 6.01 17.17 | 209 293 496 |
| F20 | 1 | 2.71 5.15 17.83 | 197 271 505 |
| F21 | 1 | 2.47 5.53 16.85 | 188 281 491 |
| F22 | 1 | 3.16 5.84 18.29 | 213 289 512 |
| F23 | 1 | 3.61 9.30 16.17 | 227 365 481 |
| F24 | 1 | 2.59 5.40 19.24 | 193 278 525 |
| F25 | 1 | 3.18 6.05 18.29 | 213 294 512 |
| F26 | 1 | 3.17 3.75 27.67 | 213 232 629 |
| F27 | 1 | 2.85 3.12 31.56 | 202 211 672 |
| F28 | 1 | 2.44 3.18 32.40 | 187 213 681 |
| F29 | 1 | 3.14 5.54 17.12 | 212 282 495 |
| F30 | 1 | 2.66 4.78 17.53 | 195 261 501 |
| F31 | 1 | 2.47 5.53 17.09 | 188 281 495 |
| F32 | 1 | 3.62 9.25 16.00 | 228 364 479 |
| F33 | 1 | 3.20 5.96 17.07 | 214 292 494 |
| F34 | 1 | 3.17 5.30 18.24 | 213 275 511 |
| F35 | 1 | 2.62 5.48 19.49 | 194 280 528 |
| F36 | 1 | 2.97 3.32 31.28 | 206 218 669 |
| F37 | 1 | 3.50 5.63 17.21 | 224 284 496 |
| F38 | 1 | 2.70 3.11 32.06 | 197 211 677 |
| F39 | 1 | 3.12 5.62 17.34 | 211 284 498 |
| F40 | 1 | 0.94 1.76 27.74 | 116 159 630 |
| V1 | 1 | 38.96 42.17 53.45 | 456 474 534 |
| V2 | 1 | 38.71 41.00 53.48 | 455 468 534 |
| Co1 | 1 | 19.74 21.84 24.58 | 302 317 337 |
| Co2 | 1 | 17.86 20.34 26.93 | 287 306 353 |
| Co3 | 1 | 17.73 19.47 31.13 | 286 300 379 |
| Co4 | 1 | 18.81 20.78 28.22 | 295 310 361 |
| Co5 | 1 | 17.64 19.74 27.25 | 285 302 355 |
| Co6 | 1 | 18.68 20.49 28.52 | 294 308 363 |
| Co7 | 1 | 17.22 21.07 27.70 | 282 312 358 |
| Co8 | 1 | 17.61 19.48 31.31 | 285 300 380 |
| Co9 | 1 | 19.60 21.74 24.91 | 301 317 339 |
| Co10 | 1 | 17.38 21.02 27.30 | 283 311 355 |

### The modes

Dividing Φ by the square roots of the two masses gives the dynamical matrix, whose eigenvalues are the squared frequencies. Three are the crystal's rigid translations, which leaves 153 optical modes. The matrix was first split by the point group's representations, so that each mode has a label however close two frequencies lie. By symmetry the optical modes are 153A, allowed in both Raman and infrared spectra.

For the highest mode the eigenvalue is 2.4090 eV/Å²/amu, and 521.47 × √2.4090 = 809.4 cm⁻¹. These are transverse frequencies, without the field of a long polar wave. The number of atoms that take part is the inverse of the sum of the squares of their shares of the kinetic energy.

| Mode | cm⁻¹ | THz | Symmetry | Allowed in | Atoms taking part | Kinetic energy and motion |
| --- | --- | --- | --- | --- | --- | --- |
| 1 | 38.7 | 1.16 | A | Raman and infrared | 15.3 | F 60%, Co 22%, V 17% |
| 2 | 45.0 | 1.35 | A | Raman and infrared | 31.6 | F 53%, Co 36% |
| 3 | 49.5 | 1.49 | A | Raman and infrared | 14.4 | F 67%, V 18%, Co 15% |
| 4 | 51.3 | 1.54 | A | Raman and infrared | 11.3 | F 70%, V 21% |
| 5 | 60.0 | 1.80 | A | Raman and infrared | 28.0 | F 64%, Co 28% |
| 6 | 63.8 | 1.91 | A | Raman and infrared | 19.0 | F 72%, Co 18% |
| 7 | 68.0 | 2.04 | A | Raman and infrared | 17.7 | F 62%, Co 25% |
| 8 | 73.2 | 2.19 | A | Raman and infrared | 14.2 | F 92% |
| 9 | 78.0 | 2.34 | A | Raman and infrared | 17.5 | F 79%, Co 19% |
| 10 | 85.5 | 2.56 | A | Raman and infrared | 18.6 | F 74%, Co 22% |
| 11 | 86.1 | 2.58 | A | Raman and infrared | 17.7 | F 63%, Co 34% |
| 12 | 92.6 | 2.78 | A | Raman and infrared | 12.8 | F 82% |
| 13 | 94.5 | 2.83 | A | Raman and infrared | 10.6 | F 52%, Co 45% |
| 14 | 96.8 | 2.90 | A | Raman and infrared | 8.9 | F 70%, Co 26% |
| 15 | 100.5 | 3.01 | A | Raman and infrared | 19.1 | F 89% |
| 16 | 103.2 | 3.09 | A | Raman and infrared | 19.2 | F 79%, Co 15% |
| 17 | 106.7 | 3.20 | A | Raman and infrared | 18.3 | F 83% |
| 18 | 109.1 | 3.27 | A | Raman and infrared | 22.9 | F 72%, Co 24% |
| 19 | 113.8 | 3.41 | A | Raman and infrared | 26.6 | F 73%, Co 23% |
| 20 | 117.9 | 3.54 | A | Raman and infrared | 26.1 | F 76%, Co 20% |
| 21 | 122.2 | 3.66 | A | Raman and infrared | 17.8 | F 72%, Co 27% |
| 22 | 124.7 | 3.74 | A | Raman and infrared | 20.5 | F 77%, Co 21% |
| 23 | 125.3 | 3.76 | A | Raman and infrared | 26.1 | F 81%, Co 17% |
| 24 | 128.0 | 3.84 | A | Raman and infrared | 27.6 | F 74%, Co 25% |
| 25 | 131.5 | 3.94 | A | Raman and infrared | 25.8 | F 69%, Co 30% |
| 26 | 135.7 | 4.07 | A | Raman and infrared | 23.7 | F 79%, Co 20% |
| 27 | 138.0 | 4.14 | A | Raman and infrared | 21.0 | F 87% |
| 28 | 139.2 | 4.17 | A | Raman and infrared | 21.4 | F 89% |
| 29 | 142.1 | 4.26 | A | Raman and infrared | 26.3 | F 73%, Co 25% |
| 30 | 144.1 | 4.32 | A | Raman and infrared | 16.8 | F 81%, Co 15% |
| 31 | 149.5 | 4.48 | A | Raman and infrared | 24.7 | F 73%, Co 26% |
| 32 | 151.3 | 4.54 | A | Raman and infrared | 22.8 | F 67%, Co 33% |
| 33 | 152.9 | 4.58 | A | Raman and infrared | 21.0 | F 83%, Co 17% |
| 34 | 154.3 | 4.63 | A | Raman and infrared | 29.9 | F 68%, Co 31% |
| 35 | 161.1 | 4.83 | A | Raman and infrared | 30.1 | F 74%, Co 24% |
| 36 | 163.4 | 4.90 | A | Raman and infrared | 16.2 | F 86% |
| 37 | 163.8 | 4.91 | A | Raman and infrared | 17.1 | F 84% |
| 38 | 170.1 | 5.10 | A | Raman and infrared | 16.8 | F 88% |
| 39 | 171.3 | 5.13 | A | Raman and infrared | 31.0 | F 67%, Co 32% |
| 40 | 174.0 | 5.22 | A | Raman and infrared | 16.8 | F 82%, Co 18% |
| 41 | 174.9 | 5.24 | A | Raman and infrared | 25.3 | F 76%, Co 22% |
| 42 | 176.4 | 5.29 | A | Raman and infrared | 25.6 | F 75%, Co 24% |
| 43 | 178.4 | 5.35 | A | Raman and infrared | 15.7 | F 80%, Co 19% |
| 44 | 181.4 | 5.44 | A | Raman and infrared | 8.0 | F 91% |
| 45 | 184.7 | 5.54 | A | Raman and infrared | 30.9 | F 81%, Co 19% |
| 46 | 186.1 | 5.58 | A | Raman and infrared | 24.0 | F 85%, Co 15% |
| 47 | 189.1 | 5.67 | A | Raman and infrared | 25.5 | F 70%, Co 29% |
| 48 | 190.7 | 5.72 | A | Raman and infrared | 20.9 | F 75%, Co 24% |
| 49 | 193.7 | 5.81 | A | Raman and infrared | 33.0 | F 74%, Co 24% |
| 50 | 198.8 | 5.96 | A | Raman and infrared | 22.3 | F 79%, Co 20% |
| 51 | 202.4 | 6.07 | A | Raman and infrared | 30.2 | F 76%, Co 23% |
| 52 | 204.1 | 6.12 | A | Raman and infrared | 29.2 | F 83%, Co 17% |
| 53 | 204.3 | 6.12 | A | Raman and infrared | 17.9 | F 82%, Co 16% |
| 54 | 205.5 | 6.16 | A | Raman and infrared | 25.8 | F 76%, Co 22% |
| 55 | 211.3 | 6.33 | A | Raman and infrared | 27.9 | F 67%, Co 27% |
| 56 | 212.3 | 6.37 | A | Raman and infrared | 26.3 | F 76%, Co 20% |
| 57 | 216.6 | 6.49 | A | Raman and infrared | 29.3 | F 70%, Co 22% |
| 58 | 218.5 | 6.55 | A | Raman and infrared | 29.0 | F 73%, Co 21% |
| 59 | 220.1 | 6.60 | A | Raman and infrared | 28.1 | F 76%, Co 22% |
| 60 | 225.9 | 6.77 | A | Raman and infrared | 17.8 | F 86% |
| 61 | 228.3 | 6.84 | A | Raman and infrared | 24.1 | F 90% |
| 62 | 230.1 | 6.90 | A | Raman and infrared | 25.5 | F 78%, Co 21% |
| 63 | 235.1 | 7.05 | A | Raman and infrared | 31.9 | F 79%, Co 19% |
| 64 | 236.3 | 7.08 | A | Raman and infrared | 18.4 | F 87% |
| 65 | 240.4 | 7.21 | A | Raman and infrared | 22.4 | F 71%, Co 28% |
| 66 | 241.3 | 7.23 | A | Raman and infrared | 15.7 | F 62%, Co 38% |
| 67 | 245.3 | 7.35 | A | Raman and infrared | 29.2 | F 82% |
| 68 | 247.5 | 7.42 | A | Raman and infrared | 12.7 | F 79%, Co 20% |
| 69 | 250.5 | 7.51 | A | Raman and infrared | 15.9 | F 92% |
| 70 | 253.0 | 7.58 | A | Raman and infrared | 22.7 | F 92% |
| 71 | 257.1 | 7.71 | A | Raman and infrared | 27.6 | F 76%, Co 16% |
| 72 | 259.9 | 7.79 | A | Raman and infrared | 22.8 | F 70%, Co 21% |
| 73 | 261.0 | 7.82 | A | Raman and infrared | 20.3 | F 80% |
| 74 | 264.1 | 7.92 | A | Raman and infrared | 22.5 | F 83% |
| 75 | 268.7 | 8.06 | A | Raman and infrared | 33.5 | F 78%, Co 15% |
| 76 | 273.8 | 8.21 | A | Raman and infrared | 19.9 | F 86% |
| 77 | 274.6 | 8.23 | A | Raman and infrared | 21.4 | F 79%, Co 20% |
| 78 | 276.6 | 8.29 | A | Raman and infrared | 27.8 | F 84%, Co 16% |
| 79 | 280.9 | 8.42 | A | Raman and infrared | 14.3 | F 90% |
| 80 | 291.0 | 8.72 | A | Raman and infrared | 15.9 | F 84% |
| 81 | 294.4 | 8.83 | A | Raman and infrared | 31.4 | F 73%, Co 20% |
| 82 | 295.6 | 8.86 | A | Raman and infrared | 29.1 | F 76% |
| 83 | 299.0 | 8.96 | A | Raman and infrared | 30.6 | F 89% |
| 84 | 303.8 | 9.11 | A | Raman and infrared | 12.9 | F 82% |
| 85 | 305.0 | 9.14 | A | Raman and infrared | 26.4 | F 89% |
| 86 | 305.7 | 9.17 | A | Raman and infrared | 15.7 | F 83% |
| 87 | 307.6 | 9.22 | A | Raman and infrared | 18.0 | F 87% |
| 88 | 310.5 | 9.31 | A | Raman and infrared | 26.2 | F 89% |
| 89 | 311.8 | 9.35 | A | Raman and infrared | 20.6 | F 74% |
| 90 | 316.8 | 9.50 | A | Raman and infrared | 24.2 | F 82%, Co 16% |
| 91 | 318.7 | 9.55 | A | Raman and infrared | 25.0 | F 75%, Co 17% |
| 92 | 320.2 | 9.60 | A | Raman and infrared | 27.3 | F 73%, Co 22% |
| 93 | 321.9 | 9.65 | A | Raman and infrared | 25.8 | F 79%, Co 20% |
| 94 | 326.2 | 9.78 | A | Raman and infrared | 23.8 | F 76%, Co 23% |
| 95 | 328.2 | 9.84 | A | Raman and infrared | 24.4 | F 80%, Co 20% |
| 96 | 330.1 | 9.89 | A | Raman and infrared | 27.8 | F 81%, Co 18% |
| 97 | 333.4 | 9.99 | A | Raman and infrared | 20.6 | F 88% |
| 98 | 335.6 | 10.06 | A | Raman and infrared | 19.3 | F 82%, Co 17% |
| 99 | 340.7 | 10.21 | A | Raman and infrared | 17.9 | F 67%, Co 33%; stretches Co–F |
| 100 | 343.9 | 10.31 | A | Raman and infrared | 21.9 | F 72%, Co 27% |
| 101 | 349.1 | 10.46 | A | Raman and infrared | 15.9 | F 70%, Co 29% |
| 102 | 350.6 | 10.51 | A | Raman and infrared | 16.2 | F 68%, Co 31% |
| 103 | 360.5 | 10.81 | A | Raman and infrared | 16.3 | F 59%, Co 41%; stretches Co–F |
| 104 | 364.9 | 10.94 | A | Raman and infrared | 30.1 | F 77%, Co 20% |
| 105 | 372.6 | 11.17 | A | Raman and infrared | 24.0 | F 65%, Co 33%; stretches Co–F |
| 106 | 376.2 | 11.28 | A | Raman and infrared | 23.8 | F 63%, Co 35% |
| 107 | 377.6 | 11.32 | A | Raman and infrared | 24.4 | F 60%, Co 38% |
| 108 | 390.9 | 11.72 | A | Raman and infrared | 17.3 | Co 51%, F 47%; stretches Co–F |
| 109 | 393.7 | 11.80 | A | Raman and infrared | 11.5 | Co 58%, F 41%; stretches Co–F |
| 110 | 396.8 | 11.90 | A | Raman and infrared | 13.1 | F 57%, Co 42%; stretches Co–F |
| 111 | 399.7 | 11.98 | A | Raman and infrared | 14.1 | F 66%, Co 34%; stretches Co–F |
| 112 | 402.9 | 12.08 | A | Raman and infrared | 12.5 | Co 56%, F 44%; stretches Co–F |
| 113 | 416.4 | 12.48 | A | Raman and infrared | 8.3 | F 90%; stretches Co–F |
| 114 | 419.7 | 12.58 | A | Raman and infrared | 14.0 | F 52%, Co 47%; stretches Co–F |
| 115 | 429.2 | 12.87 | A | Raman and infrared | 6.5 | F 93%; stretches Co–F |
| 116 | 439.4 | 13.17 | A | Raman and infrared | 11.9 | F 88%; stretches Co–F |
| 117 | 443.8 | 13.31 | A | Raman and infrared | 13.1 | F 90%; stretches Co–F |
| 118 | 454.1 | 13.61 | A | Raman and infrared | 8.9 | F 98%; stretches Co–F |
| 119 | 467.5 | 14.02 | A | Raman and infrared | 5.5 | F 86%; stretches Co–F |
| 120 | 472.0 | 14.15 | A | Raman and infrared | 5.2 | F 87%; stretches Co–F |
| 121 | 486.2 | 14.58 | A | Raman and infrared | 22.6 | F 88%; stretches Co–F |
| 122 | 488.0 | 14.63 | A | Raman and infrared | 5.9 | F 85%; stretches Co–F |
| 123 | 493.6 | 14.80 | A | Raman and infrared | 15.4 | F 86%; stretches Co–F |
| 124 | 495.9 | 14.87 | A | Raman and infrared | 3.2 | F 86%; stretches Co–F |
| 125 | 507.6 | 15.22 | A | Raman and infrared | 11.3 | F 83%, Co 17%; stretches Co–F |
| 126 | 511.9 | 15.35 | A | Raman and infrared | 8.9 | F 83%, Co 17%; stretches Co–F |
| 127 | 513.0 | 15.38 | A | Raman and infrared | 18.1 | F 84%, Co 16%; stretches Co–F |
| 128 | 516.8 | 15.49 | A | Raman and infrared | 12.0 | F 84%, Co 16%; stretches Co–F |
| 129 | 519.1 | 15.56 | A | Raman and infrared | 16.2 | F 82%, Co 18%; stretches Co–F |
| 130 | 529.5 | 15.87 | A | Raman and infrared | 18.3 | F 82%, Co 18%; stretches Co–F |
| 131 | 531.3 | 15.93 | A | Raman and infrared | 13.7 | F 81%, Co 19%; stretches Co–F |
| 132 | 533.6 | 16.00 | A | Raman and infrared | 9.4 | F 76%, Co 24%; stretches Co–F |
| 133 | 544.5 | 16.32 | A | Raman and infrared | 11.8 | F 77%, Co 23%; stretches Co–F |
| 134 | 549.8 | 16.48 | A | Raman and infrared | 12.0 | F 79%, Co 21%; stretches Co–F |
| 135 | 567.6 | 17.02 | A | Raman and infrared | 11.0 | F 88%; stretches Co–F |
| 136 | 581.5 | 17.43 | A | Raman and infrared | 13.3 | F 94%; stretches Co–F |
| 137 | 602.0 | 18.05 | A | Raman and infrared | 5.9 | F 83%, Co 17%; stretches Co–F |
| 138 | 605.3 | 18.15 | A | Raman and infrared | 19.2 | F 76%, Co 24%; stretches Co–F |
| 139 | 619.2 | 18.56 | A | Raman and infrared | 8.8 | F 93%; stretches Co–F |
| 140 | 624.2 | 18.71 | A | Raman and infrared | 11.5 | F 87%; stretches Co–F |
| 141 | 630.0 | 18.89 | A | Raman and infrared | 12.8 | F 98%; stretches Co–F |
| 142 | 642.2 | 19.25 | A | Raman and infrared | 9.6 | F 83%, Co 17%; stretches Co–F |
| 143 | 647.6 | 19.41 | A | Raman and infrared | 7.7 | F 85%, Co 15%; stretches Co–F |
| 144 | 687.0 | 20.59 | A | Raman and infrared | 4.1 | F 94%; stretches V–F |
| 145 | 691.2 | 20.72 | A | Raman and infrared | 4.5 | F 94%; stretches V–F |
| 146 | 710.8 | 21.31 | A | Raman and infrared | 3.3 | F 77%, Co 22%; stretches Co–F |
| 147 | 725.9 | 21.76 | A | Raman and infrared | 3.5 | F 76%, Co 24%; stretches Co–F |
| 148 | 752.6 | 22.56 | A | Raman and infrared | 6.6 | F 59%, V 40%; stretches V–F |
| 149 | 769.5 | 23.07 | A | Raman and infrared | 4.1 | F 68%, V 32%; stretches V–F |
| 150 | 780.0 | 23.38 | A | Raman and infrared | 4.8 | F 75%, V 24%; stretches V–F |
| 151 | 780.4 | 23.40 | A | Raman and infrared | 3.7 | F 69%, V 31%; stretches V–F |
| 152 | 798.3 | 23.93 | A | Raman and infrared | 4.5 | F 73%, V 26%; stretches V–F |
| 153 | 809.4 | 24.26 | A | Raman and infrared | 6.9 | F 57%, V 42%; stretches V–F |

The eigenvectors of the lowest and highest modes follow, weighted by mass and of unit length, with one partner of any degenerate set:

| Atom | 39 cm⁻¹ (A) | 45 cm⁻¹ (A) | 50 cm⁻¹ (A) | 798 cm⁻¹ (A) | 809 cm⁻¹ (A) |
| --- | --- | --- | --- | --- | --- |
| F1 | -0.092 0.023 -0.006 | 0.041 0.119 -0.010 | -0.040 0.014 0.000 | -0.001 -0.004 -0.012 | 0.002 -0.003 -0.001 |
| F2 | -0.076 0.026 -0.007 | 0.024 0.096 0.023 | -0.045 -0.007 0.042 | -0.001 -0.001 -0.006 | 0.002 -0.003 0.001 |
| F3 | -0.104 0.038 -0.010 | 0.032 0.127 0.002 | -0.053 0.033 0.014 | 0.005 -0.013 -0.025 | -0.002 0.004 0.007 |
| F4 | 0.049 -0.016 0.008 | -0.017 -0.090 0.004 | 0.035 -0.062 0.021 | -0.005 0.006 -0.002 | -0.003 0.006 0.014 |
| F5 | 0.046 -0.007 0.016 | -0.010 -0.074 0.005 | 0.043 -0.075 0.045 | 0.001 0.003 -0.006 | -0.023 -0.028 0.005 |
| F6 | 0.149 -0.062 -0.033 | -0.031 -0.121 -0.006 | -0.029 -0.021 0.032 | 0.006 0.010 -0.012 | 0.007 0.017 -0.002 |
| F7 | 0.169 -0.099 -0.060 | -0.045 -0.105 0.020 | -0.025 0.012 0.042 | -0.002 0.002 0.011 | -0.121 0.319 0.033 |
| F8 | 0.097 -0.049 0.013 | -0.082 -0.146 0.014 | 0.298 0.038 -0.108 | -0.002 -0.005 0.008 | -0.124 -0.332 0.037 |
| F9 | -0.015 0.022 -0.011 | 0.000 0.010 0.035 | -0.002 -0.045 0.015 | 0.005 -0.004 -0.040 | -0.001 0.001 0.014 |
| F10 | -0.123 0.033 0.003 | 0.034 0.124 -0.024 | -0.029 0.065 0.025 | -0.002 -0.001 -0.007 | -0.009 -0.014 0.003 |
| F11 | -0.094 0.036 -0.006 | 0.021 0.112 0.007 | -0.041 0.017 0.017 | -0.001 0.003 -0.011 | -0.001 -0.004 0.004 |
| F12 | -0.090 -0.022 -0.010 | 0.054 0.104 -0.016 | -0.024 0.090 0.026 | 0.006 0.022 -0.040 | -0.010 -0.036 0.067 |
| F13 | -0.079 0.027 -0.009 | 0.028 0.093 -0.003 | -0.039 -0.004 0.016 | -0.001 0.001 -0.006 | -0.002 -0.003 0.001 |
| F14 | 0.051 0.001 0.010 | 0.001 -0.067 -0.026 | 0.028 -0.066 0.047 | 0.001 -0.003 -0.006 | 0.022 -0.027 -0.001 |
| F15 | 0.054 -0.009 0.000 | -0.003 -0.091 -0.019 | 0.018 -0.067 0.028 | 0.004 0.007 -0.004 | -0.002 -0.004 0.014 |
| F16 | 0.138 -0.019 0.037 | -0.039 -0.113 0.005 | -0.014 -0.067 -0.063 | 0.001 -0.010 -0.020 | 0.006 0.015 0.000 |
| F17 | 0.224 -0.064 0.078 | -0.028 -0.103 -0.026 | -0.098 -0.028 -0.080 | 0.003 -0.011 0.014 | -0.102 0.298 -0.064 |
| F18 | 0.075 -0.016 -0.001 | -0.026 -0.168 -0.031 | 0.138 0.053 0.061 | 0.004 0.001 0.003 | 0.005 -0.016 0.001 |
| F19 | -0.013 0.016 -0.006 | 0.015 0.012 -0.037 | -0.007 -0.040 0.012 | 0.004 0.005 -0.035 | -0.002 -0.003 0.020 |
| F20 | -0.124 0.018 0.010 | 0.038 0.143 0.004 | -0.035 0.063 -0.005 | 0.001 -0.002 -0.007 | 0.009 -0.014 0.000 |
| F21 | -0.087 0.025 0.006 | 0.031 0.107 -0.004 | -0.045 -0.006 -0.034 | -0.001 -0.001 -0.006 | -0.003 0.003 0.000 |
| F22 | -0.080 0.030 -0.016 | 0.024 0.091 0.021 | -0.037 -0.012 -0.034 | -0.001 -0.001 -0.007 | -0.002 0.003 0.000 |
| F23 | -0.106 0.030 -0.025 | 0.042 0.132 -0.009 | -0.039 0.036 -0.024 | -0.005 -0.005 -0.029 | -0.001 0.000 -0.001 |
| F24 | 0.047 -0.003 -0.012 | -0.020 -0.094 0.018 | 0.027 -0.045 -0.017 | 0.007 -0.010 -0.005 | 0.004 -0.008 -0.012 |
| F25 | 0.046 0.002 0.006 | -0.017 -0.075 0.013 | 0.024 -0.046 -0.024 | 0.002 0.004 -0.008 | 0.022 0.028 -0.002 |
| F26 | 0.060 -0.029 -0.006 | -0.009 -0.175 -0.021 | 0.093 0.112 0.149 | 0.007 0.018 0.012 | -0.116 -0.313 -0.064 |
| F27 | 0.033 -0.005 -0.026 | -0.087 -0.190 -0.039 | 0.275 0.265 0.056 | -0.197 0.066 0.182 | 0.120 -0.052 -0.107 |
| F28 | 0.316 -0.143 -0.051 | -0.050 -0.087 0.003 | -0.234 0.037 0.073 | 0.395 0.168 0.407 | 0.106 0.055 0.106 |
| F29 | -0.027 0.012 0.006 | 0.002 0.029 0.033 | -0.036 -0.037 0.014 | 0.003 -0.002 -0.036 | 0.001 0.000 -0.009 |
| F30 | -0.101 0.019 -0.004 | 0.020 0.139 0.020 | -0.038 0.031 -0.052 | 0.006 0.015 -0.028 | 0.001 0.004 -0.007 |
| F31 | -0.088 0.032 0.004 | 0.024 0.106 0.014 | -0.042 -0.005 -0.011 | -0.001 0.001 -0.006 | 0.002 0.003 0.000 |
| F32 | -0.106 0.030 -0.009 | 0.022 0.132 0.013 | -0.044 0.035 0.033 | -0.005 0.005 -0.027 | 0.002 -0.003 0.011 |
| F33 | -0.075 0.029 -0.011 | 0.029 0.093 -0.018 | -0.037 -0.007 -0.055 | -0.001 0.001 -0.007 | 0.002 0.003 0.000 |
| F34 | 0.060 0.007 -0.009 | -0.016 -0.082 -0.011 | 0.011 -0.062 -0.020 | -0.001 -0.001 -0.008 | -0.023 0.028 0.004 |
| F35 | 0.041 0.007 0.013 | -0.005 -0.090 0.001 | 0.054 -0.068 -0.062 | -0.007 -0.009 -0.002 | 0.002 0.005 -0.012 |
| F36 | 0.016 -0.052 0.046 | -0.052 -0.126 0.008 | 0.201 0.090 0.043 | 0.179 -0.074 0.173 | 0.078 -0.043 0.070 |
| F37 | 0.074 -0.042 0.026 | -0.025 -0.122 0.005 | 0.116 -0.074 0.029 | -0.003 -0.002 0.002 | 0.007 -0.015 -0.002 |
| F38 | 0.280 -0.070 0.065 | -0.055 -0.077 -0.011 | -0.194 -0.045 -0.121 | -0.343 -0.106 0.291 | 0.112 0.047 -0.091 |
| F39 | -0.033 0.027 0.004 | 0.024 0.015 -0.025 | 0.002 -0.030 -0.060 | 0.004 0.000 -0.046 | 0.001 0.001 -0.014 |
| F40 | -0.159 0.038 -0.020 | -0.028 0.039 0.045 | -0.014 0.116 -0.038 | 0.009 -0.036 -0.061 | 0.010 -0.033 -0.059 |
| V1 | 0.382 -0.129 0.008 | -0.067 -0.166 -0.003 | -0.194 -0.033 -0.033 | -0.033 -0.032 -0.448 | -0.005 -0.450 0.009 |
| V2 | 0.092 -0.053 0.018 | -0.082 -0.264 -0.014 | 0.332 0.151 0.066 | 0.007 -0.002 -0.241 | 0.016 0.463 0.042 |
| Co1 | -0.144 0.051 -0.005 | 0.046 0.188 0.026 | -0.080 0.006 0.035 | -0.002 0.005 0.029 | 0.000 -0.001 -0.002 |
| Co2 | 0.088 -0.012 0.016 | -0.018 -0.149 -0.015 | 0.059 -0.136 0.045 | -0.002 -0.001 0.017 | 0.004 0.025 -0.023 |
| Co3 | -0.207 0.036 0.014 | 0.055 0.240 -0.006 | -0.055 0.105 0.017 | -0.002 -0.007 0.036 | 0.006 0.028 -0.040 |
| Co4 | -0.144 0.054 -0.018 | 0.041 0.187 0.009 | -0.081 0.009 0.044 | -0.001 -0.005 0.032 | 0.001 0.007 -0.012 |
| Co5 | 0.097 0.001 -0.036 | -0.022 -0.156 0.009 | 0.039 -0.126 0.029 | -0.003 -0.012 0.024 | 0.004 -0.028 -0.021 |
| Co6 | -0.147 0.041 -0.042 | 0.059 0.184 0.000 | -0.065 0.012 -0.021 | -0.001 0.005 0.034 | 0.000 -0.002 -0.004 |
| Co7 | 0.087 0.010 0.040 | -0.025 -0.150 -0.005 | 0.051 -0.102 -0.111 | 0.000 0.014 0.034 | -0.003 -0.024 0.020 |
| Co8 | -0.212 0.050 -0.012 | 0.052 0.230 0.012 | -0.064 0.106 -0.019 | -0.005 0.015 0.048 | -0.007 0.027 0.032 |
| Co9 | -0.147 0.048 0.002 | 0.048 0.185 -0.001 | -0.064 0.006 -0.113 | -0.002 -0.005 0.033 | -0.001 -0.007 0.006 |
| Co10 | 0.085 -0.008 0.015 | -0.018 -0.147 0.002 | 0.062 -0.098 0.045 | -0.001 0.003 0.020 | -0.002 0.026 0.017 |

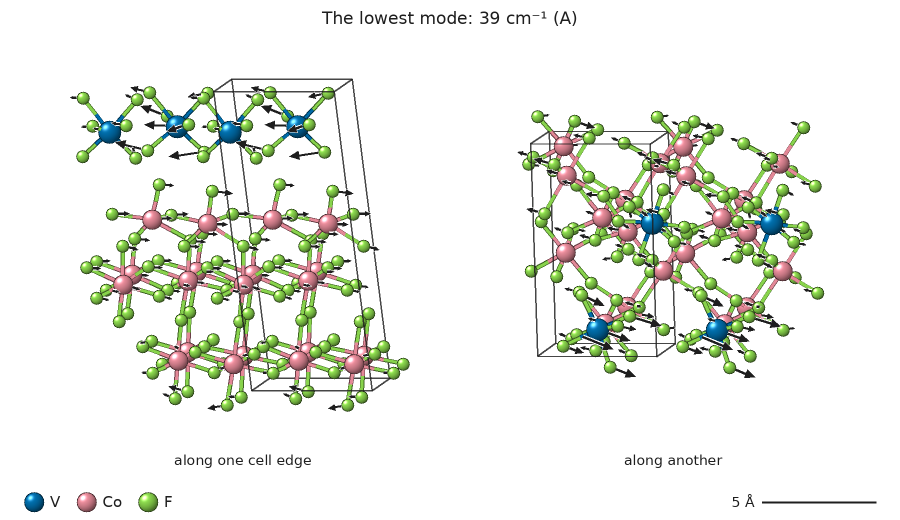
The lowest mode of polymorph S1 of VCo5F20, at 39 cm⁻¹ (A). Its kinetic energy and motion: F 60%, Co 22%, V 17%. The arrows give the atoms' displacements, much enlarged and seen along two edges of the cell. Those under 15% of the largest are left out.

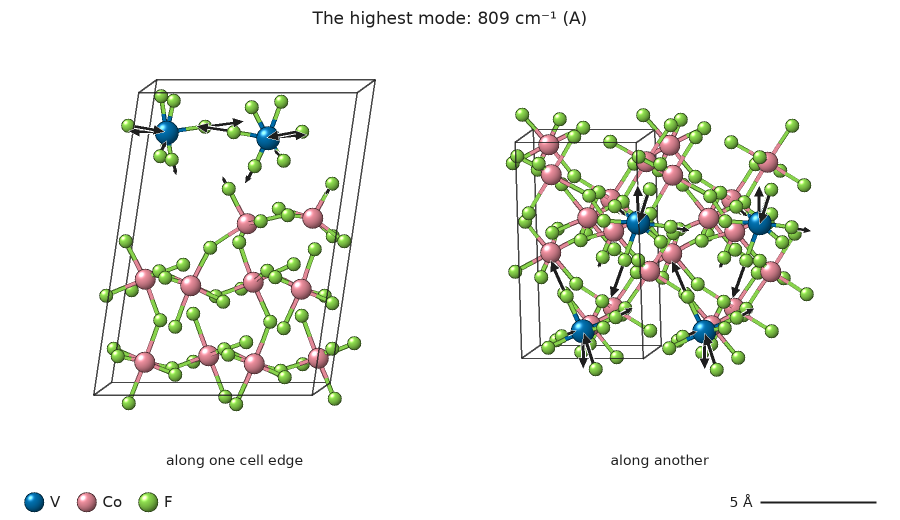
The highest mode of polymorph S1 of VCo5F20, at 809 cm⁻¹ (A). Its kinetic energy and motion: F 57%, V 42%; stretches V–F. The arrows give the atoms' displacements, much enlarged and seen along two edges of the cell. Those under 15% of the largest are left out.

### Convergence and error bars

To test the settings, a mode was frozen in, by 0.03 Å for the atom that moves most, in both senses. The table has its normal coordinate Q in Å √amu, and the returned forces projected on it, in eV/(Å √amu). The frequency is 521.47 times the root of (F₋ − F₊)/2Q.

| Mode | k-mesh | Cutoff (eV) | Q | F₊ | F₋ | cm⁻¹ |
| --- | --- | --- | --- | --- | --- | --- |
| 212 cm⁻¹ (A) | 5×3×2 | 500 | 0.46221 | -0.076879 | 0.076569 | 212.46 |
| 212 cm⁻¹ (A) | 7×4×3 | 500 | 0.46221 | -0.076881 | 0.076568 | 212.46 |
| 212 cm⁻¹ (A) | 5×3×2 | 650 | 0.46221 | -0.077267 | 0.076553 | 212.72 |
| 809 cm⁻¹ (A) | 5×3×2 | 500 | 0.36748 | -0.886149 | 0.899133 | 812.74 |
| 809 cm⁻¹ (A) | 7×4×3 | 500 | 0.36748 | -0.886150 | 0.899133 | 812.74 |
| 809 cm⁻¹ (A) | 5×3×2 | 650 | 0.36748 | -0.885268 | 0.897767 | 812.23 |

So the mode at 212 cm⁻¹ (A) moves by 0.00 for the finer mesh, 0.26 for the higher cutoff, 0.13 for freezing the mode in place of single atoms and 0.15 for the noise in the force constants, which add in quadrature to ±0.4 cm⁻¹.

So the mode at 809 cm⁻¹ (A) moves by 0.00 for the finer mesh, 0.51 for the higher cutoff, 3.36 for freezing the mode in place of single atoms and 0.11 for the noise in the force constants, which add in quadrature to ±3.5 cm⁻¹.

A frozen mode moves its atoms further than the force constants' step does, so in a stiff bond the change from freezing it is largely that longer step's anharmonicity, and overstates the error.

The error bars are numerical, and rounded up. They leave out the functional's own error, which is usually the larger, and all effects of temperature.

### Against the learned potential

The search for structures calculated the same modes in its learned interatomic potential, which is neither PET-MAD nor PET-OMat, and returned the frequencies in the last column.

| Place | DFT (cm⁻¹) | Potential (cm⁻¹) |
| --- | --- | --- |
| 1 | 39 | 39 |
| 2 | 45 | 46 |
| 3 | 50 | 48 |
| 4 | 51 | 50 |
| 5 | 60 | 60 |
| 6 | 64 | 64 |
| 7 | 68 | 68 |
| 8 | 73 | 71 |
| 9 | 78 | 75 |
| 10 | 85 | 81 |
| 11 | 86 | 83 |
| 12 | 93 | 90 |
| 13 | 94 | 94 |
| 14 | 97 | 97 |
| 15 | 100 | 98 |
| 16 | 103 | 103 |
| 17 | 107 | 108 |
| 18 | 109 | 112 |
| 19 | 114 | 114 |
| 20 | 118 | 119 |
| 21 | 122 | 120 |
| 22 | 125 | 122 |
| 23 | 125 | 126 |
| 24 | 128 | 130 |
| 25 | 131 | 131 |
| 26 | 136 | 135 |
| 27 | 138 | 136 |
| 28 | 139 | 140 |
| 29 | 142 | 145 |
| 30 | 144 | 149 |
| 31 | 150 | 150 |
| 32 | 151 | 152 |
| 33 | 153 | 154 |
| 34 | 154 | 157 |
| 35 | 161 | 157 |
| 36 | 163 | 165 |
| 37 | 164 | 166 |
| 38 | 170 | 170 |
| 39 | 171 | 174 |
| 40 | 174 | 175 |
| 41 | 175 | 176 |
| 42 | 176 | 178 |
| 43 | 178 | 178 |
| 44 | 181 | 180 |
| 45 | 185 | 183 |
| 46 | 186 | 189 |
| 47 | 189 | 189 |
| 48 | 191 | 196 |
| 49 | 194 | 198 |
| 50 | 199 | 201 |
| 51 | 202 | 204 |
| 52 | 204 | 205 |
| 53 | 204 | 206 |
| 54 | 205 | 207 |
| 55 | 211 | 210 |
| 56 | 212 | 212 |
| 57 | 217 | 213 |
| 58 | 218 | 217 |
| 59 | 220 | 219 |
| 60 | 226 | 226 |
| 61 | 228 | 229 |
| 62 | 230 | 230 |
| 63 | 235 | 232 |
| 64 | 236 | 235 |
| 65 | 240 | 236 |
| 66 | 241 | 240 |
| 67 | 245 | 247 |
| 68 | 248 | 248 |
| 69 | 250 | 251 |
| 70 | 253 | 252 |
| 71 | 257 | 256 |
| 72 | 260 | 259 |
| 73 | 261 | 262 |
| 74 | 264 | 266 |
| 75 | 269 | 269 |
| 76 | 274 | 270 |
| 77 | 275 | 280 |
| 78 | 277 | 281 |
| 79 | 281 | 286 |
| 80 | 291 | 289 |
| 81 | 294 | 292 |
| 82 | 296 | 295 |
| 83 | 299 | 299 |
| 84 | 304 | 300 |
| 85 | 305 | 306 |
| 86 | 306 | 310 |
| 87 | 308 | 311 |
| 88 | 311 | 312 |
| 89 | 312 | 313 |
| 90 | 317 | 314 |
| 91 | 319 | 315 |
| 92 | 320 | 317 |
| 93 | 322 | 319 |
| 94 | 326 | 319 |
| 95 | 328 | 324 |
| 96 | 330 | 325 |
| 97 | 333 | 330 |
| 98 | 336 | 336 |
| 99 | 341 | 340 |
| 100 | 344 | 341 |
| 101 | 349 | 346 |
| 102 | 351 | 347 |
| 103 | 361 | 348 |
| 104 | 365 | 355 |
| 105 | 373 | 358 |
| 106 | 376 | 361 |
| 107 | 378 | 370 |
| 108 | 391 | 375 |
| 109 | 394 | 379 |
| 110 | 397 | 381 |
| 111 | 400 | 387 |
| 112 | 403 | 396 |
| 113 | 416 | 398 |
| 114 | 420 | 401 |
| 115 | 429 | 408 |
| 116 | 439 | 419 |
| 117 | 444 | 429 |
| 118 | 454 | 429 |
| 119 | 468 | 439 |
| 120 | 472 | 441 |
| 121 | 486 | 450 |
| 122 | 488 | 451 |
| 123 | 494 | 476 |
| 124 | 496 | 482 |
| 125 | 508 | 486 |
| 126 | 512 | 492 |
| 127 | 513 | 494 |
| 128 | 517 | 499 |
| 129 | 519 | 502 |
| 130 | 529 | 503 |
| 131 | 531 | 516 |
| 132 | 534 | 524 |
| 133 | 545 | 525 |
| 134 | 550 | 527 |
| 135 | 568 | 540 |
| 136 | 582 | 579 |
| 137 | 602 | 582 |
| 138 | 605 | 585 |
| 139 | 619 | 616 |
| 140 | 624 | 619 |
| 141 | 630 | 637 |
| 142 | 642 | 642 |
| 143 | 648 | 655 |
| 144 | 687 | 694 |
| 145 | 691 | 697 |
| 146 | 711 | 724 |
| 147 | 726 | 736 |
| 148 | 753 | 769 |
| 149 | 770 | 776 |
| 150 | 780 | 783 |
| 151 | 780 | 785 |
| 152 | 798 | 795 |
| 153 | 809 | 829 |

Paired in order of frequency, the learned potential's 153 optical modes differ from DFT's by 10 cm⁻¹ in root mean square (3.3% of DFT's mean frequency), and by 37 at most. Above 100 cm⁻¹ the potential is 0.4% lower at the median. Its lowest is 39 cm⁻¹ and its highest 829. Each method is on its own relaxed cell.

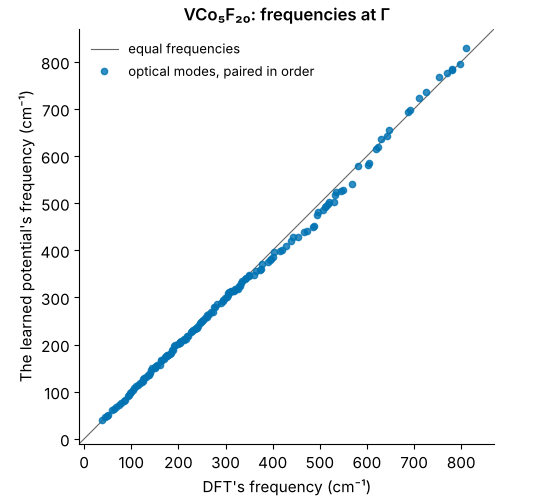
The optical frequencies at Γ of polymorph S1 of VCo5F20, in the learned potential against DFT, paired in order of frequency and not by symmetry. An imaginary frequency is drawn as negative.


```
Our DFT code, r²SCAN+rVV10+U with spin, the search for a lower electronic state: 52 atoms (P1 at rest), 3×2×2 k-points, 500 eV, 4.0 min on one NVIDIA H100 GPU
Our DFT code, r²SCAN+rVV10+U with spin, a relaxation of the cell and the atoms: 52 atoms (P1 at rest), 5×3×2 k-points, 500 eV, 25 s on one NVIDIA H100 GPU
Our DFT code, r²SCAN+rVV10+U with spin, the forces and stress at rest: 52 atoms (P1 at rest), 5×3×2 k-points, 500 eV, 6 s on one NVIDIA H100 GPU
Our DFT code, r²SCAN+rVV10+U with spin, the forces of a displaced cell: 52 atoms (P1 at rest), 5×3×2 k-points, 500 eV, 7 s (median of 312 runs) on one NVIDIA H100 GPU
Our DFT code, r²SCAN+rVV10+U with spin, the forces of a frozen mode: 52 atoms (P1 at rest), 5×3×2 k-points, 500 eV, 8 s (median of 4 runs) on one NVIDIA H100 GPU
Our DFT code, r²SCAN+rVV10+U with spin, the forces of a frozen mode: 52 atoms (P1 at rest), 7×4×3 k-points, 500 eV, 14 s (median of 4 runs) on one NVIDIA H100 GPU
Our DFT code, r²SCAN+rVV10+U with spin, the forces of a frozen mode: 52 atoms (P1 at rest), 5×3×2 k-points, 650 eV, 9 s (median of 4 runs) on one NVIDIA H100 GPU
```

### Limits

Only Γ was calculated, so these modes say nothing of distortions that enlarge the cell. They are harmonic, at 0 K.

## Permittivity and Born charges: polymorph S1 of VCo5F20

### The electrons' response

A steady field polarises the electrons while the nuclei stay where they are. Density-functional perturbation theory gives that response, local fields included, here in HSE06 in our DFT code, starting from a mesh of 3×2×1 k-points. The cell is the one that was relaxed for the vibrations, in r²SCAN+rVV10 with a Hubbard U of 4.76 eV on Co, and the axes are its Cartesian ones. The gap in this run is 3.41 eV.

It printed the following, with the sites numbered from 0 in the order F1, F2, F3, F4, F5, F6, F7, F8, F9, F10, F11, F12, F13, F14, F15, F16, F17, F18, F19, F20, F21, F22, F23, F24, F25, F26, F27, F28, F29, F30, F31, F32, F33, F34, F35, F36, F37, F38, F39, F40, V1, V2, Co1, Co2, Co3, Co4, Co5, Co6, Co7, Co8, Co9, Co10.

```
  ε∞ (high-frequency dielectric tensor):
        2.598950     0.004621    -0.050599
        0.004611     2.620492    -0.002810
       -0.050614    -0.002796     2.555807
  Born effective charges Z* (e; rows j = field, columns β = displacement):
    site 0:
        -1.26953    0.61160    0.01331
         0.59601   -1.26836   -0.27139
        -0.05166   -0.23263   -1.06017
    site 1:
        -1.40471    0.70135   -0.08212
         0.71153   -1.27648   -0.05933
         0.00438   -0.09248   -0.58004
    site 2:
        -0.75862    0.34157    0.39534
         0.42277   -1.38672   -0.89534
         0.31390   -0.80537   -1.47002
    site 3:
        -1.65159    0.90641   -0.01042
         0.94636   -1.64466   -0.06014
         0.02066   -0.05908   -0.55368
    site 4:
        -1.73936   -0.99131    0.04995
        -0.85490   -1.50588    0.09507
         0.05380    0.07130   -0.58804
    site 5:
        -1.03634   -0.25946    0.74618
        -0.32997   -0.74512    0.50511
         0.70922    0.51347   -1.86907
    site 6:
        -0.55131    0.40750    0.05867
         0.44740   -1.59221   -0.13254
         0.01457    0.01463   -0.48468
    site 7:
        -0.54154   -0.42738    0.06087
        -0.38881   -1.48842    0.15762
         0.02489    0.07482   -0.51505
    site 8:
        -0.63438    0.01635    0.17019
         0.01840   -0.75626   -0.14698
         0.19428   -0.06658   -2.05526
    site 9:
        -1.45513   -0.81318   -0.00340
        -0.70216   -1.10702   -0.00067
        -0.03390    0.02507   -0.73262
    site 10:
        -1.28585   -0.62936    0.02568
        -0.60793   -1.27353    0.27168
        -0.05173    0.21785   -1.03373
    site 11:
        -0.52285   -0.06253    0.10577
        -0.06910   -0.67887    0.30530
         0.11524    0.40278   -1.41604
    site 12:
        -1.60853   -0.84149    0.00749
        -0.69682   -1.24510    0.04026
        -0.03549   -0.01607   -0.57247
    site 13:
        -1.56404    0.84415   -0.04196
         0.84707   -1.51908   -0.06389
         0.01301   -0.06063   -0.59109
    site 14:
        -1.65372   -0.91009    0.01498
        -0.94337   -1.63749    0.08023
         0.02137    0.03958   -0.56217
    site 15:
        -0.89933   -0.25554   -0.59720
        -0.24543   -0.75120   -0.57292
        -0.55970   -0.53494   -2.00042
    site 16:
        -0.53482    0.38547   -0.07246
         0.39018   -1.57601    0.25363
        -0.05799    0.16552   -0.53211
    site 17:
        -0.93163    0.26478   -0.62119
         0.25499   -0.72164    0.56127
        -0.62400    0.55531   -2.07072
    site 18:
        -0.63114   -0.02061    0.16150
        -0.02028   -0.75656    0.13723
         0.19097    0.05322   -2.06653
    site 19:
        -1.50663    0.79586   -0.02752
         0.71189   -1.12684    0.01367
        -0.03502   -0.02023   -0.67978
    site 20:
        -1.58642    0.82242   -0.03932
         0.99661   -1.58638    0.01010
        -0.03463   -0.01997   -0.55062
    site 21:
        -1.59731    0.83893    0.00680
         0.69339   -1.24433   -0.04273
        -0.03245    0.01287   -0.57071
    site 22:
        -0.95214    0.04998   -0.36217
         0.12988   -0.61970    0.04871
        -0.39965   -0.07056   -1.45968
    site 23:
        -1.66487    0.98330    0.02301
         0.98154   -1.69334   -0.12765
         0.02726   -0.05746   -0.55582
    site 24:
        -1.56383   -0.84280   -0.04706
        -0.84754   -1.51876    0.05920
         0.01641    0.06136   -0.58197
    site 25:
        -0.54937   -0.40395   -0.07781
        -0.38546   -1.44837   -0.26642
        -0.06774   -0.17739   -0.58865
    site 26:
        -1.02915    0.23899    0.59758
         0.25264   -0.36197   -0.16558
         0.81730   -0.24035   -1.19743
    site 27:
        -0.90801   -0.23929   -0.54967
        -0.34592   -0.45894   -0.29742
        -0.74230   -0.31491   -1.14803
    site 28:
        -0.63638    0.00444    0.12316
         0.02167   -0.77460   -0.10056
         0.16959   -0.05202   -2.02534
    site 29:
        -0.74859   -0.32931    0.36653
        -0.42015   -1.39521    0.89054
         0.31108    0.81009   -1.47343
    site 30:
        -1.57155   -0.80933   -0.03513
        -0.98454   -1.58210   -0.01330
        -0.02546    0.02572   -0.54864
    site 31:
        -0.94397   -0.05156   -0.35108
        -0.12400   -0.61554   -0.04515
        -0.39785    0.06939   -1.47134
    site 32:
        -1.41418   -0.70580   -0.08620
        -0.71896   -1.28135    0.05615
         0.00369    0.09350   -0.57669
    site 33:
        -1.73734    0.98800    0.05916
         0.85497   -1.50930   -0.10393
         0.05022   -0.07022   -0.57863
    site 34:
        -1.65996   -0.97778    0.01783
        -0.98625   -1.69991    0.12701
         0.04478    0.08828   -0.55997
    site 35:
        -0.97875    0.25136   -0.53934
         0.29363   -0.39043    0.19775
        -0.79981    0.32539   -1.21660
    site 36:
        -1.01223    0.25707    0.74310
         0.32707   -0.73548   -0.51845
         0.75288   -0.56460   -1.99628
    site 37:
        -1.07933   -0.23184    0.58523
        -0.32871   -0.41571    0.22539
         0.74144    0.23766   -0.99810
    site 38:
        -0.63829   -0.00472    0.13596
        -0.02372   -0.78272    0.12075
         0.17080    0.05760   -2.00783
    site 39:
        -0.50414   -0.00388    0.11298
         0.04017   -0.67211   -0.26682
         0.15225   -0.36687   -1.45401
    site 40:
         4.37080    0.08188   -0.05950
         0.42274    4.70513   -0.00737
         0.03724   -0.06677    5.05092
    site 41:
         4.39460   -0.03249   -0.08259
        -0.33445    4.27989    0.03095
         0.00848   -0.05899    5.49412
    site 42:
         3.72241    0.30585   -0.26692
        -0.36579    3.86001    0.17248
        -0.13400    0.62894    3.07314
    site 43:
         3.97661    0.43534   -0.38681
        -0.21245    3.95081   -0.43712
        -0.24022    0.40165    3.22832
    site 44:
         3.04903   -0.22349   -0.06137
        -0.04886    2.91371    0.08076
         0.11647    0.24431    3.50669
    site 45:
         3.40549   -0.30048    0.14166
         0.10133    3.13333    0.35226
        -0.07337   -0.18713    3.25019
    site 46:
         3.98407   -0.43238   -0.39031
         0.21301    3.95942    0.43451
        -0.23972   -0.33452    3.16629
    site 47:
         3.40032    0.32579    0.14483
        -0.08609    3.13817   -0.35702
        -0.06860    0.19568    3.23905
    site 48:
         3.94841    0.56619    0.12091
        -0.08695    4.06685   -0.34498
        -0.17039    0.33575    3.15152
    site 49:
         3.04282    0.27391   -0.08926
         0.04341    2.91968   -0.09580
         0.05793   -0.22840    3.54238
    site 50:
         3.70630   -0.32354   -0.25219
         0.35371    3.87047   -0.17643
        -0.13147   -0.63758    3.07450
    site 51:
         3.95599   -0.57489    0.14436
         0.08623    4.04621    0.34234
        -0.14690   -0.38600    3.21634
  Z* charge neutrality: 6.558e-4 e pre-enforcement
```

The principal values of the electronic permittivity ε∞ are 2.522, 2.618 and 2.634, with a mean of 2.592. Their square roots, 1.588, 1.618 and 1.623, are the refractive indices well below the gap and above the vibrations.

The log of the vibrations tells of the spins and the U.

With spin, version 0.2.0 of this code has no perturbation theory for an electric field in r²SCAN, so that is in the hybrid HSE06, without a U, on the same structure and in the same spin order.

### Born charges

A Born charge Z*(αβ) is the dipole along α that appears for each Å that the atom moves along β, which is also the force along β in a field along α. The charges have to sum to zero over the cell. Our DFT code's raw ones missed that by 0.00066 e, which it took off itself. The printed tensors come to the following in e, for one atom of each site:

| Site | Atoms | Mean | Principal values of the symmetric part |
| --- | --- | --- | --- |
| F1 | 1 | -1.199 | -1.91 -1.11 -0.58 |
| F2 | 1 | -1.087 | -2.05 -0.69 -0.52 |
| F3 | 1 | -1.205 | -2.44 -0.62 -0.55 |
| F4 | 1 | -1.283 | -2.58 -0.73 -0.54 |
| F5 | 1 | -1.278 | -2.56 -0.70 -0.58 |
| F6 | 1 | -1.217 | -2.49 -0.61 -0.55 |
| F7 | 1 | -0.876 | -1.75 -0.48 -0.40 |
| F8 | 1 | -0.848 | -1.65 -0.50 -0.39 |
| F9 | 1 | -1.149 | -2.09 -0.75 -0.61 |
| F10 | 1 | -1.098 | -2.06 -0.73 -0.50 |
| F11 | 1 | -1.198 | -1.93 -1.08 -0.58 |
| F12 | 1 | -0.873 | -1.57 -0.55 -0.50 |
| F13 | 1 | -1.142 | -2.22 -0.64 -0.57 |
| F14 | 1 | -1.225 | -2.39 -0.72 -0.57 |
| F15 | 1 | -1.284 | -2.57 -0.72 -0.56 |
| F16 | 1 | -1.217 | -2.46 -0.65 -0.53 |
| F17 | 1 | -0.881 | -1.74 -0.49 -0.41 |
| F18 | 1 | -1.241 | -2.55 -0.66 -0.51 |
| F19 | 1 | -1.151 | -2.09 -0.75 -0.61 |
| F20 | 1 | -1.104 | -2.09 -0.68 -0.54 |
| F21 | 1 | -1.241 | -2.50 -0.68 -0.54 |
| F22 | 1 | -1.137 | -2.21 -0.64 -0.57 |
| F23 | 1 | -1.011 | -1.66 -0.79 -0.58 |
| F24 | 1 | -1.305 | -2.66 -0.71 -0.54 |
| F25 | 1 | -1.222 | -2.39 -0.72 -0.56 |
| F26 | 1 | -0.862 | -1.65 -0.54 -0.40 |
| F27 | 1 | -0.863 | -1.89 -0.42 -0.28 |
| F28 | 1 | -0.838 | -1.82 -0.38 -0.31 |
| F29 | 1 | -1.145 | -2.05 -0.77 -0.62 |
| F30 | 1 | -1.206 | -2.44 -0.63 -0.55 |
| F31 | 1 | -1.234 | -2.47 -0.68 -0.54 |
| F32 | 1 | -1.010 | -1.67 -0.79 -0.57 |
| F33 | 1 | -1.091 | -2.06 -0.69 -0.52 |
| F34 | 1 | -1.275 | -2.56 -0.70 -0.57 |
| F35 | 1 | -1.307 | -2.67 -0.72 -0.54 |
| F36 | 1 | -0.862 | -1.87 -0.43 -0.28 |
| F37 | 1 | -1.248 | -2.60 -0.61 -0.53 |
| F38 | 1 | -0.831 | -1.80 -0.38 -0.31 |
| F39 | 1 | -1.143 | -2.03 -0.78 -0.62 |
| F40 | 1 | -0.877 | -1.58 -0.57 -0.48 |
| V1 | 1 | 4.709 | 4.24 4.83 5.06 |
| V2 | 1 | 4.723 | 4.14 4.53 5.50 |
| Co1 | 1 | 3.552 | 2.87 3.72 4.06 |
| Co2 | 1 | 3.719 | 3.11 3.89 4.15 |
| Co3 | 1 | 3.156 | 2.80 3.13 3.55 |
| Co4 | 1 | 3.263 | 3.06 3.29 3.44 |
| Co5 | 1 | 3.703 | 3.06 3.89 4.16 |
| Co6 | 1 | 3.259 | 3.05 3.28 3.45 |
| Co7 | 1 | 3.722 | 3.15 3.76 4.25 |
| Co8 | 1 | 3.168 | 2.79 3.13 3.59 |
| Co9 | 1 | 3.550 | 2.87 3.72 4.07 |
| Co10 | 1 | 3.740 | 3.22 3.75 4.25 |

The mean Born charges are -1.11 on F (nominally -1), +4.72 on V (nominally +5) and +3.48 on Co (nominally +3). A Born charge differs from the ion's own charge because electrons shift along the bonds as their lengths change. The nominal charges are only those assumed for the formula, and needn't be the ions' own.

### The lattice's part

In a slow field the ions move too, along the modes that were calculated for the vibrations at Γ. A mode with the mass-weighted eigenvector e has the dipole p(α) = Σ Z*(αβ) e(β)/√m, summed over the atoms, and adds 4π(e²/4πε₀) p(α) p(β)/(V ω²) to the permittivity, where e²/4πε₀ = 14.400 eV Å.

For the mode that adds most, at 212 cm⁻¹ (A), |p|² is 0.33171 e²/amu, ω² is 0.16579 eV/Å²/amu and V is 679.01 Å³. So it adds 4π × 14.400 × 0.33171/(679.01 × 0.16579) = 0.533 to the trace, or 0.178 to the mean. All the real modes that carry a dipole follow.

| cm⁻¹ | Symmetry | Dipole p (e/√amu) | Δε xx | yy | zz | yz | xz | xy | Mean |
| --- | --- | --- | --- | --- | --- | --- | --- | --- | --- |
| 38.7 | A | 0.0074 0.0150 0.0073 | 0.003 | 0.011 | 0.003 | 0.005 | 0.003 | 0.005 | 0.005 |
| 45.0 | A | 0.0052 0.0121 0.0042 | 0.001 | 0.005 | 0.001 | 0.002 | 0.001 | 0.002 | 0.002 |
| 49.5 | A | -0.0076 -0.0350 0.0027 | 0.002 | 0.036 | 0.000 | -0.003 | -0.001 | 0.008 | 0.013 |
| 51.3 | A | 0.0171 0.0058 -0.0044 | 0.008 | 0.001 | 0.001 | -0.001 | -0.002 | 0.003 | 0.003 |
| 60.0 | A | -0.0222 0.0068 -0.0005 | 0.010 | 0.001 | 0.000 | 0.000 | 0.000 | -0.003 | 0.004 |
| 63.8 | A | 0.0225 0.0121 0.0028 | 0.009 | 0.003 | 0.000 | 0.001 | 0.001 | 0.005 | 0.004 |
| 68.0 | A | -0.0254 0.0120 -0.0104 | 0.010 | 0.002 | 0.002 | -0.002 | 0.004 | -0.005 | 0.005 |
| 73.2 | A | -0.0532 -0.0182 -0.0151 | 0.038 | 0.004 | 0.003 | 0.004 | 0.011 | 0.013 | 0.015 |
| 78.0 | A | -0.0887 -0.0124 -0.0192 | 0.094 | 0.002 | 0.004 | 0.003 | 0.020 | 0.013 | 0.033 |
| 85.5 | A | -0.0262 0.0141 -0.0045 | 0.007 | 0.002 | 0.000 | -0.001 | 0.001 | -0.004 | 0.003 |
| 86.1 | A | 0.0520 -0.0360 0.0697 | 0.026 | 0.013 | 0.047 | -0.025 | 0.035 | -0.018 | 0.029 |
| 92.6 | A | 0.0061 0.0277 0.0142 | 0.000 | 0.007 | 0.002 | 0.003 | 0.001 | 0.001 | 0.003 |
| 94.5 | A | 0.0080 -0.0549 -0.0305 | 0.001 | 0.024 | 0.008 | 0.014 | -0.002 | -0.004 | 0.011 |
| 96.8 | A | -0.0354 -0.0486 0.0454 | 0.010 | 0.018 | 0.016 | -0.017 | -0.012 | 0.013 | 0.015 |
| 100.5 | A | -0.0067 -0.0091 -0.0457 | 0.000 | 0.001 | 0.015 | 0.003 | 0.002 | 0.000 | 0.005 |
| 103.2 | A | -0.0579 0.0080 0.0594 | 0.023 | 0.000 | 0.024 | 0.003 | -0.023 | -0.003 | 0.016 |
| 106.7 | A | -0.0610 -0.0080 0.0200 | 0.024 | 0.000 | 0.003 | -0.001 | -0.008 | 0.003 | 0.009 |
| 109.1 | A | -0.0274 -0.0408 -0.0284 | 0.005 | 0.010 | 0.005 | 0.007 | 0.005 | 0.007 | 0.007 |
| 113.8 | A | -0.0615 0.0288 0.0259 | 0.021 | 0.005 | 0.004 | 0.004 | -0.009 | -0.010 | 0.010 |
| 117.9 | A | -0.0179 0.0563 -0.0360 | 0.002 | 0.017 | 0.007 | -0.011 | 0.003 | -0.005 | 0.008 |
| 122.2 | A | -0.0109 0.0127 -0.0953 | 0.001 | 0.001 | 0.044 | -0.006 | 0.005 | -0.001 | 0.015 |
| 124.7 | A | 0.0791 -0.0289 0.0338 | 0.029 | 0.004 | 0.005 | -0.005 | 0.012 | -0.011 | 0.013 |
| 125.3 | A | 0.0414 0.0406 -0.0570 | 0.008 | 0.008 | 0.015 | -0.011 | -0.011 | 0.008 | 0.010 |
| 128.0 | A | 0.0394 -0.0546 0.0031 | 0.007 | 0.013 | 0.000 | -0.001 | 0.001 | -0.010 | 0.007 |
| 131.5 | A | -0.0121 0.0377 -0.0048 | 0.001 | 0.006 | 0.000 | -0.001 | 0.000 | -0.002 | 0.002 |
| 135.7 | A | 0.0440 -0.0309 0.0066 | 0.008 | 0.004 | 0.000 | -0.001 | 0.001 | -0.005 | 0.004 |
| 138.0 | A | 0.0561 0.0209 -0.0018 | 0.012 | 0.002 | 0.000 | 0.000 | 0.000 | 0.004 | 0.005 |
| 139.2 | A | -0.0182 0.0184 0.0066 | 0.001 | 0.001 | 0.000 | 0.000 | 0.000 | -0.001 | 0.001 |
| 142.1 | A | 0.0202 0.1193 -0.0096 | 0.001 | 0.051 | 0.000 | -0.004 | -0.001 | 0.009 | 0.018 |
| 144.1 | A | -0.0699 -0.0887 -0.0013 | 0.017 | 0.027 | 0.000 | 0.000 | 0.000 | 0.022 | 0.015 |
| 149.5 | A | 0.0256 -0.0192 -0.0111 | 0.002 | 0.001 | 0.000 | 0.001 | -0.001 | -0.002 | 0.001 |
| 151.3 | A | 0.0153 -0.1032 -0.0009 | 0.001 | 0.034 | 0.000 | 0.000 | 0.000 | -0.005 | 0.011 |
| 152.9 | A | -0.0279 0.0399 0.0514 | 0.002 | 0.005 | 0.008 | 0.006 | -0.004 | -0.003 | 0.005 |
| 154.3 | A | -0.0067 0.1192 -0.0207 | 0.000 | 0.043 | 0.001 | -0.007 | 0.000 | -0.002 | 0.015 |
| 161.1 | A | 0.0206 0.0176 0.0651 | 0.001 | 0.001 | 0.012 | 0.003 | 0.004 | 0.001 | 0.005 |
| 163.4 | A | 0.0453 0.0499 0.0719 | 0.006 | 0.007 | 0.014 | 0.010 | 0.009 | 0.006 | 0.009 |
| 163.8 | A | 0.1168 -0.0349 0.1614 | 0.037 | 0.003 | 0.070 | -0.015 | 0.051 | -0.011 | 0.037 |
| 170.1 | A | -0.1188 0.0546 -0.2309 | 0.035 | 0.007 | 0.133 | -0.032 | 0.069 | -0.016 | 0.059 |
| 171.3 | A | -0.0067 0.0400 0.1080 | 0.000 | 0.004 | 0.029 | 0.011 | -0.002 | -0.001 | 0.011 |
| 174.0 | A | 0.0246 0.1313 0.0500 | 0.001 | 0.041 | 0.006 | 0.016 | 0.003 | 0.008 | 0.016 |
| 174.9 | A | -0.0368 -0.0992 -0.1208 | 0.003 | 0.023 | 0.035 | 0.028 | 0.011 | 0.009 | 0.020 |
| 176.4 | A | -0.0231 0.3085 -0.0607 | 0.001 | 0.222 | 0.009 | -0.044 | 0.003 | -0.017 | 0.077 |
| 178.4 | A | 0.0215 0.2740 -0.0094 | 0.001 | 0.171 | 0.000 | -0.006 | 0.000 | 0.013 | 0.057 |
| 181.4 | A | -0.0267 -0.2277 -0.0217 | 0.002 | 0.114 | 0.001 | 0.011 | 0.001 | 0.013 | 0.039 |
| 184.7 | A | 0.0045 0.0460 -0.0177 | 0.000 | 0.004 | 0.001 | -0.002 | 0.000 | 0.000 | 0.002 |
| 186.1 | A | 0.0893 0.0046 -0.1325 | 0.017 | 0.000 | 0.037 | -0.001 | -0.025 | 0.001 | 0.018 |
| 189.1 | A | -0.0523 -0.2179 -0.0403 | 0.006 | 0.096 | 0.003 | 0.018 | 0.004 | 0.023 | 0.035 |
| 190.7 | A | 0.0663 -0.1191 -0.0019 | 0.009 | 0.028 | 0.000 | 0.000 | 0.000 | -0.016 | 0.012 |
| 193.7 | A | 0.0540 -0.0949 -0.0344 | 0.006 | 0.017 | 0.002 | 0.006 | -0.004 | -0.010 | 0.008 |
| 198.8 | A | -0.0271 -0.0854 0.0248 | 0.001 | 0.013 | 0.001 | -0.004 | -0.001 | 0.004 | 0.005 |
| 202.4 | A | -0.0169 0.0435 0.0825 | 0.001 | 0.003 | 0.012 | 0.006 | -0.002 | -0.001 | 0.005 |
| 204.1 | A | 0.0054 -0.1298 0.0485 | 0.000 | 0.029 | 0.004 | -0.011 | 0.000 | -0.001 | 0.011 |
| 204.3 | A | -0.2091 0.1564 0.1642 | 0.076 | 0.042 | 0.047 | 0.045 | -0.060 | -0.057 | 0.055 |
| 205.5 | A | -0.0250 -0.0493 -0.1451 | 0.001 | 0.004 | 0.036 | 0.012 | 0.006 | 0.002 | 0.014 |
| 211.3 | A | -0.5576 -0.0165 -0.0755 | 0.505 | 0.000 | 0.009 | 0.002 | 0.068 | 0.015 | 0.171 |
| 212.3 | A | 0.3899 0.0511 -0.4209 | 0.244 | 0.004 | 0.285 | -0.035 | -0.264 | 0.032 | 0.178 |
| 216.6 | A | -0.0443 -0.0967 -0.0958 | 0.003 | 0.014 | 0.014 | 0.014 | 0.007 | 0.007 | 0.011 |
| 218.5 | A | 0.0010 -0.0924 -0.4177 | 0.000 | 0.013 | 0.265 | 0.059 | -0.001 | 0.000 | 0.093 |
| 220.1 | A | -0.0139 -0.4098 0.1397 | 0.000 | 0.251 | 0.029 | -0.086 | -0.003 | 0.009 | 0.094 |
| 225.9 | A | 0.0844 -0.0379 0.0268 | 0.010 | 0.002 | 0.001 | -0.001 | 0.003 | -0.005 | 0.004 |
| 228.3 | A | -0.2599 -0.0141 0.1044 | 0.094 | 0.000 | 0.015 | -0.002 | -0.038 | 0.005 | 0.036 |
| 230.1 | A | 0.0179 -0.2483 0.0326 | 0.000 | 0.084 | 0.001 | -0.011 | 0.001 | -0.006 | 0.029 |
| 235.1 | A | -0.0585 0.0077 0.1366 | 0.004 | 0.000 | 0.024 | 0.001 | -0.010 | -0.001 | 0.010 |
| 236.3 | A | 0.3503 0.0009 -0.1521 | 0.159 | 0.000 | 0.030 | 0.000 | -0.069 | 0.000 | 0.063 |
| 240.4 | A | -0.0418 0.3504 -0.0175 | 0.002 | 0.154 | 0.000 | -0.008 | 0.001 | -0.018 | 0.052 |
| 241.3 | A | -0.4670 -0.0402 0.0055 | 0.271 | 0.002 | 0.000 | 0.000 | -0.003 | 0.023 | 0.091 |
| 245.3 | A | -0.1013 -0.0256 -0.2163 | 0.012 | 0.001 | 0.056 | 0.007 | 0.026 | 0.003 | 0.023 |
| 247.5 | A | 0.1155 0.0357 -0.0132 | 0.016 | 0.002 | 0.000 | -0.001 | -0.002 | 0.005 | 0.006 |
| 250.5 | A | -0.1106 -0.0025 0.0766 | 0.014 | 0.000 | 0.007 | 0.000 | -0.010 | 0.000 | 0.007 |
| 253.0 | A | 0.0442 0.0077 -0.0615 | 0.002 | 0.000 | 0.004 | -0.001 | -0.003 | 0.000 | 0.002 |
| 257.1 | A | -0.4174 -0.1820 0.2755 | 0.191 | 0.036 | 0.083 | -0.055 | -0.126 | 0.083 | 0.104 |
| 259.9 | A | 0.0199 -0.3231 -0.0631 | 0.000 | 0.112 | 0.004 | 0.022 | -0.001 | -0.007 | 0.039 |
| 261.0 | A | -0.1457 0.3016 0.0498 | 0.023 | 0.097 | 0.003 | 0.016 | -0.008 | -0.047 | 0.041 |
| 264.1 | A | 0.0924 -0.2391 -0.0131 | 0.009 | 0.059 | 0.000 | 0.003 | -0.001 | -0.023 | 0.023 |
| 268.7 | A | 0.4259 -0.0372 0.1448 | 0.182 | 0.001 | 0.021 | -0.005 | 0.062 | -0.016 | 0.068 |
| 273.8 | A | -0.0012 -0.1805 -0.0057 | 0.000 | 0.031 | 0.000 | 0.001 | 0.000 | 0.000 | 0.011 |
| 274.6 | A | -0.0514 0.1707 0.0213 | 0.003 | 0.028 | 0.000 | 0.003 | -0.001 | -0.008 | 0.010 |
| 276.6 | A | -0.2065 0.0077 -0.2632 | 0.040 | 0.000 | 0.066 | -0.002 | 0.051 | -0.002 | 0.035 |
| 280.9 | A | -0.0317 -0.2175 -0.0116 | 0.001 | 0.043 | 0.000 | 0.002 | 0.000 | 0.006 | 0.015 |
| 291.0 | A | -0.0645 -0.0073 0.2902 | 0.004 | 0.000 | 0.072 | -0.002 | -0.016 | 0.000 | 0.025 |
| 294.4 | A | -0.2670 -0.0615 -0.1839 | 0.060 | 0.003 | 0.028 | 0.009 | 0.041 | 0.014 | 0.030 |
| 295.6 | A | -0.1836 0.0617 -0.0899 | 0.028 | 0.003 | 0.007 | -0.005 | 0.014 | -0.009 | 0.013 |
| 299.0 | A | 0.0043 0.0123 -0.0287 | 0.000 | 0.000 | 0.001 | 0.000 | 0.000 | 0.000 | 0.000 |
| 303.8 | A | 0.0206 0.1281 -0.0754 | 0.000 | 0.013 | 0.004 | -0.008 | -0.001 | 0.002 | 0.006 |
| 305.0 | A | -0.0029 0.0314 0.0452 | 0.000 | 0.001 | 0.002 | 0.001 | 0.000 | 0.000 | 0.001 |
| 305.7 | A | -0.0398 0.0760 0.1021 | 0.001 | 0.004 | 0.008 | 0.006 | -0.003 | -0.002 | 0.005 |
| 307.6 | A | -0.1876 0.0745 0.0579 | 0.027 | 0.004 | 0.003 | 0.003 | -0.008 | -0.011 | 0.011 |
| 310.5 | A | 0.0062 0.0453 0.0488 | 0.000 | 0.002 | 0.002 | 0.002 | 0.000 | 0.000 | 0.001 |
| 311.8 | A | -0.0288 -0.0276 0.3043 | 0.001 | 0.001 | 0.069 | -0.006 | -0.007 | 0.001 | 0.023 |
| 316.8 | A | 0.0971 -0.0582 0.1156 | 0.007 | 0.002 | 0.010 | -0.005 | 0.008 | -0.004 | 0.006 |
| 318.7 | A | 0.0744 0.1409 0.1713 | 0.004 | 0.014 | 0.021 | 0.017 | 0.009 | 0.007 | 0.013 |
| 320.2 | A | -0.0039 0.0175 -0.0616 | 0.000 | 0.000 | 0.003 | -0.001 | 0.000 | 0.000 | 0.001 |
| 321.9 | A | -0.0346 -0.1611 0.0167 | 0.001 | 0.018 | 0.000 | -0.002 | 0.000 | 0.004 | 0.006 |
| 326.2 | A | -0.0605 -0.2583 0.0044 | 0.002 | 0.045 | 0.000 | -0.001 | 0.000 | 0.011 | 0.016 |
| 328.2 | A | 0.1599 -0.1001 -0.0397 | 0.017 | 0.007 | 0.001 | 0.003 | -0.004 | -0.011 | 0.008 |
| 330.1 | A | -0.0002 0.1535 0.0171 | 0.000 | 0.016 | 0.000 | 0.002 | 0.000 | 0.000 | 0.005 |
| 333.4 | A | 0.0272 0.1211 -0.0081 | 0.000 | 0.010 | 0.000 | -0.001 | 0.000 | 0.002 | 0.003 |
| 335.6 | A | -0.1177 0.0154 -0.0374 | 0.009 | 0.000 | 0.001 | 0.000 | 0.003 | -0.001 | 0.003 |
| 340.7 | A | -0.2035 0.0659 0.0713 | 0.026 | 0.003 | 0.003 | 0.003 | -0.009 | -0.008 | 0.011 |
| 343.9 | A | -0.0330 -0.3077 0.0038 | 0.001 | 0.058 | 0.000 | -0.001 | 0.000 | 0.006 | 0.020 |
| 349.1 | A | 0.0776 0.0412 0.0061 | 0.004 | 0.001 | 0.000 | 0.000 | 0.000 | 0.002 | 0.002 |
| 350.6 | A | 0.0814 -0.0292 0.1727 | 0.004 | 0.001 | 0.018 | -0.003 | 0.008 | -0.001 | 0.007 |
| 360.5 | A | -0.0128 0.3654 -0.0009 | 0.000 | 0.074 | 0.000 | 0.000 | 0.000 | -0.003 | 0.025 |
| 364.9 | A | 0.0539 0.0688 0.0358 | 0.002 | 0.003 | 0.001 | 0.001 | 0.001 | 0.002 | 0.002 |
| 372.6 | A | 0.4895 -0.0164 0.2532 | 0.125 | 0.000 | 0.033 | -0.002 | 0.065 | -0.004 | 0.053 |
| 376.2 | A | -0.0467 -0.0390 -0.0294 | 0.001 | 0.001 | 0.000 | 0.001 | 0.001 | 0.001 | 0.001 |
| 377.6 | A | -0.1146 -0.0599 -0.0377 | 0.007 | 0.002 | 0.001 | 0.001 | 0.002 | 0.003 | 0.003 |
| 390.9 | A | 0.6800 -0.0215 0.4568 | 0.219 | 0.000 | 0.099 | -0.005 | 0.147 | -0.007 | 0.106 |
| 393.7 | A | 0.0647 0.3126 0.0309 | 0.002 | 0.046 | 0.000 | 0.005 | 0.001 | 0.009 | 0.016 |
| 396.8 | A | -0.0002 -0.0169 0.2250 | 0.000 | 0.000 | 0.023 | -0.002 | 0.000 | 0.000 | 0.008 |
| 399.7 | A | 0.0404 0.0966 0.1165 | 0.001 | 0.004 | 0.006 | 0.005 | 0.002 | 0.002 | 0.004 |
| 402.9 | A | 0.0263 -0.0583 0.0321 | 0.000 | 0.002 | 0.000 | -0.001 | 0.000 | -0.001 | 0.001 |
| 416.4 | A | 0.0158 0.1257 0.0152 | 0.000 | 0.007 | 0.000 | 0.001 | 0.000 | 0.001 | 0.002 |
| 419.7 | A | 0.1143 0.0037 -0.1496 | 0.005 | 0.000 | 0.009 | 0.000 | -0.007 | 0.000 | 0.005 |
| 429.2 | A | 0.1687 -0.0079 -0.2275 | 0.011 | 0.000 | 0.020 | 0.001 | -0.015 | -0.001 | 0.011 |
| 439.4 | A | 0.0143 -0.2324 0.0166 | 0.000 | 0.020 | 0.000 | -0.001 | 0.000 | -0.001 | 0.007 |
| 443.8 | A | 0.0239 -0.1201 -0.0075 | 0.000 | 0.005 | 0.000 | 0.000 | 0.000 | -0.001 | 0.002 |
| 454.1 | A | 0.0414 0.0154 -0.1389 | 0.001 | 0.000 | 0.007 | -0.001 | -0.002 | 0.000 | 0.002 |
| 467.5 | A | 0.1080 0.5670 -0.0546 | 0.004 | 0.107 | 0.001 | -0.010 | -0.002 | 0.020 | 0.037 |
| 472.0 | A | -0.2226 0.3951 -0.0461 | 0.016 | 0.051 | 0.001 | -0.006 | 0.003 | -0.029 | 0.023 |
| 486.2 | A | -0.0116 -0.3794 0.0007 | 0.000 | 0.044 | 0.000 | 0.000 | 0.000 | 0.001 | 0.015 |
| 488.0 | A | -0.2149 -0.1003 -0.0566 | 0.014 | 0.003 | 0.001 | 0.002 | 0.004 | 0.007 | 0.006 |
| 493.6 | A | 0.0682 -0.7948 0.0130 | 0.001 | 0.188 | 0.000 | -0.003 | 0.000 | -0.016 | 0.063 |
| 495.9 | A | 0.6863 0.1276 0.3370 | 0.139 | 0.005 | 0.033 | 0.013 | 0.068 | 0.026 | 0.059 |
| 507.6 | A | 0.0225 -0.5230 -0.0835 | 0.000 | 0.077 | 0.002 | 0.012 | -0.001 | -0.003 | 0.026 |
| 511.9 | A | -0.4126 0.2702 -0.0236 | 0.047 | 0.020 | 0.000 | -0.002 | 0.003 | -0.031 | 0.022 |
| 513.0 | A | 0.5060 0.0676 0.2294 | 0.071 | 0.001 | 0.014 | 0.004 | 0.032 | 0.009 | 0.029 |
| 516.8 | A | 0.9217 0.0472 -0.3437 | 0.230 | 0.001 | 0.032 | -0.004 | -0.086 | 0.012 | 0.088 |
| 519.1 | A | -0.0299 -0.1030 0.0990 | 0.000 | 0.003 | 0.003 | -0.003 | -0.001 | 0.001 | 0.002 |
| 529.5 | A | 0.1436 0.1682 -1.2309 | 0.005 | 0.007 | 0.392 | -0.054 | -0.046 | 0.006 | 0.135 |
| 531.3 | A | -0.2495 -0.0561 -0.8492 | 0.016 | 0.001 | 0.185 | 0.012 | 0.054 | 0.004 | 0.067 |
| 533.6 | A | 0.1431 -0.0372 0.1354 | 0.005 | 0.000 | 0.005 | -0.001 | 0.005 | -0.001 | 0.003 |
| 544.5 | A | -0.1302 1.3595 0.1370 | 0.004 | 0.452 | 0.005 | 0.046 | -0.004 | -0.043 | 0.153 |
| 549.8 | A | 1.1830 0.1309 -0.3135 | 0.335 | 0.004 | 0.024 | -0.010 | -0.089 | 0.037 | 0.121 |
| 567.6 | A | -0.4285 -0.0118 0.7728 | 0.041 | 0.000 | 0.134 | -0.002 | -0.074 | 0.001 | 0.059 |
| 581.5 | A | 0.0226 -0.4278 -0.0410 | 0.000 | 0.039 | 0.000 | 0.004 | 0.000 | -0.002 | 0.013 |
| 602.0 | A | -0.0224 0.1809 -0.0962 | 0.000 | 0.007 | 0.002 | -0.003 | 0.000 | -0.001 | 0.003 |
| 605.3 | A | -0.0522 -0.0078 -0.7913 | 0.001 | 0.000 | 0.124 | 0.001 | 0.008 | 0.000 | 0.041 |
| 619.2 | A | 0.0005 0.1513 -0.0027 | 0.000 | 0.004 | 0.000 | 0.000 | 0.000 | 0.000 | 0.001 |
| 624.2 | A | -0.0134 -0.0075 0.2944 | 0.000 | 0.000 | 0.016 | 0.000 | -0.001 | 0.000 | 0.005 |
| 630.0 | A | 0.0029 0.0053 -0.0029 | 0.000 | 0.000 | 0.000 | 0.000 | 0.000 | 0.000 | 0.000 |
| 642.2 | A | 0.1099 0.0129 0.0675 | 0.002 | 0.000 | 0.001 | 0.000 | 0.001 | 0.000 | 0.001 |
| 647.6 | A | -0.0142 -0.0737 -0.0237 | 0.000 | 0.001 | 0.000 | 0.000 | 0.000 | 0.000 | 0.000 |
| 687.0 | A | -0.0037 0.0522 -0.1185 | 0.000 | 0.000 | 0.002 | -0.001 | 0.000 | 0.000 | 0.001 |
| 691.2 | A | -0.0039 0.0092 0.3174 | 0.000 | 0.000 | 0.015 | 0.000 | 0.000 | 0.000 | 0.005 |
| 710.8 | A | -0.0362 -0.2354 0.0109 | 0.000 | 0.008 | 0.000 | 0.000 | 0.000 | 0.001 | 0.003 |
| 725.9 | A | 0.0425 0.0411 -0.3846 | 0.000 | 0.000 | 0.020 | -0.002 | -0.002 | 0.000 | 0.007 |
| 752.6 | A | -0.0472 1.1263 -0.0094 | 0.000 | 0.162 | 0.000 | -0.001 | 0.000 | -0.007 | 0.054 |
| 769.5 | A | 0.8263 0.0701 0.0217 | 0.084 | 0.001 | 0.000 | 0.000 | 0.002 | 0.007 | 0.028 |
| 780.0 | A | 0.2029 -0.0088 -0.2313 | 0.005 | 0.000 | 0.006 | 0.000 | -0.006 | 0.000 | 0.004 |
| 780.4 | A | 0.4106 0.0124 0.0445 | 0.020 | 0.000 | 0.000 | 0.000 | 0.002 | 0.001 | 0.007 |
| 798.3 | A | -0.0437 -0.0395 -0.6815 | 0.000 | 0.000 | 0.053 | 0.003 | 0.003 | 0.000 | 0.018 |
| 809.4 | A | 0.0189 0.0026 0.0554 | 0.000 | 0.000 | 0.000 | 0.000 | 0.000 | 0.000 | 0.000 |

With ε∞, the static permittivity is:

```
 6.584   0.040  -0.166
 0.040   6.308  -0.054
-0.166  -0.054   5.671
```

Its principal values are 5.64, 6.30 and 6.62, with a mean of 6.19, of which the lattice gives 58%. It is the value at fixed cell shape, harmonic and at 0 K.

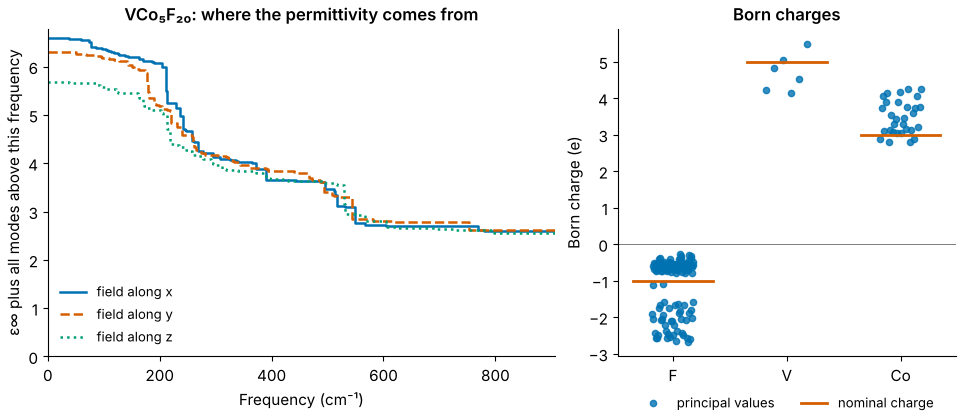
Left: the diagonal entries of the permittivity of polymorph S1 of VCo5F20, as ε∞ plus what each real polar mode adds, summed from the highest mode down, so that they reach the static values at zero frequency. Right: the three principal values of the Born charge of each site, by element.

### Longitudinal modes

A long longitudinal wave of polarisation carries its own field, which stiffens it. For a wave along the unit vector q, the dynamical matrix gains 4π(e²/4πε₀) (q·p)(q·p)′/(V q·ε∞·q) between any two polar modes. The table has the polar modes' frequencies in cm⁻¹, in order, without that field and for waves along each axis. A row needn't be one mode throughout, since the field mixes them.

| No field | q along x | q along y | q along z |
| --- | --- | --- | --- |
| 38.7 | 38.7 | 38.7 | 38.7 |
| 45.0 | 45.0 | 45.0 | 45.0 |
| 49.5 | 49.6 | 49.7 | 49.5 |
| 51.3 | 51.4 | 51.3 | 51.3 |
| 60.0 | 60.0 | 60.0 | 60.0 |
| 63.8 | 63.9 | 63.8 | 63.8 |
| 68.0 | 68.0 | 68.0 | 68.0 |
| 73.2 | 73.4 | 73.2 | 73.2 |
| 78.0 | 78.5 | 78.0 | 78.0 |
| 85.5 | 85.5 | 85.5 | 85.5 |
| 86.1 | 86.3 | 86.2 | 86.4 |
| 92.6 | 92.6 | 92.6 | 92.6 |
| 94.5 | 94.5 | 94.7 | 94.5 |
| 96.8 | 96.9 | 97.0 | 96.9 |
| 100.5 | 100.5 | 100.5 | 100.6 |
| 103.2 | 103.4 | 103.2 | 103.4 |
| 106.7 | 106.9 | 106.7 | 106.7 |
| 109.1 | 109.1 | 109.2 | 109.1 |
| 113.8 | 113.9 | 113.8 | 113.8 |
| 117.9 | 118.0 | 118.1 | 118.0 |
| 122.2 | 122.2 | 122.2 | 122.6 |
| 124.7 | 124.9 | 124.7 | 124.8 |
| 125.3 | 125.4 | 125.3 | 125.5 |
| 128.0 | 128.1 | 128.1 | 128.0 |
| 131.5 | 131.5 | 131.5 | 131.5 |
| 135.7 | 135.8 | 135.8 | 135.7 |
| 138.0 | 138.1 | 138.0 | 138.0 |
| 139.2 | 139.2 | 139.2 | 139.2 |
| 142.1 | 142.1 | 142.4 | 142.1 |
| 144.1 | 144.3 | 144.4 | 144.1 |
| 149.5 | 149.5 | 149.5 | 149.5 |
| 151.3 | 151.4 | 151.6 | 151.3 |
| 152.9 | 152.9 | 153.0 | 153.0 |
| 154.3 | 154.3 | 154.8 | 154.3 |
| 161.1 | 161.1 | 161.1 | 161.2 |
| 163.4 | 163.4 | 163.5 | 163.5 |
| 163.8 | 164.1 | 163.8 | 164.5 |
| 170.1 | 170.5 | 170.1 | 170.9 |
| 171.3 | 171.3 | 171.3 | 172.2 |
| 174.0 | 174.0 | 174.1 | 174.1 |
| 174.9 | 174.9 | 175.0 | 175.5 |
| 176.4 | 176.4 | 177.3 | 176.7 |
| 178.4 | 178.4 | 180.0 | 178.4 |
| 181.4 | 181.4 | 184.0 | 181.4 |
| 184.7 | 184.7 | 184.9 | 184.7 |
| 186.1 | 186.3 | 186.1 | 186.7 |
| 189.1 | 189.2 | 190.1 | 189.2 |
| 190.7 | 190.7 | 192.0 | 190.7 |
| 193.7 | 193.8 | 194.3 | 193.7 |
| 198.8 | 198.8 | 199.0 | 198.8 |
| 202.4 | 202.4 | 202.4 | 202.5 |
| 204.1 | 204.1 | 204.2 | 204.1 |
| 204.3 | 204.7 | 205.2 | 204.6 |
| 205.5 | 205.5 | 205.8 | 205.9 |
| 211.3 | 212.0 | 211.3 | 211.3 |
| 212.3 | 216.6 | 212.4 | 214.7 |
| 216.6 | 218.5 | 216.7 | 216.7 |
| 218.5 | 219.6 | 218.5 | 219.9 |
| 220.1 | 220.1 | 224.1 | 225.7 |
| 225.9 | 226.0 | 226.0 | 226.5 |
| 228.3 | 229.6 | 228.3 | 229.4 |
| 230.1 | 230.1 | 232.1 | 230.2 |
| 235.1 | 235.1 | 235.1 | 235.5 |
| 236.3 | 237.8 | 236.3 | 237.9 |
| 240.4 | 240.4 | 241.3 | 240.4 |
| 241.3 | 244.9 | 244.2 | 241.3 |
| 245.3 | 246.7 | 245.3 | 247.1 |
| 247.5 | 248.7 | 247.6 | 247.6 |
| 250.5 | 251.0 | 250.5 | 250.7 |
| 253.0 | 253.0 | 253.0 | 253.1 |
| 257.1 | 259.9 | 257.4 | 259.4 |
| 259.9 | 260.2 | 260.4 | 260.4 |
| 261.0 | 262.6 | 263.1 | 261.4 |
| 264.1 | 264.5 | 268.5 | 264.1 |
| 268.7 | 273.8 | 269.3 | 269.5 |
| 273.8 | 274.3 | 274.2 | 273.8 |
| 274.6 | 275.0 | 276.6 | 274.6 |
| 276.6 | 280.7 | 277.2 | 279.0 |
| 280.9 | 282.7 | 284.7 | 280.9 |
| 291.0 | 291.1 | 291.0 | 292.7 |
| 294.4 | 295.2 | 294.6 | 295.3 |
| 295.6 | 299.0 | 295.8 | 297.0 |
| 299.0 | 300.0 | 299.0 | 299.1 |
| 303.8 | 303.8 | 304.2 | 303.9 |
| 305.0 | 305.0 | 305.1 | 305.1 |
| 305.7 | 305.8 | 305.9 | 306.0 |
| 307.6 | 309.6 | 307.8 | 307.7 |
| 310.5 | 310.5 | 310.6 | 310.6 |
| 311.8 | 311.8 | 311.8 | 314.5 |
| 316.8 | 317.2 | 316.9 | 317.3 |
| 318.7 | 318.9 | 319.1 | 319.9 |
| 320.2 | 320.2 | 320.2 | 321.4 |
| 321.9 | 321.9 | 322.4 | 322.0 |
| 326.2 | 326.3 | 327.4 | 326.2 |
| 328.2 | 329.0 | 328.6 | 328.3 |
| 330.1 | 330.1 | 331.0 | 330.1 |
| 333.4 | 333.4 | 334.0 | 333.4 |
| 335.6 | 335.9 | 335.6 | 335.6 |
| 340.7 | 341.9 | 340.8 | 340.9 |
| 343.9 | 343.9 | 346.5 | 343.9 |
| 349.1 | 349.2 | 349.1 | 349.1 |
| 350.6 | 350.8 | 350.6 | 351.4 |
| 360.5 | 360.5 | 364.1 | 360.5 |
| 364.9 | 364.9 | 365.6 | 364.9 |
| 372.6 | 375.9 | 372.7 | 373.9 |
| 376.2 | 376.4 | 376.3 | 376.2 |
| 377.6 | 378.2 | 377.7 | 377.7 |
| 390.9 | 393.7 | 390.9 | 393.7 |
| 393.7 | 396.8 | 395.9 | 394.3 |
| 396.8 | 399.7 | 396.8 | 398.6 |
| 399.7 | 402.8 | 400.0 | 401.0 |
| 402.9 | 404.5 | 403.0 | 402.9 |
| 416.4 | 416.4 | 416.7 | 416.4 |
| 419.7 | 420.1 | 419.7 | 420.2 |
| 429.2 | 430.0 | 429.2 | 430.4 |
| 439.4 | 439.4 | 440.1 | 439.4 |
| 443.8 | 443.8 | 444.0 | 443.8 |
| 454.1 | 454.1 | 454.1 | 454.4 |
| 467.5 | 467.7 | 469.6 | 467.6 |
| 472.0 | 472.6 | 474.5 | 472.0 |
| 486.2 | 486.2 | 487.1 | 486.2 |
| 488.0 | 488.3 | 488.1 | 488.0 |
| 493.6 | 493.7 | 495.9 | 493.6 |
| 495.9 | 499.6 | 500.7 | 496.9 |
| 507.6 | 507.6 | 510.6 | 507.7 |
| 511.9 | 512.2 | 513.0 | 511.9 |
| 513.0 | 514.0 | 515.5 | 513.3 |
| 516.8 | 519.1 | 516.9 | 517.4 |
| 519.1 | 527.7 | 519.4 | 519.2 |
| 529.5 | 529.9 | 529.7 | 530.7 |
| 531.3 | 532.8 | 531.3 | 533.6 |
| 533.6 | 534.7 | 533.6 | 544.3 |
| 544.5 | 544.6 | 549.8 | 548.3 |
| 549.8 | 565.7 | 567.6 | 557.4 |
| 567.6 | 581.5 | 576.9 | 581.5 |
| 581.5 | 602.0 | 600.2 | 588.4 |
| 602.0 | 605.1 | 605.3 | 602.0 |
| 605.3 | 619.2 | 615.1 | 619.2 |
| 619.2 | 624.2 | 624.2 | 622.0 |
| 624.2 | 628.5 | 625.9 | 630.0 |
| 630.0 | 630.0 | 630.0 | 641.8 |
| 642.2 | 643.9 | 642.2 | 647.5 |
| 647.6 | 647.6 | 647.9 | 654.3 |
| 687.0 | 687.0 | 687.0 | 687.3 |
| 691.2 | 691.2 | 691.2 | 696.4 |
| 710.8 | 710.8 | 711.9 | 710.8 |
| 725.9 | 725.9 | 725.9 | 731.8 |
| 752.6 | 752.7 | 769.4 | 752.6 |
| 769.5 | 776.9 | 780.0 | 769.5 |
| 780.0 | 780.1 | 780.4 | 780.4 |
| 780.4 | 797.7 | 791.2 | 781.1 |
| 798.3 | 800.4 | 798.5 | 809.2 |
| 809.4 | 809.4 | 809.4 | 814.3 |

The Lyddane–Sachs–Teller relation checks the bookkeeping: the product of the squared frequencies with the field, over that without it, has to equal ε(0)/ε∞ along q. Along x the product is 2.533, and 6.584/2.599 = 2.533. Along y the product is 2.407, and 6.308/2.620 = 2.407. Along z the product is 2.219, and 5.671/2.556 = 2.219.

Over all directions the highest polar vibration reaches 814 cm⁻¹, against 809 without the field.

### Error bars

The response was calculated again on the same structure on a mesh of 4×2×2, to see how much rests on the k-points. That run printed:

```
  ε∞ (high-frequency dielectric tensor):
        2.600787     0.004552    -0.049789
        0.004542     2.621281    -0.001765
       -0.049805    -0.001751     2.561463
  Born effective charges Z* (e; rows j = field, columns β = displacement):
    site 0:
        -1.26950    0.61161    0.01341
         0.59599   -1.26821   -0.27134
        -0.05175   -0.23246   -1.05992
    site 1:
        -1.40457    0.70122   -0.08205
         0.71142   -1.27644   -0.05932
         0.00442   -0.09250   -0.57961
    site 2:
        -0.75861    0.34153    0.39532
         0.42269   -1.38644   -0.89505
         0.31372   -0.80535   -1.47001
    site 3:
        -1.65167    0.90643   -0.01035
         0.94644   -1.64460   -0.06007
         0.02078   -0.05915   -0.55324
    site 4:
        -1.73959   -0.99153    0.04998
        -0.85491   -1.50583    0.09515
         0.05342    0.07079   -0.58741
    site 5:
        -1.03638   -0.25947    0.74635
        -0.33005   -0.74512    0.50523
         0.70929    0.51358   -1.86854
    site 6:
        -0.55139    0.40766    0.05868
         0.44736   -1.59214   -0.13254
         0.01436    0.01529   -0.48475
    site 7:
        -0.54158   -0.42751    0.06087
        -0.38870   -1.48848    0.15756
         0.02490    0.07437   -0.51527
    site 8:
        -0.63431    0.01638    0.17032
         0.01832   -0.75615   -0.14647
         0.19412   -0.06607   -2.05224
    site 9:
        -1.45524   -0.81328   -0.00339
        -0.70231   -1.10711   -0.00073
        -0.03430    0.02490   -0.73302
    site 10:
        -1.28580   -0.62940    0.02582
        -0.60791   -1.27346    0.27177
        -0.05187    0.21792   -1.03342
    site 11:
        -0.52282   -0.06248    0.10564
        -0.06901   -0.67869    0.30496
         0.11539    0.40324   -1.41724
    site 12:
        -1.60863   -0.84164    0.00753
        -0.69680   -1.24507    0.04035
        -0.03552   -0.01625   -0.57202
    site 13:
        -1.56404    0.84407   -0.04187
         0.84708   -1.51903   -0.06380
         0.01310   -0.06066   -0.59044
    site 14:
        -1.65380   -0.91015    0.01506
        -0.94341   -1.63741    0.08032
         0.02129    0.03961   -0.56174
    site 15:
        -0.89889   -0.25560   -0.59662
        -0.24551   -0.75103   -0.57265
        -0.55949   -0.53478   -1.99908
    site 16:
        -0.53477    0.38540   -0.07241
         0.39011   -1.57603    0.25359
        -0.05797    0.16514   -0.53216
    site 17:
        -0.93121    0.26483   -0.62073
         0.25506   -0.72170    0.56133
        -0.62385    0.55547   -2.06979
    site 18:
        -0.63107   -0.02063    0.16161
        -0.02026   -0.75644    0.13750
         0.19097    0.05297   -2.06389
    site 19:
        -1.50672    0.79586   -0.02767
         0.71196   -1.12695    0.01364
        -0.03516   -0.02038   -0.68027
    site 20:
        -1.58642    0.82245   -0.03930
         0.99692   -1.58657    0.01021
        -0.03431   -0.02016   -0.55038
    site 21:
        -1.59742    0.83909    0.00682
         0.69334   -1.24431   -0.04267
        -0.03257    0.01311   -0.57026
    site 22:
        -0.95192    0.04996   -0.36193
         0.12992   -0.61971    0.04879
        -0.39938   -0.07060   -1.45943
    site 23:
        -1.66498    0.98340    0.02312
         0.98169   -1.69333   -0.12754
         0.02732   -0.05738   -0.55522
    site 24:
        -1.56382   -0.84272   -0.04698
        -0.84753   -1.51870    0.05929
         0.01646    0.06137   -0.58127
    site 25:
        -0.54934   -0.40388   -0.07779
        -0.38543   -1.44826   -0.26637
        -0.06761   -0.17687   -0.58870
    site 26:
        -1.02902    0.23892    0.59742
         0.25286   -0.36201   -0.16571
         0.81823   -0.24066   -1.19827
    site 27:
        -0.90792   -0.23919   -0.54955
        -0.34616   -0.45893   -0.29755
        -0.74286   -0.31506   -1.14887
    site 28:
        -0.63621    0.00449    0.12330
         0.02161   -0.77460   -0.10014
         0.16948   -0.05175   -2.02225
    site 29:
        -0.74857   -0.32925    0.36646
        -0.42018   -1.39521    0.89055
         0.31109    0.81047   -1.47398
    site 30:
        -1.57155   -0.80934   -0.03510
        -0.98470   -1.58221   -0.01327
        -0.02569    0.02560   -0.54847
    site 31:
        -0.94379   -0.05157   -0.35081
        -0.12395   -0.61548   -0.04507
        -0.39757    0.06948   -1.47111
    site 32:
        -1.41405   -0.70568   -0.08611
        -0.71896   -1.28135    0.05623
         0.00386    0.09354   -0.57616
    site 33:
        -1.73757    0.98823    0.05922
         0.85493   -1.50923   -0.10380
         0.04982   -0.06967   -0.57792
    site 34:
        -1.66007   -0.97787    0.01795
        -0.98633   -1.69988    0.12711
         0.04467    0.08827   -0.55938
    site 35:
        -0.97851    0.25141   -0.53915
         0.29351   -0.39039    0.19751
        -0.80022    0.32584   -1.21719
    site 36:
        -1.01225    0.25704    0.74320
         0.32717   -0.73525   -0.51826
         0.75329   -0.56456   -1.99572
    site 37:
        -1.07921   -0.23178    0.58514
        -0.32866   -0.41568    0.22525
         0.74220    0.23796   -0.99914
    site 38:
        -0.63812   -0.00475    0.13610
        -0.02371   -0.78266    0.12122
         0.17078    0.05747   -2.00455
    site 39:
        -0.50412   -0.00404    0.11277
         0.04021   -0.67219   -0.26712
         0.15228   -0.36741   -1.45528
    site 40:
         4.37043    0.08173   -0.05992
         0.42315    4.70492   -0.00719
         0.03720   -0.06723    5.05194
    site 41:
         4.39410   -0.03240   -0.08281
        -0.33479    4.27969    0.03133
         0.00751   -0.05932    5.49520
    site 42:
         3.72236    0.30621   -0.26712
        -0.36582    3.85995    0.17191
        -0.13396    0.62914    3.07100
    site 43:
         3.97678    0.43580   -0.38716
        -0.21251    3.95053   -0.43757
        -0.24035    0.40215    3.22541
    site 44:
         3.04889   -0.22347   -0.06142
        -0.04881    2.91354    0.08096
         0.11666    0.24434    3.50783
    site 45:
         3.40534   -0.30048    0.14142
         0.10127    3.13318    0.35195
        -0.07347   -0.18695    3.24825
    site 46:
         3.98422   -0.43282   -0.39075
         0.21306    3.95927    0.43398
        -0.23957   -0.33512    3.16335
    site 47:
         3.40016    0.32580    0.14459
        -0.08601    3.13800   -0.35749
        -0.06854    0.19514    3.23678
    site 48:
         3.94828    0.56635    0.12048
        -0.08695    4.06664   -0.34565
        -0.17043    0.33544    3.14792
    site 49:
         3.04279    0.27405   -0.08920
         0.04343    2.91974   -0.09558
         0.05805   -0.22844    3.54378
    site 50:
         3.70624   -0.32393   -0.25235
         0.35369    3.87060   -0.17658
        -0.13140   -0.63779    3.07292
    site 51:
         3.95585   -0.57506    0.14397
         0.08618    4.04622    0.34184
        -0.14684   -0.38601    3.21324
  Z* charge neutrality: 7.143e-4 e pre-enforcement
```

Its mean ε∞ is 2.5945, and its Born charges differ from the first run's by at most 0.004 e.

The mean of ε∞ is 2.59 ± 0.01. Worked out again, it changes by 0.003 with the field's response from the other k-mesh.

The mean static permittivity is 6.19 ± 0.02. Worked out again, it changes by 0.014 with every frequency raised by 0.14%, as the tests moved the first frozen mode, with its noise added in quadrature; by 0.002 with the field's response from the other k-mesh. In quadrature those give 0.014.

The error bars are numerical, and rounded up. They leave out the functional's own error, which is usually the larger, and all effects of temperature.


```
Our DFT code, HSE06 with spin, ε∞ and the Born charges: 52 atoms (P1 at rest), 3×2×1 k-points, 500 eV, 8.9 min on one NVIDIA H100 GPU
Our DFT code, HSE06 with spin, ε∞ and the Born charges on the finer mesh: 52 atoms (P1 at rest), 4×2×2 k-points, 500 eV, 17.2 min on one NVIDIA H100 GPU
```

### Limits

The static value is harmonic, at 0 K and fixed cell shape, and leaves out any conduction by ions or electrons.

## Infrared spectrum and reflectivity: polymorph S1 of VCo5F20

### The lines

A vibration absorbs infrared light if it moves charge. Its dipole p is the sum over the atoms of the Born charge times the mass-weighted eigenvector over the root of the mass. The modes are from r²SCAN+rVV10 with a Hubbard U of 4.76 eV on Co and the Born charges from HSE06, both in our DFT code. A line's strength, averaged over directions, is 974.88 |p|² in km/mol of cells, with p in e/√amu. For the strongest, at 545 cm⁻¹ (A), that is 974.88 × 1.88396 = 1836.6 km/mol, or 918.3 for each of the cell's 2 formula units.

The log of the vibrations tells of the spins and the U.

| cm⁻¹ | µm | Symmetry | Strength (km/mol per formula unit) | Share of all (%) | Share along x, y, z (%) | Kinetic energy and motion |
| --- | --- | --- | --- | --- | --- | --- |
| 38.7 | 258.6 | A | 0.163 | 0.0 | 16 67 16 | F 60%, Co 22%, V 17% |
| 45.0 | 222.3 | A | 0.0939 | 0.0 | 14 77 9 | F 53%, Co 36% |
| 49.5 | 201.8 | A | 0.629 | 0.0 | 4 95 1 | F 67%, V 18%, Co 15% |
| 51.3 | 194.8 | A | 0.169 | 0.0 | 85 10 6 | F 70%, V 21% |
| 60.0 | 166.8 | A | 0.262 | 0.0 | 91 8 0 | F 64%, Co 28% |
| 63.8 | 156.7 | A | 0.322 | 0.0 | 77 22 1 | F 72%, Co 18% |
| 68.0 | 147.1 | A | 0.437 | 0.0 | 72 16 12 | F 62%, Co 25% |
| 73.2 | 136.7 | A | 1.65 | 0.0 | 83 10 7 | F 92% |
| 78.0 | 128.2 | A | 4.09 | 0.0 | 94 2 4 | F 79%, Co 19% |
| 85.5 | 117.0 | A | 0.441 | 0.0 | 76 22 2 | F 74%, Co 22% |
| 86.1 | 116.2 | A | 4.32 | 0.0 | 31 15 55 | F 63%, Co 34% |
| 92.6 | 108.0 | A | 0.492 | 0.0 | 4 76 20 | F 82% |
| 94.5 | 105.8 | A | 1.95 | 0.0 | 2 75 23 | F 52%, Co 45% |
| 96.8 | 103.3 | A | 2.77 | 0.0 | 22 42 36 | F 70%, Co 26% |
| 100.5 | 99.5 | A | 1.08 | 0.0 | 2 4 94 | F 89% |
| 103.2 | 96.9 | A | 3.39 | 0.0 | 48 1 51 | F 79%, Co 15% |
| 106.7 | 93.7 | A | 2.04 | 0.0 | 89 2 10 | F 83% |
| 109.1 | 91.7 | A | 1.57 | 0.0 | 23 52 25 | F 72%, Co 24% |
| 113.8 | 87.9 | A | 2.58 | 0.0 | 72 16 13 | F 73%, Co 23% |
| 117.9 | 84.8 | A | 2.33 | 0.0 | 7 66 27 | F 76%, Co 20% |
| 122.2 | 81.9 | A | 4.56 | 0.0 | 1 2 97 | F 72%, Co 27% |
| 124.7 | 80.2 | A | 4.01 | 0.0 | 76 10 14 | F 77%, Co 21% |
| 125.3 | 79.8 | A | 3.22 | 0.0 | 26 25 49 | F 81%, Co 17% |
| 128.0 | 78.1 | A | 2.22 | 0.0 | 34 66 0 | F 74%, Co 25% |
| 131.5 | 76.1 | A | 0.774 | 0.0 | 9 89 1 | F 69%, Co 30% |
| 135.7 | 73.7 | A | 1.43 | 0.0 | 66 33 1 | F 79%, Co 20% |
| 138.0 | 72.5 | A | 1.75 | 0.0 | 88 12 0 | F 87% |
| 139.2 | 71.8 | A | 0.348 | 0.0 | 46 47 6 | F 89% |
| 142.1 | 70.4 | A | 7.18 | 0.1 | 3 97 1 | F 73%, Co 25% |
| 144.1 | 69.4 | A | 6.21 | 0.1 | 38 62 0 | F 81%, Co 15% |
| 149.5 | 66.9 | A | 0.559 | 0.0 | 57 32 11 | F 73%, Co 26% |
| 151.3 | 66.1 | A | 5.31 | 0.1 | 2 98 0 | F 67%, Co 33% |
| 152.9 | 65.4 | A | 2.45 | 0.0 | 16 32 53 | F 83%, Co 17% |
| 154.3 | 64.8 | A | 7.15 | 0.1 | 0 97 3 | F 68%, Co 31% |
| 161.1 | 62.1 | A | 2.42 | 0.0 | 9 6 85 | F 74%, Co 24% |
| 163.4 | 61.2 | A | 4.73 | 0.0 | 21 26 53 | F 86% |
| 163.8 | 61.1 | A | 19.9 | 0.2 | 33 3 64 | F 84% |
| 170.1 | 58.8 | A | 34.3 | 0.3 | 20 4 76 | F 88% |
| 171.3 | 58.4 | A | 6.48 | 0.1 | 0 12 88 | F 67%, Co 32% |
| 174.0 | 57.5 | A | 9.91 | 0.1 | 3 85 12 | F 82%, Co 18% |
| 174.9 | 57.2 | A | 12.6 | 0.1 | 5 38 57 | F 76%, Co 22% |
| 176.4 | 56.7 | A | 48.4 | 0.5 | 1 96 4 | F 75%, Co 24% |
| 178.4 | 56.1 | A | 36.9 | 0.4 | 1 99 0 | F 80%, Co 19% |
| 181.4 | 55.1 | A | 25.8 | 0.3 | 1 98 1 | F 91% |
| 184.7 | 54.1 | A | 1.19 | 0.0 | 1 86 13 | F 81%, Co 19% |
| 186.1 | 53.7 | A | 12.5 | 0.1 | 31 0 69 | F 85%, Co 15% |
| 189.1 | 52.9 | A | 25.3 | 0.3 | 5 92 3 | F 70%, Co 29% |
| 190.7 | 52.4 | A | 9.06 | 0.1 | 24 76 0 | F 75%, Co 24% |
| 193.7 | 51.6 | A | 6.39 | 0.1 | 22 69 9 | F 74%, Co 24% |
| 198.8 | 50.3 | A | 4.22 | 0.0 | 9 84 7 | F 79%, Co 20% |
| 202.4 | 49.4 | A | 4.38 | 0.0 | 3 21 76 | F 76%, Co 23% |
| 204.1 | 49.0 | A | 9.37 | 0.1 | 0 88 12 | F 83%, Co 17% |
| 204.3 | 48.9 | A | 46.4 | 0.5 | 46 26 28 | F 82%, Co 16% |
| 205.5 | 48.7 | A | 11.7 | 0.1 | 3 10 87 | F 76%, Co 22% |
| 211.3 | 47.3 | A | 154 | 1.5 | 98 0 2 | F 67%, Co 27% |
| 212.3 | 47.1 | A | 162 | 1.6 | 46 1 53 | F 76%, Co 20% |
| 216.6 | 46.2 | A | 9.99 | 0.1 | 10 46 45 | F 70%, Co 22% |
| 218.5 | 45.8 | A | 89.2 | 0.9 | 0 5 95 | F 73%, Co 21% |
| 220.1 | 45.4 | A | 91.5 | 0.9 | 0 89 10 | F 76%, Co 22% |
| 225.9 | 44.3 | A | 4.53 | 0.0 | 77 15 8 | F 86% |
| 228.3 | 43.8 | A | 38.3 | 0.4 | 86 0 14 | F 90% |
| 230.1 | 43.5 | A | 30.7 | 0.3 | 1 98 2 | F 78%, Co 21% |
| 235.1 | 42.5 | A | 10.8 | 0.1 | 15 0 84 | F 79%, Co 19% |
| 236.3 | 42.3 | A | 71.1 | 0.7 | 84 0 16 | F 87% |
| 240.4 | 41.6 | A | 60.8 | 0.6 | 1 98 0 | F 71%, Co 28% |
| 241.3 | 41.4 | A | 107 | 1.1 | 99 1 0 | F 62%, Co 38% |
| 245.3 | 40.8 | A | 28.1 | 0.3 | 18 1 81 | F 82% |
| 247.5 | 40.4 | A | 7.21 | 0.1 | 90 9 1 | F 79%, Co 20% |
| 250.5 | 39.9 | A | 8.82 | 0.1 | 68 0 32 | F 92% |
| 253.0 | 39.5 | A | 2.82 | 0.0 | 34 1 65 | F 92% |
| 257.1 | 38.9 | A | 138 | 1.4 | 62 12 27 | F 76%, Co 16% |
| 259.9 | 38.5 | A | 53.0 | 0.5 | 0 96 4 | F 70%, Co 21% |
| 261.0 | 38.3 | A | 55.9 | 0.6 | 19 79 2 | F 80% |
| 264.1 | 37.9 | A | 32.1 | 0.3 | 13 87 0 | F 83% |
| 268.7 | 37.2 | A | 99.3 | 1.0 | 89 1 10 | F 78%, Co 15% |
| 273.8 | 36.5 | A | 15.9 | 0.2 | 0 100 0 | F 86% |
| 274.6 | 36.4 | A | 15.7 | 0.2 | 8 90 1 | F 79%, Co 20% |
| 276.6 | 36.2 | A | 54.6 | 0.5 | 38 0 62 | F 84%, Co 16% |
| 280.9 | 35.6 | A | 23.6 | 0.2 | 2 98 0 | F 90% |
| 291.0 | 34.4 | A | 43.1 | 0.4 | 5 0 95 | F 84% |
| 294.4 | 34.0 | A | 53.1 | 0.5 | 65 3 31 | F 73%, Co 20% |
| 295.6 | 33.8 | A | 22.2 | 0.2 | 74 8 18 | F 76% |
| 299.0 | 33.4 | A | 0.484 | 0.0 | 2 15 83 | F 89% |
| 303.8 | 32.9 | A | 11.0 | 0.1 | 2 73 25 | F 82% |
| 305.0 | 32.8 | A | 1.48 | 0.0 | 0 32 67 | F 89% |
| 305.7 | 32.7 | A | 8.67 | 0.1 | 9 33 59 | F 83% |
| 307.6 | 32.5 | A | 21.5 | 0.2 | 80 13 8 | F 87% |
| 310.5 | 32.2 | A | 2.18 | 0.0 | 1 46 53 | F 89% |
| 311.8 | 32.1 | A | 45.9 | 0.5 | 1 1 98 | F 74% |
| 316.8 | 31.6 | A | 12.8 | 0.1 | 36 13 51 | F 82%, Co 16% |
| 318.7 | 31.4 | A | 26.7 | 0.3 | 10 36 54 | F 75%, Co 17% |
| 320.2 | 31.2 | A | 2.00 | 0.0 | 0 7 92 | F 73%, Co 22% |
| 321.9 | 31.1 | A | 13.4 | 0.1 | 4 95 1 | F 79%, Co 20% |
| 326.2 | 30.7 | A | 34.3 | 0.3 | 5 95 0 | F 76%, Co 23% |
| 328.2 | 30.5 | A | 18.1 | 0.2 | 69 27 4 | F 80%, Co 20% |
| 330.1 | 30.3 | A | 11.6 | 0.1 | 0 99 1 | F 81%, Co 18% |
| 333.4 | 30.0 | A | 7.54 | 0.1 | 5 95 0 | F 88% |
| 335.6 | 29.8 | A | 7.55 | 0.1 | 89 2 9 | F 82%, Co 17% |
| 340.7 | 29.4 | A | 24.8 | 0.2 | 81 9 10 | F 67%, Co 33%; stretches Co–F |
| 343.9 | 29.1 | A | 46.7 | 0.5 | 1 99 0 | F 72%, Co 27% |
| 349.1 | 28.6 | A | 3.78 | 0.0 | 78 22 0 | F 70%, Co 29% |
| 350.6 | 28.5 | A | 18.2 | 0.2 | 18 2 80 | F 68%, Co 31% |
| 360.5 | 27.7 | A | 65.2 | 0.7 | 0 100 0 | F 59%, Co 41%; stretches Co–F |
| 364.9 | 27.4 | A | 4.35 | 0.0 | 33 53 14 | F 77%, Co 20% |
| 372.6 | 26.8 | A | 148 | 1.5 | 79 0 21 | F 65%, Co 33%; stretches Co–F |
| 376.2 | 26.6 | A | 2.23 | 0.0 | 48 33 19 | F 63%, Co 35% |
| 377.6 | 26.5 | A | 8.85 | 0.1 | 72 20 8 | F 60%, Co 38% |
| 390.9 | 25.6 | A | 327 | 3.3 | 69 0 31 | Co 51%, F 47%; stretches Co–F |
| 393.7 | 25.4 | A | 50.1 | 0.5 | 4 95 1 | Co 58%, F 41%; stretches Co–F |
| 396.8 | 25.2 | A | 24.8 | 0.2 | 0 1 99 | F 57%, Co 42%; stretches Co–F |
| 399.7 | 25.0 | A | 12.0 | 0.1 | 7 38 55 | F 66%, Co 34%; stretches Co–F |
| 402.9 | 24.8 | A | 2.49 | 0.0 | 14 66 20 | Co 56%, F 44%; stretches Co–F |
| 416.4 | 24.0 | A | 7.94 | 0.1 | 2 97 1 | F 90%; stretches Co–F |
| 419.7 | 23.8 | A | 17.3 | 0.2 | 37 0 63 | F 52%, Co 47%; stretches Co–F |
| 429.2 | 23.3 | A | 39.1 | 0.4 | 35 0 64 | F 93%; stretches Co–F |
| 439.4 | 22.8 | A | 26.6 | 0.3 | 0 99 1 | F 88%; stretches Co–F |
| 443.8 | 22.5 | A | 7.34 | 0.1 | 4 96 0 | F 90%; stretches Co–F |
| 454.1 | 22.0 | A | 10.4 | 0.1 | 8 1 91 | F 98%; stretches Co–F |
| 467.5 | 21.4 | A | 164 | 1.6 | 3 96 1 | F 86%; stretches Co–F |
| 472.0 | 21.2 | A | 101 | 1.0 | 24 75 1 | F 87%; stretches Co–F |
| 486.2 | 20.6 | A | 70.2 | 0.7 | 0 100 0 | F 88%; stretches Co–F |
| 488.0 | 20.5 | A | 29.0 | 0.3 | 78 17 5 | F 85%; stretches Co–F |
| 493.6 | 20.3 | A | 310 | 3.1 | 1 99 0 | F 86%; stretches Co–F |
| 495.9 | 20.2 | A | 293 | 2.9 | 78 3 19 | F 86%; stretches Co–F |
| 507.6 | 19.7 | A | 137 | 1.4 | 0 97 2 | F 83%, Co 17%; stretches Co–F |
| 511.9 | 19.5 | A | 119 | 1.2 | 70 30 0 | F 83%, Co 17%; stretches Co–F |
| 513.0 | 19.5 | A | 153 | 1.5 | 82 1 17 | F 84%, Co 16%; stretches Co–F |
| 516.8 | 19.3 | A | 473 | 4.7 | 88 0 12 | F 84%, Co 16%; stretches Co–F |
| 519.1 | 19.3 | A | 10.4 | 0.1 | 4 50 46 | F 82%, Co 18%; stretches Co–F |
| 529.5 | 18.9 | A | 762 | 7.6 | 1 2 97 | F 82%, Co 18%; stretches Co–F |
| 531.3 | 18.8 | A | 383 | 3.8 | 8 0 92 | F 81%, Co 19%; stretches Co–F |
| 533.6 | 18.7 | A | 19.6 | 0.2 | 51 3 46 | F 76%, Co 24%; stretches Co–F |
| 544.5 | 18.4 | A | 918 | 9.2 | 1 98 1 | F 77%, Co 23%; stretches Co–F |
| 549.8 | 18.2 | A | 738 | 7.4 | 92 1 6 | F 79%, Co 21%; stretches Co–F |
| 567.6 | 17.6 | A | 381 | 3.8 | 24 0 76 | F 88%; stretches Co–F |
| 581.5 | 17.2 | A | 90.3 | 0.9 | 0 99 1 | F 94%; stretches Co–F |
| 602.0 | 16.6 | A | 20.7 | 0.2 | 1 77 22 | F 83%, Co 17%; stretches Co–F |
| 605.3 | 16.5 | A | 307 | 3.1 | 0 0 100 | F 76%, Co 24%; stretches Co–F |
| 619.2 | 16.2 | A | 11.2 | 0.1 | 0 100 0 | F 93%; stretches Co–F |
| 624.2 | 16.0 | A | 42.4 | 0.4 | 0 0 100 | F 87%; stretches Co–F |
| 630.0 | 15.9 | A | 0.0218 | 0.0 | 19 63 18 | F 98%; stretches Co–F |
| 642.2 | 15.6 | A | 8.19 | 0.1 | 72 1 27 | F 83%, Co 17%; stretches Co–F |
| 647.6 | 15.4 | A | 3.02 | 0.0 | 3 88 9 | F 85%, Co 15%; stretches Co–F |
| 687.0 | 14.6 | A | 8.18 | 0.1 | 0 16 84 | F 94%; stretches V–F |
| 691.2 | 14.5 | A | 49.2 | 0.5 | 0 0 100 | F 94%; stretches V–F |
| 710.8 | 14.1 | A | 27.7 | 0.3 | 2 97 0 | F 77%, Co 22%; stretches Co–F |
| 725.9 | 13.8 | A | 73.8 | 0.7 | 1 1 98 | F 76%, Co 24%; stretches Co–F |
| 752.6 | 13.3 | A | 619 | 6.2 | 0 100 0 | F 59%, V 40%; stretches V–F |
| 769.5 | 13.0 | A | 335 | 3.4 | 99 1 0 | F 68%, V 32%; stretches V–F |
| 780.0 | 12.8 | A | 46.2 | 0.5 | 43 0 56 | F 75%, V 24%; stretches V–F |
| 780.4 | 12.8 | A | 83.2 | 0.8 | 99 0 1 | F 69%, V 31%; stretches V–F |
| 798.3 | 12.5 | A | 228 | 2.3 | 0 0 99 | F 73%, V 26%; stretches V–F |
| 809.4 | 12.4 | A | 1.67 | 0.0 | 10 0 89 | F 57%, V 42%; stretches V–F |

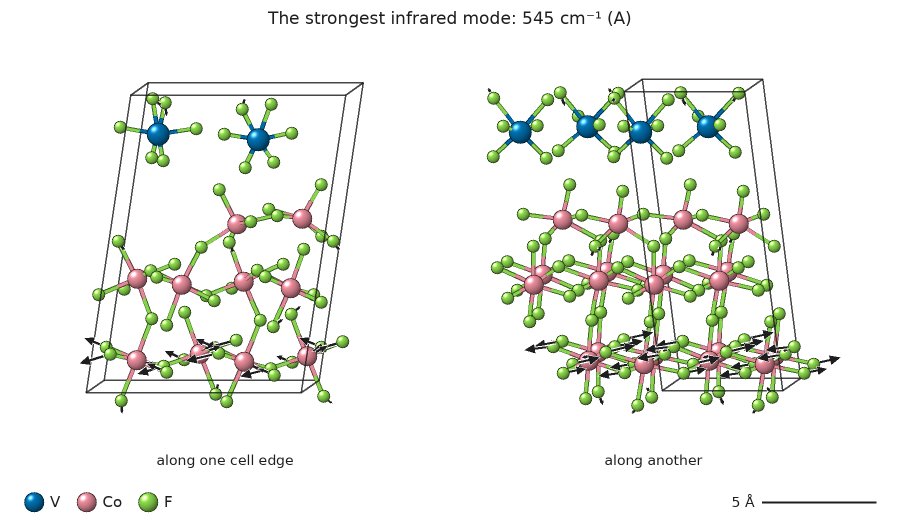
The strongest infrared mode of polymorph S1 of VCo5F20, at 545 cm⁻¹ (A). Its kinetic energy and motion: F 77%, Co 23%; stretches Co–F. The arrows give the atoms' displacements, much enlarged and seen along two edges of the cell. Those under 15% of the largest are left out.

### The spectrum

A line's oscillator tensor is S(αβ) = 4π(e²/4πε₀) p(α) p(β)/V, with e²/4πε₀ = 14.400 eV Å and V = 679.01 Å³, times 521.47² to put it in cm⁻². With ε∞, from the permittivity's run, in the last row:

| cm⁻¹ | S xx | yy | zz | yz | xz | xy |
| --- | --- | --- | --- | --- | --- | --- |
| 38.7 | 4 | 16 | 4 | 8 | 4 | 8 |
| 45.0 | 2 | 11 | 1 | 4 | 2 | 5 |
| 49.5 | 4 | 89 | 1 | -7 | -1 | 19 |
| 51.3 | 21 | 2 | 1 | -2 | -6 | 7 |
| 60.0 | 36 | 3 | 0 | 0 | 1 | -11 |
| 63.8 | 37 | 11 | 1 | 2 | 5 | 20 |
| 68.0 | 47 | 10 | 8 | -9 | 19 | -22 |
| 73.2 | 205 | 24 | 17 | 20 | 58 | 70 |
| 78.0 | 570 | 11 | 27 | 17 | 124 | 80 |
| 85.5 | 50 | 14 | 1 | -5 | 8 | -27 |
| 86.1 | 196 | 94 | 352 | -182 | 262 | -136 |
| 92.6 | 3 | 56 | 15 | 29 | 6 | 12 |
| 94.5 | 5 | 218 | 67 | 121 | -18 | -32 |
| 96.8 | 91 | 171 | 149 | -160 | -116 | 125 |
| 100.5 | 3 | 6 | 151 | 30 | 22 | 4 |
| 103.2 | 243 | 5 | 256 | 34 | -249 | -33 |
| 106.7 | 270 | 5 | 29 | -12 | -89 | 35 |
| 109.1 | 54 | 120 | 59 | 84 | 56 | 81 |
| 113.8 | 274 | 60 | 49 | 54 | -116 | -129 |
| 117.9 | 23 | 230 | 94 | -147 | 47 | -73 |
| 122.2 | 9 | 12 | 658 | -88 | 75 | -10 |
| 124.7 | 453 | 60 | 83 | -71 | 194 | -165 |
| 125.3 | 124 | 120 | 235 | -168 | -171 | 122 |
| 128.0 | 113 | 216 | 1 | -12 | 9 | -156 |
| 131.5 | 11 | 103 | 2 | -13 | 4 | -33 |
| 135.7 | 140 | 69 | 3 | -15 | 21 | -99 |
| 138.0 | 228 | 32 | 0 | -3 | -7 | 85 |
| 139.2 | 24 | 25 | 3 | 9 | -9 | -24 |
| 142.1 | 29 | 1031 | 7 | -83 | -14 | 174 |
| 144.1 | 354 | 570 | 0 | 9 | 7 | 449 |
| 149.5 | 47 | 27 | 9 | 15 | -21 | -36 |
| 151.3 | 17 | 772 | 0 | 6 | -1 | -114 |
| 152.9 | 56 | 116 | 192 | 149 | -104 | -81 |
| 154.3 | 3 | 1029 | 31 | -178 | 10 | -58 |
| 161.1 | 31 | 22 | 307 | 83 | 97 | 26 |
| 163.4 | 148 | 180 | 375 | 260 | 236 | 164 |
| 163.8 | 988 | 88 | 1887 | -409 | 1365 | -296 |
| 170.1 | 1024 | 216 | 3863 | -914 | 1988 | -471 |
| 171.3 | 3 | 116 | 845 | 313 | -52 | -19 |
| 174.0 | 44 | 1249 | 181 | 475 | 89 | 234 |
| 174.9 | 98 | 712 | 1057 | 868 | 322 | 264 |
| 176.4 | 39 | 6896 | 267 | -1356 | 102 | -517 |
| 178.4 | 33 | 5441 | 6 | -186 | -15 | 427 |
| 181.4 | 52 | 3756 | 34 | 358 | 42 | 441 |
| 184.7 | 1 | 153 | 23 | -59 | -6 | 15 |
| 186.1 | 578 | 2 | 1273 | -44 | -858 | 30 |
| 189.1 | 198 | 3440 | 118 | 636 | 153 | 825 |
| 190.7 | 319 | 1028 | 0 | 16 | -9 | -572 |
| 193.7 | 212 | 653 | 86 | 237 | -135 | -372 |
| 198.8 | 53 | 529 | 44 | -153 | -49 | 168 |
| 202.4 | 21 | 137 | 493 | 260 | -101 | -53 |
| 204.1 | 2 | 1221 | 170 | -456 | 19 | -51 |
| 204.3 | 3169 | 1773 | 1953 | 1861 | -2488 | -2371 |
| 205.5 | 45 | 176 | 1525 | 518 | 263 | 89 |
| 211.3 | 22535 | 20 | 413 | 90 | 3049 | 666 |
| 212.3 | 11014 | 189 | 12835 | -1559 | -11890 | 1444 |
| 216.6 | 142 | 677 | 665 | 671 | 308 | 310 |
| 218.5 | 0 | 619 | 12642 | 2798 | -30 | -7 |
| 220.1 | 14 | 12169 | 1414 | -4148 | -141 | 413 |
| 225.9 | 517 | 104 | 52 | -74 | 164 | -232 |
| 228.3 | 4896 | 14 | 789 | -106 | -1966 | 265 |
| 230.1 | 23 | 4466 | 77 | -587 | 42 | -323 |
| 235.1 | 248 | 4 | 1352 | 76 | -579 | -33 |
| 236.3 | 8893 | 0 | 1676 | -10 | -3861 | 23 |
| 240.4 | 127 | 8895 | 22 | -445 | 53 | -1061 |
| 241.3 | 15807 | 117 | 2 | -16 | -186 | 1361 |
| 245.3 | 744 | 48 | 3391 | 402 | 1588 | 188 |
| 247.5 | 966 | 92 | 13 | -34 | -111 | 299 |
| 250.5 | 886 | 0 | 425 | -14 | -614 | 20 |
| 253.0 | 142 | 4 | 274 | -34 | -197 | 25 |
| 257.1 | 12624 | 2400 | 5500 | -3634 | -8333 | 5505 |
| 259.9 | 29 | 7564 | 288 | 1477 | -91 | -465 |
| 261.0 | 1538 | 6590 | 179 | 1088 | -525 | -3183 |
| 264.1 | 619 | 4143 | 12 | 228 | -88 | -1601 |
| 268.7 | 13143 | 100 | 1519 | -390 | 4468 | -1147 |
| 273.8 | 0 | 2360 | 2 | 74 | 0 | 15 |
| 274.6 | 192 | 2112 | 33 | 263 | -79 | -636 |
| 276.6 | 3091 | 4 | 5019 | -147 | 3938 | -115 |
| 280.9 | 73 | 3429 | 10 | 184 | 27 | 499 |
| 291.0 | 302 | 4 | 6102 | -154 | -1356 | 34 |
| 294.4 | 5165 | 274 | 2452 | 820 | 3559 | 1190 |
| 295.6 | 2442 | 276 | 586 | -402 | 1196 | -821 |
| 299.0 | 1 | 11 | 60 | -26 | -9 | 4 |
| 303.8 | 31 | 1190 | 412 | -700 | -113 | 192 |
| 305.0 | 1 | 71 | 148 | 103 | -10 | -7 |
| 305.7 | 115 | 419 | 755 | 563 | -294 | -219 |
| 307.6 | 2551 | 402 | 243 | 312 | -787 | -1013 |
| 310.5 | 3 | 149 | 173 | 160 | 22 | 21 |
| 311.8 | 60 | 55 | 6709 | -607 | -635 | 57 |
| 316.8 | 684 | 245 | 969 | -487 | 814 | -409 |
| 318.7 | 401 | 1439 | 2126 | 1749 | 923 | 760 |
| 320.2 | 1 | 22 | 275 | -78 | 17 | -5 |
| 321.9 | 87 | 1882 | 20 | -196 | -42 | 404 |
| 326.2 | 265 | 4834 | 1 | -83 | -19 | 1132 |
| 328.2 | 1854 | 725 | 114 | 288 | -460 | -1160 |
| 330.1 | 0 | 1708 | 21 | 190 | 0 | -2 |
| 333.4 | 54 | 1063 | 5 | -71 | -16 | 239 |
| 335.6 | 1005 | 17 | 101 | -42 | 319 | -131 |
| 340.7 | 3002 | 315 | 369 | 341 | -1052 | -972 |
| 343.9 | 79 | 6859 | 1 | -85 | -9 | 736 |
| 349.1 | 437 | 123 | 3 | 18 | 34 | 232 |
| 350.6 | 480 | 62 | 2162 | -366 | 1019 | -172 |
| 360.5 | 12 | 9678 | 0 | -24 | 1 | -340 |
| 364.9 | 210 | 343 | 93 | 179 | 140 | 269 |
| 372.6 | 17366 | 20 | 4644 | -301 | 8981 | -583 |
| 376.2 | 158 | 110 | 63 | 83 | 100 | 132 |
| 377.6 | 952 | 260 | 103 | 164 | 313 | 498 |
| 390.9 | 33508 | 34 | 15122 | -712 | 22510 | -1060 |
| 393.7 | 303 | 7079 | 69 | 700 | 145 | 1465 |
| 396.8 | 0 | 21 | 3668 | -276 | -3 | 0 |
| 399.7 | 118 | 676 | 984 | 815 | 341 | 283 |
| 402.9 | 50 | 246 | 75 | -136 | 61 | -111 |
| 416.4 | 18 | 1146 | 17 | 138 | 17 | 144 |
| 419.7 | 947 | 1 | 1622 | -40 | -1240 | 31 |
| 429.2 | 2063 | 5 | 3752 | 131 | -2782 | -97 |
| 439.4 | 15 | 3914 | 20 | -280 | 17 | -241 |
| 443.8 | 41 | 1046 | 4 | 65 | -13 | -208 |
| 454.1 | 124 | 17 | 1398 | -155 | -417 | 46 |
| 467.5 | 845 | 23300 | 216 | -2244 | -427 | 4436 |
| 472.0 | 3592 | 11311 | 154 | -1319 | 743 | -6374 |
| 486.2 | 10 | 10431 | 0 | -20 | -1 | 318 |
| 488.0 | 3346 | 729 | 233 | 412 | 882 | 1562 |
| 493.6 | 337 | 45776 | 12 | -748 | 64 | -3928 |
| 495.9 | 34133 | 1180 | 8230 | 3116 | 16760 | 6346 |
| 507.6 | 37 | 19820 | 505 | 3163 | -136 | -853 |
| 511.9 | 12335 | 5289 | 40 | -461 | 705 | -8077 |
| 513.0 | 18557 | 331 | 3815 | 1124 | 8413 | 2480 |
| 516.8 | 61559 | 161 | 8562 | -1176 | -22959 | 3152 |
| 519.1 | 65 | 769 | 711 | -739 | -214 | 223 |
| 529.5 | 1494 | 2051 | 109799 | -15008 | -12808 | 1751 |
| 531.3 | 4511 | 228 | 52262 | 3453 | 15354 | 1014 |
| 533.6 | 1484 | 100 | 1329 | -365 | 1404 | -386 |
| 544.5 | 1229 | 133937 | 1361 | 13499 | -1293 | -12830 |
| 549.8 | 101424 | 1242 | 7123 | -2974 | -26879 | 11222 |
| 567.6 | 13308 | 10 | 43277 | -660 | -23998 | 366 |
| 581.5 | 37 | 13264 | 122 | 1273 | -67 | -701 |
| 602.0 | 36 | 2372 | 670 | -1261 | 156 | -293 |
| 605.3 | 198 | 4 | 45381 | 449 | 2994 | 30 |
| 619.2 | 0 | 1658 | 1 | -29 | 0 | 5 |
| 624.2 | 13 | 4 | 6283 | -160 | -285 | 7 |
| 630.0 | 1 | 2 | 1 | -1 | -1 | 1 |
| 642.2 | 875 | 12 | 330 | 63 | 538 | 103 |
| 647.6 | 15 | 393 | 41 | 126 | 24 | 76 |
| 687.0 | 1 | 198 | 1018 | -449 | 32 | -14 |
| 691.2 | 1 | 6 | 7302 | 212 | -90 | -3 |
| 710.8 | 95 | 4016 | 9 | -186 | -29 | 617 |
| 725.9 | 131 | 122 | 10717 | -1145 | -1183 | 126 |
| 752.6 | 161 | 91926 | 6 | -770 | 32 | -3853 |
| 769.5 | 49475 | 356 | 34 | 110 | 1300 | 4195 |
| 780.0 | 2983 | 6 | 3877 | 148 | -3401 | -130 |
| 780.4 | 12217 | 11 | 143 | 40 | 1323 | 369 |
| 798.3 | 138 | 113 | 33659 | 1950 | 2159 | 125 |
| 809.4 | 26 | 0 | 222 | 11 | 76 | 4 |
| ε∞ | 2.599 | 2.620 | 2.556 | -0.003 | -0.051 | 0.005 |

Each line is a damped oscillator, which adds S/(ω₀² − ω² − iγω) to ε∞. A harmonic calculation gives no γ, so for drawing and tabulating the curves it is set to 3 cm⁻¹ plus 2% of ω₀, which is a setting and not a result. The peaks' heights rest on that, and their areas don't. With the complex index N = √ε, the reflectivity at normal incidence is |(N − 1)/(N + 1)|² and the absorption coefficient is 4πω Im N, with ω in cm⁻¹. Where a line is strong enough for its longitudinal frequency to lie well above it compared with the damping, the real part of the permittivity along its polarisation is negative over much of the range between the two, so light of that polarisation is strongly reflected there (a reststrahlen band), with a peak reflectivity that depends on the assumed damping. The permittivity has off-diagonal entries, which mix the polarisations, so these curves from its diagonal are approximate.

| cm⁻¹ | ε xx (real, imaginary) | ε yy (real, imaginary) | ε zz (real, imaginary) | Reflectivity along x, y, z (%) | Mean absorption (cm⁻¹) |
| --- | --- | --- | --- | --- | --- |
| 10 | 6.59, 0.01 | 6.32, 0.01 | 5.68, 0.00 | 19.3 18.6 16.7 | 0.142 |
| 20 | 6.63, 0.01 | 6.35, 0.01 | 5.70, 0.01 | 19.4 18.6 16.8 | 0.601 |
| 30 | 6.69, 0.02 | 6.41, 0.03 | 5.73, 0.02 | 19.6 18.8 16.9 | 1.62 |
| 40 | 6.77, 0.06 | 6.45, 0.12 | 5.77, 0.04 | 19.8 18.9 17.0 | 7.21 |
| 50 | 6.93, 0.15 | 6.33, 0.48 | 5.84, 0.04 | 20.2 18.7 17.2 | 27.4 |
| 60 | 7.10, 0.27 | 6.49, 0.09 | 5.95, 0.04 | 20.7 19.0 17.5 | 19.3 |
| 70 | 7.43, 0.50 | 6.65, 0.11 | 6.11, 0.10 | 21.5 19.5 18.0 | 38.8 |
| 80 | 6.10, 1.11 | 6.85, 0.14 | 6.35, 0.23 | 18.4 20.0 18.7 | 99.5 |
| 90 | 6.51, 0.34 | 7.09, 0.36 | 6.01, 0.41 | 19.1 20.6 17.8 | 81.9 |
| 100 | 7.13, 0.46 | 6.68, 0.36 | 6.21, 0.74 | 20.8 19.6 18.5 | 128 |
| 110 | 6.86, 0.62 | 7.18, 0.42 | 6.11, 0.39 | 20.1 20.9 18.0 | 126 |
| 120 | 7.25, 0.48 | 7.41, 0.53 | 6.72, 0.94 | 21.1 21.5 19.9 | 185 |
| 130 | 7.02, 0.54 | 7.75, 0.70 | 5.97, 0.37 | 20.5 22.4 17.6 | 165 |
| 140 | 7.42, 0.66 | 8.89, 1.52 | 6.74, 0.26 | 21.5 25.2 19.7 | 248 |
| 150 | 7.78, 0.48 | 8.63, 1.82 | 7.64, 0.52 | 22.4 24.9 22.0 | 307 |
| 160 | 8.84, 0.86 | 8.82, 1.27 | 9.11, 1.85 | 24.8 24.9 25.8 | 444 |
| 170 | 8.44, 1.57 | 12.48, 3.45 | 6.97, 5.33 | 24.3 32.3 27.1 | 1213 |
| 180 | 9.42, 0.88 | 3.47, 10.27 | 5.56, 1.52 | 26.0 37.8 17.4 | 1796 |
| 190 | 10.87, 1.64 | 3.33, 5.15 | 6.78, 1.38 | 28.9 24.2 20.4 | 1350 |
| 200 | 14.64, 3.32 | 5.35, 2.57 | 9.85, 2.49 | 35.0 18.7 27.6 | 1145 |
| 210 | 15.31, 19.44 | 6.33, 2.38 | 10.92, 8.74 | 48.4 20.5 36.0 | 3409 |
| 220 | 1.84, 4.97 | 5.34, 8.99 | -1.25, 9.82 | 25.0 34.2 44.8 | 4863 |
| 230 | 6.31, 6.03 | 3.81, 4.55 | 1.50, 2.52 | 27.9 22.2 13.8 | 2866 |
| 240 | 4.44, 11.74 | 4.13, 5.94 | 2.73, 2.22 | 39.8 26.7 12.2 | 3907 |
| 250 | 2.27, 5.10 | 4.67, 2.49 | 3.21, 2.25 | 24.9 17.0 13.2 | 2558 |
| 260 | 0.60, 6.88 | 4.09, 8.82 | 2.17, 2.70 | 34.2 34.2 14.1 | 4636 |
| 270 | -0.92, 7.08 | 0.95, 3.26 | 3.58, 1.93 | 39.6 19.7 12.9 | 4081 |
| 280 | -0.39, 2.39 | 1.11, 2.74 | 2.91, 2.15 | 25.8 16.2 12.2 | 3215 |
| 290 | 2.42, 2.26 | 2.02, 0.97 | 4.07, 3.42 | 12.0 5.2 18.6 | 2175 |
| 300 | 0.95, 2.00 | 3.26, 0.99 | 2.68, 1.82 | 12.1 9.4 10.4 | 2001 |
| 310 | 1.79, 1.50 | 3.73, 1.14 | 3.43, 3.07 | 7.4 11.3 16.6 | 2054 |
| 320 | 2.73, 1.06 | 4.57, 2.22 | 1.59, 1.87 | 7.7 16.1 9.7 | 1984 |
| 330 | 3.28, 1.32 | 3.04, 2.65 | 2.53, 0.63 | 10.2 14.5 5.9 | 1741 |
| 340 | 3.61, 1.63 | 3.87, 2.17 | 3.35, 0.57 | 12.1 14.3 9.0 | 1578 |
| 350 | 4.03, 1.07 | 3.04, 1.70 | 3.74, 0.96 | 12.1 10.8 11.0 | 1436 |
| 360 | 5.45, 1.24 | 3.25, 3.11 | 4.11, 0.62 | 16.7 16.5 11.8 | 1816 |
| 370 | 6.68, 4.40 | 2.53, 1.02 | 4.85, 1.43 | 24.8 7.0 15.3 | 2246 |
| 380 | 4.18, 3.49 | 3.58, 0.72 | 4.75, 1.41 | 19.0 10.1 15.0 | 2075 |
| 390 | 3.43, 8.39 | 4.44, 1.51 | 4.59, 4.17 | 33.6 14.2 21.6 | 4783 |
| 400 | -0.53, 2.48 | 3.31, 1.22 | 2.00, 2.03 | 27.6 10.1 10.6 | 3718 |
| 410 | 1.46, 0.96 | 4.07, 0.64 | 3.04, 0.77 | 4.1 11.7 8.1 | 1300 |
| 420 | 2.56, 0.85 | 4.61, 0.64 | 3.73, 0.92 | 6.6 13.5 10.9 | 1142 |
| 430 | 3.05, 0.89 | 5.45, 0.72 | 3.71, 1.13 | 8.4 16.3 11.2 | 1254 |
| 440 | 3.69, 0.55 | 5.88, 1.50 | 4.05, 0.52 | 10.2 18.2 11.5 | 1069 |
| 450 | 4.51, 0.57 | 6.59, 1.29 | 4.69, 0.56 | 13.1 19.9 13.8 | 970 |
| 460 | 5.43, 0.80 | 8.51, 2.74 | 5.06, 0.56 | 16.3 25.4 15.0 | 1464 |
| 470 | 6.29, 1.56 | 6.09, 6.33 | 5.76, 0.61 | 19.4 28.4 17.1 | 3142 |
| 480 | 7.39, 1.93 | 6.29, 4.24 | 6.67, 0.82 | 22.4 23.9 19.7 | 2648 |
| 490 | 9.16, 4.68 | 6.67, 8.21 | 7.89, 1.64 | 28.8 32.7 23.2 | 5003 |
| 500 | 6.15, 6.57 | 1.61, 6.29 | 8.26, 2.52 | 29.0 30.1 24.7 | 6679 |
| 510 | 8.32, 9.93 | 1.59, 5.46 | 10.76, 3.95 | 36.3 27.4 30.3 | 7576 |
| 520 | -1.67, 10.70 | 3.10, 3.17 | 13.17, 8.94 | 46.9 16.7 37.9 | 9780 |
| 530 | 0.47, 5.15 | 6.44, 4.41 | 3.23, 23.10 | 29.5 24.5 53.9 | 12274 |
| 540 | 3.99, 6.16 | 8.33, 13.10 | -6.40, 8.30 | 27.3 41.0 60.2 | 13791 |
| 550 | -1.31, 14.23 | -7.80, 11.44 | -2.55, 4.38 | 50.0 62.1 46.0 | 18507 |
| 560 | -6.02, 5.46 | -5.33, 3.40 | 0.19, 4.19 | 63.2 67.7 27.4 | 15217 |
| 570 | -4.70, 3.19 | -2.64, 1.88 | -2.43, 5.81 | 65.3 59.0 44.8 | 14525 |
| 580 | -3.32, 1.32 | -1.62, 2.33 | -1.84, 2.29 | 73.1 42.2 45.3 | 11896 |
| 590 | -2.11, 0.73 | -1.75, 1.27 | 0.18, 1.89 | 73.4 55.3 17.5 | 9388 |
| 600 | -1.30, 0.50 | -0.91, 0.86 | 1.44, 4.00 | 69.7 46.4 21.8 | 8513 |
| 610 | -0.75, 0.37 | -0.45, 0.59 | -2.48, 4.11 | 63.2 39.0 45.9 | 9116 |
| 620 | -0.30, 0.28 | -0.04, 0.51 | -1.80, 1.83 | 49.9 22.0 48.5 | 6764 |
| 630 | 0.06, 0.25 | 0.30, 0.32 | -1.39, 1.08 | 22.8 8.5 52.5 | 4842 |
| 640 | 0.33, 0.27 | 0.65, 0.26 | -0.69, 0.58 | 7.4 1.7 48.9 | 3392 |
| 650 | 0.51, 0.21 | 0.92, 0.24 | -0.16, 0.39 | 3.1 0.4 32.2 | 2197 |
| 660 | 0.74, 0.16 | 1.19, 0.21 | 0.28, 0.32 | 0.8 0.4 9.2 | 1257 |
| 670 | 0.94, 0.14 | 1.45, 0.20 | 0.66, 0.32 | 0.2 1.0 1.9 | 978 |
| 680 | 1.13, 0.14 | 1.71, 0.23 | 1.02, 0.47 | 0.2 2.0 1.3 | 1076 |
| 690 | 1.31, 0.14 | 1.98, 0.28 | 0.98, 0.88 | 0.5 3.1 3.9 | 1648 |
| 700 | 1.49, 0.15 | 2.31, 0.40 | 0.81, 0.54 | 1.1 4.6 2.2 | 1389 |
| 710 | 1.68, 0.17 | 2.52, 0.68 | 1.16, 0.43 | 1.8 6.0 1.1 | 1411 |
| 720 | 1.88, 0.21 | 2.78, 0.70 | 1.42, 0.75 | 2.6 7.0 2.9 | 1774 |
| 730 | 2.13, 0.27 | 3.49, 1.05 | 0.89, 0.84 | 3.7 10.3 3.9 | 2377 |
| 740 | 2.47, 0.42 | 4.47, 2.38 | 1.02, 0.38 | 5.3 16.3 0.9 | 2675 |
| 750 | 2.95, 0.78 | 3.13, 6.32 | 1.32, 0.27 | 7.8 28.2 0.8 | 5479 |
| 760 | 3.51, 1.93 | -1.90, 4.09 | 1.60, 0.29 | 12.7 41.3 1.7 | 7644 |
| 770 | 1.73, 3.99 | -1.29, 1.50 | 1.90, 0.44 | 21.1 43.5 3.1 | 8324 |
| 780 | -0.23, 2.59 | -0.49, 0.71 | 2.10, 0.82 | 24.6 36.6 4.9 | 7480 |
| 790 | -0.30, 1.12 | 0.03, 0.41 | 2.23, 1.46 | 24.6 19.9 7.9 | 5818 |
| 800 | 0.19, 0.52 | 0.37, 0.28 | 0.83, 2.25 | 12.0 6.1 14.4 | 5101 |
| 810 | 0.55, 0.29 | 0.62, 0.19 | 0.23, 0.96 | 3.0 1.7 12.0 | 3146 |
| 820 | 0.79, 0.19 | 0.81, 0.15 | 0.57, 0.41 | 0.6 0.4 3.2 | 1532 |
| 830 | 0.97, 0.14 | 0.96, 0.11 | 0.84, 0.23 | 0.1 0.1 0.6 | 873 |
| 840 | 1.10, 0.10 | 1.08, 0.09 | 1.03, 0.15 | 0.1 0.1 0.1 | 588 |
| 850 | 1.21, 0.08 | 1.18, 0.08 | 1.16, 0.11 | 0.3 0.2 0.2 | 437 |
| 860 | 1.30, 0.07 | 1.27, 0.07 | 1.27, 0.08 | 0.4 0.4 0.4 | 344 |
| 870 | 1.37, 0.06 | 1.35, 0.06 | 1.35, 0.07 | 0.6 0.6 0.6 | 282 |
| 880 | 1.44, 0.05 | 1.41, 0.05 | 1.42, 0.05 | 0.8 0.8 0.8 | 238 |
| 890 | 1.50, 0.04 | 1.47, 0.04 | 1.48, 0.05 | 1.0 0.9 1.0 | 205 |
| 900 | 1.55, 0.04 | 1.53, 0.04 | 1.54, 0.04 | 1.2 1.1 1.1 | 180 |
| 910 | 1.60, 0.03 | 1.58, 0.04 | 1.58, 0.04 | 1.4 1.3 1.3 | 160 |
| 920 | 1.64, 0.03 | 1.62, 0.03 | 1.63, 0.03 | 1.5 1.4 1.5 | 143 |
| 930 | 1.68, 0.03 | 1.66, 0.03 | 1.66, 0.03 | 1.6 1.6 1.6 | 130 |
| 940 | 1.71, 0.03 | 1.70, 0.03 | 1.70, 0.03 | 1.8 1.7 1.7 | 119 |

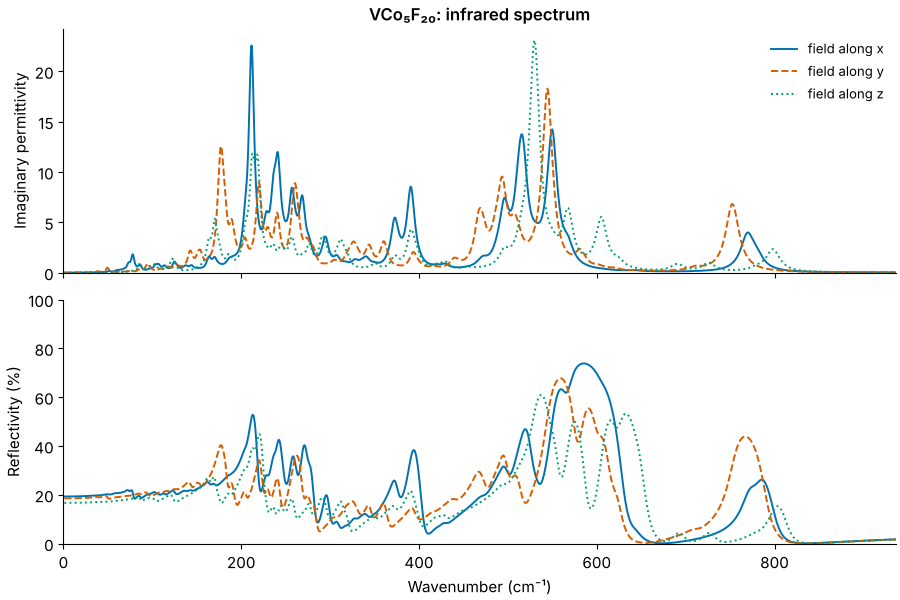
The imaginary permittivity (top) and the reflectivity at normal incidence (bottom) of polymorph S1 of VCo5F20, for light polarised along each Cartesian axis. Each line has an assumed width of 3 cm⁻¹ plus 2% of its frequency.

Without damping, the widest bands of negative permittivity are 568–605 cm⁻¹ along x; 753–791 cm⁻¹ along y; 624–654 cm⁻¹ along z.

### Error bars

The whole strength is 9984 ± 3 km/mol per formula unit. Worked out again, it changes by 2.2 with the field's response from the other k-mesh.

The error bars are numerical, and rounded up. They leave out the functional's own error, which is usually the larger, and all effects of temperature.

### Limits

Widths are assumed. Overtones, combinations, free carriers and the shifts that a powder's grains cause are left out.

## Phonon polaritons: polymorph S1 of VCo5F20

The modes are from r²SCAN+rVV10 with a Hubbard U of 4.76 eV on Co, and the response to a field from HSE06, in our DFT code. The log of the vibrations tells of the spins and the U.

Light and a polar vibration of the same frequency mix into a phonon polariton. Its wave vector is k = 2πν√ε(ν), where ε(ν) is ε∞ plus each mode's S/(ν₀² − ν²). The strengths S follow from the Born charges and the modes, and are printed in the log of the infrared spectrum.

With ε∞ of 2.599, 2.620 and 2.556 along x, y and z, and without damping, these give the following. A dash marks a negative permittivity, at which no wave travels. Only the diagonal is used, which is approximate in a crystal of this low symmetry.

| cm⁻¹ | ε xx | ε yy | ε zz | k/2π along x, y, z's fields (cm⁻¹) |
| --- | --- | --- | --- | --- |
| 15.4 | 6.61 | 6.33 | 5.69 | 40 39 37 |
| 30.4 | 6.69 | 6.42 | 5.74 | 79 77 73 |
| 45.4 | 6.81 | 6.33 | 5.77 | 118 114 109 |
| 60.4 | 6.49 | 6.44 | 5.95 | 154 153 147 |
| 75.4 | 7.67 | 6.70 | 6.23 | 209 195 188 |
| 90.4 | 6.49 | 7.25 | 6.01 | 230 243 222 |
| 105.4 | 7.50 | 7.12 | 5.61 | 289 281 250 |
| 120.4 | 7.41 | 7.29 | 7.76 | 328 325 335 |
| 135.4 | 9.16 | 9.17 | 6.44 | 410 410 344 |
| 150.4 | 7.72 | 11.33 | 7.86 | 418 506 422 |
| 165.4 | 7.00 | 10.36 | 5.67 | 438 532 394 |
| 180.4 | 9.66 | 5.44 | 5.57 | 561 421 426 |
| 195.4 | 12.35 | 2.74 | 8.34 | 687 324 564 |
| 210.4 | 79.89 | 6.84 | 24.18 | 1881 550 1035 |
| 225.4 | 10.59 | 2.68 | -0.92 | 734 369 – |
| 240.4 | 69.90 | 2413.35 | 8.82 | 2010 11810 714 |
| 255.4 | 16.55 | 11.58 | 9.03 | 1039 869 767 |
| 270.4 | -13.88 | 1.48 | 2.55 | – 329 432 |
| 285.4 | 1.28 | 0.41 | 4.66 | 322 183 616 |
| 300.4 | 0.26 | 3.69 | 2.56 | 154 577 481 |
| 315.4 | 3.07 | 5.36 | 1.74 | 552 730 416 |
| 330.4 | 2.40 | -5.49 | 2.35 | 512 – 506 |
| 345.4 | 3.20 | -2.98 | 3.91 | 618 – 683 |
| 360.4 | 5.98 | 104.09 | 4.19 | 881 3677 738 |
| 375.4 | -1.82 | 3.39 | 2.87 | – 691 636 |
| 390.4 | 94.01 | 6.49 | 45.83 | 3785 995 2643 |
| 405.4 | 0.27 | 3.40 | 2.07 | 212 747 583 |
| 420.4 | 1.09 | 4.43 | 1.25 | 439 884 470 |
| 435.4 | 3.13 | 6.76 | 3.41 | 771 1132 804 |
| 450.4 | 4.60 | 6.73 | 5.01 | 966 1169 1009 |
| 465.4 | 6.73 | 20.01 | 5.55 | 1207 2082 1096 |
| 480.4 | 7.92 | 7.33 | 6.86 | 1352 1300 1258 |
| 495.4 | 70.95 | -19.96 | 23.53 | 4173 – 2403 |
| 510.4 | 26.47 | -1.18 | 13.41 | 2626 – 1869 |
| 525.4 | -3.31 | 5.62 | 36.49 | – 1246 3174 |
| 540.4 | 7.24 | 29.92 | -10.36 | 1454 2956 – |
| 555.4 | -16.79 | -10.41 | -1.45 | – – – |
| 570.4 | -8.82 | -2.60 | -14.48 | – – – |
| 585.4 | -2.81 | -4.39 | -0.86 | – – – |
| 600.4 | -1.29 | 0.19 | 7.07 | – 261 1597 |
| 615.4 | -0.53 | 0.04 | -3.44 | – 127 – |
| 630.4 | 0.07 | 0.25 | -2.00 | 168 318 – |
| 645.4 | 0.23 | 0.93 | -0.51 | 308 622 – |
| 660.4 | 0.74 | 1.19 | 0.28 | 566 721 350 |
| 675.4 | 1.04 | 1.60 | 0.95 | 690 855 658 |
| 690.4 | 1.32 | 2.00 | 7.40 | 794 976 1878 |
| 705.4 | 1.61 | 2.89 | 0.94 | 895 1198 685 |
| 720.4 | 1.93 | 2.82 | 2.37 | 1000 1210 1109 |
| 735.4 | 2.36 | 4.74 | 0.54 | 1131 1601 543 |
| 750.4 | 3.36 | 28.82 | 1.32 | 1376 4029 861 |
| 765.4 | 9.87 | -3.28 | 1.85 | 2405 – 1041 |
| 780.4 | -1095.26 | -1.69 | -17.24 | – – – |
| 795.4 | -0.32 | 0.19 | 8.47 | – 348 2314 |
| 810.4 | 0.47 | 0.60 | -0.56 | 556 628 – |
| 825.4 | 0.87 | 0.88 | 0.64 | 768 775 660 |
| 840.4 | 1.09 | 1.08 | 1.00 | 879 873 842 |
| 855.4 | 1.25 | 1.23 | 1.21 | 957 948 940 |
| 870.4 | 1.37 | 1.35 | 1.35 | 1020 1010 1010 |
| 885.4 | 1.47 | 1.44 | 1.45 | 1073 1064 1067 |
| 900.4 | 1.55 | 1.53 | 1.54 | 1121 1113 1116 |
| 915.4 | 1.62 | 1.60 | 1.61 | 1164 1157 1160 |
| 930.4 | 1.68 | 1.66 | 1.66 | 1204 1199 1201 |
| 945.4 | 1.73 | 1.71 | 1.72 | 1242 1238 1239 |
| 960.4 | 1.77 | 1.76 | 1.76 | 1279 1275 1275 |
| 975.4 | 1.81 | 1.81 | 1.80 | 1314 1311 1310 |
| 990.4 | 1.85 | 1.85 | 1.84 | 1348 1346 1344 |
| 1005.4 | 1.89 | 1.88 | 1.88 | 1381 1380 1377 |

Where some of the whole tensor's principal values are negative and others positive the crystal is hyperbolic, and guides light on cones. These are the ranges over which the number of negative values stays the same, leaving out those narrower than 3 cm⁻¹:

| From (cm⁻¹) | To (cm⁻¹) | Signs |
| --- | --- | --- |
| 220 | 224 | two negative |
| 264 | 267 | two negative |
| 269 | 274 | one principal value negative |
| 275 | 278 | two negative |
| 291 | 300 | one principal value negative |
| 312 | 315 | one principal value negative |
| 361 | 364 | one principal value negative |
| 373 | 376 | one principal value negative |
| 403 | 412 | one principal value negative |
| 496 | 500 | two negative |
| 508 | 511 | one principal value negative |
| 520 | 528 | one principal value negative |
| 534 | 544 | one principal value negative |
| 545 | 550 | two negative |
| 550 | 557 | all three negative |
| 557 | 568 | two negative |
| 568 | 577 | all three negative |
| 577 | 581 | two negative |
| 584 | 600 | two negative |
| 602 | 605 | two negative |
| 605 | 615 | all three negative |
| 615 | 619 | two negative |
| 627 | 642 | one principal value negative |
| 644 | 648 | one principal value negative |
| 648 | 656 | one principal value negative |
| 691 | 696 | one principal value negative |
| 726 | 732 | one principal value negative |
| 753 | 770 | one principal value negative |
| 770 | 777 | two negative |
| 777 | 780 | one principal value negative |
| 781 | 791 | two negative |
| 791 | 798 | one principal value negative |
| 800 | 809 | one principal value negative |
| 810 | 814 | one principal value negative |

A flat face binds a surface polariton near where ε rises through −1, and a small sphere resonates where it rises through −2. Taking each axis as if it were isotropic, and leaving out crossings that lie within 1 cm⁻¹ of a mode with strength along that axis:

| Axis | ε = −1 (cm⁻¹) | ε = −2 (cm⁻¹) |
| --- | --- | --- |
| x | 219, 238, 246, 262, 309, 402, 499, 527, 533, 565, 604, 607, 776, 790 | 219, 238, 246, 262, 280, 309, 499, 526, 532, 565, 592, 775, 786 |
| y | 180, 184, 192, 224, 232, 244, 263, 283, 346, 363, 395, 469, 474, 500, 510, 515, 575, 597, 607, 621, 777 | 180, 183, 223, 232, 243, 263, 267, 283, 327, 346, 363, 395, 469, 474, 500, 510, 514, 572, 592, 604, 771 |
| z | 215, 238, 279, 292, 314, 374, 398, 548, 556, 585, 621, 637, 694, 729, 807 | 214, 225, 247, 259, 278, 292, 314, 398, 548, 555, 693, 728, 805 |

With a break of under 0.5 cm⁻¹ taken as none, the widest band in which ε is under −1 is 567.6–604.0 cm⁻¹ along x, 544.5–575.0 cm⁻¹ along y and 567.6–584.9 cm⁻¹ along z. Such a band can end within 1 cm⁻¹ of a mode, and so at a crossing that the table leaves out.

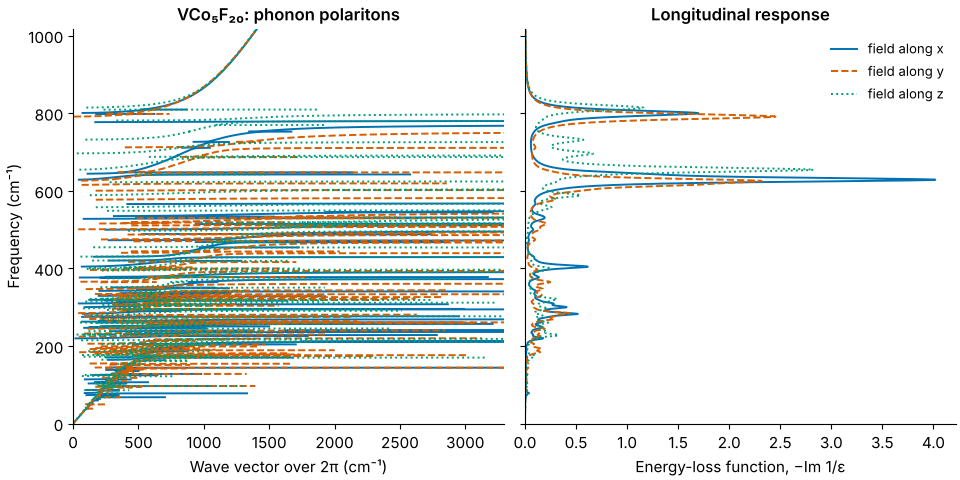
Left: the dispersion of light in polymorph S1 of VCo5F20, without damping, for a field along each Cartesian axis. No wave travels where a curve is missing. Right: the energy-loss function with the assumed widths, which peaks at the longitudinal frequencies.

The widest ranges over which it is hyperbolic without a break, on a grid with steps of 0.17 cm⁻¹, are 626–656, 781–809 and 753–780 cm⁻¹.

## Raman spectrum: polymorph S1 of VCo5F20

### The Raman tensors

A vibration scatters light if it changes the polarisability. The modes are from r²SCAN+rVV10 with a Hubbard U of 4.76 eV on Co. Third-order perturbation theory in HSE06, in our DFT code, gives how a shift of each atom changes the cell's polarisability. It also gives an estimate of its own error.

The log of the vibrations tells of the spins and the U.

It returned these slopes of the polarisability in Å², for a shift of each atom along each axis, and 0.128 Å² as its estimate of any one's error. They were then made to sum to zero over the atoms, and averaged over the symmetry.

| Atom | Shift | xx | yy | zz | yz | xz | xy |
| --- | --- | --- | --- | --- | --- | --- | --- |
| F1 | x | 0.5608 | 0.9744 | 0.1584 | 0.5883 | -0.6934 | -0.7099 |
| F1 | y | -0.6283 | -0.7966 | 0.9010 | -0.5187 | 0.4104 | 0.7991 |
| F1 | z | -0.5911 | -0.1152 | 1.3520 | 0.5474 | -0.2321 | 0.5884 |
| F2 | x | 0.8128 | -0.6298 | -0.1780 | -0.8485 | 0.3572 | -0.0639 |
| F2 | y | -1.4639 | -0.6971 | -0.7648 | 0.0688 | -0.3631 | -0.3773 |
| F2 | z | -0.5487 | -0.7864 | -1.2611 | -0.6527 | -0.0210 | 0.3283 |
| F3 | x | -0.1213 | -0.5171 | 0.0963 | 0.1691 | 0.2278 | 0.5644 |
| F3 | y | 1.1637 | 1.5358 | 0.8666 | 0.8841 | -0.7530 | -0.6991 |
| F3 | z | 1.4989 | 2.6779 | 2.8586 | 0.7239 | -0.4186 | -0.3390 |
| F4 | x | 1.9235 | -0.1041 | 0.5829 | -0.6136 | 0.1967 | -1.4655 |
| F4 | y | -2.5870 | -1.9388 | -1.1835 | -0.1261 | -0.4333 | 1.1992 |
| F4 | z | -0.6954 | -0.7138 | -1.3042 | -0.1861 | 0.1990 | -0.2100 |
| F5 | x | -2.0579 | -0.1275 | -0.4040 | -0.4336 | -0.3890 | -1.5533 |
| F5 | y | -2.3916 | -1.8235 | -0.9496 | -0.0559 | -0.4085 | -1.1756 |
| F5 | z | 0.8670 | 0.7093 | 1.0617 | -0.2152 | 0.0365 | 0.0937 |
| F6 | x | -0.5730 | 0.1597 | 0.5783 | 0.0478 | -1.0427 | -0.1313 |
| F6 | y | 0.7683 | 0.3661 | 0.4054 | 0.4934 | -0.6806 | -0.6664 |
| F6 | z | -1.2755 | -0.9588 | -2.0118 | -0.2374 | 1.5080 | 0.2331 |
| F7 | x | -1.7366 | -1.0861 | -0.9691 | 0.1835 | -0.0615 | 1.6398 |
| F7 | y | 1.9307 | 6.3798 | 2.3248 | -0.5376 | 0.0360 | -0.9711 |
| F7 | z | 0.1747 | 0.0828 | 0.2430 | 1.7272 | -0.5921 | -0.2405 |
| F8 | x | -1.6560 | -1.0328 | -1.2976 | -0.3349 | -0.0551 | -1.5741 |
| F8 | y | -1.8876 | -5.6227 | -2.7305 | 0.1908 | 0.0239 | -1.1524 |
| F8 | z | 0.1092 | 0.5756 | 0.4292 | -1.6019 | -0.7416 | 0.1978 |
| F9 | x | 0.1415 | -0.0023 | 0.3942 | -0.2939 | -0.1532 | -0.1711 |
| F9 | y | -0.5568 | -1.7269 | -0.8996 | -0.1914 | 0.0287 | 0.0295 |
| F9 | z | -1.0750 | -0.7147 | -1.1593 | 1.2562 | -0.1847 | -0.9178 |
| F10 | x | -0.4075 | 0.5926 | 0.5676 | -0.0305 | 0.2881 | -0.7029 |
| F10 | y | -0.8210 | 0.0715 | -0.7359 | -0.3158 | 0.4169 | -0.1102 |
| F10 | z | -0.4427 | -0.2901 | 1.6085 | -0.2395 | 0.1173 | -0.5594 |
| F11 | x | 0.6174 | 0.9803 | 0.2083 | -0.5892 | -0.6647 | 0.7349 |
| F11 | y | 0.6311 | 0.7769 | -0.8899 | -0.5053 | -0.3548 | 0.7904 |
| F11 | z | -0.4616 | -0.0499 | 1.3914 | -0.5499 | -0.2868 | -0.5500 |
| F12 | x | -1.0234 | -0.3497 | -0.8555 | 0.3518 | 1.9348 | -0.5931 |
| F12 | y | -0.7599 | -2.9592 | -3.0482 | 2.6906 | 0.2843 | -0.3928 |
| F12 | z | 1.8674 | 2.3905 | 9.8224 | -2.1865 | -0.5302 | 0.0839 |
| F13 | x | -0.9731 | -1.1361 | -0.3148 | 0.1705 | 0.2292 | 0.0112 |
| F13 | y | -0.0178 | 0.0401 | 0.3363 | 0.0204 | 0.0130 | -0.6510 |
| F13 | z | -0.3501 | -0.5419 | -0.8266 | 0.2034 | 0.2284 | -0.4724 |
| F14 | x | -1.0405 | 0.2747 | -0.4868 | 0.3678 | -0.2229 | 1.2932 |
| F14 | y | 1.7803 | 1.6652 | 1.2170 | -0.1195 | 0.5240 | -1.0395 |
| F14 | z | 1.1369 | 0.7547 | 0.8531 | 0.4826 | -0.0360 | -0.0996 |
| F15 | x | 1.9746 | -0.1369 | 0.5512 | 0.5666 | 0.2434 | 1.5096 |
| F15 | y | 2.5986 | 1.8862 | 1.1436 | -0.2026 | 0.4601 | 1.2452 |
| F15 | z | -0.7267 | -0.7598 | -1.2716 | 0.1606 | 0.1667 | 0.1563 |
| F16 | x | 1.3068 | 0.1236 | -0.0957 | -0.0118 | -0.5512 | -0.1023 |
| F16 | y | -0.2517 | -0.3604 | -0.9001 | 0.1416 | -0.3995 | 0.0646 |
| F16 | z | -0.6576 | -1.1998 | -1.6744 | 0.1419 | -0.6042 | -1.0166 |
| F17 | x | 1.6310 | 1.2261 | 0.6206 | 0.2552 | 0.1206 | -1.6070 |
| F17 | y | -2.0865 | -6.0918 | -2.1380 | -0.1423 | 0.1761 | 0.8042 |
| F17 | z | 0.3490 | 0.4283 | 1.1596 | -1.4266 | 0.4265 | 0.0227 |
| F18 | x | 1.2803 | 0.0197 | 0.0953 | 0.0216 | -0.5987 | 0.1084 |
| F18 | y | 0.2510 | 0.3373 | 0.8430 | 0.2158 | 0.4320 | 0.0694 |
| F18 | z | -0.8398 | -1.2898 | -1.3973 | -0.0204 | -0.6832 | 0.9872 |
| F19 | x | 0.1653 | -0.0076 | 0.3810 | 0.3014 | -0.1028 | 0.1653 |
| F19 | y | 0.5684 | 1.7334 | 0.9371 | -0.1328 | 0.0010 | 0.0383 |
| F19 | z | -1.0215 | -0.7037 | -1.0500 | -1.2349 | -0.1982 | 0.9821 |
| F20 | x | -0.3706 | 0.6252 | 0.5086 | -0.0456 | 0.4518 | 0.7511 |
| F20 | y | 1.0070 | -0.0097 | 0.6582 | -0.2313 | -0.2412 | -0.1008 |
| F20 | z | -0.1217 | -0.2677 | 1.3166 | 0.2693 | 0.1526 | 0.5133 |
| F21 | x | -1.2489 | 0.6474 | 0.7366 | 1.3370 | -0.6133 | 0.4944 |
| F21 | y | 1.2278 | -0.3558 | -0.1256 | -0.1269 | 0.5072 | 0.2326 |
| F21 | z | -0.0195 | 1.0859 | 1.0856 | 0.5327 | 0.0355 | 0.2857 |
| F22 | x | -0.9513 | -1.1069 | -0.3703 | -0.1565 | 0.1590 | -0.0168 |
| F22 | y | 0.0010 | -0.0145 | -0.3074 | -0.0178 | -0.0056 | -0.6291 |
| F22 | z | -0.4296 | -0.5701 | -0.8272 | -0.2007 | 0.1747 | 0.4382 |
| F23 | x | -1.1874 | -0.4364 | -0.0944 | -0.2539 | 0.9506 | 0.3233 |
| F23 | y | 0.8783 | 1.3455 | 0.7775 | 0.3131 | 0.0472 | -0.4614 |
| F23 | z | 2.1774 | 1.6851 | 3.2595 | -0.2894 | 0.7841 | 0.1165 |
| F24 | x | 1.5064 | -0.3066 | 0.5988 | -0.3231 | 0.3480 | -1.3049 |
| F24 | y | -1.6639 | -1.5406 | -1.2900 | -0.1513 | -0.2536 | 1.1130 |
| F24 | z | -0.7309 | -1.0258 | -0.9069 | -0.3734 | -0.0071 | 0.2433 |
| F25 | x | -1.0726 | 0.2625 | -0.5119 | -0.3060 | -0.2140 | -1.2767 |
| F25 | y | -1.7412 | -1.6388 | -1.2081 | -0.1032 | -0.4812 | -0.9751 |
| F25 | z | 1.1349 | 0.7864 | 0.8367 | -0.5241 | -0.0456 | 0.1126 |
| F26 | x | 1.7099 | 1.0440 | 1.0095 | -0.2050 | 0.1874 | 1.4851 |
| F26 | y | 1.9678 | 5.3715 | 2.9291 | 0.2579 | -0.1655 | 0.7214 |
| F26 | z | 0.3569 | 0.6856 | 1.1955 | 1.5177 | 0.6036 | 0.0086 |
| F27 | x | 4.3805 | 1.0546 | 3.4419 | 0.1673 | -2.3352 | -0.7793 |
| F27 | y | -0.6885 | -1.1568 | -1.0047 | -1.0696 | 0.3524 | 1.1105 |
| F27 | z | -1.7807 | -0.8385 | -7.3384 | -0.5785 | 2.0631 | 0.2578 |
| F28 | x | -3.5522 | -1.4543 | -3.1454 | -0.6689 | -1.9458 | -1.0834 |
| F28 | y | -0.5404 | -1.9520 | -1.9457 | -1.9686 | -0.5471 | -1.4354 |
| F28 | z | -1.4348 | -1.3822 | -6.5729 | -1.2959 | -1.5955 | -0.5010 |
| F29 | x | 0.7485 | 0.3067 | 0.1693 | -0.1549 | -0.1149 | -0.7128 |
| F29 | y | -1.2404 | -2.1968 | -0.1755 | 0.4937 | 0.1702 | 0.6254 |
| F29 | z | -1.3646 | -1.1266 | -0.4155 | 0.9484 | -0.1142 | 0.1888 |
| F30 | x | 0.0277 | -0.4874 | 0.1163 | -0.1001 | 0.2696 | -0.5068 |
| F30 | y | -0.9330 | -1.5129 | -0.8789 | 0.9736 | 0.7739 | -0.6613 |
| F30 | z | 1.3192 | 2.7738 | 2.8938 | -0.8858 | -0.4107 | 0.2624 |
| F31 | x | -1.0595 | 0.7366 | 0.6405 | -1.1610 | -0.5333 | -0.2670 |
| F31 | y | -1.0869 | 0.2676 | 0.0883 | -0.0475 | -0.4422 | 0.2765 |
| F31 | z | 0.1210 | 1.1571 | 1.0327 | -0.5200 | 0.0899 | -0.2115 |
| F32 | x | -1.2473 | -0.4892 | -0.0368 | 0.2786 | 0.9007 | -0.3023 |
| F32 | y | -0.8760 | -1.2873 | -0.7843 | 0.2745 | -0.0517 | -0.4805 |
| F32 | z | 2.1801 | 1.6328 | 3.2751 | 0.3377 | 0.7900 | -0.1312 |
| F33 | x | 0.7051 | -0.7357 | -0.1399 | 0.7803 | 0.3196 | -0.0015 |
| F33 | y | 1.3989 | 0.6768 | 0.7842 | 0.0006 | 0.3659 | -0.4099 |
| F33 | z | -0.5550 | -0.7890 | -1.2179 | 0.6082 | 0.0003 | -0.3320 |
| F34 | x | -2.0539 | -0.1487 | -0.4037 | 0.4427 | -0.3911 | 1.5457 |
| F34 | y | 2.3971 | 1.8712 | 0.9128 | -0.0814 | 0.4385 | -1.1428 |
| F34 | z | 0.8875 | 0.7681 | 1.0614 | 0.1713 | 0.0357 | -0.0671 |
| F35 | x | 1.4831 | -0.3612 | 0.5405 | 0.3222 | 0.3286 | 1.2512 |
| F35 | y | 1.6724 | 1.5735 | 1.2472 | -0.2040 | 0.2134 | 1.0657 |
| F35 | z | -0.6681 | -1.0310 | -0.9239 | 0.5295 | 0.0389 | -0.2203 |
| F36 | x | -4.0537 | -1.1129 | -2.9676 | 0.1306 | -2.0190 | 0.9580 |
| F36 | y | 0.5567 | 1.3336 | 1.2240 | -1.1699 | 0.0518 | -1.2382 |
| F36 | z | -1.6592 | -0.8035 | -7.4874 | 0.6331 | -1.7046 | 0.2235 |
| F37 | x | -0.6880 | 0.1719 | 0.3548 | -0.0854 | -0.9343 | 0.1596 |
| F37 | y | -0.7512 | -0.4019 | -0.3614 | 0.6071 | 0.6848 | -0.6733 |
| F37 | z | -1.1337 | -1.0126 | -1.7160 | 0.1897 | 1.4394 | -0.2375 |
| F38 | x | 4.3334 | 1.3106 | 3.0346 | -0.1401 | -1.9275 | 0.8413 |
| F38 | y | 0.4256 | 1.7323 | 1.6104 | -1.7461 | -0.4593 | 1.5238 |
| F38 | z | -1.4706 | -1.2289 | -5.6535 | 0.9662 | 1.8859 | -0.5029 |
| F39 | x | 0.6582 | 0.2918 | 0.2235 | 0.1462 | -0.1303 | 0.6825 |
| F39 | y | 1.1390 | 2.0741 | 0.2557 | 0.4292 | -0.1602 | 0.5258 |
| F39 | z | -1.0557 | -0.8752 | -0.7174 | -0.7713 | -0.0221 | 0.0362 |
| F40 | x | -0.8982 | -0.1823 | -1.0358 | -0.0186 | 1.7957 | 0.7449 |
| F40 | y | 0.9790 | 2.8855 | 3.0725 | 2.6768 | 0.2971 | -0.0983 |
| F40 | z | 1.7703 | 2.1308 | 9.7967 | 1.8684 | -0.5048 | 0.2660 |
| V1 | x | -0.7640 | 0.2140 | -0.0454 | -0.1572 | 3.7794 | 0.2477 |
| V1 | y | 0.0351 | 0.0327 | 0.2116 | 1.3053 | 0.8958 | 0.4413 |
| V1 | z | 2.1813 | 0.9959 | 5.1467 | 0.3065 | -0.3074 | 1.1822 |
| V2 | x | -0.4088 | 0.1889 | -0.1358 | 0.3193 | 3.9032 | -0.3481 |
| V2 | y | 0.0284 | -0.0481 | -0.5301 | 0.5870 | -1.0736 | 0.8560 |
| V2 | z | 2.6593 | 1.0225 | 5.6850 | -0.1118 | -0.4470 | -0.8594 |
| Co1 | x | 1.2012 | 0.3297 | -0.7475 | -0.2650 | 0.1685 | -0.4013 |
| Co1 | y | 0.5756 | -0.5924 | -0.8365 | -1.0701 | 0.0612 | 0.5728 |
| Co1 | z | 0.2608 | -0.9527 | -0.5326 | -1.8655 | 0.1302 | -0.5120 |
| Co2 | x | -0.6345 | -0.1504 | -0.4973 | -0.2259 | 0.2141 | 0.3448 |
| Co2 | y | 1.2493 | 0.4247 | 0.3310 | 0.2344 | -0.2260 | -0.2568 |
| Co2 | z | 0.1954 | 0.2182 | 1.4436 | 0.8381 | -1.1008 | -0.2729 |
| Co3 | x | 1.3668 | -0.1538 | 0.5727 | -0.5714 | -1.7481 | -0.3765 |
| Co3 | y | -1.6583 | 0.3531 | 2.0824 | -1.2171 | -0.2246 | 0.5363 |
| Co3 | z | -0.1716 | -1.0202 | -6.5913 | 1.6661 | 0.8107 | 0.8375 |
| Co4 | x | -0.3761 | -0.1008 | -0.5997 | 0.4144 | 0.5973 | 1.1330 |
| Co4 | y | 2.5565 | 1.6234 | -0.4985 | 0.0941 | 0.4113 | -0.0882 |
| Co4 | z | -0.2824 | -0.1912 | -0.9459 | 0.6193 | -0.9306 | -0.5572 |
| Co5 | x | -0.7048 | -0.1784 | -0.5923 | 0.2664 | 0.2582 | -0.4249 |
| Co5 | y | -1.2533 | -0.3711 | -0.3272 | 0.1965 | 0.1528 | -0.2938 |
| Co5 | z | 0.1624 | -0.0123 | 1.5580 | -0.8366 | -1.2229 | 0.2946 |
| Co6 | x | -0.2858 | -0.0643 | -0.5404 | -0.4279 | 0.5898 | -1.1384 |
| Co6 | y | -2.5292 | -1.6553 | 0.4421 | 0.1384 | -0.4663 | -0.0558 |
| Co6 | z | -0.2963 | -0.2862 | -0.8434 | -0.6646 | -0.9175 | 0.4857 |
| Co7 | x | 0.1460 | 0.5100 | 0.0160 | -0.1635 | 0.1286 | -0.2557 |
| Co7 | y | 0.2270 | 0.0927 | 0.5003 | 0.5233 | 0.4509 | 0.2643 |
| Co7 | z | 0.1345 | 0.5264 | 0.7199 | 0.8134 | 0.6532 | 0.5633 |
| Co8 | x | 1.2552 | -0.1725 | 0.9419 | 0.6694 | -1.7725 | 0.3765 |
| Co8 | y | 1.4160 | -0.2742 | -2.0424 | -1.2446 | 0.0958 | 0.3911 |
| Co8 | z | -0.1411 | -0.9586 | -6.5834 | -1.5635 | 0.5982 | -0.9393 |
| Co9 | x | 1.0927 | 0.2153 | -0.7363 | 0.1410 | 0.1466 | 0.1867 |
| Co9 | y | -0.7168 | 0.7268 | 0.8002 | -1.0158 | -0.1217 | 0.6595 |
| Co9 | z | 0.0979 | -1.2608 | -0.3765 | 1.9365 | 0.0692 | 0.4294 |
| Co10 | x | 0.1181 | 0.5116 | 0.0630 | 0.1471 | 0.1200 | 0.3182 |
| Co10 | y | -0.2997 | -0.1521 | -0.3459 | 0.5023 | -0.4641 | 0.2800 |
| Co10 | z | 0.3592 | 0.6693 | 0.5202 | -0.9632 | 0.8218 | -0.6695 |

Summing over the atoms with a mode's eigenvector, over the roots of the masses, gives its Raman tensor, in Å²/√amu. A degenerate mode has one for each partner.

| cm⁻¹ | Symmetry | xx | yy | zz | yz | xz | xy |
| --- | --- | --- | --- | --- | --- | --- | --- |
| 38.7 | A | 0.085 | 0.080 | -0.052 | 0.015 | -0.130 | -0.025 |
| 45.0 | A | -0.010 | -0.040 | 0.051 | 0.102 | 0.057 | -0.030 |
| 49.5 | A | 0.043 | 0.060 | -0.044 | 0.060 | -0.055 | -0.041 |
| 51.3 | A | 0.037 | 0.029 | 0.001 | -0.096 | -0.080 | 0.003 |
| 60.0 | A | -0.018 | 0.001 | -0.147 | 0.015 | 0.010 | 0.078 |
| 63.8 | A | 0.021 | -0.014 | 0.018 | -0.092 | -0.050 | 0.026 |
| 68.0 | A | -0.045 | 0.004 | -0.015 | -0.035 | 0.056 | 0.049 |
| 73.2 | A | -0.113 | -0.109 | 0.224 | 0.045 | 0.060 | 0.037 |
| 78.0 | A | -0.054 | 0.013 | 0.145 | -0.017 | 0.193 | -0.003 |
| 85.5 | A | 0.010 | 0.036 | 0.226 | -0.020 | 0.043 | 0.100 |
| 86.1 | A | 0.161 | 0.129 | 0.159 | 0.028 | -0.025 | 0.042 |
| 92.6 | A | 0.069 | 0.095 | 0.184 | -0.138 | 0.020 | 0.173 |
| 94.5 | A | -0.066 | -0.155 | -0.305 | -0.007 | -0.046 | 0.075 |
| 96.8 | A | 0.101 | 0.087 | 0.464 | 0.013 | 0.104 | -0.074 |
| 100.5 | A | -0.021 | -0.154 | 0.095 | 0.083 | 0.098 | -0.006 |
| 103.2 | A | -0.120 | 0.184 | -0.633 | -0.063 | 0.067 | 0.011 |
| 106.7 | A | -0.027 | 0.063 | 0.168 | -0.008 | 0.407 | -0.006 |
| 109.1 | A | -0.061 | 0.017 | -0.100 | -0.024 | 0.097 | -0.044 |
| 113.8 | A | 0.036 | 0.046 | -0.042 | 0.102 | 0.200 | -0.041 |
| 117.9 | A | -0.111 | 0.053 | 0.004 | 0.070 | 0.074 | -0.086 |
| 122.2 | A | -0.086 | -0.063 | 0.045 | -0.047 | 0.146 | 0.025 |
| 124.7 | A | 0.103 | -0.126 | -0.021 | 0.075 | -0.111 | -0.032 |
| 125.3 | A | -0.061 | -0.094 | -0.168 | -0.049 | 0.013 | -0.015 |
| 128.0 | A | 0.028 | -0.054 | -0.067 | 0.000 | -0.045 | -0.016 |
| 131.5 | A | -0.006 | -0.043 | -0.041 | -0.160 | -0.062 | -0.069 |
| 135.7 | A | 0.090 | 0.032 | 0.291 | -0.004 | -0.001 | -0.018 |
| 138.0 | A | 0.096 | -0.165 | 0.002 | -0.054 | -0.029 | -0.042 |
| 139.2 | A | 0.061 | -0.110 | -0.082 | -0.045 | 0.048 | 0.061 |
| 142.1 | A | -0.003 | 0.105 | 0.038 | -0.176 | -0.007 | 0.095 |
| 144.1 | A | -0.056 | 0.044 | -0.077 | 0.133 | 0.055 | -0.011 |
| 149.5 | A | 0.047 | 0.175 | 0.017 | -0.009 | 0.013 | -0.026 |
| 151.3 | A | -0.024 | 0.003 | -0.084 | -0.010 | 0.034 | -0.021 |
| 152.9 | A | 0.202 | -0.078 | 0.102 | -0.069 | -0.158 | -0.004 |
| 154.3 | A | -0.076 | -0.013 | 0.009 | -0.098 | -0.005 | -0.056 |
| 161.1 | A | 0.154 | -0.063 | -0.014 | -0.050 | 0.021 | 0.000 |
| 163.4 | A | 0.099 | 0.062 | -0.068 | 0.132 | -0.013 | -0.064 |
| 163.8 | A | 0.213 | 0.291 | -0.208 | -0.067 | 0.027 | 0.023 |
| 170.1 | A | -0.057 | -0.290 | 0.210 | 0.011 | -0.123 | 0.017 |
| 171.3 | A | 0.100 | 0.078 | 0.173 | 0.030 | -0.102 | -0.002 |
| 174.0 | A | -0.010 | 0.011 | -0.002 | 0.005 | 0.037 | 0.043 |
| 174.9 | A | -0.129 | -0.253 | 0.022 | -0.003 | -0.073 | 0.028 |
| 176.4 | A | -0.047 | -0.062 | -0.055 | 0.119 | -0.019 | -0.051 |
| 178.4 | A | -0.030 | -0.058 | -0.018 | -0.044 | 0.003 | 0.048 |
| 181.4 | A | 0.041 | -0.016 | -0.057 | -0.161 | -0.027 | -0.087 |
| 184.7 | A | -0.035 | 0.025 | -0.008 | 0.036 | -0.003 | 0.160 |
| 186.1 | A | -0.443 | -0.279 | 0.047 | 0.008 | 0.126 | -0.037 |
| 189.1 | A | -0.094 | 0.126 | -0.003 | -0.021 | 0.089 | 0.049 |
| 190.7 | A | 0.002 | -0.199 | 0.099 | -0.004 | -0.073 | 0.031 |
| 193.7 | A | 0.104 | 0.057 | 0.495 | -0.001 | 0.016 | -0.029 |
| 198.8 | A | -0.064 | -0.075 | -0.006 | -0.048 | -0.007 | 0.167 |
| 202.4 | A | -0.092 | -0.374 | 0.100 | 0.025 | 0.006 | -0.136 |
| 204.1 | A | -0.103 | -0.445 | 0.188 | -0.001 | 0.006 | -0.009 |
| 204.3 | A | -0.040 | -0.098 | 0.151 | 0.024 | 0.096 | 0.152 |
| 205.5 | A | -0.034 | -0.059 | -0.334 | -0.005 | 0.009 | -0.099 |
| 211.3 | A | -0.052 | 0.105 | 0.393 | -0.002 | -0.094 | -0.018 |
| 212.3 | A | -0.103 | -0.034 | 0.302 | 0.013 | -0.052 | 0.027 |
| 216.6 | A | 0.007 | 0.017 | 0.003 | 0.019 | -0.012 | 0.110 |
| 218.5 | A | -0.162 | -0.328 | 0.408 | 0.007 | -0.038 | -0.027 |
| 220.1 | A | 0.075 | 0.066 | -0.185 | -0.034 | 0.021 | -0.144 |
| 225.9 | A | -0.065 | 0.081 | -0.003 | -0.014 | 0.014 | -0.043 |
| 228.3 | A | 0.312 | -0.183 | -0.379 | 0.039 | -0.038 | -0.042 |
| 230.1 | A | -0.049 | 0.070 | 0.033 | 0.201 | 0.027 | 0.008 |
| 235.1 | A | -0.002 | 0.076 | -0.063 | 0.059 | 0.009 | 0.109 |
| 236.3 | A | 0.344 | 0.307 | -0.176 | -0.003 | 0.148 | -0.005 |
| 240.4 | A | 0.031 | 0.021 | 0.000 | -0.084 | 0.011 | 0.033 |
| 241.3 | A | -0.009 | 0.130 | -0.173 | 0.007 | 0.019 | -0.009 |
| 245.3 | A | 0.164 | -0.250 | -0.470 | -0.021 | -0.067 | -0.070 |
| 247.5 | A | -0.031 | 0.007 | 0.075 | -0.279 | 0.033 | -0.195 |
| 250.5 | A | -0.027 | 0.589 | 0.729 | -0.003 | -0.152 | 0.009 |
| 253.0 | A | -0.103 | -0.617 | -0.664 | 0.033 | -0.016 | 0.015 |
| 257.1 | A | -0.068 | 0.020 | 0.521 | 0.067 | -0.128 | -0.025 |
| 259.9 | A | 0.003 | -0.039 | -0.030 | 0.187 | 0.015 | -0.144 |
| 261.0 | A | 0.013 | -0.096 | 0.245 | -0.088 | -0.057 | -0.011 |
| 264.1 | A | -0.014 | 0.019 | -0.118 | 0.360 | 0.030 | 0.090 |
| 268.7 | A | -0.030 | 0.004 | 0.403 | 0.034 | -0.043 | -0.003 |
| 273.8 | A | 0.026 | -0.026 | 0.124 | 0.017 | -0.017 | -0.074 |
| 274.6 | A | -0.038 | -0.032 | -0.124 | 0.064 | 0.021 | -0.004 |
| 276.6 | A | 0.410 | 0.068 | 0.376 | 0.060 | 0.039 | -0.004 |
| 280.9 | A | -0.025 | -0.049 | -0.050 | 0.105 | 0.000 | 0.021 |
| 291.0 | A | -0.203 | -0.116 | -0.421 | -0.063 | -0.071 | 0.003 |
| 294.4 | A | 0.104 | 0.150 | 0.075 | 0.008 | 0.094 | -0.009 |
| 295.6 | A | 0.064 | 0.196 | -0.078 | -0.043 | 0.064 | 0.021 |
| 299.0 | A | 0.051 | -0.011 | -0.120 | 0.001 | 0.003 | -0.598 |
| 303.8 | A | 0.045 | -0.093 | -0.071 | 0.811 | 0.155 | -0.011 |
| 305.0 | A | -0.071 | -0.175 | -0.022 | 0.198 | -0.118 | -0.153 |
| 305.7 | A | -0.046 | -0.157 | 0.074 | 0.129 | -0.057 | -0.001 |
| 307.6 | A | 0.122 | 0.483 | -0.131 | 0.246 | -0.165 | -0.025 |
| 310.5 | A | -0.083 | -0.081 | 0.091 | 0.145 | 0.014 | 0.114 |
| 311.8 | A | -0.191 | 0.029 | 0.097 | -0.073 | 0.266 | 0.017 |
| 316.8 | A | -0.213 | 0.189 | -0.021 | 0.064 | -0.026 | 0.188 |
| 318.7 | A | -0.159 | 0.068 | -0.019 | 0.022 | -0.068 | -0.364 |
| 320.2 | A | 0.066 | 0.073 | -0.114 | -0.079 | 0.040 | -0.317 |
| 321.9 | A | -0.067 | -0.060 | -0.009 | -0.428 | -0.034 | -0.138 |
| 326.2 | A | -0.166 | -0.082 | -0.010 | -0.189 | 0.021 | 0.107 |
| 328.2 | A | 0.510 | 0.208 | 0.045 | -0.115 | -0.120 | 0.029 |
| 330.1 | A | -0.052 | -0.011 | 0.010 | -0.319 | 0.008 | -0.063 |
| 333.4 | A | 0.026 | 0.029 | 0.044 | -0.210 | -0.023 | 0.168 |
| 335.6 | A | -0.428 | -0.149 | 0.330 | 0.032 | 0.057 | 0.068 |
| 340.7 | A | -0.210 | 0.154 | -0.090 | -0.010 | 0.092 | -0.020 |
| 343.9 | A | 0.008 | 0.000 | -0.067 | 0.208 | 0.044 | -0.030 |
| 349.1 | A | -0.140 | 0.127 | -0.127 | -0.026 | -0.013 | 0.001 |
| 350.6 | A | -0.399 | -0.065 | -0.176 | -0.037 | -0.120 | -0.042 |
| 360.5 | A | -0.080 | -0.092 | 0.006 | 0.289 | -0.020 | 0.106 |
| 364.9 | A | 0.008 | 0.011 | -0.017 | -0.181 | 0.010 | -0.024 |
| 372.6 | A | -0.041 | 0.673 | 0.105 | 0.021 | -0.061 | -0.032 |
| 376.2 | A | 0.209 | -0.257 | -0.120 | 0.043 | -0.005 | -0.058 |
| 377.6 | A | -0.115 | 0.004 | 0.057 | 0.022 | 0.046 | -0.086 |
| 390.9 | A | 0.045 | -0.272 | -0.099 | -0.011 | 0.033 | 0.007 |
| 393.7 | A | 0.032 | 0.005 | -0.022 | -0.023 | 0.003 | -0.109 |
| 396.8 | A | 0.184 | -0.231 | -0.008 | -0.105 | 0.145 | -0.012 |
| 399.7 | A | 0.104 | -0.079 | -0.012 | 0.297 | 0.045 | -0.026 |
| 402.9 | A | 0.018 | -0.021 | -0.007 | 0.099 | 0.004 | 0.058 |
| 416.4 | A | -0.047 | -0.022 | 0.016 | 0.176 | 0.006 | -0.330 |
| 419.7 | A | -0.251 | -0.341 | -0.226 | 0.007 | 0.026 | -0.019 |
| 429.2 | A | -0.459 | -0.732 | -0.054 | 0.011 | 0.390 | 0.001 |
| 439.4 | A | 0.315 | 0.110 | -0.046 | 0.036 | -0.065 | -0.320 |
| 443.8 | A | -0.173 | -0.012 | 0.068 | 0.032 | 0.149 | -0.204 |
| 454.1 | A | 1.887 | 0.882 | 0.840 | -0.018 | 0.401 | 0.007 |
| 467.5 | A | -0.089 | 0.007 | -0.144 | -0.010 | 0.340 | 0.006 |
| 472.0 | A | -0.133 | -0.045 | 0.100 | -0.018 | -0.541 | 0.011 |
| 486.2 | A | -0.019 | 0.044 | -0.014 | -0.027 | 0.076 | 0.208 |
| 488.0 | A | -0.547 | 0.164 | -0.031 | 0.021 | -0.036 | 0.014 |
| 493.6 | A | 0.071 | -0.087 | -0.020 | 0.127 | -0.063 | -0.017 |
| 495.9 | A | 0.567 | 0.057 | 0.032 | -0.025 | -0.290 | -0.003 |
| 507.6 | A | 0.014 | 0.025 | 0.039 | 0.448 | -0.098 | 0.007 |
| 511.9 | A | 0.039 | 0.093 | 0.040 | -0.074 | -0.165 | 0.009 |
| 513.0 | A | 0.066 | -0.012 | 0.037 | 0.043 | 0.278 | -0.014 |
| 516.8 | A | -0.179 | -0.124 | -0.315 | -0.032 | -0.069 | 0.012 |
| 519.1 | A | 0.060 | 0.079 | 0.028 | -0.161 | 0.028 | -0.079 |
| 529.5 | A | -0.510 | -0.306 | -0.214 | -0.001 | 0.037 | 0.015 |
| 531.3 | A | -0.172 | -0.502 | -0.255 | -0.073 | 0.182 | 0.018 |
| 533.6 | A | 0.034 | 0.136 | 0.077 | -0.276 | -0.069 | -0.026 |
| 544.5 | A | 0.032 | -0.014 | -0.006 | 0.096 | -0.013 | 0.082 |
| 549.8 | A | 0.254 | 0.451 | 0.346 | 0.012 | 0.056 | 0.008 |
| 567.6 | A | 0.806 | 0.837 | 1.096 | -0.012 | -0.011 | -0.028 |
| 581.5 | A | -0.040 | -0.041 | -0.046 | -0.097 | 0.006 | -0.232 |
| 602.0 | A | 0.074 | 0.129 | 0.156 | 0.111 | 0.020 | -0.045 |
| 605.3 | A | 0.779 | 1.380 | 1.235 | -0.025 | -0.006 | -0.013 |
| 619.2 | A | 0.025 | 0.024 | 0.016 | -0.278 | 0.011 | 0.568 |
| 624.2 | A | -0.019 | -0.734 | -0.756 | 0.028 | 0.222 | -0.024 |
| 630.0 | A | 0.031 | 0.074 | 0.043 | -0.001 | -0.004 | 1.095 |
| 642.2 | A | -0.401 | -0.052 | 0.125 | -0.005 | 0.057 | -0.007 |
| 647.6 | A | 0.014 | 0.060 | 0.050 | -0.101 | -0.024 | -0.054 |
| 687.0 | A | 0.400 | 0.938 | 0.391 | -0.073 | -0.009 | -0.589 |
| 691.2 | A | -1.016 | -2.116 | -1.220 | -0.046 | -0.034 | -0.199 |
| 710.8 | A | -0.042 | -0.140 | -0.154 | 1.031 | -0.054 | 0.010 |
| 725.9 | A | 0.411 | 0.801 | 3.084 | -0.037 | -0.311 | 0.063 |
| 752.6 | A | -0.105 | -0.110 | -0.287 | 0.214 | -0.082 | 0.180 |
| 769.5 | A | -0.102 | 0.079 | 0.068 | -0.082 | 1.185 | -0.069 |
| 780.0 | A | -0.682 | -0.087 | -1.159 | 0.184 | 0.335 | 0.481 |
| 780.4 | A | -0.035 | 0.059 | 0.277 | 0.388 | 0.528 | -0.136 |
| 798.3 | A | -1.705 | -0.944 | -3.428 | -0.170 | 0.019 | -0.259 |
| 809.4 | A | 0.153 | 0.120 | 0.080 | -0.305 | -0.508 | 0.022 |

### The lines of a powder

A powder sees only a tensor's mean a and its anisotropy γ, summed in squares over any partners. The activity, here for each primitive cell, is 45a² + 7γ², and the depolarisation ratio is 3γ²/(45a² + 4γ²), which is 0.75 unless the mode keeps the whole symmetry. For the strongest line, at 726 cm⁻¹ (A), a² = 2.0512 and γ² = 6.5609 Å⁴/amu, so 45a² + 7γ² = 138.23. A line's area is the activity times (ν₀ − ν)⁴ (n + 1)/ν, where ν₀ is the laser's 18,797 cm⁻¹ and n is the mode's occupation, here 0.032 at 300 K. These modes include polar ones. Light that is sent straight back makes a wave along its own path, whose field mixes those modes and moves some of their scattering to other frequencies. So the waves were found for 300 directions, and each one's scattering was shared among the modes that it is made of, with a weight of 1/(1 + (Δ/15 cm⁻¹)⁴) for its distance Δ from each. That usually lowers a polar line's activity, and mixing can raise it. The depolarisation ratios are those of the plain tensors. For this line the activity that is seen becomes 141.50. As the share of the light that is sent straight back, this line's is 18.4 × 10⁻⁹ per cm and steradian.

| cm⁻¹ | Symmetry | a² | γ² | Activity (Å⁴/amu) | Activity seen | Depolarisation | Area (strongest = 100) | Kinetic energy and motion |
| --- | --- | --- | --- | --- | --- | --- | --- | --- |
| 38.7 | A | 0.0014 | 0.0717 | 0.565 | 0.562 | 0.61 | 49.6 | F 60%, Co 22%, V 17% |
| 45.0 | A | 0 | 0.0499 | 0.349 | 0.352 | 0.75 | 23.2 | F 53%, Co 36% |
| 49.5 | A | 0.0004 | 0.0345 | 0.259 | 0.257 | 0.67 | 14.1 | F 67%, V 18%, Co 15% |
| 51.3 | A | 0.0005 | 0.0482 | 0.360 | 0.357 | 0.67 | 18.4 | F 70%, V 21% |
| 60.0 | A | 0.0030 | 0.0390 | 0.408 | 0.410 | 0.40 | 15.7 | F 64%, Co 28% |
| 63.8 | A | 0.0001 | 0.0357 | 0.253 | 0.253 | 0.73 | 8.6 | F 72%, Co 18% |
| 68.0 | A | 0.0004 | 0.0221 | 0.171 | 0.167 | 0.64 | 5.1 | F 62%, Co 25% |
| 73.2 | A | 0 | 0.133 | 0.931 | 0.892 | 0.75 | 23.6 | F 92% |
| 78.0 | A | 0.0012 | 0.143 | 1.06 | 1.05 | 0.68 | 24.8 | F 79%, Co 19% |
| 85.5 | A | 0.0082 | 0.0787 | 0.920 | 1.01 | 0.35 | 20.1 | F 74%, Co 22% |
| 86.1 | A | 0.0224 | 0.0104 | 1.08 | 0.955 | 0.03 | 18.7 | F 63%, Co 34% |
| 92.6 | A | 0.0134 | 0.159 | 1.71 | 1.68 | 0.39 | 28.9 | F 82% |
| 94.5 | A | 0.0308 | 0.0673 | 1.86 | 1.96 | 0.12 | 32.5 | F 52%, Co 45% |
| 96.8 | A | 0.0473 | 0.186 | 3.43 | 3.39 | 0.19 | 53.7 | F 70%, Co 26% |
| 100.5 | A | 0.0007 | 0.0960 | 0.704 | 0.688 | 0.69 | 10.2 | F 89% |
| 103.2 | A | 0.0361 | 0.537 | 5.38 | 5.41 | 0.43 | 76.4 | F 79%, Co 15% |
| 106.7 | A | 0.0046 | 0.527 | 3.90 | 3.80 | 0.68 | 50.5 | F 83% |
| 109.1 | A | 0.0023 | 0.0461 | 0.427 | 0.454 | 0.48 | 5.8 | F 72%, Co 24% |
| 113.8 | A | 0.0002 | 0.163 | 1.15 | 1.17 | 0.74 | 13.9 | F 73%, Co 23% |
| 117.9 | A | 0.0003 | 0.0745 | 0.536 | 0.554 | 0.72 | 6.2 | F 76%, Co 20% |
| 122.2 | A | 0.0012 | 0.0874 | 0.666 | 0.616 | 0.65 | 6.5 | F 72%, Co 27% |
| 124.7 | A | 0.0002 | 0.0968 | 0.688 | 0.706 | 0.73 | 7.1 | F 77%, Co 21% |
| 125.3 | A | 0.0116 | 0.0175 | 0.646 | 0.672 | 0.09 | 6.7 | F 81%, Co 17% |
| 128.0 | A | 0.0010 | 0.0148 | 0.147 | 0.173 | 0.43 | 1.7 | F 74%, Co 25% |
| 131.5 | A | 0.0009 | 0.103 | 0.764 | 0.746 | 0.68 | 6.9 | F 69%, Co 30% |
| 135.7 | A | 0.0190 | 0.0566 | 1.25 | 1.27 | 0.16 | 11.0 | F 79%, Co 20% |
| 138.0 | A | 0.0005 | 0.0691 | 0.506 | 0.521 | 0.69 | 4.4 | F 87% |
| 139.2 | A | 0.0019 | 0.0494 | 0.430 | 0.433 | 0.53 | 3.6 | F 89% |
| 142.1 | A | 0.0022 | 0.129 | 1.00 | 0.937 | 0.63 | 7.5 | F 73%, Co 25% |
| 144.1 | A | 0.0009 | 0.0750 | 0.564 | 0.621 | 0.66 | 4.9 | F 81%, Co 15% |
| 149.5 | A | 0.0064 | 0.0239 | 0.454 | 0.455 | 0.19 | 3.3 | F 73%, Co 26% |
| 151.3 | A | 0.0012 | 0.0111 | 0.133 | 0.121 | 0.33 | 0.9 | F 67%, Co 33% |
| 152.9 | A | 0.0057 | 0.150 | 1.30 | 1.31 | 0.53 | 9.3 | F 83%, Co 17% |
| 154.3 | A | 0.0007 | 0.0443 | 0.342 | 0.342 | 0.64 | 2.4 | F 68%, Co 31% |
| 161.1 | A | 0.0007 | 0.0477 | 0.364 | 0.362 | 0.65 | 2.3 | F 74%, Co 24% |
| 163.4 | A | 0.0009 | 0.0885 | 0.662 | 0.656 | 0.67 | 4.2 | F 86% |
| 163.8 | A | 0.0097 | 0.233 | 2.07 | 1.72 | 0.51 | 10.8 | F 84% |
| 170.1 | A | 0.0021 | 0.235 | 1.74 | 1.51 | 0.68 | 8.9 | F 88% |
| 171.3 | A | 0.0137 | 0.0417 | 0.907 | 0.999 | 0.16 | 5.8 | F 67%, Co 32% |
| 174.0 | A | 0 | 0.0101 | 0.0707 | 0.117 | 0.75 | 0.7 | F 82%, Co 18% |
| 174.9 | A | 0.0144 | 0.0750 | 1.17 | 1.31 | 0.24 | 7.4 | F 76%, Co 22% |
| 176.4 | A | 0.0030 | 0.0516 | 0.495 | 0.577 | 0.45 | 3.2 | F 75%, Co 24% |
| 178.4 | A | 0.0012 | 0.0140 | 0.154 | 0.261 | 0.38 | 1.4 | F 80%, Co 19% |
| 181.4 | A | 0.0001 | 0.110 | 0.774 | 0.659 | 0.74 | 3.5 | F 91% |
| 184.7 | A | 0 | 0.0835 | 0.586 | 0.583 | 0.75 | 3.0 | F 81%, Co 19% |
| 186.1 | A | 0.0506 | 0.239 | 3.95 | 3.95 | 0.22 | 20.1 | F 85%, Co 15% |
| 189.1 | A | 0.0001 | 0.0688 | 0.486 | 0.602 | 0.74 | 3.0 | F 70%, Co 29% |
| 190.7 | A | 0.0011 | 0.0884 | 0.667 | 0.689 | 0.66 | 3.4 | F 75%, Co 24% |
| 193.7 | A | 0.0478 | 0.176 | 3.39 | 3.33 | 0.19 | 15.9 | F 74%, Co 24% |
| 198.8 | A | 0.0023 | 0.0947 | 0.768 | 0.763 | 0.59 | 3.5 | F 79%, Co 20% |
| 202.4 | A | 0.0150 | 0.228 | 2.27 | 2.27 | 0.43 | 10.0 | F 76%, Co 23% |
| 204.1 | A | 0.0144 | 0.302 | 2.76 | 2.65 | 0.49 | 11.6 | F 83%, Co 17% |
| 204.3 | A | 0 | 0.150 | 1.05 | 1.31 | 0.75 | 5.7 | F 82%, Co 16% |
| 205.5 | A | 0.0202 | 0.113 | 1.70 | 1.67 | 0.25 | 7.2 | F 76%, Co 22% |
| 211.3 | A | 0.0220 | 0.180 | 2.25 | 1.83 | 0.32 | 7.6 | F 67%, Co 27% |
| 212.3 | A | 0.0030 | 0.152 | 1.20 | 1.66 | 0.61 | 6.8 | F 76%, Co 20% |
| 216.6 | A | 0.0001 | 0.0378 | 0.268 | 0.447 | 0.73 | 1.8 | F 70%, Co 22% |
| 218.5 | A | 0.0008 | 0.455 | 3.22 | 2.35 | 0.74 | 9.2 | F 73%, Co 21% |
| 220.1 | A | 0.0002 | 0.133 | 0.937 | 1.37 | 0.74 | 5.3 | F 76%, Co 22% |
| 225.9 | A | 0 | 0.0227 | 0.160 | 0.310 | 0.74 | 1.2 | F 86% |
| 228.3 | A | 0.0070 | 0.394 | 3.07 | 2.95 | 0.63 | 10.8 | F 90% |
| 230.1 | A | 0.0003 | 0.134 | 0.956 | 1.30 | 0.73 | 4.7 | F 78%, Co 21% |
| 235.1 | A | 0 | 0.0605 | 0.424 | 0.752 | 0.75 | 2.6 | F 79%, Co 19% |
| 236.3 | A | 0.0251 | 0.319 | 3.36 | 2.71 | 0.40 | 9.4 | F 87% |
| 240.4 | A | 0.0003 | 0.0256 | 0.193 | 0.756 | 0.66 | 2.5 | F 71%, Co 28% |
| 241.3 | A | 0.0003 | 0.0707 | 0.508 | 1.59 | 0.72 | 5.3 | F 62%, Co 38% |
| 245.3 | A | 0.0343 | 0.340 | 3.92 | 2.50 | 0.35 | 8.1 | F 82% |
| 247.5 | A | 0.0003 | 0.361 | 2.54 | 3.56 | 0.74 | 11.4 | F 79%, Co 20% |
| 250.5 | A | 0.185 | 0.555 | 12.2 | 9.06 | 0.16 | 28.5 | F 92% |
| 253.0 | A | 0.213 | 0.296 | 11.6 | 11.5 | 0.08 | 35.7 | F 92% |
| 257.1 | A | 0.0249 | 0.367 | 3.69 | 3.28 | 0.43 | 9.9 | F 76%, Co 16% |
| 259.9 | A | 0.0005 | 0.170 | 1.21 | 1.42 | 0.73 | 4.2 | F 70%, Co 21% |
| 261.0 | A | 0.0029 | 0.125 | 1.00 | 1.41 | 0.59 | 4.2 | F 80% |
| 264.1 | A | 0.0014 | 0.432 | 3.09 | 2.83 | 0.72 | 8.2 | F 83% |
| 268.7 | A | 0.0158 | 0.184 | 2.00 | 2.89 | 0.38 | 8.2 | F 78%, Co 15% |
| 273.8 | A | 0.0017 | 0.0356 | 0.326 | 0.883 | 0.49 | 2.4 | F 86% |
| 274.6 | A | 0.0042 | 0.0218 | 0.342 | 1.03 | 0.24 | 2.8 | F 79%, Co 20% |
| 276.6 | A | 0.0810 | 0.122 | 4.50 | 2.49 | 0.09 | 6.7 | F 84%, Co 16% |
| 280.9 | A | 0.0017 | 0.0349 | 0.321 | 1.11 | 0.48 | 2.9 | F 90% |
| 291.0 | A | 0.0609 | 0.101 | 3.45 | 2.70 | 0.10 | 6.7 | F 84% |
| 294.4 | A | 0.0120 | 0.0315 | 0.762 | 1.07 | 0.14 | 2.6 | F 73%, Co 20% |
| 295.6 | A | 0.0037 | 0.0756 | 0.694 | 0.803 | 0.49 | 2.0 | F 76% |
| 299.0 | A | 0.0007 | 1.09 | 7.70 | 7.31 | 0.74 | 17.5 | F 89% |
| 303.8 | A | 0.0016 | 2.06 | 14.5 | 13.7 | 0.74 | 32.1 | F 82% |
| 305.0 | A | 0.0080 | 0.248 | 2.10 | 2.05 | 0.55 | 4.8 | F 89% |
| 305.7 | A | 0.0018 | 0.0999 | 0.782 | 1.28 | 0.62 | 3.0 | F 83% |
| 307.6 | A | 0.0250 | 0.551 | 4.98 | 4.95 | 0.50 | 11.4 | F 87% |
| 310.5 | A | 0.0006 | 0.132 | 0.951 | 1.11 | 0.71 | 2.5 | F 89% |
| 311.8 | A | 0.0005 | 0.297 | 2.10 | 2.12 | 0.74 | 4.8 | F 74% |
| 316.8 | A | 0.0002 | 0.241 | 1.70 | 2.03 | 0.74 | 4.5 | F 82%, Co 16% |
| 318.7 | A | 0.0013 | 0.452 | 3.22 | 2.82 | 0.73 | 6.1 | F 75%, Co 17% |
| 320.2 | A | 0.0001 | 0.359 | 2.51 | 2.67 | 0.75 | 5.8 | F 73%, Co 22% |
| 321.9 | A | 0.0020 | 0.613 | 4.38 | 4.00 | 0.72 | 8.6 | F 79%, Co 20% |
| 326.2 | A | 0.0074 | 0.161 | 1.46 | 2.39 | 0.49 | 5.0 | F 76%, Co 23% |
| 328.2 | A | 0.0648 | 0.251 | 4.68 | 4.15 | 0.19 | 8.6 | F 80%, Co 20% |
| 330.1 | A | 0.0003 | 0.320 | 2.26 | 1.96 | 0.74 | 4.1 | F 81%, Co 18% |
| 333.4 | A | 0.0011 | 0.219 | 1.58 | 1.51 | 0.71 | 3.1 | F 88% |
| 335.6 | A | 0.0068 | 0.468 | 3.58 | 3.48 | 0.64 | 7.0 | F 82%, Co 17% |
| 340.7 | A | 0.0024 | 0.130 | 1.02 | 1.15 | 0.62 | 2.3 | F 67%, Co 33%; stretches Co–F |
| 343.9 | A | 0.0004 | 0.143 | 1.02 | 1.05 | 0.73 | 2.0 | F 72%, Co 27% |
| 349.1 | A | 0.0022 | 0.0707 | 0.593 | 0.596 | 0.56 | 1.1 | F 70%, Co 29% |
| 350.6 | A | 0.0455 | 0.140 | 3.03 | 3.16 | 0.16 | 6.0 | F 68%, Co 31% |
| 360.5 | A | 0.0031 | 0.294 | 2.19 | 2.35 | 0.67 | 4.3 | F 59%, Co 41%; stretches Co–F |
| 364.9 | A | 0 | 0.101 | 0.704 | 0.633 | 0.75 | 1.1 | F 77%, Co 20% |
| 372.6 | A | 0.0604 | 0.443 | 5.82 | 4.41 | 0.30 | 7.6 | F 65%, Co 33%; stretches Co–F |
| 376.2 | A | 0.0031 | 0.187 | 1.45 | 2.51 | 0.63 | 4.3 | F 63%, Co 35% |
| 377.6 | A | 0.0003 | 0.0537 | 0.391 | 1.01 | 0.70 | 1.7 | F 60%, Co 38% |
| 390.9 | A | 0.0117 | 0.0795 | 1.08 | 0.712 | 0.28 | 1.2 | Co 51%, F 47%; stretches Co–F |
| 393.7 | A | 0 | 0.0396 | 0.278 | 0.472 | 0.74 | 0.8 | Co 58%, F 41%; stretches Co–F |
| 396.8 | A | 0.0003 | 0.226 | 1.60 | 1.31 | 0.74 | 2.1 | F 57%, Co 42%; stretches Co–F |
| 399.7 | A | 0 | 0.298 | 2.08 | 2.09 | 0.75 | 3.3 | F 66%, Co 34%; stretches Co–F |
| 402.9 | A | 0 | 0.0409 | 0.287 | 0.312 | 0.75 | 0.5 | Co 56%, F 44%; stretches Co–F |
| 416.4 | A | 0.0003 | 0.423 | 2.98 | 3.28 | 0.74 | 4.9 | F 90%; stretches Co–F |
| 419.7 | A | 0.0742 | 0.0144 | 3.44 | 2.87 | 0.01 | 4.2 | F 52%, Co 47%; stretches Co–F |
| 429.2 | A | 0.172 | 0.806 | 13.4 | 13.1 | 0.22 | 18.6 | F 93%; stretches Co–F |
| 439.4 | A | 0.0160 | 0.422 | 3.68 | 3.78 | 0.53 | 5.2 | F 88%; stretches Co–F |
| 443.8 | A | 0.0015 | 0.240 | 1.75 | 1.79 | 0.70 | 2.4 | F 90%; stretches Co–F |
| 454.1 | A | 1.45 | 1.54 | 75.9 | 75.9 | 0.06 | 99.5 | F 98%; stretches Co–F |
| 467.5 | A | 0.0057 | 0.364 | 2.81 | 4.61 | 0.64 | 5.8 | F 86%; stretches Co–F |
| 472.0 | A | 0.0007 | 0.922 | 6.48 | 4.88 | 0.74 | 6.1 | F 87%; stretches Co–F |
| 486.2 | A | 0 | 0.153 | 1.07 | 1.18 | 0.75 | 1.4 | F 88%; stretches Co–F |
| 488.0 | A | 0.0191 | 0.410 | 3.73 | 3.42 | 0.49 | 4.1 | F 85%; stretches Co–F |
| 493.6 | A | 0.0001 | 0.0806 | 0.571 | 1.73 | 0.74 | 2.0 | F 86%; stretches Co–F |
| 495.9 | A | 0.0478 | 0.528 | 5.85 | 3.93 | 0.37 | 4.6 | F 86%; stretches Co–F |
| 507.6 | A | 0.0007 | 0.631 | 4.45 | 3.70 | 0.74 | 4.2 | F 83%, Co 17%; stretches Co–F |
| 511.9 | A | 0.0033 | 0.101 | 0.857 | 0.958 | 0.55 | 1.1 | F 83%, Co 17%; stretches Co–F |
| 513.0 | A | 0.0009 | 0.242 | 1.74 | 2.09 | 0.72 | 2.3 | F 84%, Co 16%; stretches Co–F |
| 516.8 | A | 0.0425 | 0.0470 | 2.24 | 1.90 | 0.07 | 2.1 | F 84%, Co 16%; stretches Co–F |
| 519.1 | A | 0.0031 | 0.101 | 0.851 | 0.950 | 0.56 | 1.0 | F 82%, Co 18%; stretches Co–F |
| 529.5 | A | 0.118 | 0.0736 | 5.83 | 3.18 | 0.04 | 3.4 | F 82%, Co 18%; stretches Co–F |
| 531.3 | A | 0.0960 | 0.204 | 5.75 | 3.12 | 0.12 | 3.3 | F 81%, Co 19%; stretches Co–F |
| 533.6 | A | 0.0068 | 0.252 | 2.07 | 2.12 | 0.57 | 2.2 | F 76%, Co 24%; stretches Co–F |
| 544.5 | A | 0 | 0.0500 | 0.350 | 2.28 | 0.75 | 2.3 | F 77%, Co 23%; stretches Co–F |
| 549.8 | A | 0.123 | 0.0392 | 5.81 | 4.12 | 0.02 | 4.2 | F 79%, Co 21%; stretches Co–F |
| 567.6 | A | 0.834 | 0.0796 | 38.1 | 24.6 | 0.01 | 23.9 | F 88%; stretches Co–F |
| 581.5 | A | 0.0018 | 0.190 | 1.41 | 8.83 | 0.68 | 8.3 | F 94%; stretches Co–F |
| 602.0 | A | 0.0143 | 0.0494 | 0.989 | 8.98 | 0.18 | 8.1 | F 83%, Co 17%; stretches Co–F |
| 605.3 | A | 1.28 | 0.298 | 59.7 | 34.8 | 0.02 | 31.1 | F 76%, Co 24%; stretches Co–F |
| 619.2 | A | 0.0005 | 1.20 | 8.43 | 7.89 | 0.75 | 6.8 | F 93%; stretches Co–F |
| 624.2 | A | 0.253 | 0.679 | 16.1 | 9.72 | 0.14 | 8.3 | F 87%; stretches Co–F |
| 630.0 | A | 0.0025 | 3.60 | 25.3 | 25.3 | 0.74 | 21.4 | F 98%; stretches Co–F |
| 642.2 | A | 0.0120 | 0.224 | 2.11 | 2.20 | 0.47 | 1.8 | F 83%, Co 17%; stretches Co–F |
| 647.6 | A | 0.0017 | 0.0427 | 0.375 | 0.523 | 0.52 | 0.4 | F 85%, Co 15%; stretches Co–F |
| 687.0 | A | 0.332 | 1.35 | 24.4 | 19.3 | 0.20 | 14.7 | F 94%; stretches V–F |
| 691.2 | A | 2.10 | 1.16 | 103 | 101 | 0.03 | 75.9 | F 94%; stretches V–F |
| 710.8 | A | 0.0125 | 3.21 | 23.0 | 22.9 | 0.72 | 16.6 | F 77%, Co 22%; stretches Co–F |
| 725.9 | A | 2.05 | 6.56 | 138 | 142 | 0.17 | 100.0 | F 76%, Co 24%; stretches Co–F |
| 752.6 | A | 0.0279 | 0.286 | 3.26 | 7.87 | 0.36 | 5.3 | F 59%, V 40%; stretches V–F |
| 769.5 | A | 0.0002 | 4.27 | 29.9 | 29.2 | 0.75 | 19.1 | F 68%, V 32%; stretches V–F |
| 780.0 | A | 0.413 | 2.00 | 32.6 | 32.4 | 0.23 | 20.9 | F 75%, V 24%; stretches V–F |
| 780.4 | A | 0.0101 | 1.42 | 10.4 | 30.3 | 0.69 | 19.5 | F 69%, V 31%; stretches V–F |
| 798.3 | A | 4.10 | 5.15 | 221 | 111 | 0.08 | 69.4 | F 73%, V 26%; stretches V–F |
| 809.4 | A | 0.0139 | 1.06 | 8.04 | 19.8 | 0.65 | 12.2 | F 57%, V 42%; stretches V–F |

The Raman tensors are static ones, which hold for a laser well below the crystal's electronic transitions. On its k-mesh, r²SCAN+rVV10+U gives a gap of 2.98 eV and a smallest direct gap of 3.00 eV. The HSE06 run for the field gives a gap of 3.41 eV on its own mesh. The laser's 2.33 eV is 0.65 eV below the smallest calculated gap, where the approach to resonance can already strengthen some lines more than others.

These gaps are only a guide to where absorption starts, since semilocal functionals tend to make gaps too small, a k-mesh can miss the band edges, and excitons are left out. The modes' frequencies and symmetries don't depend on the laser, but the strengths are those of scattering far from resonance, and a spectrum measured with this laser may have different ones.

A band gap doesn't give the energies of any transitions within the d shell of Co, which can lie below it. One near the laser's energy could change the lines' strengths.

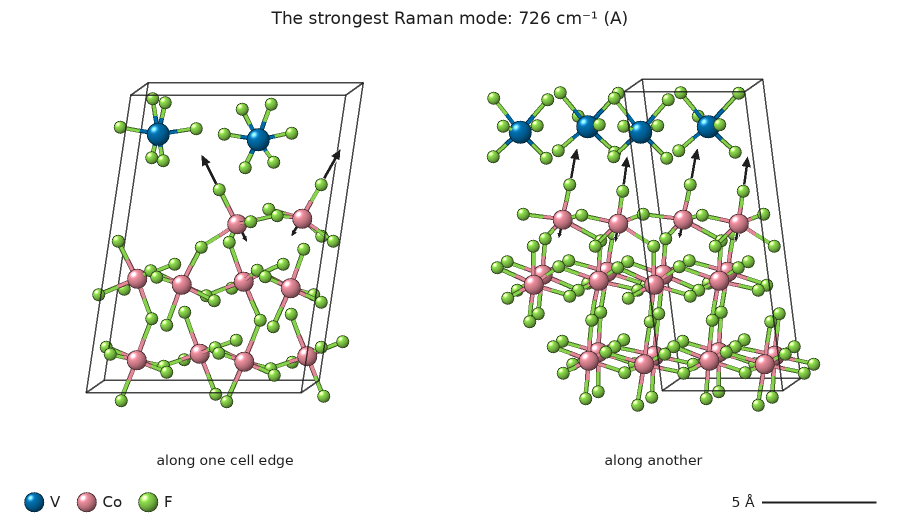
The strongest Raman mode of polymorph S1 of VCo5F20, at 726 cm⁻¹ (A). Its kinetic energy and motion: F 76%, Co 24%; stretches Co–F. The arrows give the atoms' displacements, much enlarged and seen along two edges of the cell. Those under 15% of the largest are left out.

With each line a Lorentzian of 6 cm⁻¹, an assumed width, the spectrum's peaks are as follows, in % of the tallest.

| cm⁻¹ | Height |
| --- | --- |
| 39 | 46.3 |
| 45 | 34.2 |
| 50 | 34.2 |
| 60 | 23.1 |
| 74 | 32.9 |
| 78 | 35.7 |
| 86 | 48.6 |
| 96 | 90.7 |
| 104 | 100.0 |
| 124 | 22.9 |
| 136 | 20.5 |
| 153 | 15.7 |
| 164 | 18.8 |
| 171 | 19.5 |
| 174 | 17.9 |
| 186 | 26.4 |
| 194 | 22.6 |
| 204 | 30.8 |
| 212 | 19.7 |
| 218 | 18.2 |
| 229 | 18.1 |
| 236 | 18.1 |
| 252 | 53.8 |
| 268 | 15.1 |
| 276 | 13.5 |
| 304 | 41.7 |
| 320 | 20.9 |
| 328 | 18.0 |
| 350 | 7.9 |
| 360 | 5.7 |
| 373 | 9.3 |
| 399 | 5.1 |
| 419 | 7.8 |
| 429 | 17.4 |
| 440 | 9.8 |
| 454 | 81.0 |
| 468 | 10.6 |
| 488 | 6.3 |
| 495 | 6.6 |
| 508 | 5.5 |
| 512 | 5.2 |
| 531 | 6.8 |
| 546 | 4.0 |
| 550 | 5.1 |
| 568 | 20.2 |
| 582 | 8.5 |
| 605 | 29.1 |
| 620 | 10.4 |
| 625 | 13.2 |
| 630 | 20.0 |
| 642 | 3.6 |
| 691 | 66.0 |
| 711 | 18.3 |
| 726 | 81.6 |
| 753 | 6.7 |
| 770 | 19.1 |
| 780 | 35.5 |
| 798 | 57.7 |
| 809 | 14.3 |

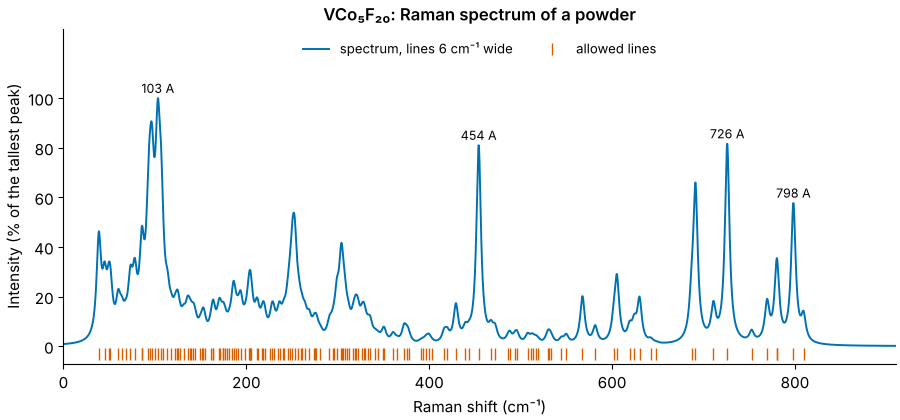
The Stokes Raman spectrum of a powder of polymorph S1 of VCo5F20, for a laser at 532 nm and 300 K, with resonance left out, with an assumed width of 6 cm⁻¹. The ticks mark every real line that symmetry allows.

### Error bars

The program's estimate of 0.128 Å² is 1.3% of the largest slope, 9.82 Å². An area goes as a slope's square, so the strongest lines' areas are within about 3%, and weak lines' less well.

The error bars are numerical, and rounded up. They leave out the functional's own error, which is usually the larger, and all effects of temperature.


```
Our DFT code, HSE06 with spin, the Raman tensors by third-order perturbation theory: 52 atoms (P1 at rest), 3×2×1 k-points as a start, which the program refines itself where it can, 561 eV, 8.4 min on one NVIDIA H100 GPU
```

### Limits

The polarisability is the static one. Widths are assumed, and overtones and longitudinal lines are left out.

## Raman spectra of a single crystal: polymorph S1 of VCo5F20

The modes are from r²SCAN+rVV10 with a Hubbard U of 4.76 eV on Co, and the response to a field from HSE06, in our DFT code. The log of the vibrations tells of the spins and the U.

A single crystal shows a mode's Raman tensor entry by entry. With the laser polarised along i and the analyser along j, a line's area goes as the square of the entry ij, summed over a degenerate mode's partners, times (ν₀ − ν)⁴ (n + 1)/ν, as in a powder. The tensors are those calculated for the Raman spectrum, in the Cartesian axes of the relaxed cell, and are printed in its log.

The largest area is that of the mode at 798 cm⁻¹ (A) in the geometry zz, where the squared entry is 11.7480 Å⁴/amu. With that as 100, at 532 nm and 300 K, the areas are:

| cm⁻¹ | Symmetry | xx | yy | zz | yz | xz | xy |
| --- | --- | --- | --- | --- | --- | --- | --- |
| 38.7 | A | 8.6 | 7.6 | 3.3 | 0.3 | 20.3 | 0.8 |
| 45.0 | A | 0.1 | 1.4 | 2.3 | 9.3 | 2.9 | 0.8 |
| 49.5 | A | 1.4 | 2.7 | 1.5 | 2.7 | 2.3 | 1.3 |
| 51.3 | A | 1.0 | 0.6 | 0.0 | 6.4 | 4.5 | 0.0 |
| 60.0 | A | 0.2 | 0.0 | 11.3 | 0.1 | 0.0 | 3.2 |
| 63.8 | A | 0.2 | 0.1 | 0.1 | 3.9 | 1.2 | 0.3 |
| 68.0 | A | 0.8 | 0.0 | 0.1 | 0.5 | 1.3 | 1.0 |
| 73.2 | A | 4.6 | 4.2 | 18.0 | 0.7 | 1.3 | 0.5 |
| 78.0 | A | 0.9 | 0.1 | 6.7 | 0.1 | 11.9 | 0.0 |
| 85.5 | A | 0.0 | 0.3 | 13.8 | 0.1 | 0.5 | 2.7 |
| 86.1 | A | 6.9 | 4.5 | 6.8 | 0.2 | 0.2 | 0.5 |
| 92.6 | A | 1.1 | 2.1 | 7.9 | 4.4 | 0.1 | 7.0 |
| 94.5 | A | 1.0 | 5.4 | 20.9 | 0.0 | 0.5 | 1.3 |
| 96.8 | A | 2.2 | 1.6 | 46.4 | 0.0 | 2.3 | 1.2 |
| 100.5 | A | 0.1 | 4.8 | 1.8 | 1.4 | 1.9 | 0.0 |
| 103.2 | A | 2.8 | 6.5 | 76.9 | 0.8 | 0.9 | 0.0 |
| 106.7 | A | 0.1 | 0.7 | 5.1 | 0.0 | 30.0 | 0.0 |
| 109.1 | A | 0.6 | 0.0 | 1.7 | 0.1 | 1.6 | 0.3 |
| 113.8 | A | 0.2 | 0.3 | 0.3 | 1.7 | 6.4 | 0.3 |
| 117.9 | A | 1.9 | 0.4 | 0.0 | 0.8 | 0.8 | 1.1 |
| 122.2 | A | 1.1 | 0.6 | 0.3 | 0.3 | 3.0 | 0.1 |
| 124.7 | A | 1.5 | 2.2 | 0.1 | 0.8 | 1.7 | 0.1 |
| 125.3 | A | 0.5 | 1.2 | 3.9 | 0.3 | 0.0 | 0.0 |
| 128.0 | A | 0.1 | 0.4 | 0.6 | 0.0 | 0.3 | 0.0 |
| 131.5 | A | 0.0 | 0.2 | 0.2 | 3.2 | 0.5 | 0.6 |
| 135.7 | A | 1.0 | 0.1 | 10.0 | 0.0 | 0.0 | 0.0 |
| 138.0 | A | 1.1 | 3.1 | 0.0 | 0.3 | 0.1 | 0.2 |
| 139.2 | A | 0.4 | 1.4 | 0.8 | 0.2 | 0.3 | 0.4 |
| 142.1 | A | 0.0 | 1.2 | 0.2 | 3.4 | 0.0 | 1.0 |
| 144.1 | A | 0.3 | 0.2 | 0.6 | 1.9 | 0.3 | 0.0 |
| 149.5 | A | 0.2 | 3.1 | 0.0 | 0.0 | 0.0 | 0.1 |
| 151.3 | A | 0.1 | 0.0 | 0.7 | 0.0 | 0.1 | 0.0 |
| 152.9 | A | 3.9 | 0.6 | 1.0 | 0.5 | 2.4 | 0.0 |
| 154.3 | A | 0.5 | 0.0 | 0.0 | 0.9 | 0.0 | 0.3 |
| 161.1 | A | 2.1 | 0.3 | 0.0 | 0.2 | 0.0 | 0.0 |
| 163.4 | A | 0.8 | 0.3 | 0.4 | 1.5 | 0.0 | 0.4 |
| 163.8 | A | 3.9 | 7.2 | 3.7 | 0.4 | 0.1 | 0.0 |
| 170.1 | A | 0.3 | 6.8 | 3.6 | 0.0 | 1.2 | 0.0 |
| 171.3 | A | 0.8 | 0.5 | 2.4 | 0.1 | 0.8 | 0.0 |
| 174.0 | A | 0.0 | 0.0 | 0.0 | 0.0 | 0.1 | 0.1 |
| 174.9 | A | 1.3 | 4.9 | 0.0 | 0.0 | 0.4 | 0.1 |
| 176.4 | A | 0.2 | 0.3 | 0.2 | 1.1 | 0.0 | 0.2 |
| 178.4 | A | 0.1 | 0.2 | 0.0 | 0.1 | 0.0 | 0.2 |
| 181.4 | A | 0.1 | 0.0 | 0.2 | 1.9 | 0.1 | 0.5 |
| 184.7 | A | 0.1 | 0.0 | 0.0 | 0.1 | 0.0 | 1.8 |
| 186.1 | A | 13.6 | 5.4 | 0.2 | 0.0 | 1.1 | 0.1 |
| 189.1 | A | 0.6 | 1.1 | 0.0 | 0.0 | 0.5 | 0.2 |
| 190.7 | A | 0.0 | 2.6 | 0.7 | 0.0 | 0.4 | 0.1 |
| 193.7 | A | 0.7 | 0.2 | 15.8 | 0.0 | 0.0 | 0.1 |
| 198.8 | A | 0.3 | 0.3 | 0.0 | 0.1 | 0.0 | 1.7 |
| 202.4 | A | 0.5 | 8.4 | 0.6 | 0.0 | 0.0 | 1.1 |
| 204.1 | A | 0.6 | 11.8 | 2.1 | 0.0 | 0.0 | 0.0 |
| 204.3 | A | 0.1 | 0.6 | 1.4 | 0.0 | 0.5 | 1.4 |
| 205.5 | A | 0.1 | 0.2 | 6.5 | 0.0 | 0.0 | 0.6 |
| 211.3 | A | 0.2 | 0.6 | 8.7 | 0.0 | 0.5 | 0.0 |
| 212.3 | A | 0.6 | 0.1 | 5.1 | 0.0 | 0.1 | 0.0 |
| 216.6 | A | 0.0 | 0.0 | 0.0 | 0.0 | 0.0 | 0.6 |
| 218.5 | A | 1.4 | 5.7 | 8.9 | 0.0 | 0.1 | 0.0 |
| 220.1 | A | 0.3 | 0.2 | 1.8 | 0.1 | 0.0 | 1.1 |
| 225.9 | A | 0.2 | 0.3 | 0.0 | 0.0 | 0.0 | 0.1 |
| 228.3 | A | 4.8 | 1.7 | 7.1 | 0.1 | 0.1 | 0.1 |
| 230.1 | A | 0.1 | 0.2 | 0.1 | 2.0 | 0.0 | 0.0 |
| 235.1 | A | 0.0 | 0.3 | 0.2 | 0.2 | 0.0 | 0.6 |
| 236.3 | A | 5.6 | 4.4 | 1.5 | 0.0 | 1.0 | 0.0 |
| 240.4 | A | 0.0 | 0.0 | 0.0 | 0.3 | 0.0 | 0.0 |
| 241.3 | A | 0.0 | 0.8 | 1.4 | 0.0 | 0.0 | 0.0 |
| 245.3 | A | 1.2 | 2.8 | 9.8 | 0.0 | 0.2 | 0.2 |
| 247.5 | A | 0.0 | 0.0 | 0.2 | 3.4 | 0.0 | 1.7 |
| 250.5 | A | 0.0 | 14.8 | 22.8 | 0.0 | 1.0 | 0.0 |
| 253.0 | A | 0.4 | 16.0 | 18.6 | 0.0 | 0.0 | 0.0 |
| 257.1 | A | 0.2 | 0.0 | 11.2 | 0.2 | 0.7 | 0.0 |
| 259.9 | A | 0.0 | 0.1 | 0.0 | 1.4 | 0.0 | 0.8 |
| 261.0 | A | 0.0 | 0.4 | 2.4 | 0.3 | 0.1 | 0.0 |
| 264.1 | A | 0.0 | 0.0 | 0.5 | 5.1 | 0.0 | 0.3 |
| 268.7 | A | 0.0 | 0.0 | 6.2 | 0.0 | 0.1 | 0.0 |
| 273.8 | A | 0.0 | 0.0 | 0.6 | 0.0 | 0.0 | 0.2 |
| 274.6 | A | 0.1 | 0.0 | 0.6 | 0.2 | 0.0 | 0.0 |
| 276.6 | A | 6.2 | 0.2 | 5.2 | 0.1 | 0.1 | 0.0 |
| 280.9 | A | 0.0 | 0.1 | 0.1 | 0.4 | 0.0 | 0.0 |
| 291.0 | A | 1.4 | 0.5 | 6.0 | 0.1 | 0.2 | 0.0 |
| 294.4 | A | 0.4 | 0.8 | 0.2 | 0.0 | 0.3 | 0.0 |
| 295.6 | A | 0.1 | 1.3 | 0.2 | 0.1 | 0.1 | 0.0 |
| 299.0 | A | 0.1 | 0.0 | 0.5 | 0.0 | 0.0 | 11.6 |
| 303.8 | A | 0.1 | 0.3 | 0.2 | 20.9 | 0.8 | 0.0 |
| 305.0 | A | 0.2 | 1.0 | 0.0 | 1.2 | 0.4 | 0.7 |
| 305.7 | A | 0.1 | 0.8 | 0.2 | 0.5 | 0.1 | 0.0 |
| 307.6 | A | 0.5 | 7.3 | 0.5 | 1.9 | 0.8 | 0.0 |
| 310.5 | A | 0.2 | 0.2 | 0.3 | 0.6 | 0.0 | 0.4 |
| 311.8 | A | 1.1 | 0.0 | 0.3 | 0.2 | 2.2 | 0.0 |
| 316.8 | A | 1.4 | 1.1 | 0.0 | 0.1 | 0.0 | 1.1 |
| 318.7 | A | 0.7 | 0.1 | 0.0 | 0.0 | 0.1 | 3.9 |
| 320.2 | A | 0.1 | 0.2 | 0.4 | 0.2 | 0.0 | 3.0 |
| 321.9 | A | 0.1 | 0.1 | 0.0 | 5.3 | 0.0 | 0.6 |
| 326.2 | A | 0.8 | 0.2 | 0.0 | 1.0 | 0.0 | 0.3 |
| 328.2 | A | 7.4 | 1.2 | 0.1 | 0.4 | 0.4 | 0.0 |
| 330.1 | A | 0.1 | 0.0 | 0.0 | 2.9 | 0.0 | 0.1 |
| 333.4 | A | 0.0 | 0.0 | 0.1 | 1.2 | 0.0 | 0.8 |
| 335.6 | A | 5.0 | 0.6 | 3.0 | 0.0 | 0.1 | 0.1 |
| 340.7 | A | 1.2 | 0.6 | 0.2 | 0.0 | 0.2 | 0.0 |
| 343.9 | A | 0.0 | 0.0 | 0.1 | 1.1 | 0.1 | 0.0 |
| 349.1 | A | 0.5 | 0.4 | 0.4 | 0.0 | 0.0 | 0.0 |
| 350.6 | A | 4.1 | 0.1 | 0.8 | 0.0 | 0.4 | 0.0 |
| 360.5 | A | 0.2 | 0.2 | 0.0 | 2.1 | 0.0 | 0.3 |
| 364.9 | A | 0.0 | 0.0 | 0.0 | 0.8 | 0.0 | 0.0 |
| 372.6 | A | 0.0 | 10.7 | 0.3 | 0.0 | 0.1 | 0.0 |
| 376.2 | A | 1.0 | 1.5 | 0.3 | 0.0 | 0.0 | 0.1 |
| 377.6 | A | 0.3 | 0.0 | 0.1 | 0.0 | 0.0 | 0.2 |
| 390.9 | A | 0.0 | 1.6 | 0.2 | 0.0 | 0.0 | 0.0 |
| 393.7 | A | 0.0 | 0.0 | 0.0 | 0.0 | 0.0 | 0.3 |
| 396.8 | A | 0.7 | 1.1 | 0.0 | 0.2 | 0.5 | 0.0 |
| 399.7 | A | 0.2 | 0.1 | 0.0 | 1.9 | 0.0 | 0.0 |
| 402.9 | A | 0.0 | 0.0 | 0.0 | 0.2 | 0.0 | 0.1 |
| 416.4 | A | 0.0 | 0.0 | 0.0 | 0.6 | 0.0 | 2.2 |
| 419.7 | A | 1.2 | 2.3 | 1.0 | 0.0 | 0.0 | 0.0 |
| 429.2 | A | 4.1 | 10.3 | 0.1 | 0.0 | 2.9 | 0.0 |
| 439.4 | A | 1.9 | 0.2 | 0.0 | 0.0 | 0.1 | 1.9 |
| 443.8 | A | 0.6 | 0.0 | 0.1 | 0.0 | 0.4 | 0.8 |
| 454.1 | A | 63.4 | 13.8 | 12.6 | 0.0 | 2.9 | 0.0 |
| 467.5 | A | 0.1 | 0.0 | 0.4 | 0.0 | 2.0 | 0.0 |
| 472.0 | A | 0.3 | 0.0 | 0.2 | 0.0 | 5.0 | 0.0 |
| 486.2 | A | 0.0 | 0.0 | 0.0 | 0.0 | 0.1 | 0.7 |
| 488.0 | A | 4.8 | 0.4 | 0.0 | 0.0 | 0.0 | 0.0 |
| 493.6 | A | 0.1 | 0.1 | 0.0 | 0.3 | 0.1 | 0.0 |
| 495.9 | A | 5.1 | 0.1 | 0.0 | 0.0 | 1.3 | 0.0 |
| 507.6 | A | 0.0 | 0.0 | 0.0 | 3.1 | 0.1 | 0.0 |
| 511.9 | A | 0.0 | 0.1 | 0.0 | 0.1 | 0.4 | 0.0 |
| 513.0 | A | 0.1 | 0.0 | 0.0 | 0.0 | 1.2 | 0.0 |
| 516.8 | A | 0.5 | 0.2 | 1.5 | 0.0 | 0.1 | 0.0 |
| 519.1 | A | 0.1 | 0.1 | 0.0 | 0.4 | 0.0 | 0.1 |
| 529.5 | A | 3.8 | 1.4 | 0.7 | 0.0 | 0.0 | 0.0 |
| 531.3 | A | 0.4 | 3.6 | 0.9 | 0.1 | 0.5 | 0.0 |
| 533.6 | A | 0.0 | 0.3 | 0.1 | 1.1 | 0.1 | 0.0 |
| 544.5 | A | 0.0 | 0.0 | 0.0 | 0.1 | 0.0 | 0.1 |
| 549.8 | A | 0.9 | 2.8 | 1.7 | 0.0 | 0.0 | 0.0 |
| 567.6 | A | 8.6 | 9.2 | 15.9 | 0.0 | 0.0 | 0.0 |
| 581.5 | A | 0.0 | 0.0 | 0.0 | 0.1 | 0.0 | 0.7 |
| 602.0 | A | 0.1 | 0.2 | 0.3 | 0.1 | 0.0 | 0.0 |
| 605.3 | A | 7.4 | 23.1 | 18.5 | 0.0 | 0.0 | 0.0 |
| 619.2 | A | 0.0 | 0.0 | 0.0 | 0.9 | 0.0 | 3.8 |
| 624.2 | A | 0.0 | 6.3 | 6.7 | 0.0 | 0.6 | 0.0 |
| 630.0 | A | 0.0 | 0.1 | 0.0 | 0.0 | 0.0 | 13.8 |
| 642.2 | A | 1.8 | 0.0 | 0.2 | 0.0 | 0.0 | 0.0 |
| 647.6 | A | 0.0 | 0.0 | 0.0 | 0.1 | 0.0 | 0.0 |
| 687.0 | A | 1.7 | 9.1 | 1.6 | 0.1 | 0.0 | 3.6 |
| 691.2 | A | 10.5 | 45.8 | 15.2 | 0.0 | 0.0 | 0.4 |
| 710.8 | A | 0.0 | 0.2 | 0.2 | 10.5 | 0.0 | 0.0 |
| 725.9 | A | 1.6 | 6.2 | 91.3 | 0.0 | 0.9 | 0.0 |
| 752.6 | A | 0.1 | 0.1 | 0.8 | 0.4 | 0.1 | 0.3 |
| 769.5 | A | 0.1 | 0.1 | 0.0 | 0.1 | 12.5 | 0.0 |
| 780.0 | A | 4.1 | 0.1 | 11.8 | 0.3 | 1.0 | 2.0 |
| 780.4 | A | 0.0 | 0.0 | 0.7 | 1.3 | 2.4 | 0.2 |
| 798.3 | A | 24.7 | 7.6 | 100.0 | 0.2 | 0.0 | 0.6 |
| 809.4 | A | 0.2 | 0.1 | 0.1 | 0.8 | 2.2 | 0.0 |

The polar modes' values are for transverse waves, and a geometry that makes a longitudinal or an oblique wave would shift them.

The Raman tensors are static ones, which hold for a laser well below the crystal's electronic transitions. On its k-mesh, r²SCAN+rVV10+U gives a gap of 2.98 eV and a smallest direct gap of 3.00 eV. The HSE06 run for the field gives a gap of 3.41 eV on its own mesh. The laser's 2.33 eV is 0.65 eV below the smallest calculated gap, where the approach to resonance can already strengthen some lines more than others.

These gaps are only a guide to where absorption starts, since semilocal functionals tend to make gaps too small, a k-mesh can miss the band edges, and excitons are left out. The modes' frequencies and symmetries don't depend on the laser, but the strengths are those of scattering far from resonance, and a spectrum measured with this laser may have different ones.

A band gap doesn't give the energies of any transitions within the d shell of Co, which can lie below it. One near the laser's energy could change the lines' strengths.

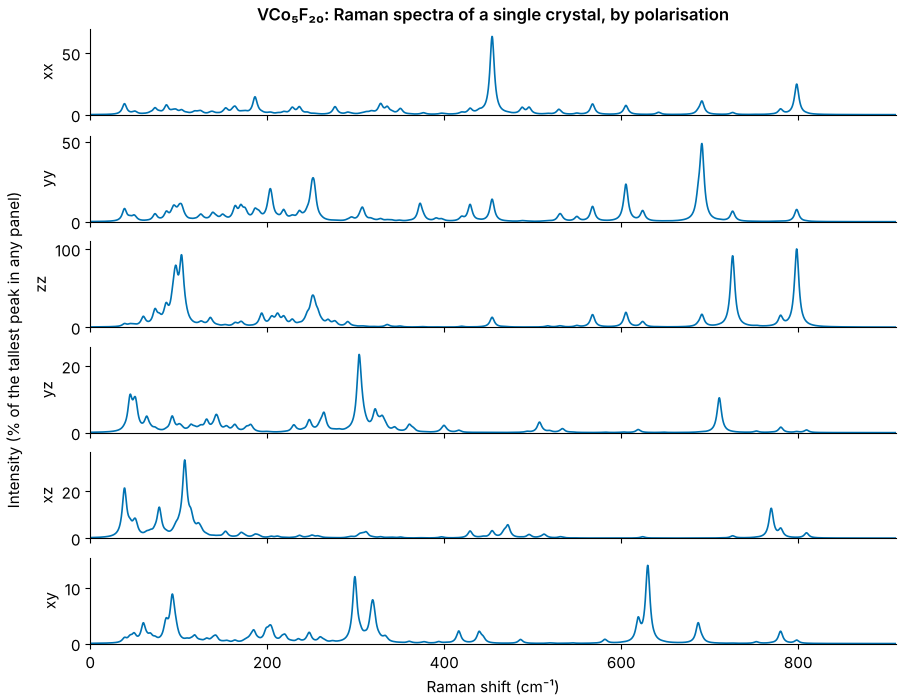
The Raman spectra of a single crystal of polymorph S1 of VCo5F20 at 532 nm and 300 K, with resonance left out. Each panel's two letters are the Cartesian axes along which the incoming and the scattered light are polarised, and each has its own scale. Lines are drawn 6 cm⁻¹ wide.
